# Simulated properties of Cs5K5Rb6Tl5Au6Cl18F9, polymorph F1 (part 1 of 4)

The nominal charges in Cs5K5Rb6Tl5Au6Cl18F9 are Cs +1, K +1, Rb +1, Tl +1, Au +1, Cl -1 and F -1. A structure search gave the polymorphs and their orderings their names. “The learned potential” is the interatomic potential of that search. PET-MAD and PET-OMat are open learned potentials, and are named wherever they're used. Our DFT code, like VASP, is a plane-wave DFT code. These logs supplement a report on the compound, whose other calculations supply the inputs that aren't derived here.

F1-176, an ordering of polymorph F1, as relaxed in r²SCAN+rVV10 with no U, in fractional coordinates:
P1; a 11.528, b 12.563, c 12.951, α 115.9, β 110.6, γ 90.2
Cs 0.487 0.979 0.603
Cs 0.762 0.303 0.116
Cs 0.002 0.242 0.408
Cs 0.046 0.515 0.009
Cs 0.701 0.467 0.498
Rb 0.814 0.740 0.433
Rb 0.144 0.885 0.174
Rb 0.175 0.583 0.670
K 0.344 0.910 0.925
Rb 0.197 0.152 0.736
K 0.447 0.277 0.164
K 0.400 0.636 0.333
Rb 0.650 0.053 0.280
K 0.376 0.282 0.450
K 0.427 0.598 0.583
Rb 0.655 0.894 0.873
Tl 0.658 0.422 0.806
Tl 0.552 0.688 0.965
Tl 0.149 0.444 0.294
Tl 0.125 0.786 0.412
Tl 0.056 0.085 0.019
Au 0.859 0.065 0.674
Au 0.458 0.451 0.973
Au 0.846 0.789 0.152
Au 0.960 0.773 0.790
Au 0.408 0.759 0.139
Au 0.822 0.281 0.639
Cl 0.649 0.752 0.590
Cl 0.798 0.116 0.838
Cl 0.223 0.062 0.465
Cl 0.362 0.385 0.762
Cl 0.233 0.691 0.958
Cl 0.837 0.609 0.153
Cl 0.871 0.971 0.153
Cl 0.946 0.518 0.414
Cl 0.560 0.509 0.181
Cl 0.069 0.855 0.715
Cl 0.469 0.106 0.895
Cl 0.914 0.015 0.506
Cl 0.176 0.274 0.003
Cl 0.859 0.684 0.864
Cl 0.564 0.842 0.333
Cl 0.614 0.187 0.549
Cl 0.336 0.073 0.185
Cl 0.023 0.379 0.712
F 0.022 0.244 0.192
F 0.557 0.459 0.643
F 0.564 0.896 0.043
F 0.222 0.421 0.479
F 0.680 0.260 0.277
F 0.417 0.720 0.795
F 0.197 0.712 0.244
F 0.410 0.436 0.360
F 0.324 0.749 0.511
Cs has 5 to 7 Cl/F at 2.81–3.85 Å (uncounted ones from 3.55); Rb has 5 to 7 Cl/F at 2.62–3.62 Å; K has 6 Cl/F at 2.49–3.38 Å; Tl has 2 to 4 Cl/F at 2.27–3.34 Å; Au has 2 Cl at 2.27–2.30 Å.
By those neighbours, the Cs polyhedra share corners and edges with one another and form a three-dimensional network; the Rb polyhedra share corners and edges with one another and form a three-dimensional network; the K polyhedra share corners, edges and faces with one another and form chains; the Tl polyhedra share corners with one another and form isolated groups; no two Au share an anion. All the bonds between cations and anions together form a three-dimensional network.

A calculation below may use another cell or other axes, or relax the structure again.

## Charges and bonding of Cs5K5Rb6Tl5Au6Cl18F9 in polymorph F1

Values are for ordering F1-176 (P1) alone. It stands for 93% of this polymorph's weight at 300 K, which includes any orderings that have no DFT of their own.

Bader's analysis divides space at the surfaces across which the electron density has no gradient, so that each nucleus has a basin. The basins were found in the density of all electrons, rebuilt from the projector-augmented waves, with the weights of Yu and Trinkle in critic2. The smooth valence density was then added up in them, since a grid can't resolve the cusps at the nuclei.

The cell has 54 atoms, and these vectors in Å, which fix the axes x, y and z and all fractional coordinates: a₁ = (11.5273, -0.0533, 0.1562); a₂ = (0.0188, 12.5632, -0.0003); a₃ = (4.4267, 5.6505, 10.7793). The density is that of r²SCAN+rVV10 in VASP at 600 eV, on a 2×2×2 mesh of k-points, and is tabulated on a grid of 180×180×192 points.

```
       N       E                     dE             d eps       ncg     rms          rms(c)
DAV:   1    -0.105810364451E+04   -0.10581E+04   -0.42162E+01  8584   0.559E+01    0.576E+01
DAV:   2    -0.105566503448E+04    0.24386E+01   -0.91401E+00  8600   0.211E+01    0.365E+01
DAV:   3    -0.105534462487E+04    0.32041E+00   -0.86211E+00  8904   0.191E+01    0.881E+00
DAV:   4    -0.105501492466E+04    0.32970E+00   -0.23911E+00  8616   0.127E+01    0.725E+00
DAV:   5    -0.105502913152E+04   -0.14207E-01   -0.68290E-01  9144   0.267E+00    0.273E+00
DAV:   6    -0.105502870001E+04    0.43151E-03   -0.10492E-01  9624   0.244E+00    0.221E+00
DAV:   7    -0.105502373351E+04    0.49665E-02   -0.32164E-02  9160   0.640E-01    0.159E+00
DAV:   8    -0.105501656873E+04    0.71648E-02   -0.12360E-02  9632   0.653E-01    0.696E-01
DAV:   9    -0.105501487341E+04    0.16953E-02   -0.94890E-03  9632   0.462E-01    0.141E-01
DAV:  10    -0.105501488268E+04   -0.92690E-05   -0.32100E-03  9848   0.253E-01    0.140E-01
DAV:  11    -0.105501490841E+04   -0.25737E-04   -0.60612E-04  9656   0.111E-01    0.102E-01
DAV:  12    -0.105501484729E+04    0.61126E-04   -0.23718E-04  7432   0.907E-02    0.150E-01
DAV:  13    -0.105501486251E+04   -0.15224E-04   -0.22082E-04  7856   0.525E-02    0.294E-02
DAV:  14    -0.105501486520E+04   -0.26860E-05   -0.28157E-05  3984   0.337E-02
   1 F= -.10550149E+04 E0= -.10550149E+04  d E =-.212604E-37
```

This is critic2's table, with the atoms in order of atomic number. Volumes are in bohr³, each of 0.14818 Å³. The last column has the valence electrons in each basin, and the columns cp, ncp and mult, which label the sites, aren't used. Nor are Pop and Lap, the sums of the whole density and its Laplacian, which the cusps spoil.

```
* Integrated atomic properties
# Integrable properties 1 to 4
# Id   cp   ncp   Name  Z   mult     Volume            Pop             Lap          electrons
  1    1    1      F    9   --   1.19170088E+02  1.00007977E+01  1.35240119E+01  7.81278663E+00
  2    2    2      F    9   --   1.13749255E+02  9.77568480E+00  8.97869351E-03  7.80957016E+00
  3    3    3      F    9   --   1.08103250E+02  9.79821608E+00 -1.28472806E+00  7.81552229E+00
  4    4    4      F    9   --   1.09298500E+02  9.88065835E+00  3.81344245E+00  7.82871910E+00
  5    5    5      F    9   --   1.33502496E+02  9.84755418E+00 -1.07158446E+00  7.87788978E+00
  6    6    6      F    9   --   1.21866174E+02  9.79919514E+00 -7.80660722E-01  7.82976648E+00
  7    7    7      F    9   --   1.16301149E+02  9.81739953E+00 -2.44426085E+00  7.83624941E+00
  8    8    8      F    9   --   1.20914509E+02  9.82891751E+00  5.73935642E-01  7.86319012E+00
  9    9    9      F    9   --   1.30930335E+02  9.83895679E+00 -4.32680145E-01  7.83004628E+00
  10   10   10     Cl   17  --   2.28803825E+02  1.75590608E+01  1.33679402E+00  7.82502164E+00
  11   11   11     Cl   17  --   2.27206676E+02  1.80199431E+01 -2.93593285E-01  7.57274317E+00
  12   12   12     Cl   17  --   2.60269843E+02  1.85562619E+01 -2.88165210E-01  7.82716809E+00
  13   13   13     Cl   17  --   2.23216399E+02  1.80825560E+01 -2.43865595E+00  7.53670092E+00
  14   14   14     Cl   17  --   1.98551477E+02  1.75603519E+01  2.40240841E+00  7.55487120E+00
  15   15   15     Cl   17  --   2.05660230E+02  1.72557357E+01  3.86166701E+01  7.55476173E+00
  16   16   16     Cl   17  --   2.10554213E+02  1.72651429E+01 -6.15309851E+00  7.56021362E+00
  17   17   17     Cl   17  --   2.30390364E+02  1.76984951E+01  8.07975423E-01  7.81406579E+00
  18   18   18     Cl   17  --   2.06721773E+02  1.78946267E+01 -1.42741333E+00  7.56399669E+00
  19   19   19     Cl   17  --   2.29474616E+02  1.73174300E+01 -1.28763868E+00  7.57537022E+00
  20   20   20     Cl   17  --   2.78808224E+02  1.77782063E+01  1.39490601E+00  7.84847503E+00
  21   21   21     Cl   17  --   2.06294336E+02  1.71796053E+01  2.41953277E-01  7.55864520E+00
  22   22   22     Cl   17  --   2.52203879E+02  1.74235723E+01  1.69587071E+00  7.77414254E+00
  23   23   23     Cl   17  --   2.19078242E+02  1.75756855E+01  4.39773895E+00  7.56355390E+00
  24   24   24     Cl   17  --   2.10243360E+02  1.71409285E+01 -9.57347021E-01  7.54647548E+00
  25   25   25     Cl   17  --   2.04158264E+02  1.71487632E+01 -3.10406992E-01  7.54441841E+00
  26   26   26     Cl   17  --   2.50386781E+02  1.75581822E+01 -3.15883438E-01  7.81512472E+00
  27   27   27     Cl   17  --   2.17827478E+02  1.74086048E+01  6.94806649E-01  7.55334033E+00
  28   28   28     K    19  --   1.42550898E+02  1.81495580E+01 -1.10534695E+00  8.14204304E+00
  29   29   29     K    19  --   1.37638771E+02  1.78657180E+01  1.27032819E+00  8.14695361E+00
  30   30   30     K    19  --   1.34907567E+02  1.79012249E+01  2.46817730E-01  8.14344300E+00
  31   31   31     K    19  --   1.42489022E+02  1.76720247E+01 -4.04891059E-01  8.12911943E+00
  32   32   32     K    19  --   1.27511638E+02  1.88744185E+01  2.37298323E+00  8.13501149E+00
  33   33   33     Rb   37  --   1.78505121E+02  3.50661848E+01 -1.35182068E+01  8.14923315E+00
  34   34   34     Rb   37  --   1.79633996E+02  3.49829899E+01 -3.02122558E+00  8.15236164E+00
  35   35   35     Rb   37  --   1.81277098E+02  3.48550063E+01  1.80988361E+00  8.13002281E+00
  36   36   36     Rb   37  --   1.96350740E+02  3.47530047E+01  9.16093754E-02  8.13618731E+00
  37   37   37     Rb   37  --   1.80561092E+02  3.50435362E+01 -1.98036921E-01  8.13205175E+00
  38   38   38     Rb   37  --   1.91789517E+02  3.54333094E+01  3.02811632E-01  8.12925672E+00
  39   39   39     Cs   55  --   2.57097213E+02  5.25791564E+01  4.14523988E-01  8.13829473E+00
  40   40   40     Cs   55  --   2.61431408E+02  5.23093187E+01 -4.08164404E+00  8.12506359E+00
  41   41   41     Cs   55  --   2.47659656E+02  5.21857690E+01 -1.25209313E+01  8.12578727E+00
  42   42   42     Cs   55  --   2.60235861E+02  5.23127902E+01  1.34458867E+00  8.13796885E+00
  43   43   43     Cs   55  --   2.47454334E+02  5.27453730E+01  1.16807649E+00  8.13342430E+00
  44   44   44     Au   79  --   1.95086665E+02  7.30520780E+01 -3.31074561E-02  1.87117091E+01
  45   45   45     Au   79  --   2.11184713E+02  7.43104311E+01 -2.72413828E-02  1.87408063E+01
  46   46   46     Au   79  --   1.98076291E+02  8.92931755E+01 -2.22205149E+01  1.87468832E+01
  47   47   47     Au   79  --   2.13843167E+02  7.57131723E+01  1.14802152E+00  1.87465974E+01
  48   48   48     Au   79  --   1.87012271E+02  7.37626591E+01 -1.79292338E+00  1.87301171E+01
  49   49   49     Au   79  --   1.87156833E+02  7.78745679E+01 -2.58917518E+00  1.87496450E+01
  50   50   50     Tl   81  --   2.33260441E+02  7.82711173E+01  2.35533559E+00  1.42760380E+01
  51   51   51     Tl   81  --   1.90008076E+02  7.69817492E+01 -1.10677048E+00  1.42527304E+01
  52   52   52     Tl   81  --   2.13651470E+02  7.92576475E+01 -7.97206285E-01  1.42398322E+01
  53   53   53     Tl   81  --   2.25772263E+02  7.42758243E+01 -5.25254325E-01  1.42484922E+01
  54   54   54     Tl   81  --   2.20350956E+02  7.65765002E+01  1.39412043E+00  1.42780983E+01
------------------------------------------------------------------------------------------------
  Sum                            1.04761828E+04  1.81710884E+03  1.57649449E-11  5.22000001E+02
```

critic2 took 30.3 s, reading the grids included, with 16 threads (AMD EPYC).

The basins hold 522.000 of the cell's 522 valence electrons, and fill 1552.41 of its 1552.41 Å³. An atom's charge is the valence count that the calculation gives it, less the electrons N in its basin. Its radius is that of a sphere of the basin's volume.

| Site | Atoms | Fractional position | Valence | N | Charge (e) | Volume (Å³) | Radius (Å) |
| --- | --- | --- | --- | --- | --- | --- | --- |
| Cs1 | 1 | 0.513 0.021 0.603 | 9 | 8.138 | +0.862 | 38.10 | 2.09 |
| Cs2 | 1 | 0.238 0.697 0.116 | 9 | 8.125 | +0.875 | 38.74 | 2.10 |
| Cs3 | 1 | 0.998 0.758 0.408 | 9 | 8.126 | +0.874 | 36.70 | 2.06 |
| Cs4 | 1 | 0.954 0.485 0.009 | 9 | 8.138 | +0.862 | 38.56 | 2.10 |
| Cs5 | 1 | 0.299 0.533 0.498 | 9 | 8.133 | +0.867 | 36.67 | 2.06 |
| Rb1 | 1 | 0.186 0.260 0.432 | 9 | 8.149 | +0.851 | 26.45 | 1.85 |
| Rb2 | 1 | 0.856 0.115 0.174 | 9 | 8.152 | +0.848 | 26.62 | 1.85 |
| Rb3 | 1 | 0.825 0.417 0.670 | 9 | 8.130 | +0.870 | 26.86 | 1.86 |
| K1 | 1 | 0.656 0.090 0.925 | 9 | 8.142 | +0.858 | 21.12 | 1.71 |
| Rb4 | 1 | 0.803 0.848 0.736 | 9 | 8.136 | +0.864 | 29.10 | 1.91 |
| K2 | 1 | 0.553 0.723 0.164 | 9 | 8.147 | +0.853 | 20.40 | 1.69 |
| K3 | 1 | 0.600 0.364 0.333 | 9 | 8.143 | +0.857 | 19.99 | 1.68 |
| Rb5 | 1 | 0.350 0.947 0.280 | 9 | 8.132 | +0.868 | 26.76 | 1.86 |
| K4 | 1 | 0.624 0.718 0.450 | 9 | 8.129 | +0.871 | 21.11 | 1.71 |
| K5 | 1 | 0.573 0.402 0.583 | 9 | 8.135 | +0.865 | 18.90 | 1.65 |
| Rb6 | 1 | 0.345 0.106 0.873 | 9 | 8.129 | +0.871 | 28.42 | 1.89 |
| Tl1 | 1 | 0.342 0.578 0.806 | 15 | 14.276 | +0.724 | 34.57 | 2.02 |
| Tl2 | 1 | 0.448 0.312 0.965 | 15 | 14.253 | +0.747 | 28.16 | 1.89 |
| Tl3 | 1 | 0.851 0.556 0.294 | 15 | 14.240 | +0.760 | 31.66 | 1.96 |
| Tl4 | 1 | 0.875 0.214 0.412 | 15 | 14.248 | +0.752 | 33.46 | 2.00 |
| Tl5 | 1 | 0.944 0.915 0.019 | 15 | 14.278 | +0.722 | 32.65 | 1.98 |
| Au1 | 1 | 0.141 0.935 0.674 | 19 | 18.712 | +0.288 | 28.91 | 1.90 |
| Au2 | 1 | 0.542 0.549 0.973 | 19 | 18.741 | +0.259 | 31.29 | 1.95 |
| Au3 | 1 | 0.154 0.211 0.152 | 19 | 18.747 | +0.253 | 29.35 | 1.91 |
| Au4 | 1 | 0.040 0.227 0.790 | 19 | 18.747 | +0.253 | 31.69 | 1.96 |
| Au5 | 1 | 0.592 0.241 0.139 | 19 | 18.730 | +0.270 | 27.71 | 1.88 |
| Au6 | 1 | 0.178 0.719 0.639 | 19 | 18.750 | +0.250 | 27.73 | 1.88 |
| Cl1 | 1 | 0.351 0.248 0.590 | 7 | 7.825 | -0.825 | 33.91 | 2.01 |
| Cl2 | 1 | 0.202 0.884 0.838 | 7 | 7.573 | -0.573 | 33.67 | 2.00 |
| Cl3 | 1 | 0.777 0.938 0.465 | 7 | 7.827 | -0.827 | 38.57 | 2.10 |
| Cl4 | 1 | 0.638 0.615 0.762 | 7 | 7.537 | -0.537 | 33.08 | 1.99 |
| Cl5 | 1 | 0.767 0.309 0.958 | 7 | 7.555 | -0.555 | 29.42 | 1.92 |
| Cl6 | 1 | 0.163 0.391 0.153 | 7 | 7.555 | -0.555 | 30.48 | 1.94 |
| Cl7 | 1 | 0.129 0.029 0.153 | 7 | 7.560 | -0.560 | 31.20 | 1.95 |
| Cl8 | 1 | 0.054 0.482 0.414 | 7 | 7.814 | -0.814 | 34.14 | 2.01 |
| Cl9 | 1 | 0.440 0.491 0.181 | 7 | 7.564 | -0.564 | 30.63 | 1.94 |
| Cl10 | 1 | 0.931 0.145 0.715 | 7 | 7.575 | -0.575 | 34.00 | 2.01 |
| Cl11 | 1 | 0.531 0.894 0.895 | 7 | 7.848 | -0.848 | 41.32 | 2.14 |
| Cl12 | 1 | 0.086 0.985 0.506 | 7 | 7.559 | -0.559 | 30.57 | 1.94 |
| Cl13 | 1 | 0.824 0.726 0.003 | 7 | 7.774 | -0.774 | 37.37 | 2.07 |
| Cl14 | 1 | 0.141 0.316 0.864 | 7 | 7.564 | -0.564 | 32.46 | 1.98 |
| Cl15 | 1 | 0.436 0.158 0.333 | 7 | 7.546 | -0.546 | 31.15 | 1.95 |
| Cl16 | 1 | 0.386 0.813 0.549 | 7 | 7.544 | -0.544 | 30.25 | 1.93 |
| Cl17 | 1 | 0.664 0.927 0.185 | 7 | 7.815 | -0.815 | 37.10 | 2.07 |
| Cl18 | 1 | 0.977 0.621 0.712 | 7 | 7.553 | -0.553 | 32.28 | 1.98 |
| F1 | 1 | 0.978 0.756 0.192 | 7 | 7.813 | -0.813 | 17.66 | 1.62 |
| F2 | 1 | 0.443 0.541 0.643 | 7 | 7.810 | -0.810 | 16.86 | 1.59 |
| F3 | 1 | 0.436 0.104 0.043 | 7 | 7.816 | -0.816 | 16.02 | 1.56 |
| F4 | 1 | 0.778 0.579 0.479 | 7 | 7.829 | -0.829 | 16.20 | 1.57 |
| F5 | 1 | 0.320 0.740 0.277 | 7 | 7.878 | -0.878 | 19.78 | 1.68 |
| F6 | 1 | 0.583 0.280 0.795 | 7 | 7.830 | -0.830 | 18.06 | 1.63 |
| F7 | 1 | 0.803 0.288 0.244 | 7 | 7.836 | -0.836 | 17.23 | 1.60 |
| F8 | 1 | 0.590 0.564 0.360 | 7 | 7.863 | -0.863 | 17.92 | 1.62 |
| F9 | 1 | 0.676 0.251 0.511 | 7 | 7.830 | -0.830 | 19.40 | 1.67 |

For an error bar the charges were found again in r²SCAN with lighter settings: 500 eV, a 1×1×1 mesh, a grid of 144×150×160 points and no rVV10.

```
* Integrated atomic properties
# Integrable properties 1 to 4
# Id   cp   ncp   Name  Z   mult     Volume            Pop             Lap          electrons
  1    1    1      F    9   --   1.19206151E+02  9.77660309E+00  1.54443965E+01  7.81364662E+00
  2    2    2      F    9   --   1.13768613E+02  9.93979472E+00  4.70173859E+00  7.81100404E+00
  3    3    3      F    9   --   1.08067850E+02  9.74678584E+00  1.91564630E+00  7.81690816E+00
  4    4    4      F    9   --   1.09049922E+02  9.86556295E+00 -1.30714047E+00  7.82890351E+00
  5    5    5      F    9   --   1.33374205E+02  1.00013628E+01 -7.51373404E+00  7.87753362E+00
  6    6    6      F    9   --   1.21662517E+02  1.01080854E+01  3.36941284E-01  7.83005671E+00
  7    7    7      F    9   --   1.16132788E+02  9.80644881E+00 -1.56529804E+00  7.83600739E+00
  8    8    8      F    9   --   1.20560950E+02  9.80830993E+00 -5.47853632E+00  7.86073437E+00
  9    9    9      F    9   --   1.30974786E+02  9.74381291E+00  8.69300392E-01  7.83047910E+00
  10   10   10     Cl   17  --   2.28693178E+02  1.72983235E+01 -1.15347269E+01  7.82700285E+00
  11   11   11     Cl   17  --   2.27228827E+02  1.73084568E+01 -2.44706234E+00  7.57444255E+00
  12   12   12     Cl   17  --   2.60054452E+02  1.80489214E+01 -2.03432215E+01  7.82969704E+00
  13   13   13     Cl   17  --   2.23133139E+02  1.80921226E+01 -2.01350948E+00  7.53613821E+00
  14   14   14     Cl   17  --   1.98342336E+02  1.68507340E+01 -1.75475774E+00  7.55471601E+00
  15   15   15     Cl   17  --   2.05749562E+02  1.69461119E+01  3.85118448E+00  7.55750155E+00
  16   16   16     Cl   17  --   2.10495854E+02  1.69346357E+01  1.04659195E+01  7.56230443E+00
  17   17   17     Cl   17  --   2.30372603E+02  1.73786126E+01 -1.49983013E-01  7.81573109E+00
  18   18   18     Cl   17  --   2.06894917E+02  1.70049885E+01 -1.33809395E+00  7.56554623E+00
  19   19   19     Cl   17  --   2.29461380E+02  1.75397245E+01  3.12179812E+01  7.57700421E+00
  20   20   20     Cl   17  --   2.78495357E+02  1.73886002E+01 -4.79999770E+00  7.85071688E+00
  21   21   21     Cl   17  --   2.06277398E+02  1.73978234E+01 -5.65915537E+00  7.56033189E+00
  22   22   22     Cl   17  --   2.52176975E+02  1.75245120E+01 -2.80422143E+00  7.77643292E+00
  23   23   23     Cl   17  --   2.19164474E+02  1.69123478E+01 -4.31809220E+00  7.56463722E+00
  24   24   24     Cl   17  --   2.10544369E+02  1.79727317E+01  3.06368730E-01  7.54826991E+00
  25   25   25     Cl   17  --   2.04138971E+02  1.72099726E+01 -1.70510413E-01  7.54715625E+00
  26   26   26     Cl   17  --   2.50295830E+02  1.73184673E+01  3.20118944E-01  7.81691794E+00
  27   27   27     Cl   17  --   2.17673119E+02  1.74291093E+01  6.79639404E-02  7.55389877E+00
  28   28   28     K    19  --   1.42935953E+02  1.72195608E+01 -6.46640662E-02  8.14135574E+00
  29   29   29     K    19  --   1.37710439E+02  1.73233600E+01  1.35512291E+00  8.14612218E+00
  30   30   30     K    19  --   1.35102024E+02  1.73896112E+01 -1.35932086E+00  8.14358616E+00
  31   31   31     K    19  --   1.42737270E+02  1.82094460E+01  9.92705746E-01  8.12863010E+00
  32   32   32     K    19  --   1.27732971E+02  1.73532258E+01 -8.60057722E-02  8.13563969E+00
  33   33   33     Rb   37  --   1.78619673E+02  4.32566359E+01 -2.04427257E+01  8.14780527E+00
  34   34   34     Rb   37  --   1.79772729E+02  3.61962888E+01 -6.55292126E+00  8.15128380E+00
  35   35   35     Rb   37  --   1.81501962E+02  3.46352455E+01 -3.36073026E-01  8.12971708E+00
  36   36   36     Rb   37  --   1.96439424E+02  3.45929431E+01 -2.75391917E-01  8.13452044E+00
  37   37   37     Rb   37  --   1.80730091E+02  3.51766981E+01  4.81908320E+00  8.13153080E+00
  38   38   38     Rb   37  --   1.92154742E+02  3.45910461E+01  1.17234234E-01  8.12841612E+00
  39   39   39     Cs   55  --   2.57170425E+02  5.26138696E+01 -3.63180133E-01  8.13678402E+00
  40   40   40     Cs   55  --   2.61439551E+02  5.16443876E+01  5.28462722E+00  8.12386636E+00
  41   41   41     Cs   55  --   2.47871509E+02  5.27231411E+01 -1.50776204E+01  8.12549650E+00
  42   42   42     Cs   55  --   2.60485034E+02  5.16534422E+01  1.09344478E+00  8.13679603E+00
  43   43   43     Cs   55  --   2.47491910E+02  5.48557094E+01  8.65477431E-01  8.13247753E+00
  44   44   44     Au   79  --   1.95060471E+02  7.82071508E+01  5.13473495E+00  1.87104307E+01
  45   45   45     Au   79  --   2.11319191E+02  7.82453791E+01  1.81977806E+00  1.87402489E+01
  46   46   46     Au   79  --   1.97939174E+02  7.37000115E+01 -1.12552076E+00  1.87452220E+01
  47   47   47     Au   79  --   2.13555188E+02  7.81948395E+01  5.28916723E+00  1.87444363E+01
  48   48   48     Au   79  --   1.86839920E+02  7.37662717E+01 -1.94292834E+00  1.87292373E+01
  49   49   49     Au   79  --   1.86986333E+02  8.20199965E+01 -8.89202920E+00  1.87485544E+01
  50   50   50     Tl   81  --   2.33185586E+02  7.84344700E+01 -2.53948039E+00  1.42743372E+01
  51   51   51     Tl   81  --   1.89914778E+02  7.54309893E+01 -1.88251732E+00  1.42500654E+01
  52   52   52     Tl   81  --   2.13628708E+02  7.30292176E+01 -1.65001087E+00  1.42380299E+01
  53   53   53     Tl   81  --   2.25523737E+02  1.26071551E+02  3.58171199E+01  1.42457632E+01
  54   54   54     Tl   81  --   2.20343500E+02  8.82483560E+01  3.70237534E+00  1.42759335E+01
------------------------------------------------------------------------------------------------
  Sum                            1.04761828E+04  1.87613581E+03 -1.60653713E-11  5.22000006E+02
```

critic2 took 15.6 s, reading the grids included, with 16 threads (AMD EPYC).

Then they were found with those settings in the hybrid HSE06.

```
       N       E                     dE             d eps       ncg     rms          rms(c)
DAV:   1    -0.238177257097E+03   -0.23818E+03   -0.77444E+00   816   0.153E+01    0.285E+01
DAV:   2    -0.238289634731E+03   -0.11238E+00   -0.81806E-01  1024   0.329E+00    0.258E+01
DAV:   3    -0.238287406441E+03    0.22283E-02   -0.79094E-02  1056   0.113E+00    0.211E+01
DAV:   4    -0.238282444901E+03    0.49615E-02   -0.19612E-02   752   0.531E-01    0.160E+01
DAV:   5    -0.238281065551E+03    0.13793E-02   -0.90790E-03   528   0.336E-01    0.122E+01
DAV:   6    -0.238280736545E+03    0.32901E-03   -0.47309E-03   496   0.289E-01    0.927E+00
DAV:   7    -0.238280763633E+03   -0.27089E-04   -0.32960E-03   496   0.255E-01    0.704E+00
DAV:   8    -0.238280769924E+03   -0.62904E-05   -0.11163E-03   336   0.224E-01    0.534E+00
DAV:   9    -0.238280815504E+03   -0.45581E-04   -0.98169E-04   336   0.201E-01    0.409E+00
DAV:  10    -0.238280879377E+03   -0.63872E-04   -0.79022E-04   336   0.194E-01    0.311E+00
DAV:  11    -0.238280943565E+03   -0.64189E-04   -0.64399E-04   336   0.175E-01    0.240E+00
DAV:  12    -0.238281000293E+03   -0.56728E-04   -0.50550E-04   336   0.159E-01    0.184E+00
DAV:  13    -0.238281047295E+03   -0.47002E-04   -0.39259E-04   336   0.141E-01    0.142E+00
DAV:  14    -0.238281083722E+03   -0.36427E-04   -0.29610E-04   336   0.124E-01
   1 F= -.23828108E+03 E0= -.23828108E+03  d E =-.474528E-81
```

```
* Integrated atomic properties
# Integrable properties 1 to 4
# Id   cp   ncp   Name  Z   mult     Volume            Pop             Lap          electrons
  1    1    1      F    9   --   1.19666359E+02  9.79372833E+00  1.50720300E+01  7.83050152E+00
  2    2    2      F    9   --   1.14005470E+02  9.95351862E+00  4.59592499E+00  7.82452239E+00
  3    3    3      F    9   --   1.08326610E+02  9.76054790E+00  1.81251436E+00  7.83034696E+00
  4    4    4      F    9   --   1.09164996E+02  9.87769597E+00 -1.51423212E+00  7.84059031E+00
  5    5    5      F    9   --   1.33371708E+02  1.00106267E+01 -7.04393437E+00  7.88616264E+00
  6    6    6      F    9   --   1.21762329E+02  1.01198561E+01  1.71043133E-01  7.84164907E+00
  7    7    7      F    9   --   1.16423400E+02  9.82112256E+00  5.28518692E-01  7.85050004E+00
  8    8    8      F    9   --   1.20646145E+02  9.82001957E+00 -5.63863853E+00  7.87186427E+00
  9    9    9      F    9   --   1.31324996E+02  9.75775141E+00  9.55597807E-01  7.84410997E+00
  10   10   10     Cl   17  --   2.28923580E+02  1.73025417E+01 -1.10239238E+01  7.83098882E+00
  11   11   11     Cl   17  --   2.27940310E+02  1.73196349E+01 -2.36561585E+00  7.58549316E+00
  12   12   12     Cl   17  --   2.60143336E+02  1.80548906E+01 -1.82765291E+01  7.83538541E+00
  13   13   13     Cl   17  --   2.23727971E+02  1.81023069E+01 -9.45281358E-01  7.54629585E+00
  14   14   14     Cl   17  --   1.98828664E+02  1.68585540E+01 -1.44983066E+00  7.56255987E+00
  15   15   15     Cl   17  --   2.06238874E+02  1.69579614E+01  4.70641969E+00  7.56909314E+00
  16   16   16     Cl   17  --   2.10834599E+02  1.69419329E+01  1.07222382E+01  7.56945533E+00
  17   17   17     Cl   17  --   2.30652697E+02  1.73849663E+01 -1.21176280E-01  7.82184594E+00
  18   18   18     Cl   17  --   2.07293051E+02  1.70122007E+01 -9.24255860E-01  7.57245494E+00
  19   19   19     Cl   17  --   2.30117019E+02  1.75496765E+01  2.60575759E+01  7.58703447E+00
  20   20   20     Cl   17  --   2.78520198E+02  1.73914134E+01 -5.64181196E+00  7.85338320E+00
  21   21   21     Cl   17  --   2.06710123E+02  1.74069403E+01 -5.58671410E+00  7.56913584E+00
  22   22   22     Cl   17  --   2.52799935E+02  1.75337301E+01 -3.07946181E+00  7.78592148E+00
  23   23   23     Cl   17  --   2.19925434E+02  1.69244767E+01 -4.07629668E+00  7.57672659E+00
  24   24   24     Cl   17  --   2.11097411E+02  1.79809427E+01  2.92731635E-01  7.55628632E+00
  25   25   25     Cl   17  --   2.04525391E+02  1.72172235E+01 -9.94713030E-02  7.55429474E+00
  26   26   26     Cl   17  --   2.50479956E+02  1.73241191E+01  7.29523067E-01  7.82271869E+00
  27   27   27     Cl   17  --   2.18153522E+02  1.74367725E+01  5.30637334E-02  7.56130136E+00
  28   28   28     K    19  --   1.43168602E+02  1.72170198E+01  3.91485341E-02  8.13895185E+00
  29   29   29     K    19  --   1.37850865E+02  1.73205637E+01  1.17989877E+00  8.14329402E+00
  30   30   30     K    19  --   1.35355924E+02  1.73865282E+01 -1.47839729E+00  8.14056580E+00
  31   31   31     K    19  --   1.43016622E+02  1.82062961E+01  8.89368414E-01  8.12535226E+00
  32   32   32     K    19  --   1.27693400E+02  1.73482037E+01 -8.21407577E-03  8.13052556E+00
  33   33   33     Rb   37  --   1.78849046E+02  4.32574021E+01 -2.27014303E+01  8.14821370E+00
  34   34   34     Rb   37  --   1.80122663E+02  3.61956489E+01 -5.65489091E+00  8.15072269E+00
  35   35   35     Rb   37  --   1.81756842E+02  3.46330513E+01 -5.58329241E-01  8.12725956E+00
  36   36   36     Rb   37  --   1.96846419E+02  3.45931517E+01 -8.58858483E-01  8.13454103E+00
  37   37   37     Rb   37  --   1.80911379E+02  3.51736577E+01  4.83172629E+00  8.12832763E+00
  38   38   38     Rb   37  --   1.92528938E+02  3.45894529E+01 -2.41151931E-02  8.12668943E+00
  39   39   39     Cs   55  --   2.56801077E+02  5.26104987E+01 -1.82389121E-01  8.13289813E+00
  40   40   40     Cs   55  --   2.61061095E+02  5.16398857E+01  4.99832769E+00  8.11897020E+00
  41   41   41     Cs   55  --   2.47492839E+02  5.27180768E+01 -1.40849544E+01  8.11981273E+00
  42   42   42     Cs   55  --   2.60375653E+02  5.16512018E+01  6.16301608E-01  8.13466579E+00
  43   43   43     Cs   55  --   2.47242619E+02  5.48498183E+01 -3.62963120E-02  8.12633045E+00
  44   44   44     Au   79  --   1.93844398E+02  7.81914963E+01  4.75063049E+00  1.86955308E+01
  45   45   45     Au   79  --   2.10110934E+02  7.82344280E+01  3.81789172E+00  1.87302244E+01
  46   46   46     Au   79  --   1.96861316E+02  7.36871535E+01 -1.98380182E+00  1.87330468E+01
  47   47   47     Au   79  --   2.12075487E+02  7.81780380E+01  5.94984091E+00  1.87287429E+01
  48   48   48     Au   79  --   1.85739203E+02  7.37522293E+01 -2.55135540E+00  1.87157935E+01
  49   49   49     Au   79  --   1.86033787E+02  8.20076370E+01 -8.91515117E+00  1.87369847E+01
  50   50   50     Tl   81  --   2.32719685E+02  7.84095570E+01 -3.00635790E+00  1.42504645E+01
  51   51   51     Tl   81  --   1.89131476E+02  7.54002709E+01 -2.09021047E+00  1.42202704E+01
  52   52   52     Tl   81  --   2.12804042E+02  7.30002375E+01 -1.64280110E+00  1.42097593E+01
  53   53   53     Tl   81  --   2.24615770E+02  1.26043853E+02  3.67981465E+01  1.42190981E+01
  54   54   54     Tl   81  --   2.19568650E+02  8.82240016E+01  3.99626485E+00  1.42523475E+01
------------------------------------------------------------------------------------------------
  Sum                            1.04761828E+04  1.87613451E+03 -2.69571032E-11  5.22000006E+02
```

The error bar is the root of the sum of the squares of the two changes in each element's mean. It covers the settings and the choice between these two functionals, and not the choice of how to divide space.

| Element | First run (e) | Lighter settings (e) | HSE06 (e) | ± |
| --- | --- | --- | --- | --- |
| Cs | +0.868 | +0.869 | +0.873 | 0.005 |
| Rb | +0.862 | +0.863 | +0.864 | 0.002 |
| K | +0.861 | +0.861 | +0.864 | 0.003 |
| Tl | +0.741 | +0.743 | +0.770 | 0.027 |
| Au | +0.262 | +0.264 | +0.277 | 0.013 |
| Cl | -0.644 | -0.645 | -0.653 | 0.008 |
| F | -0.834 | -0.834 | -0.847 | 0.013 |

Hirshfeld's rule divides space otherwise. It shares the density at each point among the atoms in proportion to their free, neutral densities, and usually gives smaller charges. Here it was applied to the smooth valence density of the first run.

```
* Integrated atomic properties
# Integrable properties 1 to 4
# Id   cp   ncp   Name  Z   mult     Volume            Pop             Lap          electrons
  1    1    1      F    9   --   7.27616468E+01  9.53737588E+00 -1.89543695E+00  7.34700610E+00
  2    2    2      F    9   --   7.28094988E+01  9.32852989E+00 -1.82255109E+00  7.36026269E+00
  3    3    3      F    9   --   7.10277905E+01  9.36093133E+00 -1.80083666E+00  7.37640954E+00
  4    4    4      F    9   --   7.06066336E+01  9.42122679E+00 -1.89355601E+00  7.36788129E+00
  5    5    5      F    9   --   7.96043545E+01  9.41270409E+00 -1.72888164E+00  7.44262888E+00
  6    6    6      F    9   --   7.38551218E+01  9.34501607E+00 -1.83464565E+00  7.37439717E+00
  7    7    7      F    9   --   7.40193564E+01  9.37257921E+00 -1.78671147E+00  7.39003835E+00
  8    8    8      F    9   --   7.51996193E+01  9.36648848E+00 -1.82381627E+00  7.40070447E+00
  9    9    9      F    9   --   7.54736706E+01  9.37901274E+00 -1.83723673E+00  7.36858523E+00
  10   10   10     Cl   17  --   1.67679678E+02  1.70355532E+01 -1.24057359E+00  7.30582142E+00
  11   11   11     Cl   17  --   1.69642767E+02  1.76013459E+01 -7.86965736E-01  7.15627025E+00
  12   12   12     Cl   17  --   1.79686806E+02  1.80416467E+01 -1.23617129E+00  7.31592124E+00
  13   13   13     Cl   17  --   1.66361502E+02  1.76525281E+01 -8.16666546E-01  7.10899532E+00
  14   14   14     Cl   17  --   1.56745896E+02  1.71374508E+01 -7.76921610E-01  7.13514648E+00
  15   15   15     Cl   17  --   1.62315806E+02  1.68511479E+01 -7.58905628E-01  7.15251556E+00
  16   16   16     Cl   17  --   1.60013644E+02  1.68316790E+01 -8.14703630E-01  7.12992496E+00
  17   17   17     Cl   17  --   1.67201656E+02  1.71784910E+01 -1.23916531E+00  7.29748458E+00
  18   18   18     Cl   17  --   1.58282931E+02  1.74523959E+01 -8.34576855E-01  7.12529997E+00
  19   19   19     Cl   17  --   1.68767615E+02  1.68807013E+01 -8.14683300E-01  7.14145321E+00
  20   20   20     Cl   17  --   1.83289172E+02  1.72360560E+01 -1.28176212E+00  7.31035834E+00
  21   21   21     Cl   17  --   1.63510733E+02  1.67734298E+01 -7.43581522E-01  7.15519994E+00
  22   22   22     Cl   17  --   1.75902266E+02  1.69232343E+01 -1.14938273E+00  7.27594895E+00
  23   23   23     Cl   17  --   1.67866824E+02  1.71644888E+01 -7.60710156E-01  7.15463975E+00
  24   24   24     Cl   17  --   1.62254321E+02  1.67242114E+01 -7.55234864E-01  7.13293046E+00
  25   25   25     Cl   17  --   1.56749909E+02  1.67215044E+01 -7.92163622E-01  7.12007874E+00
  26   26   26     Cl   17  --   1.70760927E+02  1.70103328E+01 -1.26557388E+00  7.27151060E+00
  27   27   27     Cl   17  --   1.67431906E+02  1.69966802E+01 -7.77497132E-01  7.14425258E+00
  28   28   28     K    19  --   2.29696247E+02  1.87772435E+01  1.81421467E+00  8.76140111E+00
  29   29   29     K    19  --   2.24122957E+02  1.84911657E+01  1.73446371E+00  8.76427819E+00
  30   30   30     K    19  --   2.09613114E+02  1.85317123E+01  1.91954918E+00  8.76433656E+00
  31   31   31     K    19  --   2.27515933E+02  1.82875786E+01  1.89582990E+00  8.73688604E+00
  32   32   32     K    19  --   2.02819278E+02  1.94931433E+01  2.15536522E+00  8.74586697E+00
  33   33   33     Rb   37  --   2.63073069E+02  3.57277695E+01  1.71732506E+00  8.80260231E+00
  34   34   34     Rb   37  --   2.61886279E+02  3.56202950E+01  1.80613292E+00  8.78145185E+00
  35   35   35     Rb   37  --   2.63006810E+02  3.54656717E+01  1.89830765E+00  8.73591057E+00
  36   36   36     Rb   37  --   2.97644979E+02  3.53877607E+01  1.63490461E+00  8.76426448E+00
  37   37   37     Rb   37  --   2.65048559E+02  3.56805377E+01  1.97677027E+00  8.76395911E+00
  38   38   38     Rb   37  --   2.71158451E+02  3.60215329E+01  1.74303529E+00  8.71147809E+00
  39   39   39     Cs   55  --   3.45848478E+02  5.31724369E+01  1.83582805E+00  8.72856956E+00
  40   40   40     Cs   55  --   3.45244847E+02  5.29056250E+01  1.93377534E+00  8.71757798E+00
  41   41   41     Cs   55  --   3.23329596E+02  5.27730583E+01  1.98784030E+00  8.71017681E+00
  42   42   42     Cs   55  --   3.48820008E+02  5.29440812E+01  1.94645696E+00  8.76319731E+00
  43   43   43     Cs   55  --   3.16213658E+02  5.33203263E+01  2.03881394E+00  8.70869270E+00
  44   44   44     Au   79  --   1.92800596E+02  7.31662687E+01 -4.22514249E-01  1.88274907E+01
  45   45   45     Au   79  --   1.99042019E+02  7.43755047E+01 -5.74094194E-01  1.88067990E+01
  46   46   46     Au   79  --   1.89005574E+02  8.93469568E+01 -6.12048012E-01  1.88022216E+01
  47   47   47     Au   79  --   2.01260479E+02  7.57751663E+01 -5.94962703E-01  1.88105608E+01
  48   48   48     Au   79  --   1.81033165E+02  7.38050766E+01 -6.43177207E-01  1.87744659E+01
  49   49   49     Au   79  --   1.80436702E+02  7.79356450E+01 -6.05524173E-01  1.88124146E+01
  50   50   50     Tl   81  --   2.70898409E+02  7.86634928E+01  1.20473639E+00  1.46744488E+01
  51   51   51     Tl   81  --   2.25617842E+02  7.74362300E+01  1.63267915E+00  1.47166911E+01
  52   52   52     Tl   81  --   2.43421545E+02  7.96256536E+01  1.39086549E+00  1.46203682E+01
  53   53   53     Tl   81  --   2.63070317E+02  7.46686667E+01  1.34549419E+00  1.46506799E+01
  54   54   54     Tl   81  --   2.64731849E+02  7.69734953E+01  1.10884425E+00  1.46815444E+01
------------------------------------------------------------------------------------------------
  Sum                            1.04761828E+04  1.81710884E+03 -4.62942795E-10  5.22000001E+02
```

critic2 took 78.2 s, reading the grids included, with 16 threads (AMD EPYC).

| Element | Valence | Mean N | Hirshfeld charge (e) | Bader charge (e) |
| --- | --- | --- | --- | --- |
| Cs | 9 | 8.726 | +0.274 | +0.868 |
| Rb | 9 | 8.760 | +0.240 | +0.862 |
| K | 9 | 8.755 | +0.245 | +0.861 |
| Tl | 15 | 14.669 | +0.331 | +0.741 |
| Au | 19 | 18.806 | +0.194 | +0.262 |
| Cl | 7 | 7.191 | -0.191 | -0.644 |
| F | 7 | 7.381 | -0.381 | -0.834 |

The nominal charges are oxidation states that were assumed with the composition, and not calculated, so they need not be this structure's. Against them the mean Bader charges are Cs +0.87 for +1 (87%), Rb +0.86 for +1 (86%), K +0.86 for +1 (86%), Tl +0.74 for +1 (74%), Au +0.26 for +1 (26%), Cl -0.64 for -1 (64%) and F -0.83 for -1 (83%).

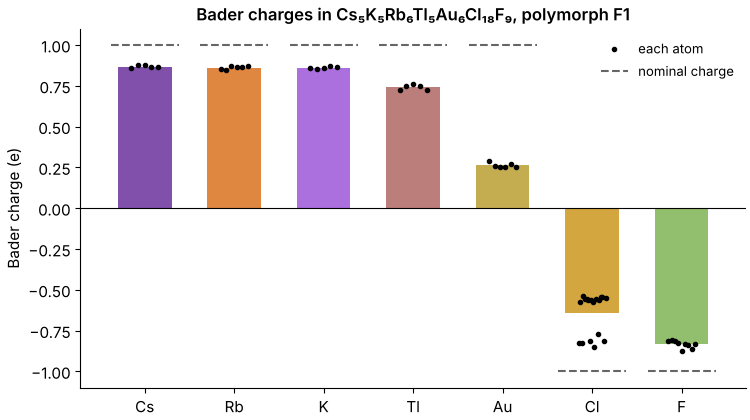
The Bader charge of each atom (dots) and each element's mean (bars), with the assumed nominal charges (dashed).

Neighbours are pairs with no third atom in the sphere that they span, and within 1.2 times either atom's nearest distance, with each distance scaled by the two covalent radii. A contact with under a fifth of the density of the densest one between the same elements is left out, as is one whose line dips twice. Along each pair's straight line the density of all electrons was interpolated, and its least value found. That lies close to the bond critical point of an unbent bond. It is low where closed shells touch, and higher where electrons are shared. Its place divides the distance into two radii.

| Pair | Distance (Å) | In the cell | Least density (e/Å³) | First radius (Å) | Second radius (Å) |
| --- | --- | --- | --- | --- | --- |
| Au5–Cl15 | 2.273 | 1 | 0.738 | 1.14 | 1.14 |
| Au5–Cl5 | 2.282 | 1 | 0.721 | 1.14 | 1.14 |
| Au3–Cl6 | 2.283 | 1 | 0.721 | 1.14 | 1.14 |
| Au6–Cl18 | 2.286 | 1 | 0.719 | 1.14 | 1.14 |
| Au4–Cl14 | 2.290 | 1 | 0.709 | 1.15 | 1.15 |
| Au2–Cl9 | 2.291 | 1 | 0.706 | 1.15 | 1.15 |
| Au3–Cl7 | 2.291 | 1 | 0.709 | 1.15 | 1.15 |
| Au1–Cl2 | 2.294 | 1 | 0.701 | 1.15 | 1.15 |
| Au2–Cl4 | 2.295 | 1 | 0.704 | 1.15 | 1.15 |
| Au4–Cl10 | 2.298 | 1 | 0.696 | 1.15 | 1.15 |
| Au1–Cl12 | 2.301 | 1 | 0.695 | 1.15 | 1.15 |
| Au6–Cl16 | 2.303 | 1 | 0.691 | 1.15 | 1.15 |
| Tl1–F2 | 2.272 | 1 | 0.424 | 1.23 | 1.05 |
| Tl2–F3 | 2.335 | 1 | 0.367 | 1.26 | 1.07 |
| Tl4–F9 | 2.356 | 1 | 0.349 | 1.27 | 1.08 |
| Tl3–F4 | 2.389 | 1 | 0.323 | 1.29 | 1.10 |
| Tl4–F7 | 2.409 | 1 | 0.310 | 1.30 | 1.11 |
| Tl2–F6 | 2.410 | 1 | 0.310 | 1.30 | 1.11 |
| Tl5–F1 | 2.432 | 1 | 0.292 | 1.31 | 1.12 |
| Tl3–F1 | 2.433 | 1 | 0.291 | 1.31 | 1.12 |
| Au1–Au6 | 2.950 | 1 | 0.237 | 1.48 | 1.48 |
| Tl5–Cl13 | 2.853 | 1 | 0.230 | 1.40 | 1.46 |
| K4–F4 | 2.495 | 1 | 0.172 | 1.30 | 1.20 |
| K1–F3 | 2.513 | 1 | 0.164 | 1.31 | 1.21 |
| K5–F2 | 2.513 | 1 | 0.162 | 1.31 | 1.21 |
| K5–F6 | 2.533 | 1 | 0.158 | 1.32 | 1.22 |
| K5–F9 | 2.575 | 1 | 0.142 | 1.34 | 1.24 |
| K3–F9 | 2.582 | 1 | 0.142 | 1.34 | 1.24 |
| K1–F6 | 2.603 | 1 | 0.133 | 1.35 | 1.25 |
| K3–F7 | 2.606 | 1 | 0.132 | 1.36 | 1.25 |
| K2–F5 | 2.628 | 1 | 0.129 | 1.37 | 1.26 |
| K2–F8 | 2.635 | 1 | 0.125 | 1.37 | 1.26 |
| K4–F2 | 2.644 | 1 | 0.120 | 1.37 | 1.27 |
| K5–F8 | 2.644 | 1 | 0.126 | 1.37 | 1.27 |
| K3–F8 | 2.673 | 1 | 0.117 | 1.36 | 1.31 |
| K5–F4 | 2.740 | 1 | 0.100 | 1.42 | 1.32 |
| K4–F8 | 2.748 | 1 | 0.097 | 1.40 | 1.35 |
| Tl2–Au5 | 3.077 | 1 | 0.184 | 1.51 | 1.57 |
| Tl2–Au2 | 3.214 | 1 | 0.150 | 1.61 | 1.61 |
| Tl2–Au3 | 3.238 | 1 | 0.140 | 1.62 | 1.62 |
| Tl1–Au6 | 3.305 | 1 | 0.121 | 1.62 | 1.69 |
| Tl1–Au2 | 3.585 | 1 | 0.076 | 1.76 | 1.83 |
| Rb5–F3 | 2.620 | 1 | 0.165 | 1.41 | 1.21 |
| Rb5–F5 | 2.641 | 1 | 0.162 | 1.40 | 1.24 |
| Rb3–F4 | 2.664 | 1 | 0.152 | 1.44 | 1.23 |
| Rb2–F7 | 2.695 | 1 | 0.143 | 1.43 | 1.27 |
| Rb6–F3 | 2.740 | 1 | 0.129 | 1.45 | 1.29 |
| Rb3–F6 | 2.780 | 1 | 0.119 | 1.47 | 1.31 |
| Rb6–F6 | 3.064 | 1 | 0.065 | 1.62 | 1.44 |
| Cs2–F5 | 2.810 | 1 | 0.152 | 1.55 | 1.26 |
| Cs5–F5 | 2.842 | 1 | 0.144 | 1.56 | 1.28 |
| Cs4–F7 | 2.843 | 1 | 0.142 | 1.59 | 1.25 |
| Cs3–F1 | 2.892 | 1 | 0.127 | 1.62 | 1.27 |
| Cs5–F2 | 2.942 | 1 | 0.115 | 1.65 | 1.29 |
| Cs1–F9 | 2.944 | 1 | 0.115 | 1.65 | 1.30 |
| Cs3–F4 | 2.972 | 1 | 0.109 | 1.66 | 1.31 |
| Cs2–F1 | 3.008 | 1 | 0.100 | 1.68 | 1.32 |
| Cs5–F8 | 3.123 | 1 | 0.082 | 1.72 | 1.41 |
| Tl1–Tl2 | 3.565 | 1 | 0.079 | 1.75 | 1.82 |
| K2–Cl17 | 3.015 | 1 | 0.106 | 1.42 | 1.60 |
| K1–Cl11 | 3.079 | 1 | 0.095 | 1.45 | 1.63 |
| K2–Cl9 | 3.079 | 1 | 0.092 | 1.45 | 1.63 |
| K2–Cl13 | 3.083 | 1 | 0.091 | 1.45 | 1.63 |
| K4–Cl16 | 3.084 | 1 | 0.087 | 1.45 | 1.63 |
| K3–Cl9 | 3.108 | 1 | 0.085 | 1.46 | 1.65 |
| K1–Cl17 | 3.115 | 1 | 0.087 | 1.46 | 1.65 |
| K5–Cl1 | 3.149 | 1 | 0.083 | 1.48 | 1.67 |
| K4–Cl17 | 3.152 | 1 | 0.080 | 1.48 | 1.67 |
| K1–Cl10 | 3.191 | 1 | 0.074 | 1.50 | 1.69 |
| K3–Cl15 | 3.207 | 1 | 0.070 | 1.51 | 1.70 |
| K3–Cl1 | 3.237 | 1 | 0.069 | 1.49 | 1.75 |
| K1–Cl5 | 3.286 | 1 | 0.059 | 1.54 | 1.74 |
| K2–Cl11 | 3.306 | 1 | 0.059 | 1.55 | 1.75 |
| K4–Cl3 | 3.383 | 1 | 0.050 | 1.56 | 1.83 |
| Rb1–Cl8 | 3.143 | 1 | 0.107 | 1.54 | 1.60 |
| Rb2–Cl17 | 3.160 | 1 | 0.103 | 1.55 | 1.61 |
| Rb3–Cl5 | 3.165 | 1 | 0.096 | 1.55 | 1.61 |
| Rb3–Cl8 | 3.177 | 1 | 0.100 | 1.56 | 1.62 |
| Rb2–Cl3 | 3.195 | 1 | 0.096 | 1.57 | 1.63 |
| Rb1–Cl1 | 3.202 | 1 | 0.095 | 1.57 | 1.63 |
| Rb4–Cl13 | 3.216 | 1 | 0.091 | 1.58 | 1.64 |
| Rb1–Cl15 | 3.228 | 1 | 0.084 | 1.58 | 1.65 |
| Rb1–Cl12 | 3.243 | 1 | 0.085 | 1.59 | 1.65 |
| Rb5–Cl15 | 3.246 | 1 | 0.084 | 1.59 | 1.66 |
| Rb6–Cl1 | 3.269 | 1 | 0.084 | 1.60 | 1.67 |
| Rb2–Cl7 | 3.288 | 1 | 0.079 | 1.61 | 1.68 |
| Rb6–Cl7 | 3.300 | 1 | 0.075 | 1.62 | 1.68 |
| Rb4–Cl4 | 3.305 | 1 | 0.074 | 1.62 | 1.69 |
| Rb2–Cl5 | 3.307 | 1 | 0.076 | 1.62 | 1.69 |
| Rb4–Cl11 | 3.310 | 1 | 0.077 | 1.62 | 1.69 |
| Rb4–Cl3 | 3.312 | 1 | 0.077 | 1.62 | 1.69 |
| Rb5–Cl16 | 3.323 | 1 | 0.071 | 1.63 | 1.69 |
| Rb4–Cl12 | 3.335 | 1 | 0.071 | 1.63 | 1.70 |
| Rb1–Cl6 | 3.369 | 1 | 0.065 | 1.65 | 1.72 |
| Rb6–Cl11 | 3.394 | 1 | 0.067 | 1.63 | 1.76 |
| Rb5–Cl7 | 3.426 | 1 | 0.058 | 1.68 | 1.75 |
| Rb5–Cl17 | 3.434 | 1 | 0.059 | 1.68 | 1.75 |
| Rb3–Cl18 | 3.443 | 1 | 0.053 | 1.69 | 1.76 |
| Rb1–Cl10 | 3.457 | 1 | 0.054 | 1.69 | 1.76 |
| Rb3–Cl10 | 3.499 | 1 | 0.052 | 1.71 | 1.78 |
| Rb6–Cl2 | 3.517 | 1 | 0.049 | 1.72 | 1.79 |
| Rb6–Cl14 | 3.534 | 1 | 0.048 | 1.73 | 1.80 |
| Rb1–Cl9 | 3.543 | 1 | 0.043 | 1.74 | 1.81 |
| Rb4–Cl18 | 3.547 | 1 | 0.045 | 1.74 | 1.81 |
| Rb5–Cl12 | 3.617 | 1 | 0.041 | 1.77 | 1.84 |
| Rb3–Cl4 | 3.621 | 1 | 0.038 | 1.77 | 1.85 |
| Cs4–Cl13 | 3.362 | 1 | 0.094 | 1.71 | 1.65 |
| Cs4–Cl18 | 3.367 | 1 | 0.092 | 1.72 | 1.65 |
| Cs1–Cl3 | 3.371 | 1 | 0.095 | 1.72 | 1.65 |
| Cs5–Cl1 | 3.376 | 1 | 0.095 | 1.72 | 1.65 |
| Cs1–Cl1 | 3.384 | 1 | 0.092 | 1.73 | 1.66 |
| Cs3–Cl7 | 3.385 | 1 | 0.087 | 1.73 | 1.66 |
| Cs2–Cl8 | 3.437 | 1 | 0.083 | 1.75 | 1.68 |
| Cs1–Cl16 | 3.438 | 1 | 0.078 | 1.75 | 1.68 |
| Cs3–Cl18 | 3.450 | 1 | 0.080 | 1.76 | 1.69 |
| Cs4–Cl6 | 3.454 | 1 | 0.079 | 1.76 | 1.69 |
| Cs1–Cl11 | 3.482 | 1 | 0.077 | 1.78 | 1.71 |
| Cs3–Cl8 | 3.495 | 1 | 0.075 | 1.78 | 1.71 |
| Cs4–Cl5 | 3.497 | 1 | 0.071 | 1.78 | 1.71 |
| Cs2–Cl2 | 3.508 | 1 | 0.065 | 1.82 | 1.68 |
| Cs3–Cl3 | 3.517 | 1 | 0.071 | 1.79 | 1.72 |
| Cs5–Cl8 | 3.518 | 1 | 0.072 | 1.79 | 1.72 |
| Cs2–Cl9 | 3.520 | 1 | 0.069 | 1.80 | 1.72 |
| Cs2–Cl11 | 3.562 | 1 | 0.066 | 1.82 | 1.75 |
| Cs1–Cl2 | 3.581 | 1 | 0.062 | 1.83 | 1.75 |
| Cs1–Cl15 | 3.603 | 1 | 0.057 | 1.84 | 1.77 |
| Cs4–Cl14 | 3.662 | 1 | 0.053 | 1.87 | 1.79 |
| Cs2–Cl6 | 3.714 | 1 | 0.041 | 1.93 | 1.78 |
| Cs3–Cl12 | 3.851 | 1 | 0.036 | 1.96 | 1.89 |
| Cs5–Cl14 | 3.973 | 1 | 0.029 | 2.03 | 1.95 |
| Cs5–Au6 | 3.566 | 1 | 0.081 | 1.78 | 1.78 |
| Cs3–Au6 | 4.077 | 1 | 0.036 | 2.00 | 2.08 |
| Cs1–Au1 | 4.097 | 1 | 0.031 | 2.01 | 2.09 |
| Cs5–Au4 | 4.160 | 1 | 0.027 | 2.08 | 2.08 |
| Rb2–Au3 | 3.508 | 1 | 0.064 | 1.68 | 1.82 |
| Rb2–Au5 | 3.514 | 1 | 0.060 | 1.69 | 1.83 |
| Rb3–Au4 | 3.710 | 1 | 0.044 | 1.74 | 1.97 |
| Rb4–Au1 | 3.750 | 1 | 0.041 | 1.76 | 1.99 |
| Rb1–Au1 | 3.790 | 1 | 0.040 | 1.78 | 2.01 |
| Rb5–Au5 | 3.903 | 1 | 0.035 | 1.83 | 2.07 |
| Rb5–Au6 | 3.958 | 1 | 0.032 | 1.86 | 2.10 |
| Rb4–Au2 | 3.995 | 1 | 0.030 | 1.84 | 2.16 |
| Rb5–Au3 | 4.085 | 1 | 0.025 | 1.92 | 2.17 |
| K3–Au5 | 3.506 | 1 | 0.048 | 1.61 | 1.89 |
| K1–Au5 | 3.876 | 1 | 0.028 | 1.71 | 2.17 |
| Cs4–Tl3 | 3.958 | 1 | 0.042 | 1.94 | 2.02 |
| Cs4–Tl1 | 4.168 | 1 | 0.027 | 2.08 | 2.08 |
| K3–Tl3 | 3.511 | 1 | 0.047 | 1.58 | 1.93 |
| K1–Tl5 | 4.222 | 1 | 0.015 | 1.90 | 2.32 |
| Rb1–Tl4 | 3.755 | 1 | 0.041 | 1.76 | 1.99 |
| Rb2–Tl5 | 3.796 | 1 | 0.037 | 1.82 | 1.97 |
| Rb4–Tl4 | 4.483 | 1 | 0.012 | 2.11 | 2.38 |
| Rb6–Tl5 | 4.541 | 1 | 0.011 | 2.13 | 2.41 |
| Cs5–K5 | 3.840 | 1 | 0.024 | 2.07 | 1.77 |
| K3–K5 | 3.376 | 1 | 0.030 | 1.69 | 1.69 |
| K4–K5 | 3.520 | 1 | 0.025 | 1.76 | 1.76 |
| K1–K2 | 4.144 | 1 | 0.014 | 2.07 | 2.07 |
| K5–Rb3 | 3.498 | 1 | 0.030 | 1.68 | 1.82 |
| K5–Rb6 | 3.947 | 1 | 0.015 | 1.89 | 2.05 |
| K3–Rb1 | 4.507 | 1 | 0.015 | 2.16 | 2.34 |
| Cs1–Rb6 | 3.945 | 1 | 0.024 | 2.05 | 1.89 |
| Cs3–Rb5 | 4.079 | 1 | 0.019 | 2.12 | 1.96 |
| Cs5–Rb1 | 4.180 | 1 | 0.017 | 2.17 | 2.01 |
| Cs1–Rb4 | 4.430 | 1 | 0.012 | 2.30 | 2.13 |
| Cs2–Rb6 | 4.575 | 1 | 0.009 | 2.42 | 2.15 |

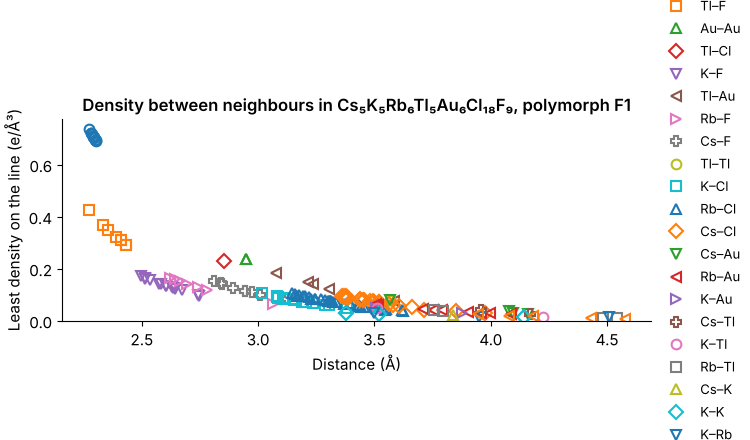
The least electron density on the straight line between each pair of neighbours, against their distance.

This is the density in e/Å³ along the densest contact of each pair of elements, against the share of the way from the first atom to the second.

| Share | Au–Cl, 2.27 Å | Tl–F, 2.27 Å | Au–Au, 2.95 Å | Tl–Cl, 2.85 Å | K–F, 2.49 Å | Tl–Au, 3.08 Å | Rb–F, 2.62 Å | Cs–F, 2.81 Å | Tl–Tl, 3.57 Å | K–Cl, 3.01 Å | Rb–Cl, 3.14 Å | Cs–Cl, 3.37 Å | Cs–Au, 3.57 Å | Rb–Au, 3.51 Å | K–Au, 3.51 Å | Cs–Tl, 3.96 Å | K–Tl, 3.51 Å | Rb–Tl, 3.75 Å | Cs–K, 3.84 Å | K–K, 3.38 Å | K–Rb, 3.50 Å | Cs–Rb, 3.94 Å |
| --- | --- | --- | --- | --- | --- | --- | --- | --- | --- | --- | --- | --- | --- | --- | --- | --- | --- | --- | --- | --- | --- | --- |
| 0.15 | 46.1 | 44.4 | 17.7 | 20.9 | 5.61 | 17 | 14.4 | 22.6 | 11 | 4.26 | 6.12 | 10.4 | 7.98 | 4.09 | 3.58 | 4.83 | 3.58 | 3.38 | 5.58 | 3.77 | 3.6 | 4.91 |
| 0.20 | 16.5 | 17.9 | 7.49 | 8.92 | 3.82 | 6.74 | 4.14 | 6.27 | 3.67 | 2.8 | 2.58 | 2.78 | 2.27 | 2.02 | 1.89 | 1.65 | 1.89 | 1.7 | 1.8 | 2.11 | 1.91 | 1.67 |
| 0.25 | 8.2 | 9.12 | 3.23 | 3.65 | 2.58 | 2.59 | 2.35 | 2.39 | 1.3 | 1.48 | 1.48 | 1.36 | 1.17 | 1.05 | 0.815 | 0.85 | 0.81 | 0.812 | 0.93 | 0.953 | 0.827 | 0.864 |
| 0.30 | 4.03 | 4.46 | 1.46 | 1.55 | 1.5 | 1.08 | 1.46 | 1.34 | 0.535 | 0.703 | 0.781 | 0.773 | 0.642 | 0.495 | 0.328 | 0.416 | 0.325 | 0.352 | 0.467 | 0.397 | 0.333 | 0.426 |
| 0.35 | 2.04 | 2.19 | 0.729 | 0.728 | 0.811 | 0.519 | 0.86 | 0.831 | 0.251 | 0.326 | 0.391 | 0.419 | 0.335 | 0.226 | 0.135 | 0.193 | 0.133 | 0.15 | 0.22 | 0.163 | 0.134 | 0.198 |
| 0.40 | 1.17 | 1.14 | 0.411 | 0.393 | 0.433 | 0.291 | 0.486 | 0.5 | 0.134 | 0.165 | 0.2 | 0.223 | 0.174 | 0.11 | 0.0656 | 0.0906 | 0.0644 | 0.069 | 0.101 | 0.0712 | 0.0586 | 0.09 |
| 0.45 | 0.824 | 0.662 | 0.277 | 0.26 | 0.247 | 0.201 | 0.279 | 0.297 | 0.0886 | 0.11 | 0.121 | 0.128 | 0.102 | 0.0688 | 0.0481 | 0.0501 | 0.0471 | 0.043 | 0.0491 | 0.0377 | 0.0333 | 0.043 |
| 0.50 | 0.738 | 0.464 | 0.237 | 0.23 | 0.177 | 0.186 | 0.184 | 0.19 | 0.08 | 0.115 | 0.108 | 0.0954 | 0.0805 | 0.0668 | 0.0565 | 0.0417 | 0.056 | 0.0441 | 0.0286 | 0.0298 | 0.0313 | 0.0259 |
| 0.55 | 0.801 | 0.427 | 0.27 | 0.27 | 0.188 | 0.227 | 0.168 | 0.152 | 0.102 | 0.166 | 0.142 | 0.109 | 0.0974 | 0.0947 | 0.0882 | 0.055 | 0.0884 | 0.066 | 0.0241 | 0.0385 | 0.0482 | 0.0261 |
| 0.60 | 0.974 | 0.523 | 0.399 | 0.383 | 0.275 | 0.343 | 0.225 | 0.181 | 0.16 | 0.273 | 0.229 | 0.168 | 0.158 | 0.163 | 0.157 | 0.0942 | 0.156 | 0.117 | 0.0336 | 0.0731 | 0.0984 | 0.0462 |
| 0.65 | 1.24 | 0.793 | 0.713 | 0.593 | 0.477 | 0.609 | 0.382 | 0.291 | 0.288 | 0.466 | 0.396 | 0.295 | 0.293 | 0.307 | 0.3 | 0.178 | 0.297 | 0.221 | 0.0723 | 0.167 | 0.219 | 0.108 |
| 0.70 | 1.58 | 1.36 | 1.45 | 0.935 | 0.906 | 1.22 | 0.732 | 0.551 | 0.579 | 0.79 | 0.691 | 0.539 | 0.611 | 0.648 | 0.64 | 0.366 | 0.612 | 0.453 | 0.19 | 0.403 | 0.492 | 0.27 |
| 0.75 | 1.92 | 2.44 | 3.23 | 1.42 | 1.79 | 2.7 | 1.5 | 1.16 | 1.33 | 1.27 | 1.16 | 0.961 | 1.42 | 1.52 | 1.52 | 0.839 | 1.43 | 1.05 | 0.525 | 0.963 | 1.05 | 0.661 |
| 0.80 | 2.65 | 4.46 | 7.52 | 1.92 | 3.56 | 6.44 | 3.09 | 2.5 | 3.67 | 1.83 | 1.74 | 1.56 | 3.7 | 3.99 | 4.01 | 2.32 | 3.92 | 2.91 | 1.39 | 2.12 | 2.03 | 1.48 |
| 0.85 | 8.28 | 7.82 | 17.8 | 3.15 | 6.88 | 15.6 | 6.25 | 5.35 | 11 | 2.73 | 2.49 | 2.22 | 10.2 | 10.8 | 10.9 | 7.69 | 11.6 | 9.25 | 3.08 | 3.78 | 4.14 | 2.98 |

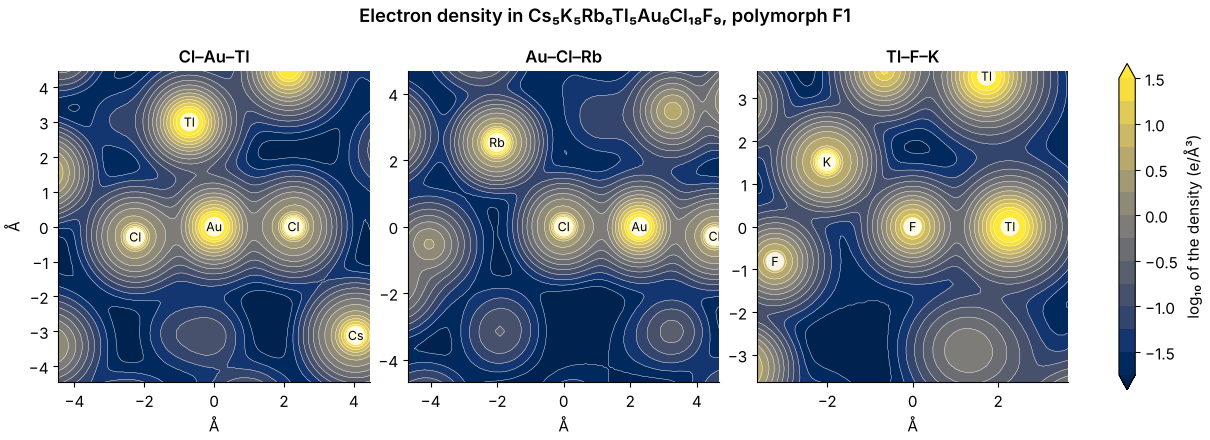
The density of all electrons in planes through Cl–Au–Tl, Au–Cl–Rb and Tl–F–K, with contours a quarter of a decade apart. Atoms within 0.35 Å of a plane are labelled.

The electron localisation function, ELF, is near 1 where electrons pair, 0.5 in a uniform gas, and near 0 between closed shells. It was found from the smooth valence orbitals on a grid of 70×80×80 points, so it is only qualitative near a nucleus, and means nothing inside the cores. These are its values along the same lines.

| Share | Au–Cl | Tl–F | Au–Au | Tl–Cl | K–F | Tl–Au | Rb–F | Cs–F | Tl–Tl | K–Cl | Rb–Cl | Cs–Cl | Cs–Au | Rb–Au | K–Au | Cs–Tl | K–Tl | Rb–Tl | Cs–K | K–K | K–Rb | Cs–Rb |
| --- | --- | --- | --- | --- | --- | --- | --- | --- | --- | --- | --- | --- | --- | --- | --- | --- | --- | --- | --- | --- | --- | --- |
| 0.25 | 0.57 | 0.15 | 0.54 | 0.18 | 0.87 | 0.23 | 0.88 | 0.88 | 0.36 | 0.86 | 0.89 | 0.90 | 0.90 | 0.88 | 0.83 | 0.91 | 0.83 | 0.87 | 0.91 | 0.85 | 0.84 | 0.91 |
| 0.30 | 0.47 | 0.16 | 0.46 | 0.30 | 0.86 | 0.35 | 0.88 | 0.90 | 0.40 | 0.79 | 0.85 | 0.88 | 0.87 | 0.81 | 0.66 | 0.85 | 0.66 | 0.77 | 0.86 | 0.72 | 0.69 | 0.86 |
| 0.35 | 0.34 | 0.23 | 0.38 | 0.34 | 0.78 | 0.35 | 0.84 | 0.88 | 0.33 | 0.49 | 0.68 | 0.80 | 0.77 | 0.55 | 0.25 | 0.70 | 0.26 | 0.46 | 0.73 | 0.40 | 0.35 | 0.76 |
| 0.40 | 0.23 | 0.29 | 0.29 | 0.24 | 0.50 | 0.24 | 0.67 | 0.79 | 0.21 | 0.13 | 0.28 | 0.52 | 0.45 | 0.15 | 0.03 | 0.28 | 0.04 | 0.10 | 0.40 | 0.09 | 0.06 | 0.46 |
| 0.45 | 0.21 | 0.24 | 0.20 | 0.14 | 0.16 | 0.16 | 0.31 | 0.51 | 0.10 | 0.04 | 0.07 | 0.15 | 0.12 | 0.03 | 0.02 | 0.05 | 0.02 | 0.02 | 0.09 | 0.01 | 0.01 | 0.09 |
| 0.50 | 0.33 | 0.15 | 0.15 | 0.16 | 0.04 | 0.15 | 0.07 | 0.17 | 0.09 | 0.08 | 0.05 | 0.05 | 0.05 | 0.04 | 0.06 | 0.03 | 0.07 | 0.04 | 0.01 | 0.01 | 0.01 | 0.01 |
| 0.55 | 0.57 | 0.14 | 0.18 | 0.34 | 0.06 | 0.23 | 0.05 | 0.05 | 0.21 | 0.36 | 0.23 | 0.11 | 0.11 | 0.13 | 0.16 | 0.14 | 0.28 | 0.23 | 0.01 | 0.01 | 0.04 | 0.01 |
| 0.60 | 0.75 | 0.30 | 0.26 | 0.63 | 0.26 | 0.32 | 0.16 | 0.11 | 0.39 | 0.69 | 0.60 | 0.43 | 0.26 | 0.27 | 0.26 | 0.43 | 0.43 | 0.47 | 0.01 | 0.10 | 0.28 | 0.07 |
| 0.65 | 0.82 | 0.57 | 0.36 | 0.80 | 0.58 | 0.39 | 0.48 | 0.35 | 0.44 | 0.82 | 0.80 | 0.73 | 0.36 | 0.34 | 0.33 | 0.52 | 0.45 | 0.47 | 0.11 | 0.42 | 0.64 | 0.41 |
| 0.70 | 0.82 | 0.76 | 0.46 | 0.85 | 0.77 | 0.45 | 0.73 | 0.65 | 0.46 | 0.87 | 0.86 | 0.84 | 0.41 | 0.40 | 0.40 | 0.49 | 0.46 | 0.47 | 0.48 | 0.73 | 0.82 | 0.74 |
| 0.75 | 0.76 | 0.82 | 0.55 | 0.86 | 0.83 | 0.53 | 0.82 | 0.80 | 0.39 | 0.88 | 0.88 | 0.87 | 0.47 | 0.48 | 0.48 | 0.47 | 0.38 | 0.42 | 0.78 | 0.85 | 0.89 | 0.86 |

| Pair | Mean ELF where the density is least |
| --- | --- |
| Au–Cl | 0.33 |
| Tl–F | 0.11 |
| Au–Au | 0.15 |
| Tl–Cl | 0.15 |
| K–F | 0.03 |
| Tl–Au | 0.11 |
| Rb–F | 0.04 |
| Cs–F | 0.04 |
| Tl–Tl | 0.09 |
| K–Cl | 0.03 |
| Rb–Cl | 0.03 |
| Cs–Cl | 0.04 |
| Cs–Au | 0.03 |
| Rb–Au | 0.02 |
| K–Au | 0.02 |
| Cs–Tl | 0.02 |
| K–Tl | 0.01 |
| Rb–Tl | 0.01 |
| Cs–K | 0.01 |
| K–K | 0.01 |
| K–Rb | 0.01 |
| Cs–Rb | 0.01 |

Its maxima above 0.6 that lie over 0.45 Å from every nucleus mark bonding pairs, lone pairs, or the closed outer shell of an anion or a cation. One this close to a heavy atom can lie inside its core. In a void with almost no density the function is unreliable. Those over 0.5 Å beyond the nearest atom's covalent radius aren't listed. This is the highest beside each site.

| Nearest site | ELF | Fractional position | Distance (Å) | Next nearest | Its distance (Å) |
| --- | --- | --- | --- | --- | --- |
| Cs4 | 0.92 | 0.971 0.412 0.025 | 0.89 | F7 | 2.55 |
| Cs5 | 0.91 | 0.357 0.600 0.462 | 0.90 | F5 | 2.47 |
| Cs3 | 0.91 | 0.943 0.788 0.375 | 0.89 | F1 | 2.46 |
| Cs2 | 0.91 | 0.314 0.688 0.112 | 0.88 | F5 | 2.51 |
| Cs1 | 0.91 | 0.557 0.075 0.525 | 0.88 | F9 | 2.50 |
| Cl16 | 0.91 | 0.386 0.875 0.550 | 0.79 | Au6 | 2.63 |
| Cl4 | 0.91 | 0.671 0.562 0.750 | 0.81 | Au2 | 2.67 |
| Cl15 | 0.91 | 0.429 0.088 0.362 | 0.79 | Au5 | 2.63 |
| Cl7 | 0.91 | 0.171 0.038 0.088 | 0.77 | Rb6 | 2.55 |
| Cl9 | 0.91 | 0.386 0.438 0.212 | 0.76 | Au2 | 2.66 |
| Cl14 | 0.91 | 0.200 0.288 0.862 | 0.77 | Au4 | 2.59 |
| Cl6 | 0.91 | 0.171 0.388 0.212 | 0.79 | Rb1 | 2.66 |
| Cl18 | 0.91 | 0.929 0.662 0.725 | 0.78 | Au6 | 2.66 |
| Cl5 | 0.91 | 0.757 0.362 0.900 | 0.80 | Rb3 | 2.56 |
| Cl2 | 0.91 | 0.186 0.812 0.875 | 0.79 | Au1 | 2.62 |
| Cl12 | 0.91 | 0.014 0.950 0.538 | 0.80 | Au1 | 2.61 |
| Cl10 | 0.90 | 0.971 0.150 0.650 | 0.78 | Au4 | 2.71 |
| Rb5 | 0.90 | 0.357 0.938 0.225 | 0.75 | F3 | 2.23 |
| Rb2 | 0.90 | 0.786 0.112 0.212 | 0.78 | F7 | 2.43 |
| Rb3 | 0.90 | 0.814 0.400 0.625 | 0.74 | F4 | 2.38 |
| Rb6 | 0.90 | 0.329 0.050 0.938 | 0.78 | F3 | 2.42 |
| Rb4 | 0.90 | 0.757 0.800 0.800 | 0.76 | Cl13 | 2.77 |
| Rb1 | 0.90 | 0.200 0.200 0.475 | 0.77 | Cl12 | 2.80 |
| Cl13 | 0.89 | 0.757 0.725 0.050 | 0.79 | K2 | 2.30 |
| Cl17 | 0.88 | 0.686 0.975 0.200 | 0.78 | Rb2 | 2.46 |
| Cl3 | 0.88 | 0.829 0.912 0.488 | 0.77 | Rb4 | 2.85 |
| Cl8 | 0.88 | 0.114 0.462 0.375 | 0.81 | Rb1 | 2.55 |
| Cl1 | 0.88 | 0.286 0.262 0.588 | 0.79 | Rb1 | 2.65 |
| Cl11 | 0.88 | 0.571 0.888 0.838 | 0.77 | Rb4 | 2.69 |
| K1 | 0.88 | 0.614 0.088 0.900 | 0.67 | F6 | 2.31 |
| K4 | 0.88 | 0.686 0.738 0.400 | 0.72 | F4 | 2.27 |
| K2 | 0.88 | 0.529 0.712 0.225 | 0.68 | F8 | 2.25 |
| K3 | 0.88 | 0.614 0.312 0.338 | 0.65 | F7 | 2.18 |
| K5 | 0.88 | 0.529 0.350 0.625 | 0.69 | F6 | 2.29 |
| F1 | 0.84 | 0.971 0.775 0.225 | 0.55 | Cs3 | 2.41 |
| F3 | 0.84 | 0.400 0.075 0.088 | 0.54 | Rb5 | 2.15 |
| F6 | 0.84 | 0.600 0.325 0.750 | 0.57 | K5 | 2.09 |
| F4 | 0.84 | 0.814 0.575 0.500 | 0.56 | Rb3 | 2.28 |
| F9 | 0.84 | 0.657 0.225 0.562 | 0.55 | K5 | 2.51 |
| F2 | 0.84 | 0.486 0.525 0.650 | 0.55 | K5 | 2.18 |
| F7 | 0.84 | 0.757 0.300 0.262 | 0.55 | K3 | 2.06 |
| F8 | 0.84 | 0.586 0.588 0.312 | 0.57 | K2 | 2.09 |
| F5 | 0.84 | 0.300 0.700 0.275 | 0.56 | Cs2 | 2.43 |

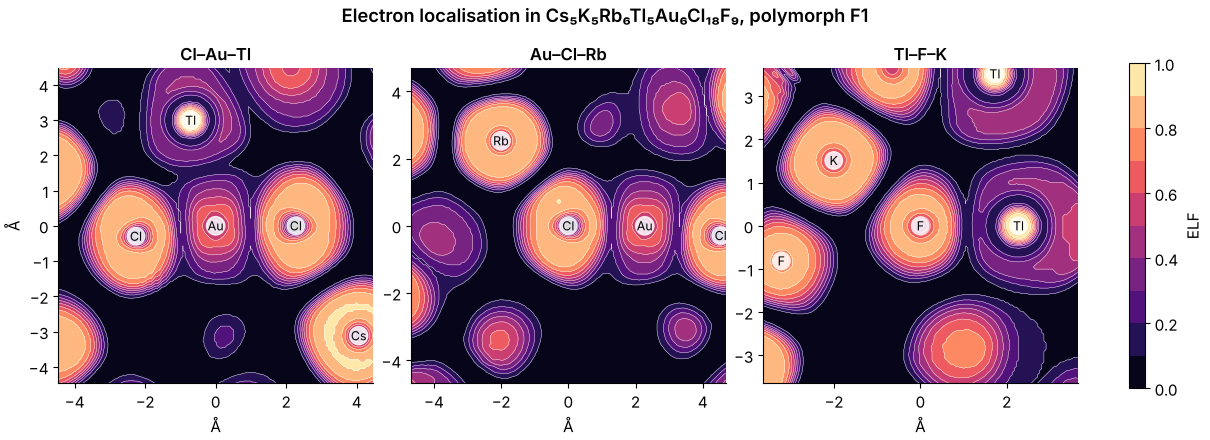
The electron localisation function of the valence electrons in planes through Cl–Au–Tl, Au–Cl–Rb and Tl–F–K. Atoms within 0.35 Å of a plane are labelled, and values inside their cores mean nothing. Any specks or ragged edges where the density is low are numerical noise.

VASP averages an electron's electrostatic energy in the smooth density over a small sphere round each nucleus. Between atoms of one element, a lower energy tends to bind the core electrons more tightly. It isn't a core level, which also feels exchange and correlation, and the true shape of the atom's own shells inside its sphere. So calculated core levels can split by more or less. These are VASP's values in eV, with the atoms in order of atomic number.

```
 average (electrostatic) potential at core
       1-119.5188       2-119.3063       3-119.1244       4-119.2294       5-118.3509
       6-119.1730       7-119.1902       8-118.5930       9-119.0471      10-150.6866
      11-152.3149      12-150.7623      13-152.2976      14-152.4819      15-152.3140
      16-152.3693      17-150.7286      18-152.2933      19-152.2960      20-150.7538
      21-152.2207      22-151.0508      23-152.2278      24-152.3020      25-152.4454
      26-150.9471      27-152.4495      28 -83.6944      29 -83.4506      30 -83.6744
      31 -83.5663      32 -83.1460      33 -58.7818      34 -58.7907      35 -58.6934
      36 -58.9204      37 -58.3053      38 -58.9724      39 -75.9047      40 -75.9057
      41 -75.9235      42 -76.1644      43 -75.7209      44 -97.3736      45 -97.5346
      46 -97.6507      47 -97.3569      48 -97.7078      49 -97.8169      50 -57.0256
      51 -56.6831      52 -56.3468      53 -56.4093      54 -56.5827
```

| Site | Energy at the core (eV) | Below the element's mean (eV) | Madelung potential of the Bader charges (V) | Of the nominal charges (V) |
| --- | --- | --- | --- | --- |
| Cs1 | -75.905 | -0.02 | -6.48 | -8.19 |
| Cs2 | -75.906 | -0.02 | -6.52 | -8.18 |
| Cs3 | -75.924 | 0.00 | -6.96 | -9.04 |
| Cs4 | -76.164 | +0.24 | -5.25 | -6.02 |
| Cs5 | -75.721 | -0.20 | -6.58 | -7.69 |
| Rb1 | -58.782 | +0.04 | -6.05 | -7.52 |
| Rb2 | -58.791 | +0.05 | -6.12 | -6.78 |
| Rb3 | -58.693 | -0.05 | -7.17 | -9.15 |
| K1 | -83.694 | +0.19 | -7.39 | -8.79 |
| Rb4 | -58.920 | +0.18 | -6.32 | -7.79 |
| K2 | -83.451 | -0.06 | -7.76 | -9.48 |
| K3 | -83.674 | +0.17 | -7.38 | -8.80 |
| Rb5 | -58.305 | -0.44 | -7.37 | -8.81 |
| K4 | -83.566 | +0.06 | -8.64 | -11.10 |
| K5 | -83.146 | -0.36 | -8.78 | -10.82 |
| Rb6 | -58.972 | +0.23 | -6.68 | -7.98 |
| Tl1 | -57.026 | +0.42 | -4.96 | -6.26 |
| Tl2 | -56.683 | +0.07 | -5.85 | -6.11 |
| Tl3 | -56.347 | -0.26 | -7.24 | -9.66 |
| Tl4 | -56.409 | -0.20 | -6.30 | -8.30 |
| Tl5 | -56.583 | -0.03 | -6.04 | -7.92 |
| Au1 | -97.374 | -0.20 | -3.28 | -7.74 |
| Au2 | -97.535 | -0.04 | -2.52 | -7.23 |
| Au3 | -97.651 | +0.08 | -2.27 | -7.20 |
| Au4 | -97.357 | -0.22 | -2.73 | -7.70 |
| Au5 | -97.708 | +0.13 | -2.94 | -7.51 |
| Au6 | -97.817 | +0.24 | -2.34 | -7.01 |
| Cl1 | -150.687 | -1.14 | +5.96 | +7.18 |
| Cl2 | -152.315 | +0.48 | +4.49 | +8.56 |
| Cl3 | -150.762 | -1.07 | +5.60 | +5.97 |
| Cl4 | -152.298 | +0.47 | +3.52 | +7.02 |
| Cl5 | -152.482 | +0.65 | +4.58 | +9.05 |
| Cl6 | -152.314 | +0.48 | +5.13 | +9.47 |
| Cl7 | -152.369 | +0.54 | +4.27 | +7.97 |
| Cl8 | -150.729 | -1.10 | +5.75 | +6.41 |
| Cl9 | -152.293 | +0.46 | +4.56 | +8.52 |
| Cl10 | -152.296 | +0.47 | +4.75 | +8.82 |
| Cl11 | -150.754 | -1.08 | +6.14 | +6.89 |
| Cl12 | -152.221 | +0.39 | +4.44 | +8.47 |
| Cl13 | -151.051 | -0.78 | +5.69 | +7.52 |
| Cl14 | -152.228 | +0.40 | +4.46 | +8.98 |
| Cl15 | -152.302 | +0.47 | +4.10 | +8.08 |
| Cl16 | -152.445 | +0.62 | +4.08 | +8.02 |
| Cl17 | -150.947 | -0.88 | +5.95 | +7.20 |
| Cl18 | -152.450 | +0.62 | +4.40 | +8.12 |
| F1 | -119.519 | +0.46 | +6.41 | +7.42 |
| F2 | -119.306 | +0.25 | +6.93 | +8.30 |
| F3 | -119.124 | +0.07 | +7.14 | +9.27 |
| F4 | -119.229 | +0.17 | +6.64 | +7.05 |
| F5 | -118.351 | -0.71 | +7.46 | +7.99 |
| F6 | -119.173 | +0.11 | +7.27 | +8.59 |
| F7 | -119.190 | +0.13 | +7.93 | +10.03 |
| F8 | -118.593 | -0.47 | +7.32 | +7.98 |
| F9 | -119.047 | -0.01 | +7.13 | +8.26 |

The Madelung potentials are Ewald sums over point charges at the other nuclei. A higher one binds electrons more tightly, but it leaves out the atom's own charge and the shapes of its neighbours, so it need not follow small shifts. Their energy, E = ½ Σ qV, is -2.17 eV per atom with the Bader charges and -4.04 with the nominal ones.

## Elastic constants of Cs5K5Rb6Tl5Au6Cl18F9, polymorph F1

The elastic tensor says how hard the crystal is to deform in each way, and so whether it is mechanically stable, how stiff a polycrystal or a film of it would be, and how fast sound travels in it. It is found here by straining the cell a little, relaxing the atoms and reading the stress.

This polymorph has several orderings, and the values are for one of them: F1-176, 54 atoms in P1, standing for 93% of the weight at 300 K.

### The set-up

The calculations are in VASP, with the projector augmented-wave method, plane waves up to 600 eV and r²SCAN+rVV10. The cell has 54 atoms, and its k-mesh is 2×2×2, centred on Γ. There is no spin polarisation or spin–orbit coupling. Every distorted cell keeps that mesh and the same Fourier grids, of which the finer is 180×180×192, so that the errors of the grids cancel between cells. VASP calculates one fixed geometry at a time, which is called a point, and a quasi-Newton optimiser outside it moves the atoms between points, with a first guess at the curvatures that it corrects as it goes. The first point of a run starts from rough orbitals in PBE.

These settings move the minimum a little, so the cell was relaxed again, from where an earlier relaxation had ended, and then the atoms alone. The points' volumes were 1552.41, 1583.66, 1550.92, 1550.92, 1550.92, 1550.92, 1550.92, 1550.92, 1550.92, 1550.92, 1550.92, 1550.92 and 1550.92 Å³. The second is a deliberate change, which tests the stress against the energy. A soft crystal's stress depends strongly on where its atoms sit, so the limit on forces is 3 meV/Å, or 6 after eight points. VASP's input for the last of these points was:

```
ENCUT = 600
PREC = Normal
LASPH = True
GGA_COMPAT = False
LMAXMIX = 6
LREAL = False
ISIF = 2
ALGO = Normal
EDIFF = 2.7e-06
NELM = 100
NELMIN = 14
NBANDS = 310
ISMEAR = 0
SIGMA = 0.03
NGXF = 180
NGYF = 180
NGZF = 192
NGX = 72
NGY = 80
NGZ = 80
AMIX = 0.4
AMIX_MAG = 0.6
BMIX_MAG = 0.3
AMIN = 0.1
METAGGA = R2SCAN
LUSE_VDW = True
IVDW_NL = 2
BPARAM = 11.95
CPARAM = 0.0093
```

The run was last resumed at point 7, which starts the electrons afresh. There they settled in these cycles, whose columns are the step, the energy in eV, its change, the change of the band energy, the number of evaluations, and the residuals of the orbitals and of the density:

```
DAV:   1    -0.105796747420E+04   -0.10580E+04   -0.41143E+01  8616   0.549E+01    0.613E+01
DAV:   2    -0.105565736768E+04    0.23101E+01   -0.87810E+00  8640   0.207E+01    0.369E+01
DAV:   3    -0.105531818631E+04    0.33918E+00   -0.80389E+00  8968   0.184E+01    0.851E+00
DAV:   4    -0.105501638759E+04    0.30180E+00   -0.21162E+00  8584   0.117E+01    0.608E+00
DAV:   5    -0.105502979019E+04   -0.13403E-01   -0.61348E-01  9312   0.250E+00    0.211E+00
DAV:   6    -0.105502855344E+04    0.12368E-02   -0.84087E-02  9672   0.220E+00    0.207E+00
DAV:   7    -0.105502307586E+04    0.54776E-02   -0.26289E-02  9168   0.615E-01    0.123E+00
DAV:   8    -0.105501732407E+04    0.57518E-02   -0.12266E-02  9608   0.635E-01    0.383E-01
DAV:   9    -0.105501659768E+04    0.72639E-03   -0.82515E-03  9688   0.392E-01    0.163E-01
DAV:  10    -0.105501646338E+04    0.13430E-03   -0.21713E-03  9960   0.214E-01    0.221E-01
DAV:  11    -0.105501652081E+04   -0.57432E-04   -0.54444E-04  9872   0.102E-01    0.924E-02
DAV:  12    -0.105501648140E+04    0.39408E-04   -0.26391E-04  8920   0.817E-02    0.178E-01
DAV:  13    -0.105501648911E+04   -0.77056E-05   -0.15008E-04  9688   0.434E-02    0.324E-02
DAV:  14    -0.105501649358E+04   -0.44768E-05   -0.45467E-05  8504   0.302E-02    0.187E-02
DAV:  15    -0.105501649539E+04   -0.18043E-05   -0.85281E-06  4240   0.149E-02
```

For each point the next listing has VASP's last cycle, its energy in eV and its stress, and then the largest force. The stress is in kbar, in the order xx, yy, zz, xy, yz, zx, and is positive in compression. Below, stresses are multiplied by −0.1, to be in GPa and positive in tension, and are put in the order xx, yy, zz, yz, xz, xy.

```
point 1
DAV:  15    -0.105501472269E+04   -0.13996E-05   -0.11211E-05  4928   0.155E-02
   1 F= -.10550147E+04 E0= -.10550147E+04  d E =-.184688E-34
  in kB      -0.82531    -0.84182    -0.75864     0.01860     0.02651     0.02113
  largest force 19.5 meV/Å
point 2
DAV:  31    -0.105498460553E+04   -0.83787E-06   -0.22512E-05  4808   0.183E-02
   1 F= -.10549846E+04 E0= -.10549846E+04  d E =-.439826E-36
  in kB      -3.62840    -3.62563    -3.62978     0.04093     0.03677     0.03841
  largest force 20.6 meV/Å
point 3
DAV:  16    -0.105501649627E+04   -0.17805E-05   -0.36667E-06  3192   0.117E-02
   1 F= -.10550165E+04 E0= -.10550165E+04  d E =-.109522E-40
  in kB      -0.54749    -0.52913    -0.55836    -0.00701     0.03001     0.01225
  largest force 4.6 meV/Å
point 4
DAV:   5    -0.105501649729E+04   -0.11386E-06   -0.12289E-06  3024   0.690E-03
   1 F= -.10550165E+04 E0= -.10550165E+04  d E =-.441773E-40
  in kB      -0.61529    -0.59730    -0.62434    -0.00823     0.03056     0.01109
  largest force 3.9 meV/Å
point 5
DAV:  10    -0.105501663535E+04    0.35995E-06   -0.46211E-06  3896   0.954E-03
   1 F= -.10550166E+04 E0= -.10550166E+04  d E =-.138396E-39
  in kB      -0.68439    -0.60258    -0.64083    -0.01141     0.04140     0.00031
  largest force 6.6 meV/Å
point 6
DAV:  14    -0.105500637587E+04   -0.85644E-06   -0.20926E-05  5976   0.168E-02
   1 F= -.10550064E+04 E0= -.10550064E+04  d E =-.234869E-16
  in kB      -1.29678    -0.49639    -0.82459    -0.09397     0.16884    -0.12857
  largest force 35.2 meV/Å
point 7
DAV:  15    -0.105501649539E+04   -0.18043E-05   -0.85281E-06  4240   0.149E-02
   1 F= -.10550165E+04 E0= -.10550165E+04  d E =-.715255E-40
  in kB      -0.68097    -0.66312    -0.68656    -0.00747     0.02993     0.00991
  largest force 4.1 meV/Å
point 8
DAV:  14    -0.105501665307E+04   -0.10506E-06   -0.81304E-07  3072   0.568E-03
   1 F= -.10550167E+04 E0= -.10550167E+04  d E =-.335746E-20
  in kB      -0.64670    -0.57203    -0.62098    -0.02544     0.04183     0.01103
  largest force 2.9 meV/Å
point 9
DAV:  14    -0.105501668385E+04    0.34706E-07   -0.76592E-06  3880   0.781E-03
   1 F= -.10550167E+04 E0= -.10550167E+04  d E =-.239969E-16
  in kB      -0.64161    -0.55784    -0.61302    -0.02929     0.04022     0.00723
  largest force 7.8 meV/Å
point 10
DAV:  14    -0.105501666858E+04   -0.31418E-07   -0.30504E-07  2880   0.348E-03
   1 F= -.10550167E+04 E0= -.10550167E+04  d E =-.118611E-15
  in kB      -0.65071    -0.57417    -0.61337    -0.02878     0.04124     0.00458
  largest force 5.5 meV/Å
point 11
DAV:  14    -0.105501671181E+04   -0.51979E-07   -0.32856E-07  2856   0.311E-03
   1 F= -.10550167E+04 E0= -.10550167E+04  d E =-.248038E-42
  in kB      -0.65153    -0.56107    -0.62235    -0.02712     0.04705     0.00701
  largest force 3.0 meV/Å
point 12
DAV:  14    -0.105501671624E+04   -0.19179E-07   -0.20884E-07  2696   0.319E-03
   1 F= -.10550167E+04 E0= -.10550167E+04  d E =-.114997E-41
  in kB      -0.65304    -0.56322    -0.61945    -0.03087     0.04652     0.00814
  largest force 3.4 meV/Å
point 13
DAV:  14    -0.105501671633E+04   -0.43146E-08   -0.24008E-08  2688   0.966E-04
   1 F= -.10550167E+04 E0= -.10550167E+04  d E =-.357712E-41
  in kB      -0.65271    -0.56288    -0.61876    -0.03093     0.04654     0.00795
  largest force 2.3 meV/Å
```

The last point's cell, and its atoms' positions in Å and forces in eV/Å, follow. The atoms are in the order 9 F, 18 Cl, 5 K, 6 Rb, 5 Cs, 6 Au and 5 Tl.

```
  volume of cell :     1550.92
      direct lattice vectors                 reciprocal lattice vectors
   -11.525981900  0.002240200 -0.001547600    -0.086755598 -0.000274761 -0.036935961
     0.041641400-12.558351200 -0.004388000    -0.000009821 -0.079613609 -0.042102065
    -4.542694700 -5.664302600 10.712068100    -0.000012538 -0.000032652  0.093330073

 POSITION                                       TOTAL-FORCE (eV/Angst)
 -----------------------------------------------------------------------------------
    -12.11135    -10.58732      2.05660         0.000048     -0.000003      0.000025
     -8.00101    -10.45196      6.89099         0.000223     -0.000117     -0.000142
     -5.21371     -1.53425      0.45778         0.000176     -0.000018     -0.000051
    -11.12299     -9.99415      5.13237         0.000102      0.000032     -0.000094
     -4.90783    -10.85776      2.96541         0.000319     -0.000097     -0.000139
    -10.29760     -8.01339      8.51296         0.000063     -0.000103      0.000030
    -10.34454     -4.99407      2.61278        -0.000010     -0.000052     -0.000046
     -8.42926     -9.11929      3.84146        -0.000072     -0.000061     -0.000184
    -10.11396     -6.06918      5.46644        -0.000277     -0.000370     -0.000077
     -6.71930     -6.46270      6.30610        -0.000023     -0.000373     -0.000183
     -6.09137    -15.84715      8.96088        -0.000324     -0.000552     -0.000231
    -11.01142    -14.39163      4.97650         0.000220      0.000479      0.000148
    -10.80386    -12.01210      8.17056        -0.000853      0.001956      0.000848
    -13.18799     -9.30674     10.25112        -0.000037      0.000477     -0.000180
     -2.55255     -5.79239      1.64568         0.000261     -0.000202      0.000009
     -2.17465     -1.23691      1.64019         0.000555     -0.000162     -0.000032
     -2.48921     -8.40011      4.43952         0.000097      0.000194     -0.000448
     -5.86519     -7.19004      1.94730         0.000394     -0.000308      0.000521
    -13.97280     -5.87514      7.66239         0.000159     -0.000251      0.000082
    -10.13919    -16.28571      9.57935        -0.000034      0.000525     -0.000142
     -3.24050    -15.22832      5.40916         0.000077      0.000102      0.000091
     -9.48345     -9.12917      0.02271         0.000064      0.000290      0.000378
     -5.54376     -8.86797      9.24391        -0.000102     -0.000203     -0.000492
     -6.52420     -3.87407      3.55154        -0.000038     -0.000379     -0.000418
     -6.91852    -13.33034      5.87686        -0.000653     -0.000915      0.000142
     -8.44188    -12.69019      1.97280         0.000232     -0.000077     -0.000063
    -14.48744    -11.82094      7.62492        -0.000693      0.000897     -0.000545
    -11.75578     -6.35887      9.90398        -0.000230     -0.000274     -0.000119
     -7.08530    -10.00587      1.75707        -0.000181     -0.000120     -0.000121
     -8.41327     -6.46165      3.56381        -0.000549      0.000256      0.000022
     -9.21392    -11.57086      4.80901        -0.000155      0.000018      0.000377
     -9.22608     -8.35837      6.24423        -0.000341     -0.000064     -0.000152
     -4.09882     -5.70992      4.63209         0.000289     -0.000150     -0.000140
    -10.64765     -2.42439      1.87226         0.000325     -0.000202      0.000563
    -12.52225     -9.01581      7.17303         0.000097      0.000348      0.000113
    -12.55823    -14.79409      7.87525         0.000167      0.000167     -0.000364
     -5.27153    -13.47374      2.99471        -0.000096     -0.000464      0.000162
     -7.93351     -6.27170      9.34339         0.000332     -0.000498     -0.000041
     -8.66175     -3.69699      6.44887         0.000027      0.000030     -0.000284
     -3.22715     -9.41016      1.23731        -0.000211     -0.000262      0.000051
    -13.34069    -11.82040      4.36811        -0.000048     -0.000007     -0.000147
    -11.01544     -6.13995      0.10211         0.000087     -0.000031      0.000185
     -5.68303     -9.51820      5.34595         0.000279      0.000083     -0.000234
     -4.64432    -15.56424      7.20220        -0.000109     -0.000029      0.000302
    -10.64402    -12.38862     10.42911         0.000226      0.001162      0.000500
     -2.45758     -3.51036      1.62131         0.000584     -0.000274     -0.000346
     -4.04156     -7.32734      8.46116         0.000451     -0.000286      0.000395
     -7.44819     -3.81833      1.47350        -0.000025     -0.000224     -0.000338
     -4.94378    -12.65373      6.84813        -0.000708      0.000079      0.000460
     -7.59932    -11.84685      8.63814         0.000097      0.000080      0.000440
     -9.53226     -9.37324     10.34833        -0.000184      0.000109     -0.000058
    -11.11741     -8.65455      3.15555        -0.000189      0.000060      0.000027
    -11.94697     -5.03892      4.40932         0.000181     -0.000101     -0.000084
    -10.91709    -11.59336      0.19412         0.000010     -0.000113      0.000026
 -----------------------------------------------------------------------------------
    total drift:                               -0.002907      0.001850     -0.001276
```

This is the unstrained structure of polymorph F1. Reduced by its symmetry, with the conventional cell in Å and degrees and one atom of each site, it is:

```
P1; a 11.526, b 12.558, c 12.941, α 115.9, β 110.5, γ 90.2
Cs 0.486 0.977 0.602
Cs 0.763 0.303 0.116
Cs 0.001 0.243 0.408
Cs 0.046 0.515 0.010
Cs 0.702 0.467 0.499
Rb 0.814 0.740 0.433
Rb 0.145 0.886 0.175
Rb 0.176 0.584 0.670
K 0.344 0.911 0.925
Rb 0.197 0.154 0.736
K 0.447 0.277 0.164
K 0.400 0.636 0.333
Rb 0.650 0.053 0.280
K 0.375 0.281 0.449
K 0.428 0.597 0.583
Rb 0.655 0.894 0.872
Tl 0.657 0.420 0.807
Tl 0.553 0.689 0.966
Tl 0.150 0.444 0.295
Tl 0.125 0.784 0.412
Tl 0.057 0.085 0.019
Au 0.859 0.064 0.673
Au 0.458 0.453 0.974
Au 0.846 0.789 0.151
Au 0.960 0.773 0.790
Au 0.407 0.758 0.138
Au 0.821 0.281 0.640
Cl 0.648 0.751 0.589
Cl 0.798 0.116 0.837
Cl 0.225 0.064 0.465
Cl 0.361 0.388 0.763
Cl 0.232 0.691 0.957
Cl 0.838 0.608 0.154
Cl 0.872 0.971 0.153
Cl 0.946 0.518 0.415
Cl 0.561 0.510 0.182
Cl 0.069 0.855 0.715
Cl 0.470 0.107 0.895
Cl 0.914 0.015 0.505
Cl 0.176 0.274 0.003
Cl 0.858 0.683 0.863
Cl 0.564 0.841 0.332
Cl 0.613 0.186 0.549
Cl 0.337 0.073 0.185
Cl 0.022 0.380 0.712
F 0.022 0.244 0.192
F 0.558 0.458 0.644
F 0.564 0.897 0.043
F 0.222 0.420 0.479
F 0.681 0.260 0.277
F 0.419 0.720 0.795
F 0.198 0.712 0.244
F 0.408 0.436 0.359
F 0.323 0.747 0.511
Cs has 5 to 7 Cl/F at 2.81–3.84 Å; Rb has 5 to 7 Cl/F at 2.62–3.61 Å; K has 6 Cl/F at 2.50–3.35 Å; Tl has 2 to 4 Cl/F at 2.27–3.38 Å; Au has 2 Cl at 2.27–2.30 Å.
```

Tensors and directions refer to the frame that has x along a and y along b. In it the conventional cell's vectors, in Å, are:

```
a = 11.5260 -0.0022 0.0015
b = -0.0416 12.5584 0.0044
c = -4.5427 -5.6643 10.7121
```

### The strained cells

Hooke's law in Voigt's notation is σ = C ε, where the indices 1 to 6 stand for xx, yy, zz, yz, xz and xy, and a shear is the engineering strain, twice the tensor's entry. The symmetry of this cell leaves 21 independent constants. Each strain gives six stresses, and 6 strains fix them all. Each is taken with both signs, and half the difference of the two stresses is used, which cancels the stress at rest and the term of second order. In each run the first point has the atoms carried along by the strain, and the later ones relax them at a fixed cell. The last geometry is calculated again, from its own orbitals, since the stress settles later than the energy. The forces' change between such repeats is their noise, and can take them a little over the limit.

Strain 1 is ε₁ = 1%.

```
point 1
DAV:  15    -0.105499580454E+04   -0.16207E-05   -0.13546E-05  5280   0.188E-02
   1 F= -.10549958E+04 E0= -.10549958E+04  d E =-.520665E-38
  in kB      -5.04928    -2.46060    -2.82453    -0.38501     0.19635     0.01071
  largest force 198.2 meV/Å
point 2
DAV:  14    -0.105500600424E+04   -0.11753E-05   -0.74385E-06  4304   0.107E-02
   1 F= -.10550060E+04 E0= -.10550060E+04  d E =-.132515E-16
  in kB      -2.78404    -1.57903    -1.83450     0.02152     0.05065     0.13973
  largest force 22.7 meV/Å
point 3
DAV:  13    -0.105500522812E+04   -0.32628E-06   -0.88423E-06  4264   0.113E-02
   1 F= -.10550052E+04 E0= -.10550052E+04  d E =-.107547E-39
  in kB      -3.05844    -1.66195    -1.82622     0.02202     0.05611     0.13250
  largest force 17.1 meV/Å
point 4
DAV:  11    -0.105500605927E+04   -0.21949E-05   -0.21434E-05  5312   0.163E-02
   1 F= -.10550061E+04 E0= -.10550061E+04  d E =-.311739E-38
  in kB      -3.03483    -1.73033    -1.97283    -0.02357     0.05025     0.13301
  largest force 26.1 meV/Å
point 5
DAV:  14    -0.105500565357E+04   -0.11808E-05   -0.58548E-06  3680   0.108E-02
   1 F= -.10550057E+04 E0= -.10550057E+04  d E =-.444819E-37
  in kB      -3.08298    -1.66522    -1.90170    -0.08029     0.05135     0.12647
  largest force 34.9 meV/Å
point 6
DAV:  14    -0.105500603140E+04   -0.42201E-06   -0.34909E-06  3648   0.101E-02
   1 F= -.10550060E+04 E0= -.10550060E+04  d E =-.505236E-36
  in kB      -2.92280    -1.61851    -1.85083    -0.01998     0.05041     0.13564
  largest force 6.3 meV/Å
point 7
DAV:  14    -0.105500607085E+04   -0.48523E-07   -0.45955E-07  2872   0.509E-03
   1 F= -.10550061E+04 E0= -.10550061E+04  d E =-.282273E-35
  in kB      -2.90774    -1.60437    -1.82706    -0.00980     0.04966     0.13650
  largest force 12.6 meV/Å
point 8
DAV:  14    -0.105500612490E+04    0.15902E-06   -0.97305E-07  2880   0.616E-03
   1 F= -.10550061E+04 E0= -.10550061E+04  d E =-.114322E-34
  in kB      -2.96542    -1.62563    -1.85282    -0.03212     0.05220     0.13226
  largest force 9.0 meV/Å
point 9
DAV:  15    -0.105500602949E+04   -0.11674E-05   -0.12941E-05  5144   0.179E-02
   1 F= -.10550060E+04 E0= -.10550060E+04  d E =-.400330E-30
  in kB      -3.02983    -1.72820    -1.95621    -0.01624     0.04835     0.13471
  largest force 9.1 meV/Å
point 10
DAV:  15    -0.105500622625E+04    0.22531E-05   -0.26336E-05  6024   0.118E-02
   1 F= -.10550062E+04 E0= -.10550062E+04  d E =-.981799E-18
  in kB      -2.87784    -1.60120    -1.84331    -0.00780     0.04981     0.13782
  largest force 4.4 meV/Å
point 11
DAV:  30    -0.105500331924E+04    0.47723E-06   -0.23941E-06  2944   0.894E-03
   1 F= -.10550033E+04 E0= -.10550033E+04  d E =-.134800E-35
  in kB      -2.55318    -1.46209    -1.74593     0.02595     0.05343     0.15662
  largest force 29.5 meV/Å
point 12
DAV:  15    -0.105500632558E+04   -0.14332E-05   -0.95942E-07  3184   0.638E-03
   1 F= -.10550063E+04 E0= -.10550063E+04  d E =-.221486E-34
  in kB      -2.93720    -1.66565    -1.91656     0.01514     0.04900     0.12780
  largest force 46.1 meV/Å
point 13
DAV:  14    -0.105500624223E+04   -0.32524E-06   -0.14680E-06  2936   0.932E-03
   1 F= -.10550062E+04 E0= -.10550062E+04  d E =-.119816E-33
  in kB      -2.85456    -1.58860    -1.82978    -0.00804     0.04844     0.14051
  largest force 4.8 meV/Å
point 14
DAV:  14    -0.105500624265E+04   -0.10630E-07   -0.10393E-07  2752   0.220E-03
   1 F= -.10550062E+04 E0= -.10550062E+04  d E =-.430678E-33
  in kB      -2.85191    -1.58658    -1.82742    -0.00875     0.04834     0.14042
  largest force 2.5 meV/Å
```

The last point's cell, positions and forces are:

```
  volume of cell :     1566.43
      direct lattice vectors                 reciprocal lattice vectors
   -11.641241700  0.002240200 -0.001547600    -0.085896632 -0.000274761 -0.036935960
     0.042057800-12.558351200 -0.004388000    -0.000009723 -0.079613609 -0.042102065
    -4.588121600 -5.664302600 10.712068100    -0.000012414 -0.000032652  0.093330073

 POSITION                                       TOTAL-FORCE (eV/Angst)
 -----------------------------------------------------------------------------------
    -12.23865    -10.57945      2.05843        -0.000487      0.000421     -0.000596
     -8.08728    -10.43975      6.88314         0.001304     -0.000097      0.000442
     -5.25445     -1.52562      0.45671         0.000142      0.002099     -0.001082
    -11.22449     -9.99894      5.13571         0.000105     -0.001058     -0.000355
     -5.01058    -10.84534      2.94682        -0.000230     -0.000083      0.000442
    -10.40410     -8.02920      8.51674         0.000139     -0.000926     -0.000363
    -10.45256     -4.99121      2.60411        -0.000466      0.000338      0.000382
     -8.53601     -9.11258      3.83191         0.000773     -0.000265      0.000023
    -10.19734     -6.05314      5.45646        -0.000004     -0.000461      0.000154
     -6.79646     -6.46185      6.29285         0.000235     -0.000349      0.000217
     -6.14977    -15.84710      8.96243        -0.001121      0.001380      0.000106
    -11.11463    -14.40766      4.97797         0.000086      0.000547      0.000216
    -10.90926    -12.01013      8.17890         0.000652     -0.000875      0.000315
    -13.32256     -9.30638     10.26089        -0.000235      0.000269      0.000614
     -2.57607     -5.79937      1.64718        -0.000336      0.000022      0.001330
     -2.19697     -1.24378      1.64178        -0.001343      0.000160     -0.000192
     -2.52289     -8.43109      4.45465         0.000092      0.000758     -0.000406
     -5.91972     -7.19456      1.95444         0.000258     -0.000390      0.000365
    -14.10649     -5.89240      7.67914         0.000298     -0.001353      0.000603
    -10.24057    -16.28761      9.56407         0.000147      0.000055      0.000388
     -3.27361    -15.23607      5.42828         0.000600     -0.000340      0.000333
     -9.58726     -9.11412      0.02381        -0.000575     -0.000729     -0.001097
     -5.59323     -8.86110      9.24120        -0.001857     -0.000525     -0.000176
     -6.57187     -3.87710      3.54051         0.000829     -0.000326      0.000525
     -6.97223    -13.31278      5.88363        -0.000139      0.000775     -0.000997
     -8.52975    -12.69531      1.96442         0.000307      0.000737      0.000662
    -14.63978    -11.82706      7.61755         0.000677     -0.000538      0.000828
    -11.85518     -6.36369      9.90672         0.000282      0.000267     -0.000803
     -7.18020     -9.99841      1.74671         0.000542     -0.000091      0.001101
     -8.50249     -6.45917      3.54602         0.000081      0.000537     -0.000442
     -9.29445    -11.56042      4.80314         0.000912      0.000265     -0.000871
     -9.32454     -8.34893      6.24050        -0.000002      0.000621     -0.001017
     -4.13409     -5.72359      4.64167         0.000585     -0.000402      0.001623
    -10.75912     -2.41936      1.86078         0.000424     -0.000606     -0.001258
    -12.63696     -9.03131      7.18071        -0.000360      0.000030     -0.000037
    -12.68023    -14.79325      7.88105         0.001208     -0.000549     -0.000142
     -5.32171    -13.46612      2.99575        -0.000655      0.001673     -0.001720
     -8.01269     -6.27666      9.33928        -0.001433     -0.000541     -0.001022
     -8.73058     -3.68735      6.43839         0.000807      0.000548     -0.000247
     -3.27758     -9.42970      1.24942        -0.000229     -0.000388      0.000352
    -13.42951    -11.83979      4.38037         0.000561     -0.000976      0.000294
    -11.14290     -6.13206      0.09517        -0.000738      0.000883      0.000236
     -5.75338     -9.51539      5.33933        -0.001207     -0.000248     -0.000702
     -4.69063    -15.56263      7.21287         0.000031     -0.000404      0.000364
    -10.74478    -12.38865     10.43711         0.001002     -0.000278     -0.000133
     -2.47729     -3.51755      1.62187         0.000135     -0.001411     -0.000162
     -4.07284     -7.33493      8.46721         0.001916      0.000669     -0.000794
     -7.52134     -3.81235      1.47364         0.000119     -0.000277      0.001005
     -4.98741    -12.64989      6.84469        -0.001240      0.000380      0.001682
     -7.68748    -11.83429      8.63157        -0.000776      0.000474     -0.000459
     -9.63511     -9.37234     10.36419         0.000479     -0.000280      0.000250
    -11.24342     -8.65185      3.16351        -0.001171      0.000183     -0.000011
    -12.04492     -5.03729      4.40946        -0.000905      0.000469     -0.000129
    -11.02836    -11.57582      0.19550        -0.000220      0.000205      0.000360
 -----------------------------------------------------------------------------------
    total drift:                               -0.004359     -0.001383      0.000948
```

Strain 1 reversed is ε₁ = −1%.

```
point 1
DAV:  15    -0.105499445332E+04    0.20491E-05   -0.39592E-06  3944   0.113E-02
   1 F= -.10549945E+04 E0= -.10549945E+04  d E =-.116931E-33
  in kB       3.31278     0.73964     1.02793     0.37548    -0.12854     0.03322
  largest force 212.2 meV/Å
point 2
DAV:  16    -0.105500480481E+04   -0.12785E-06   -0.61635E-06  3736   0.105E-02
   1 F= -.10550048E+04 E0= -.10550048E+04  d E =-.377860E-20
  in kB       1.64574     0.57479     0.67381    -0.08011     0.02340    -0.14820
  largest force 29.9 meV/Å
point 3
DAV:  21    -0.105494617587E+04    0.64927E-06   -0.46093E-06  3592   0.102E-02
   1 F= -.10549462E+04 E0= -.10549462E+04  d E =-.909308E-18
  in kB      -2.55641    -0.80073    -1.08021    -0.93251     0.24787    -0.36162
  largest force 361.1 meV/Å
point 4
DAV:  21    -0.105500179933E+04   -0.90139E-06   -0.56863E-06  3920   0.115E-02
   1 F= -.10550018E+04 E0= -.10550018E+04  d E =-.810634E-40
  in kB       0.58938     0.23522     0.23915    -0.28724     0.08432    -0.20410
  largest force 80.2 meV/Å
point 5
DAV:  16    -0.105500465528E+04    0.16308E-05   -0.25227E-05  6096   0.181E-02
   1 F= -.10550047E+04 E0= -.10550047E+04  d E =-.163707E-39
  in kB       1.56815     0.58024     0.65947    -0.10936     0.03592    -0.13530
  largest force 39.3 meV/Å
point 6
DAV:  14    -0.105500389037E+04    0.45124E-06   -0.54975E-06  3600   0.858E-03
   1 F= -.10550039E+04 E0= -.10550039E+04  d E =-.957595E-40
  in kB       1.42015     0.53036     0.63969    -0.11993     0.04040    -0.12916
  largest force 28.5 meV/Å
point 7
DAV:  14    -0.105500471475E+04   -0.46057E-08   -0.79841E-07  2888   0.593E-03
   1 F= -.10550047E+04 E0= -.10550047E+04  d E =-.263368E-39
  in kB       1.56381     0.55528     0.65178    -0.09056     0.02736    -0.12475
  largest force 16.3 meV/Å
point 8
DAV:  14    -0.105500492676E+04   -0.49869E-07   -0.48530E-07  2880   0.447E-03
   1 F= -.10550049E+04 E0= -.10550049E+04  d E =-.185912E-39
  in kB       1.64705     0.59208     0.67662    -0.10026     0.02745    -0.11005
  largest force 11.6 meV/Å
point 9
DAV:  15    -0.105500492497E+04   -0.10673E-05   -0.12804E-05  5096   0.200E-02
   1 F= -.10550049E+04 E0= -.10550049E+04  d E =-.312600E-46
  in kB       1.55566     0.49999     0.58853    -0.09826     0.02598    -0.11046
  largest force 11.7 meV/Å
point 10
DAV:  15    -0.105500527036E+04   -0.18590E-07   -0.32854E-06  3264   0.930E-03
   1 F= -.10550053E+04 E0= -.10550053E+04  d E =-.102728E-27
  in kB       1.74785     0.60733     0.67597    -0.10329     0.03029    -0.11188
  largest force 7.7 meV/Å
point 11
DAV:  14    -0.105500523148E+04   -0.14550E-06   -0.17877E-06  3064   0.645E-03
   1 F= -.10550052E+04 E0= -.10550052E+04  d E =-.100286E-21
  in kB       1.70917     0.58015     0.66499    -0.10001     0.03165    -0.12145
  largest force 4.3 meV/Å
point 12
DAV:  14    -0.105500523144E+04   -0.53551E-08   -0.58078E-08  2848   0.161E-03
   1 F= -.10550052E+04 E0= -.10550052E+04  d E =-.270391E-18
  in kB       1.72829     0.59945     0.68371    -0.09981     0.03127    -0.12147
  largest force 3.2 meV/Å
```

The last point's cell, positions and forces are:

```
  volume of cell :     1535.41
      direct lattice vectors                 reciprocal lattice vectors
   -11.410722100  0.002240200 -0.001547600    -0.087631917 -0.000274761 -0.036935961
     0.041225000-12.558351200 -0.004388000    -0.000009920 -0.079613609 -0.042102065
    -4.497267800 -5.664302600 10.712068100    -0.000012664 -0.000032652  0.093330073

 POSITION                                       TOTAL-FORCE (eV/Angst)
 -----------------------------------------------------------------------------------
    -11.98083    -10.59886      2.05674        -0.000360     -0.000093     -0.000288
     -7.91334    -10.46784      6.89728        -0.000237     -0.000386      0.000019
     -5.17070     -1.53996      0.46204        -0.000273     -0.000359     -0.000120
    -11.01983     -9.98686      5.13127        -0.000199      0.000406     -0.000291
     -4.81482    -10.86874      2.97849         0.001004     -0.000391      0.000035
    -10.18728     -7.98992      8.51108        -0.000140      0.000530     -0.000120
    -10.23514     -5.00230      2.62052         0.000143     -0.000143     -0.000157
     -8.32543     -9.12690      3.84975        -0.000056      0.000213     -0.000147
    -10.03449     -6.09430      5.47489        -0.000242     -0.000416      0.000412
     -6.64237     -6.46529      6.32149         0.000212     -0.000372     -0.001552
     -6.03273    -15.84698      8.95745         0.000110     -0.001398     -0.000010
    -10.90316    -14.37582      4.97693         0.000110     -0.000050      0.000372
    -10.70834    -11.99600      8.17265        -0.001131      0.001226     -0.000124
    -13.05178     -9.30788     10.23492        -0.001260      0.001863      0.001169
     -2.52599     -5.79054      1.63995         0.000097      0.000439      0.000190
     -2.14763     -1.23532      1.64584        -0.000703      0.000769     -0.000880
     -2.45821     -8.36998      4.42153         0.001328     -0.000903      0.000537
     -5.80945     -7.18835      1.94575         0.000112      0.000492     -0.000452
    -13.84204     -5.85594      7.64799         0.001787      0.000082     -0.000765
    -10.03903    -16.28012      9.59157         0.000349      0.000261     -0.000067
     -3.20537    -15.22051      5.38989         0.000185      0.000040     -0.000421
     -9.38266     -9.14781      0.01702        -0.000262      0.001037      0.001411
     -5.49467     -8.87597      9.24779         0.000298      0.000855     -0.000271
     -6.47981     -3.87205      3.55758         0.000591     -0.000175      0.000314
     -6.86912    -13.35525      5.87207        -0.001919     -0.001358      0.000046
     -8.35690    -12.68372      1.98034         0.000817     -0.000571     -0.000294
    -14.34244    -11.80443      7.62497        -0.001184      0.000818      0.000168
    -11.65508     -6.35147      9.90355         0.000241      0.000520     -0.000470
     -6.99498    -10.01216      1.76368        -0.000053      0.000032     -0.000078
     -8.32372     -6.46628      3.58381        -0.000097     -0.000442     -0.000213
     -9.13341    -11.58115      4.81541         0.001301     -0.000128     -0.001267
     -9.12553     -8.37069      6.25130         0.001329     -0.001163     -0.000394
     -4.06587     -5.69552      4.61981         0.000615     -0.000527      0.000100
    -10.53079     -2.43381      1.88611        -0.001093      0.000789      0.001275
    -12.40638     -8.98533      7.16137         0.001653     -0.002653      0.000697
    -12.43482    -14.78495      7.86863        -0.000123      0.000204      0.000889
     -5.22175    -13.48162      2.99716        -0.000044      0.001495      0.000683
     -7.84813     -6.26165      9.35474        -0.000198     -0.001071     -0.001822
     -8.59568     -3.71398      6.45889        -0.000091     -0.000648     -0.000092
     -3.17702     -9.39315      1.22569         0.000178     -0.000888     -0.000005
     -1.83179    -11.80375      4.36049         0.000772     -0.000225      0.000129
    -10.88376     -6.15025      0.10584        -0.000142      0.000258      0.000116
     -5.61149     -9.52166      5.35142         0.000597      0.000120      0.000661
     -4.59699    -15.56528      7.19038        -0.000027     -0.001223      0.001212
    -10.54889    -12.37919     10.43008        -0.000658      0.001958     -0.000157
     -2.43345     -3.50831      1.62239         0.000213      0.000545     -0.000568
     -4.01183     -7.31944      8.45762         0.000529     -0.000188     -0.000172
     -7.37279     -3.82960      1.46597        -0.001127      0.000839      0.000474
     -4.90405    -12.65806      6.84773        -0.002516      0.000370      0.000839
     -7.51473    -11.86241      8.64540        -0.000047      0.000113      0.000710
     -9.42410     -9.36861     10.33096         0.000728     -0.000940     -0.000288
    -10.98769     -8.65901      3.14631        -0.000067      0.000290     -0.000214
    -11.84885     -5.04527      4.40677        -0.000617      0.000174     -0.000730
    -10.80723    -11.61549      0.19257        -0.000429     -0.000028     -0.000025
 -----------------------------------------------------------------------------------
    total drift:                                0.000980      0.001503     -0.000121
```

Strain 2 is ε₂ = 1%.

```
point 1
DAV:  15    -0.105499350497E+04   -0.16130E-05   -0.17798E-05  5752   0.219E-02
   1 F= -.10549935E+04 E0= -.10549935E+04  d E =-.715051E-39
  in kB      -2.57648    -5.62058    -2.32056    -0.32769     0.23443     0.04063
  largest force 264.0 meV/Å
point 2
DAV:  16    -0.105500745783E+04   -0.10185E-05   -0.16786E-05  4920   0.142E-02
   1 F= -.10550075E+04 E0= -.10550075E+04  d E =-.616287E-25
  in kB      -1.69567    -2.59825    -1.69920     0.05715     0.07755     0.00783
  largest force 34.9 meV/Å
point 3
DAV:  17    -0.105500573742E+04    0.47190E-06   -0.13041E-06  3072   0.654E-03
   1 F= -.10550057E+04 E0= -.10550057E+04  d E =-.462783E-18
  in kB      -1.68978    -2.84145    -1.63590    -0.01484     0.02226    -0.01623
  largest force 27.7 meV/Å
point 4
DAV:  16    -0.105500734068E+04   -0.46262E-06   -0.64788E-06  3584   0.947E-03
   1 F= -.10550073E+04 E0= -.10550073E+04  d E =-.561677E-42
  in kB      -1.74933    -2.93304    -1.72087    -0.00284     0.07247     0.01196
  largest force 19.3 meV/Å
point 5
DAV:  14    -0.105500758275E+04    0.67946E-06   -0.22282E-06  3120   0.658E-03
   1 F= -.10550076E+04 E0= -.10550076E+04  d E =-.396393E-39
  in kB      -1.73705    -2.91818    -1.71476     0.01368     0.08891     0.01343
  largest force 13.7 meV/Å
point 6
DAV:  14    -0.105500770015E+04   -0.35634E-06   -0.41803E-07  2880   0.411E-03
   1 F= -.10550077E+04 E0= -.10550077E+04  d E =-.504976E-37
  in kB      -1.71767    -2.70452    -1.68777     0.03770     0.08109    -0.00032
  largest force 8.6 meV/Å
point 7
DAV:  17    -0.105500348166E+04    0.12135E-05   -0.18739E-06  3104   0.797E-03
   1 F= -.10550035E+04 E0= -.10550035E+04  d E =-.134937E-34
  in kB      -1.76207    -1.88458    -1.66911     0.10749     0.04568    -0.04178
  largest force 77.8 meV/Å
point 8
DAV:  15    -0.105500769469E+04   -0.14933E-05   -0.10623E-05  4656   0.179E-02
   1 F= -.10550077E+04 E0= -.10550077E+04  d E =-.113338E-28
  in kB      -1.80638    -2.79880    -1.76974     0.03639     0.07766     0.00295
  largest force 5.0 meV/Å
point 9
DAV:  14    -0.105500789960E+04    0.19817E-06   -0.82040E-07  3072   0.562E-03
   1 F= -.10550079E+04 E0= -.10550079E+04  d E =-.980368E-20
  in kB      -1.70729    -2.67076    -1.69528     0.02351     0.08415     0.01602
  largest force 4.5 meV/Å
point 10
DAV:  14    -0.105500129673E+04    0.97973E-06   -0.71400E-06  4480   0.115E-02
   1 F= -.10550013E+04 E0= -.10550013E+04  d E =-.631140E-17
  in kB      -1.79308    -2.41256    -1.96040    -0.03511     0.14602     0.06663
  largest force 39.4 meV/Å
point 11
DAV:  14    -0.105500769078E+04   -0.75914E-06   -0.23106E-05  6232   0.135E-02
   1 F= -.10550077E+04 E0= -.10550077E+04  d E =-.708957E-41
  in kB      -1.68698    -2.52206    -1.63012     0.01637     0.10500     0.03409
  largest force 7.0 meV/Å
point 12
DAV:  14    -0.105500796075E+04    0.23821E-07   -0.11518E-06  3128   0.588E-03
   1 F= -.10550080E+04 E0= -.10550080E+04  d E =-.621829E-38
  in kB      -1.70381    -2.63428    -1.68018     0.02164     0.08789     0.02138
  largest force 3.5 meV/Å
point 13
DAV:  14    -0.105500795599E+04    0.66706E-07   -0.10800E-06  3032   0.573E-03
   1 F= -.10550080E+04 E0= -.10550080E+04  d E =-.787220E-37
  in kB      -1.72006    -2.59916    -1.67468     0.02131     0.09762     0.02567
  largest force 6.5 meV/Å
point 14
DAV:  14    -0.105500800517E+04   -0.20424E-07   -0.41221E-07  2880   0.438E-03
   1 F= -.10550080E+04 E0= -.10550080E+04  d E =-.234003E-36
  in kB      -1.71620    -2.62445    -1.68257     0.02077     0.09628     0.01930
  largest force 2.6 meV/Å
point 15
DAV:  14    -0.105500800538E+04   -0.22774E-08   -0.34868E-08  2688   0.108E-03
   1 F= -.10550080E+04 E0= -.10550080E+04  d E =-.492518E-36
  in kB      -1.71621    -2.62507    -1.68270     0.02113     0.09626     0.01953
  largest force 2.3 meV/Å
```

The last point's cell, positions and forces are:

```
  volume of cell :     1566.43
      direct lattice vectors                 reciprocal lattice vectors
   -11.525981900  0.002262600 -0.001547600    -0.086755598 -0.000272041 -0.036935961
     0.041641400-12.683934700 -0.004388000    -0.000009821 -0.078825356 -0.042102065
    -4.542694700 -5.720945600 10.712068100    -0.000012538 -0.000032329  0.093330073

 POSITION                                       TOTAL-FORCE (eV/Angst)
 -----------------------------------------------------------------------------------
    -12.11092    -10.68166      2.05730        -0.000063     -0.000036      0.000443
     -8.00469    -10.55848      6.86933        -0.000397     -0.000302     -0.000474
     -5.20611     -1.55130      0.45514        -0.000227      0.000395     -0.000343
    -11.12554    -10.09249      5.12906         0.000277      0.000034      0.000098
     -4.91290    -10.97980      2.95688        -0.000062     -0.000009     -0.000086
    -10.29811     -8.10366      8.51134         0.000850      0.000528     -0.000206
    -10.32385     -5.02365      2.62324        -0.000375     -0.000734      0.000070
     -8.43516     -9.20631      3.83035         0.000331     -0.000357      0.000149
    -10.10944     -6.15213      5.45453         0.000064     -0.000548      0.000683
     -6.72119     -6.54942      6.29709        -0.000275     -0.000491      0.000062
     -6.10308    -16.01380      8.94771        -0.000199     -0.000337      0.000478
    -10.99104    -14.51007      4.99748         0.000134      0.000087     -0.000097
    -10.83053    -12.07975      8.20655         0.000628     -0.000899      0.000147
    -13.19610     -9.38214     10.25741         0.000437     -0.000362     -0.000425
     -2.54025     -5.83558      1.65803        -0.000335      0.002222     -0.000471
     -2.16718     -1.27721      1.65431        -0.000595     -0.002001     -0.000741
     -2.49744     -8.48776      4.43643        -0.000129      0.000443     -0.000181
     -5.85108     -7.27667      1.96260        -0.000290     -0.000291      0.000265
    -13.99493     -5.97197      7.68082        -0.000648     -0.000562      0.000491
    -10.14296    -16.46966      9.56455         0.000266      0.000141      0.000178
     -3.22989    -15.38182      5.41907        -0.000330     -0.000213     -0.000521
     -9.49788     -9.20385      0.02501         0.000354     -0.000402      0.000376
     -5.56403     -8.97816      9.23734         0.000041      0.000829     -0.000561
     -6.49399     -3.92848      3.53526        -0.000903      0.000438     -0.000294
     -6.95082    -13.48127      5.88249        -0.000279      0.000345     -0.000026
     -8.44369    -12.79571      1.95738         0.000510     -0.000124      0.000151
    -14.52025    -11.94175      7.60608         0.000558      0.000019     -0.000266
    -11.74654     -6.43132      9.89511         0.000094      0.000256      0.000461
     -7.08788    -10.10157      1.74654         0.000334     -0.000228      0.000642
     -8.40505     -6.53513      3.55758        -0.000096     -0.000897     -0.000118
     -9.21461    -11.67250      4.79760        -0.000245      0.000314     -0.000441
     -9.22598     -8.44916      6.23942         0.000160     -0.000123      0.000169
     -4.08362     -5.76870      4.65389        -0.000225     -0.001128      0.000186
    -10.62907     -2.43746      1.89767         0.000295      0.000828      0.000225
    -12.52924     -9.11504      7.17307         0.000403      0.000449     -0.000618
    -12.54320    -14.89892      7.88607         0.000779      0.001340      0.000760
     -5.28540    -13.60611      2.99357         0.000454      0.000393     -0.000577
     -7.92104     -6.33838      9.34751        -0.000403      0.000403     -0.000436
     -8.65286     -3.76096      6.42722        -0.000022     -0.000182     -0.000394
     -3.23149     -9.50832      1.23425         0.000074      0.000132      0.000674
    -13.33646    -11.93170      4.35775         0.000391      0.000491      0.000056
    -10.99764     -6.18197      0.11037         0.000639      0.000420      0.000100
     -5.68044     -9.62003      5.33786        -0.000502      0.000178     -0.000545
     -4.64517    -15.71238      7.20130         0.000158      0.000196      0.000695
    -10.65172    -12.48357     10.45839         0.000948      0.000023     -0.000139
     -2.44461     -3.55240      1.63433         0.000863     -0.000047     -0.000395
     -4.05960     -7.43508      8.46438        -0.000786      0.000134      0.000603
     -7.43920     -3.86562      1.46679        -0.000180     -0.000240     -0.000399
     -4.97229    -12.79439      6.83724        -0.000731      0.000628      0.000978
     -7.60580    -11.93937      8.62861         0.000061     -0.000153      0.000741
     -9.52230     -9.44993     10.35205         0.000967     -0.000400     -0.000241
    -11.11800     -8.74424      3.15575        -0.000644      0.000056     -0.000664
    -11.92956     -5.08973      4.41097        -0.001275     -0.000521     -0.000422
    -10.91459    -11.68661      0.19226        -0.000853     -0.000135      0.000203
 -----------------------------------------------------------------------------------
    total drift:                               -0.000641      0.001867     -0.000868
```

Strain 2 reversed is ε₂ = −1%.

```
point 1
DAV:  15    -0.105498988594E+04   -0.64321E-06   -0.82510E-06  4352   0.151E-02
   1 F= -.10549899E+04 E0= -.10549899E+04  d E =-.105675E-42
  in kB       1.22177     4.79344     0.98813     0.31072    -0.15670    -0.02480
  largest force 297.0 meV/Å
point 2
DAV:  17    -0.105500460350E+04   -0.43523E-06   -0.25262E-06  3288   0.116E-02
   1 F= -.10550046E+04 E0= -.10550046E+04  d E =-.359506E-21
  in kB       0.45328     1.78679     0.50247    -0.09642     0.00073     0.01398
  largest force 10.3 meV/Å
point 3
DAV:   9    -0.105500476961E+04    0.13701E-05   -0.88384E-06  4856   0.108E-02
   1 F= -.10550048E+04 E0= -.10550048E+04  d E =-.179151E-19
  in kB       0.45946     1.72472     0.53434    -0.08383    -0.01166     0.02324
  largest force 7.2 meV/Å
point 4
DAV:  15    -0.105500476820E+04   -0.68425E-06   -0.14107E-05  5192   0.197E-02
   1 F= -.10550048E+04 E0= -.10550048E+04  d E =-.207703E-53
  in kB       0.45565     1.72009     0.53040    -0.08503    -0.00805     0.02577
  largest force 4.9 meV/Å
point 5
DAV:  10    -0.105500484671E+04   -0.13927E-05   -0.94461E-06  4400   0.115E-02
   1 F= -.10550048E+04 E0= -.10550048E+04  d E =-.325036E-39
  in kB       0.47780     1.71181     0.53722    -0.09646    -0.00580     0.01835
  largest force 3.9 meV/Å
point 6
DAV:  15    -0.105500484519E+04   -0.23303E-05   -0.23188E-05  7620   0.177E-02
   1 F= -.10550048E+04 E0= -.10550048E+04  d E =-.592274E-65
  in kB       0.48725     1.71914     0.54072    -0.09362    -0.01031     0.02021
  largest force 3.4 meV/Å
point 7
DAV:  14    -0.105500487822E+04   -0.46784E-07   -0.48275E-07  3195   0.419E-03
   1 F= -.10550049E+04 E0= -.10550049E+04  d E =-.300110E-49
  in kB       0.47073     1.69690     0.52658    -0.08416    -0.00695     0.02703
  largest force 2.7 meV/Å
point 8
DAV:  14    -0.105500487011E+04   -0.31876E-07   -0.34745E-07  2880   0.373E-03
   1 F= -.10550049E+04 E0= -.10550049E+04  d E =-.651629E-44
  in kB       0.47207     1.69779     0.52842    -0.08587    -0.00803     0.02300
  largest force 3.9 meV/Å
point 9
DAV:  14    -0.105500488509E+04   -0.20489E-07   -0.24847E-07  2880   0.278E-03
   1 F= -.10550049E+04 E0= -.10550049E+04  d E =-.307350E-42
  in kB       0.47907     1.70126     0.52747    -0.08613    -0.00779     0.01967
  largest force 2.6 meV/Å
point 10
DAV:  14    -0.105500488520E+04   -0.13970E-08   -0.22377E-08  2880   0.846E-04
   1 F= -.10550049E+04 E0= -.10550049E+04  d E =-.209305E-41
  in kB       0.47866     1.70067     0.52713    -0.08606    -0.00805     0.01969
  largest force 0.9 meV/Å
```

The last point's cell, positions and forces are:

```
  volume of cell :     1535.41
      direct lattice vectors                 reciprocal lattice vectors
   -11.525981900  0.002217800 -0.001547600    -0.086755598 -0.000277537 -0.036935961
     0.041641400-12.432767700 -0.004388000    -0.000009821 -0.080417787 -0.042102065
    -4.542694700 -5.607659600 10.712068100    -0.000012538 -0.000032982  0.093330073

 POSITION                                       TOTAL-FORCE (eV/Angst)
 -----------------------------------------------------------------------------------
    -12.10964    -10.49400      2.05286        -0.000090      0.000016      0.000149
     -7.99394    -10.34933      6.90917        -0.000145     -0.000302      0.000021
     -5.21990     -1.50833      0.46055         0.000064     -0.000321      0.000092
    -11.11995     -9.89796      5.13575        -0.000192      0.000151     -0.000002
     -4.89776    -10.73758      2.97504        -0.000021     -0.000071      0.000144
    -10.29487     -7.91975      8.51557        -0.000091      0.000012     -0.000116
    -10.36629     -4.96958      2.60419        -0.000130     -0.000039     -0.000109
     -8.42143     -9.03556      3.85196         0.000122     -0.000156      0.000338
    -10.12260     -5.99582      5.47578         0.000127      0.000327     -0.000125
     -6.71937     -6.37704      6.31305         0.000030      0.000120     -0.000133
     -6.08031    -15.68404      8.97144        -0.000003     -0.000016     -0.000021
    -11.02847    -14.26216      4.96158         0.000107      0.000067     -0.000240
    -10.78923    -11.91890      8.14862        -0.000049     -0.000149     -0.000073
    -13.18618     -9.22331     10.24368         0.000169      0.000383      0.000087
     -2.56073     -5.74867      1.63532        -0.000115     -0.000022     -0.000128
     -2.17593     -1.19591      1.62319        -0.000086     -0.000206     -0.000151
     -2.47742     -8.30837      4.43926        -0.000068     -0.000273     -0.000090
     -5.87470     -7.10685      1.93826        -0.000202      0.000002     -0.000036
    -13.96006     -5.79200      7.64826         0.000361     -0.000006     -0.000056
    -10.13671    -16.09619      9.58985         0.000229     -0.000205      0.000108
     -3.24547    -15.07516      5.40283        -0.000030     -0.000067      0.000013
     -9.46391     -9.05298      0.02120         0.000174     -0.000218      0.000065
     -5.53806     -8.77205      9.24342        -0.000140      0.000196     -0.000572
     -6.55411     -3.82250      3.56195        -0.000178     -0.000218      0.000157
     -6.89057    -13.18738      5.87192        -0.000349     -0.000044      0.000203
     -8.43697    -12.58606      1.98803         0.000240      0.000388      0.000096
    -14.46353    -11.69204      7.63936        -0.000223     -0.000215     -0.000155
    -11.76438     -6.28226      9.91076        -0.000210     -0.000235     -0.000007
     -7.07921     -9.91272      1.76802        -0.000201      0.000197     -0.000190
     -8.42129     -6.39172      3.56908        -0.000203      0.000109     -0.000186
     -9.21194    -11.47097      4.81898        -0.000253     -0.000358      0.000599
     -9.22482     -8.27262      6.24994        -0.000066      0.000107     -0.000223
     -4.11581     -5.65059      4.60995         0.000171     -0.000003      0.000000
    -10.66261     -2.41279      1.85820        -0.000223     -0.000061      0.000277
    -12.51341     -8.91219      7.17186         0.000078      0.000672     -0.000447
    -12.56958    -14.67131      7.86602        -0.000115     -0.000307     -0.000124
     -5.25471    -13.34357      2.99799         0.000048     -0.000158      0.000004
     -7.94338     -6.20212      9.33829         0.000272     -0.000113      0.000239
     -8.67481     -3.63740      6.46650        -0.000006     -0.000048      0.000044
     -3.22053     -9.31571      1.23794         0.000135     -0.000011      0.000102
    -13.34683    -11.70626      4.37601        -0.000021      0.000114     -0.000010
    -11.03125     -6.09893      0.09268         0.000079     -0.000080      0.000032
     -5.68210     -9.41621      5.35351         0.000049     -0.000008     -0.000215
     -4.64139    -15.41781      7.20339         0.000217     -0.000063      0.000199
    -10.64216    -12.28103     10.41136         0.000059      0.000051     -0.000552
     -2.46583     -3.46766      1.60664         0.000018      0.000465      0.000029
     -4.03392     -7.23497      8.45664         0.000199      0.000399     -0.000142
     -7.45809     -3.77131      1.47470        -0.000070     -0.000097      0.000261
     -4.92135    -12.51478      6.85804         0.000003      0.000221      0.000393
     -7.59552    -11.75430      8.64794         0.000477      0.000530      0.000564
     -9.53817     -9.28876     10.34757        -0.000248     -0.000184     -0.000183
    -11.11301     -8.56750      3.15455         0.000200      0.000047     -0.000007
    -11.96738     -4.99680      4.40767         0.000008     -0.000258      0.000058
    -10.91484    -11.50001      0.19398         0.000095     -0.000057      0.000018
 -----------------------------------------------------------------------------------
    total drift:                               -0.003550      0.002484      0.001396
```

Strain 3 is ε₃ = 1%.

```
point 1
DAV:  19    -0.105498768044E+04    0.36829E-06   -0.70055E-06  4184   0.153E-02
   1 F= -.10549877E+04 E0= -.10549877E+04  d E =-.139796E-28
  in kB      -2.85692    -2.24145    -6.69844    -0.00728     0.35255     0.08259
  largest force 255.1 meV/Å
point 2
DAV:  13    -0.105500461114E+04    0.32747E-06   -0.60791E-06  4224   0.110E-02
   1 F= -.10550046E+04 E0= -.10550046E+04  d E =-.316172E-17
  in kB      -2.22200    -2.03258    -3.19896     0.12107    -0.07986     0.21666
  largest force 41.6 meV/Å
point 3
DAV:  22    -0.105496468419E+04    0.42187E-06   -0.31568E-06  3544   0.840E-03
   1 F= -.10549647E+04 E0= -.10549647E+04  d E =-.533469E-29
  in kB      -0.91814    -1.37259     1.29410     0.26258    -0.40408     0.00343
  largest force 288.7 meV/Å
point 4
DAV:  21    -0.105500451937E+04   -0.10232E-05   -0.68687E-06  4168   0.147E-02
   1 F= -.10550045E+04 E0= -.10550045E+04  d E =-.595042E-20
  in kB      -1.79514    -1.55611    -2.87955     0.11127    -0.08086     0.21837
  largest force 32.4 meV/Å
point 5
DAV:  11    -0.105500483139E+04    0.93537E-06   -0.12357E-05  5152   0.132E-02
   1 F= -.10550048E+04 E0= -.10550048E+04  d E =-.302600E-18
  in kB      -1.86587    -1.64821    -3.21970     0.11838    -0.03932     0.20525
  largest force 11.1 meV/Å
point 6
DAV:  14    -0.105500486927E+04    0.67921E-07   -0.12068E-06  3072   0.818E-03
   1 F= -.10550049E+04 E0= -.10550049E+04  d E =-.373029E-41
  in kB      -1.82738    -1.60493    -3.23730     0.11763    -0.06027     0.19046
  largest force 20.6 meV/Å
point 7
DAV:  14    -0.105500499499E+04   -0.40061E-07   -0.35036E-07  2976   0.411E-03
   1 F= -.10550050E+04 E0= -.10550050E+04  d E =-.803723E-36
  in kB      -1.84055    -1.58566    -3.14276     0.11120    -0.07690     0.19330
  largest force 6.8 meV/Å
point 8
DAV:  22    -0.105500499795E+04    0.17108E-05   -0.23472E-06  3504   0.152E-02
   1 F= -.10550050E+04 E0= -.10550050E+04  d E =-.655814E-17
  in kB      -1.75047    -1.49581    -3.05148     0.10947    -0.07659     0.19155
  largest force 7.3 meV/Å
point 9
DAV:  14    -0.105500495543E+04   -0.28871E-07   -0.43446E-07  3024   0.465E-03
   1 F= -.10550050E+04 E0= -.10550050E+04  d E =-.136255E-36
  in kB      -1.84331    -1.61093    -3.15080     0.12161    -0.05530     0.20540
  largest force 5.2 meV/Å
point 10
DAV:  14    -0.105500500547E+04   -0.14566E-07   -0.27465E-07  2880   0.300E-03
   1 F= -.10550050E+04 E0= -.10550050E+04  d E =-.154105E-33
  in kB      -1.83875    -1.59080    -3.11537     0.12245    -0.06899     0.19753
  largest force 2.6 meV/Å
point 11
DAV:  14    -0.105500502455E+04   -0.52438E-07   -0.69161E-07  2880   0.574E-03
   1 F= -.10550050E+04 E0= -.10550050E+04  d E =-.187139E-32
  in kB      -1.83039    -1.57145    -3.10814     0.11454    -0.07397     0.19579
  largest force 4.0 meV/Å
point 12
DAV:  14    -0.105500502476E+04   -0.45984E-08   -0.41583E-08  2688   0.128E-03
   1 F= -.10550050E+04 E0= -.10550050E+04  d E =-.691924E-32
  in kB      -1.82819    -1.56890    -3.10576     0.11445    -0.07354     0.19577
  largest force 2.5 meV/Å
```

The last point's cell, positions and forces are:

```
  volume of cell :     1566.43
      direct lattice vectors                 reciprocal lattice vectors
   -11.525981900  0.002240200 -0.001563100    -0.086755598 -0.000274761 -0.036570258
     0.041641400-12.558351200 -0.004431900    -0.000009821 -0.079613609 -0.041685213
    -4.542694700 -5.664302600 10.819188800    -0.000012538 -0.000032652  0.092406012

 POSITION                                       TOTAL-FORCE (eV/Angst)
 -----------------------------------------------------------------------------------
    -12.10519    -10.59981      2.09836         0.000101     -0.000263     -0.000048
     -8.00797    -10.45133      6.92114         0.000500     -0.000085     -0.000174
     -5.20992     -1.52715      0.44959         0.000503     -0.000213      0.000355
    -11.12595     -9.99465      5.19132        -0.000632      0.000249      0.000533
     -4.92453    -10.85633      2.98479         0.000397      0.000056     -0.000044
    -10.28966     -8.00971      8.59444        -0.000186     -0.000063     -0.000026
    -10.35348     -5.01000      2.63410        -0.000235      0.000126     -0.000281
     -8.43499     -9.11617      3.88084         0.000175      0.000597     -0.001057
    -10.10804     -6.05543      5.50639         0.000319      0.000617      0.000086
     -6.72041     -6.46366      6.36641         0.000279      0.000798      0.000759
     -6.09194    -15.83649      9.05861         0.000134      0.000574      0.000071
    -11.00879    -14.39789      5.03432        -0.000391     -0.000044      0.000394
    -10.79020    -12.01140      8.29542        -0.000384      0.000147      0.001301
    -13.17667     -9.29424     10.36050        -0.000216      0.000016      0.000472
     -2.55334     -5.79043      1.66017         0.000064      0.000189     -0.000281
     -2.16932     -1.23553      1.65465         0.000199     -0.000228      0.000018
     -2.48763     -8.40836      4.49374        -0.000612      0.000050     -0.000207
     -5.86873     -7.18657      1.96808         0.000516     -0.000121     -0.001114
    -13.98688     -5.89965      7.75158        -0.000358     -0.000243      0.000220
    -10.13115    -16.28243      9.67605        -0.000035      0.000491      0.000070
     -3.24690    -15.23652      5.49761        -0.000199     -0.000070      0.000359
     -9.48438     -9.13237      0.01879        -0.000060      0.000325     -0.000336
     -5.56719     -8.88178      9.33284        -0.000249     -0.000260     -0.000383
     -6.53301     -3.87835      3.56652         0.000334     -0.000007     -0.000585
     -6.90438    -13.32667      5.90765         0.000489     -0.000100     -0.000067
     -8.44554    -12.68341      1.98067         0.000064     -0.000434     -0.000493
    -14.49288    -11.82038      7.70382        -0.000446     -0.000152      0.000041
    -11.75363     -6.35440     10.00146        -0.000299     -0.000118     -0.000399
     -7.09582     -9.99681      1.77289         0.000273      0.000423     -0.000451
     -8.41392     -6.45930      3.60416        -0.000019      0.000304     -0.000569
     -9.21051    -11.56644      4.83838         0.000085     -0.000692      0.000459
     -9.23577     -8.34857      6.30342        -0.000502      0.000639     -0.000098
     -4.09967     -5.70930      4.67826        -0.000030      0.000173     -0.001547
    -10.63671     -2.43070      1.91834         0.000309      0.000718      0.000603
    -12.52266     -9.02973      7.25370         0.000200     -0.000481      0.000811
    -12.55330    -14.78800      7.96574        -0.000224      0.000321      0.000871
     -5.27681    -13.47654      2.99753         0.000144     -0.001064      0.000629
     -7.92286     -6.27014      9.43482         0.000461     -0.000773      0.000224
     -8.65263     -3.69263      6.52396        -0.000026      0.000244      0.000209
     -3.22481     -9.41892      1.26655         0.000035      0.001755     -0.001227
    -13.34035    -11.83146      4.41849        -0.000206     -0.000365      0.000126
    -11.00678     -6.13647      0.10255        -0.000297      0.000086     -0.000127
     -5.69179     -9.51948      5.37257         0.000353     -0.000210     -0.000203
     -4.64809    -15.56155      7.29548        -0.000671      0.000091      0.000348
    -10.64123    -12.38443     10.55601        -0.000234     -0.000049     -0.000484
     -2.45354     -3.50904      1.63419         0.000157     -0.000270      0.000186
     -4.05741     -7.34915      8.54831         0.000374      0.000346     -0.000183
     -7.44261     -3.82049      1.48016        -0.000338      0.000047     -0.000241
     -4.94244    -12.65049      6.90479        -0.000746     -0.000483     -0.000246
     -7.57457    -11.81191      8.68688         0.000252     -0.001890      0.001656
     -9.52760     -9.36526     10.44168         0.000043     -0.000101      0.000320
    -11.12237     -8.66219      3.20344         0.000339     -0.000159      0.000022
    -11.94482     -5.04232      4.44211         0.000092      0.000132      0.000187
    -10.92463    -11.59105      0.21278         0.000404     -0.000575     -0.000460
 -----------------------------------------------------------------------------------
    total drift:                               -0.004775      0.003113      0.000175
```

Strain 3 reversed is ε₃ = −1%.

```
point 1
DAV:  16    -0.105498511503E+04    0.84030E-07   -0.67715E-06  3920   0.124E-02
   1 F= -.10549851E+04 E0= -.10549851E+04  d E =-.246991E-38
  in kB       1.11740     0.59848     5.43140    -0.04299    -0.29753    -0.08338
  largest force 283.6 meV/Å
point 2
DAV:  15    -0.105500296889E+04   -0.16872E-05   -0.49567E-06  4064   0.119E-02
   1 F= -.10550030E+04 E0= -.10550030E+04  d E =-.214963E-27
  in kB       0.65532     0.60956     2.08781    -0.17920     0.14466    -0.20586
  largest force 16.5 meV/Å
point 3
DAV:  11    -0.105500299090E+04    0.11223E-05   -0.12382E-05  5040   0.136E-02
   1 F= -.10550030E+04 E0= -.10550030E+04  d E =-.886504E-24
  in kB       0.62762     0.57930     2.09899    -0.19878     0.20256    -0.21722
  largest force 13.9 meV/Å
point 4
DAV:  10    -0.105500335510E+04   -0.14839E-05   -0.99192E-06  4912   0.129E-02
   1 F= -.10550034E+04 E0= -.10550034E+04  d E =-.121069E-21
  in kB       0.63719     0.61918     2.13242    -0.20354     0.17768    -0.19865
  largest force 8.7 meV/Å
point 5
DAV:  19    -0.105499739988E+04   -0.39363E-06   -0.28392E-06  3264   0.822E-03
   1 F= -.10549974E+04 E0= -.10549974E+04  d E =-.625654E-18
  in kB       0.74637     0.88686     2.06646    -0.30465     0.16284    -0.13936
  largest force 75.3 meV/Å
point 6
DAV:  14    -0.105500340062E+04    0.14356E-05   -0.21857E-05  6208   0.155E-02
   1 F= -.10550034E+04 E0= -.10550034E+04  d E =-.612612E-16
  in kB       0.66854     0.64248     2.10617    -0.21908     0.17557    -0.19470
  largest force 12.3 meV/Å
point 7
DAV:  14    -0.105500331849E+04   -0.17612E-05   -0.17939E-06  2936   0.729E-03
   1 F= -.10550033E+04 E0= -.10550033E+04  d E =-.339508E-42
  in kB       0.68092     0.66998     2.10153    -0.21940     0.17882    -0.17324
  largest force 8.7 meV/Å
point 8
DAV:  15    -0.105499363195E+04    0.89024E-06   -0.12665E-05  4984   0.126E-02
   1 F= -.10549936E+04 E0= -.10549936E+04  d E =-.152668E-41
  in kB       0.70329     0.89023     1.97161    -0.20682     0.21074    -0.05433
  largest force 35.1 meV/Å
point 9
DAV:  15    -0.105500334679E+04    0.15595E-05   -0.11783E-05  4984   0.210E-02
   1 F= -.10550033E+04 E0= -.10550033E+04  d E =-.702565E-42
  in kB       0.63823     0.61453     2.13433    -0.20409     0.18408    -0.20379
  largest force 4.5 meV/Å
point 10
DAV:  14    -0.105500341828E+04   -0.30923E-08   -0.77502E-07  3072   0.596E-03
   1 F= -.10550034E+04 E0= -.10550034E+04  d E =-.249314E-27
  in kB       0.65268     0.62554     2.10661    -0.21646     0.18624    -0.20333
  largest force 3.4 meV/Å
point 11
DAV:  14    -0.105500170067E+04    0.53950E-06   -0.17680E-06  3624   0.888E-03
   1 F= -.10550017E+04 E0= -.10550017E+04  d E =-.212332E-18
  in kB       0.63677     0.63843     1.89103    -0.27634     0.20861    -0.19778
  largest force 19.2 meV/Å
point 12
DAV:  14    -0.105500338248E+04   -0.71268E-07   -0.84615E-07  3184   0.594E-03
   1 F= -.10550034E+04 E0= -.10550034E+04  d E =-.674525E-17
  in kB       0.63861     0.62923     2.05900    -0.24039     0.19788    -0.20110
  largest force 5.0 meV/Å
point 13
DAV:  14    -0.105500328210E+04    0.23232E-07   -0.14838E-06  3000   0.674E-03
   1 F= -.10550033E+04 E0= -.10550033E+04  d E =-.856832E-16
  in kB       0.61374     0.64909     2.01503    -0.25596     0.20976    -0.19599
  largest force 6.9 meV/Å
point 14
DAV:  14    -0.105500344413E+04   -0.14885E-06   -0.10187E-06  2880   0.554E-03
   1 F= -.10550034E+04 E0= -.10550034E+04  d E =-.184013E-42
  in kB       0.62995     0.64423     2.05605    -0.24548     0.20617    -0.20149
  largest force 6.6 meV/Å
point 15
DAV:  14    -0.105500275125E+04    0.92557E-07   -0.22214E-06  3352   0.769E-03
   1 F= -.10550028E+04 E0= -.10550028E+04  d E =-.900267E-16
  in kB       0.66668     0.57517     2.17251    -0.20137     0.19512    -0.21433
  largest force 14.1 meV/Å
point 16
DAV:  16    -0.105500341889E+04    0.80226E-06   -0.11481E-05  4688   0.247E-02
   1 F= -.10550034E+04 E0= -.10550034E+04  d E =-.609114E-33
  in kB       0.41722     0.38887     1.88125    -0.21028     0.18190    -0.20236
  largest force 2.4 meV/Å
point 17
DAV:  14    -0.105500341796E+04   -0.17186E-07   -0.16266E-07  2928   0.298E-03
   1 F= -.10550034E+04 E0= -.10550034E+04  d E =-.529325E-22
  in kB       0.65653     0.62992     2.11056    -0.21675     0.18618    -0.20334
  largest force 2.3 meV/Å
point 18
DAV:  14    -0.105500341823E+04   -0.47359E-07   -0.90262E-08  2880   0.187E-03
   1 F= -.10550034E+04 E0= -.10550034E+04  d E =-.807006E-19
  in kB       0.65551     0.62914     2.10984    -0.21665     0.18620    -0.20339
  largest force 3.0 meV/Å
```

The last point's cell, positions and forces are:

```
  volume of cell :     1535.41
      direct lattice vectors                 reciprocal lattice vectors
   -11.525981900  0.002240200 -0.001532100    -0.086755598 -0.000274761 -0.037309051
     0.041641400-12.558351200 -0.004344100    -0.000009821 -0.079613609 -0.042527338
    -4.542694700 -5.664302600 10.604947400    -0.000012538 -0.000032652  0.094272801

 POSITION                                       TOTAL-FORCE (eV/Angst)
 -----------------------------------------------------------------------------------
    -12.11714    -10.57462      2.01598         0.000011      0.000561     -0.000311
     -7.99143    -10.45887      6.85533        -0.001567     -0.000083     -0.001210
     -5.21418     -1.53527      0.46562        -0.000415      0.000125     -0.000045
    -11.12064     -9.99582      5.07451         0.001785      0.000010      0.000418
     -4.89124    -10.86085      2.94087        -0.000057      0.000473     -0.000212
    -10.30024     -8.01545      8.43202         0.000600      0.000699      0.000188
    -10.33582     -4.97992      2.59304         0.001347      0.000237      0.000941
     -8.42523     -9.12538      3.79883         0.000204     -0.000591      0.000325
    -10.12474     -6.09465      5.42263         0.000968     -0.000361      0.000647
     -6.71904     -6.46563      6.24173        -0.001450     -0.000717     -0.000015
     -6.09184    -15.86172      8.86011        -0.000946     -0.001586     -0.000471
    -11.01037    -14.37703      4.92262         0.001384      0.000200      0.000126
    -10.83166    -11.98707      8.06653         0.000429      0.000738     -0.000406
    -13.20333     -9.31665     10.13856         0.000973      0.001101     -0.000015
     -2.54746     -5.79630      1.63434        -0.001214     -0.000527      0.000507
     -2.17404     -1.24025      1.62544        -0.000698      0.000475     -0.000312
     -2.49126     -8.39085      4.38373        -0.000775     -0.000323     -0.000145
     -5.85461     -7.19822      1.93976        -0.001299     -0.000737      0.000235
    -13.96386     -5.85690      7.57894         0.000861      0.000197      0.000705
    -10.14750    -16.28494      9.47536        -0.000381     -0.001011      0.000401
     -3.22609    -15.22010      5.32649        -0.000657     -0.000524      0.000185
     -9.48441     -9.12306      0.02647         0.001416     -0.001036      0.001347
     -5.52978     -8.86100      9.15109        -0.000588      0.001165     -0.000812
     -6.51035     -3.87415      3.52759        -0.001394     -0.000251     -0.000443
     -6.93731    -13.34387      5.84509        -0.000965     -0.000205     -0.001155
     -8.43547    -12.69815      1.96240         0.001223      0.000368      0.000323
    -14.49381    -11.81193      7.54240        -0.000465      0.000516     -0.000836
    -11.75505     -6.36177      9.80402         0.000744      0.000067      0.000920
     -7.07569    -10.01489      1.73733         0.000843     -0.001297      0.001147
     -8.41379     -6.46800      3.52031         0.001725     -0.000231      0.001024
     -9.21764    -11.57700      4.77621        -0.000355     -0.000082      0.000090
     -9.21425     -8.37404      6.18548         0.000482     -0.000247      0.000312
     -4.09628     -5.70913      4.58984        -0.001781      0.000074     -0.000438
    -10.65430     -2.41899      1.83235         0.001678      0.000863      0.001078
    -12.52027     -8.99443      7.09067         0.001676      0.001777     -0.000082
    -12.55993    -14.78323      7.78814         0.002106     -0.000984     -0.000451
     -5.26454    -13.47212      2.99231        -0.002206      0.000834     -0.001361
     -7.94078     -6.26862      9.25122        -0.002503      0.000307     -0.001639
     -8.67296     -3.70906      6.36576        -0.000826     -0.001902     -0.000513
     -3.22820     -9.40401      1.20615        -0.001094     -0.000899      0.000705
    -13.34181    -11.80821      4.31750         0.000398     -0.000066      0.000415
    -11.02460     -6.14150      0.10180         0.000743      0.000358     -0.000065
     -5.67316     -9.51853      5.31356        -0.000341      0.000421     -0.000735
     -4.63705    -15.56735      7.11064         0.001683     -0.000481     -0.000917
    -10.65228    -12.37858     10.32085        -0.001836      0.000505      0.000372
     -2.45588     -3.51367      1.60885         0.001624     -0.000848      0.000408
     -4.03183     -7.31320      8.37526         0.001140     -0.000734     -0.000393
     -7.45161     -3.82084      1.45892         0.001443      0.000640      0.001084
     -4.95294    -12.65859      6.79039        -0.000389      0.001115     -0.000163
     -7.62835    -11.88308      8.58735        -0.001066     -0.000713      0.002198
     -9.52827     -9.37501     10.25662        -0.000601      0.000435     -0.001191
    -11.11331     -8.64652      3.11021        -0.000947      0.002580     -0.000063
    -11.95059     -5.03897      4.37636         0.000534      0.000530     -0.001847
    -10.90816    -11.59550      0.17803        -0.001206     -0.000936      0.000148
 -----------------------------------------------------------------------------------
    total drift:                                0.004278      0.005188     -0.002859
```

Strain 4 is ε₄ = 1.5%.

```
point 1
DAV:  15    -0.105500512637E+04   -0.88585E-07   -0.12622E-05  4952   0.189E-02
   1 F= -.10550051E+04 E0= -.10550051E+04  d E =-.202487E-27
  in kB      -0.42726    -0.27073    -0.13130     0.02317    -1.66985     0.03741
  largest force 99.1 meV/Å
point 2
DAV:  13    -0.105501185536E+04    0.21915E-05   -0.47700E-06  4088   0.114E-02
   1 F= -.10550119E+04 E0= -.10550119E+04  d E =-.116229E-18
  in kB      -0.60372    -0.45154    -0.75273    -0.02746    -0.76374     0.12036
  largest force 10.4 meV/Å
point 3
DAV:  15    -0.105501174991E+04    0.31392E-06   -0.17789E-05  5208   0.147E-02
   1 F= -.10550117E+04 E0= -.10550117E+04  d E =-.848972E-17
  in kB      -0.71093    -0.47432    -0.91392    -0.03492    -0.55756     0.13337
  largest force 16.7 meV/Å
point 4
DAV:  11    -0.105501202451E+04   -0.13386E-05   -0.74397E-06  4952   0.117E-02
   1 F= -.10550120E+04 E0= -.10550120E+04  d E =-.820544E-16
  in kB      -0.68341    -0.50349    -0.82370    -0.06046    -0.69487     0.09636
  largest force 12.9 meV/Å
point 5
DAV:  16    -0.105499460959E+04    0.24322E-05   -0.17298E-05  6608   0.170E-02
   1 F= -.10549946E+04 E0= -.10549946E+04  d E =-.168933E-42
  in kB      -0.61684    -0.92628    -0.56080    -0.12112    -1.42150    -0.07855
  largest force 37.0 meV/Å
point 6
DAV:  16    -0.105501033181E+04   -0.13017E-06   -0.40364E-06  3608   0.105E-02
   1 F= -.10550103E+04 E0= -.10550103E+04  d E =-.453154E-41
  in kB      -0.61174    -0.60257    -0.72977    -0.07027    -0.89867     0.03762
  largest force 10.0 meV/Å
point 7
DAV:  15    -0.105501200695E+04   -0.14926E-05   -0.13875E-05  5168   0.183E-02
   1 F= -.10550120E+04 E0= -.10550120E+04  d E =-.128313E-40
  in kB      -0.76225    -0.58150    -0.91117    -0.05145    -0.69883     0.10303
  largest force 4.6 meV/Å
point 8
DAV:  14    -0.105501211363E+04   -0.91975E-07   -0.11259E-06  3072   0.627E-03
   1 F= -.10550121E+04 E0= -.10550121E+04  d E =-.680325E-29
  in kB      -0.65053    -0.44593    -0.79665    -0.04305    -0.72875     0.11585
  largest force 3.7 meV/Å
point 9
DAV:  14    -0.105501214892E+04   -0.56978E-07   -0.69940E-07  2880   0.434E-03
   1 F= -.10550121E+04 E0= -.10550121E+04  d E =-.811706E-23
  in kB      -0.66231    -0.43889    -0.80463    -0.04619    -0.73071     0.12133
  largest force 2.6 meV/Å
point 10
DAV:  14    -0.105501214906E+04   -0.57044E-08   -0.43820E-08  2880   0.148E-03
   1 F= -.10550121E+04 E0= -.10550121E+04  d E =-.647349E-19
  in kB      -0.65771    -0.43266    -0.80267    -0.04519    -0.73217     0.12250
  largest force 2.3 meV/Å
```

The last point's cell, positions and forces are:

```
  volume of cell :     1550.83
      direct lattice vectors                 reciprocal lattice vectors
   -11.525981900  0.002228600 -0.001530800    -0.086755598  0.000002258 -0.036935978
     0.041641400-12.558384100 -0.098575600    -0.000009821 -0.079302305 -0.041507298
    -4.542694700 -5.583962100 10.669585800    -0.000012538 -0.000732668  0.093335568

 POSITION                                       TOTAL-FORCE (eV/Angst)
 -----------------------------------------------------------------------------------
    -12.09688    -10.55847      1.97941         0.000143      0.000692      0.000022
     -7.99082    -10.43873      6.80261         0.000054     -0.000919      0.000046
     -5.20413     -1.55499      0.45522         0.000102     -0.000824     -0.000228
    -11.12279     -9.96140      5.06589         0.000136     -0.000627      0.000697
     -4.89754    -10.83152      2.88574         0.000617      0.000598     -0.000384
    -10.28824     -7.94134      8.45397         0.000291      0.000111     -0.000150
    -10.34821     -4.96813      2.57753        -0.000338      0.000601     -0.000109
     -8.43087     -9.09332      3.76919        -0.000316     -0.000054      0.000156
    -10.12040     -6.05733      5.41673        -0.000623     -0.001707      0.000213
     -6.72285     -6.43431      6.25101        -0.000657     -0.000540      0.000226
     -6.10758    -15.80653      8.83348        -0.000712      0.000550      0.000469
    -11.01247    -14.34938      4.86813         0.000351      0.000329     -0.000797
    -10.82814    -11.93179      8.08236         0.001130      0.000572      0.000472
    -13.19366     -9.20849     10.17916         0.000453     -0.000065     -0.000201
     -2.54985     -5.75404      1.60647        -0.000309     -0.001045     -0.000904
     -2.16323     -1.19817      1.63645        -0.000684     -0.000837      0.000041
     -2.48599     -8.35862      4.36493        -0.000421     -0.000059     -0.000612
     -5.85711     -7.17121      1.90291        -0.000456      0.000050      0.000040
    -13.97367     -5.82273      7.62596         0.000027     -0.000216     -0.000189
    -10.13305    -16.20653      9.45891         0.000986      0.000433      0.000077
     -3.23583    -15.18960      5.29862        -0.000110     -0.000151     -0.000154
     -9.48286     -9.10013     -0.04820         0.000207      0.000206      0.001073
     -5.57184     -8.80287      9.17517        -0.001298     -0.000551      0.000302
     -6.52564     -3.84702      3.51961        -0.000450     -0.000229     -0.000345
     -6.92468    -13.31094      5.77705         0.000950      0.002066     -0.000044
     -8.42413    -12.67188      1.87924         0.000694     -0.000682      0.000321
    -14.51425    -11.75565      7.53191         0.001062      0.000602     -0.000069
    -11.74208     -6.28592      9.85797         0.000469     -0.000386     -0.000267
     -7.08118     -9.98218      1.67919         0.000358      0.000586      0.000177
     -8.41195     -6.43509      3.51456         0.000260     -0.000632      0.000047
     -9.21756    -11.54321      4.71683         0.000474      0.000843      0.000281
     -9.21837     -8.34024      6.18947        -0.000167     -0.001219      0.000460
     -4.09610     -5.67006      4.59514         0.000089      0.000182     -0.001132
    -10.64077     -2.39513      1.85902         0.000682     -0.000607      0.001087
    -12.51565     -8.94651      7.09992         0.000967     -0.000131      0.000199
    -12.56134    -14.72262      7.76384         0.000308      0.001289      0.000300
     -5.26304    -13.44914      2.89153         0.000421     -0.000037     -0.000517
     -7.93044     -6.20913      9.29387        -0.000239     -0.000210     -0.000034
     -8.67301     -3.67789      6.40655        -0.000196     -0.000787     -0.000288
     -3.21726     -9.38670      1.15778         0.000023     -0.000070      0.000223
    -13.34549    -11.78176      4.28388        -0.000211      0.000338     -0.000138
    -11.01544     -6.11136      0.06161        -0.000340      0.000673      0.000014
     -5.67900     -9.48141      5.26112         0.000103      0.000295     -0.000272
     -4.64746    -15.52633      7.08486        -0.000208     -0.000947     -0.000013
    -10.65276    -12.30274     10.34085         0.000001      0.000899      0.000882
     -2.44968     -3.47158      1.60143        -0.000098      0.001812     -0.000203
     -4.05487     -7.26948      8.40769         0.000105     -0.000203     -0.000179
     -7.45070     -3.79449      1.44231         0.000124     -0.000833     -0.000821
     -4.95869    -12.61570      6.75391        -0.001999      0.000559     -0.000274
     -7.61509    -11.83334      8.55149        -0.000116     -0.000369      0.000580
     -9.52440     -9.30910     10.28488         0.000306     -0.000302      0.000637
    -11.10764     -8.62582      3.08793        -0.000967      0.001051      0.000241
    -11.95301     -5.01899      4.37072        -0.000284     -0.000184     -0.001143
    -10.90671    -11.56992      0.11633        -0.000693      0.000086      0.000184
 -----------------------------------------------------------------------------------
    total drift:                                0.000251      0.001837     -0.001478
```

Strain 4 reversed is ε₄ = −1.5%.

```
point 1
DAV:  19    -0.105500343799E+04    0.12325E-05   -0.88354E-06  4808   0.165E-02
   1 F= -.10550034E+04 E0= -.10550034E+04  d E =-.139918E-27
  in kB      -0.86679    -0.83352    -1.06419    -0.08896     1.76510    -0.01870
  largest force 94.2 meV/Å
point 2
DAV:  13    -0.105501008106E+04   -0.71191E-06   -0.48728E-06  3824   0.931E-03
   1 F= -.10550101E+04 E0= -.10550101E+04  d E =-.244028E-20
  in kB      -0.64504    -0.58036    -0.42242    -0.04506     0.82336    -0.09437
  largest force 9.0 meV/Å
point 3
DAV:  11    -0.105501021019E+04    0.94302E-06   -0.21783E-05  5920   0.172E-02
   1 F= -.10550102E+04 E0= -.10550102E+04  d E =-.526436E-19
  in kB      -0.66295    -0.62079    -0.41598    -0.05820     0.74813    -0.10111
  largest force 6.2 meV/Å
point 4
DAV:  11    -0.105500956424E+04   -0.18070E-05   -0.18302E-05  6656   0.151E-02
   1 F= -.10550096E+04 E0= -.10550096E+04  d E =-.177591E-17
  in kB      -0.67337    -0.67169    -0.38394    -0.06160     0.69684    -0.13584
  largest force 9.9 meV/Å
point 5
DAV:  14    -0.105501023945E+04    0.12224E-08   -0.20250E-06  3072   0.931E-03
   1 F= -.10550102E+04 E0= -.10550102E+04  d E =-.988129E-16
  in kB      -0.65063    -0.62142    -0.39857    -0.05560     0.76409    -0.10819
  largest force 5.0 meV/Å
point 6
DAV:  14    -0.105501003630E+04   -0.73334E-07   -0.14674E-06  2912   0.669E-03
   1 F= -.10550100E+04 E0= -.10550100E+04  d E =-.403669E-39
  in kB      -0.65160    -0.63715    -0.40287    -0.06062     0.80825    -0.11775
  largest force 13.0 meV/Å
point 7
DAV:  14    -0.105501023860E+04    0.25153E-07   -0.10554E-06  2896   0.612E-03
   1 F= -.10550102E+04 E0= -.10550102E+04  d E =-.844093E-35
  in kB      -0.64636    -0.61710    -0.40131    -0.05581     0.78202    -0.11120
  largest force 3.9 meV/Å
point 8
DAV:  14    -0.105501023517E+04   -0.45053E-07   -0.40878E-07  2816   0.402E-03
   1 F= -.10550102E+04 E0= -.10550102E+04  d E =-.681126E-33
  in kB      -0.64350    -0.61572    -0.39215    -0.05218     0.79563    -0.11876
  largest force 5.1 meV/Å
point 9
DAV:  15    -0.105501023594E+04    0.87247E-06   -0.15630E-05  5656   0.201E-02
   1 F= -.10550102E+04 E0= -.10550102E+04  d E =-.205537E-25
  in kB      -0.64496    -0.61765    -0.39919    -0.05643     0.78282    -0.11217
  largest force 3.7 meV/Å
point 10
DAV:  14    -0.105501028628E+04   -0.70686E-07   -0.11965E-06  3072   0.601E-03
   1 F= -.10550103E+04 E0= -.10550103E+04  d E =-.286657E-18
  in kB      -0.63695    -0.60729    -0.40576    -0.04707     0.79658    -0.10321
  largest force 3.2 meV/Å
point 11
DAV:  14    -0.105501028655E+04   -0.58353E-08   -0.83459E-08  2880   0.166E-03
   1 F= -.10550103E+04 E0= -.10550103E+04  d E =-.289299E-41
  in kB      -0.63660    -0.60809    -0.40597    -0.04680     0.79666    -0.10314
  largest force 3.2 meV/Å
```

The last point's cell, positions and forces are:

```
  volume of cell :     1550.83
      direct lattice vectors                 reciprocal lattice vectors
   -11.525981900  0.002251800 -0.001564400    -0.086755598 -0.000551812 -0.036940099
     0.041641400-12.558318300  0.089799600    -0.000009821 -0.079933871 -0.042701569
    -4.542694700 -5.744643100 10.754550400    -0.000012538  0.000667361  0.093335077

 POSITION                                       TOTAL-FORCE (eV/Angst)
 -----------------------------------------------------------------------------------
    -12.12428    -10.62048      2.13330        -0.000074      0.000237      0.000184
     -8.01011    -10.46899      6.97196        -0.000311      0.000369     -0.000408
     -5.22134     -1.50546      0.46188        -0.000471      0.000448     -0.000294
    -11.12392    -10.02829      5.19927         0.000849      0.000394      0.000233
     -4.91572    -10.88791      3.04550        -0.000395      0.000068     -0.000115
    -10.30276     -8.08216      8.57298         0.000422      0.000419      0.000185
    -10.34175     -5.02292      2.64582         0.000358      0.000046      0.000858
     -8.42982     -9.14687      3.91060         0.000436     -0.000593      0.000344
    -10.11107     -6.08804      5.51097         0.001263     -0.000238      0.000908
     -6.71654     -6.49252      6.35936        -0.001009     -0.000757      0.000017
     -6.07435    -15.88767      9.08893        -0.001094     -0.001055     -0.000437
    -11.00827    -14.42805      5.08912         0.001285      0.000389      0.000024
    -10.79182    -12.07013      8.27734         0.000172      0.000527     -0.001376
    -13.18738     -9.39916     10.32098         0.001171      0.000910     -0.000184
     -2.55049     -5.83806      1.68596        -0.000854     -0.000563     -0.000010
     -2.18297     -1.28311      1.64535        -0.000617      0.000559     -0.000808
     -2.49090     -8.44019      4.51300        -0.000388     -0.000340     -0.000069
     -5.86641     -7.21396      2.00292        -0.000866     -0.001396      0.001037
    -13.97465     -5.92917      7.70042         0.000227     -0.000522      0.000441
    -10.14536    -16.35929      9.69605         0.000462     -0.001014      0.000306
     -3.24171    -15.26578      5.52314        -0.000642     -0.000131     -0.000260
     -9.48188     -9.15866      0.09317         0.001002     -0.000850      0.001250
     -5.51989     -8.93663      9.30758        -0.000786      0.000696     -0.001193
     -6.52186     -3.90603      3.57751        -0.000736      0.000063      0.000113
     -6.91943    -13.35934      5.97812        -0.000307      0.000327     -0.000817
     -8.45873    -12.70922      2.06350         0.000970      0.000661      0.000713
    -14.47238    -11.87536      7.71138        -0.000018     -0.000406     -0.000458
    -11.76718     -6.42747      9.94761         0.001046      0.000351      0.000565
     -7.08745    -10.03134      1.83377         0.000710     -0.000782      0.001131
     -8.41557     -6.49059      3.60958         0.000885     -0.000980      0.001074
     -9.21148    -11.60057      4.89832         0.000465      0.000482     -0.000535
     -9.23349     -8.37895      6.29885         0.000760     -0.000014      0.000235
     -4.10008     -5.74863      4.67108        -0.001756     -0.000708      0.000390
    -10.65304     -2.45483      1.89022         0.001628      0.000644      0.000121
    -12.52784     -9.07932      7.24514         0.001832      0.001213     -0.000901
    -12.55300    -14.85184      7.98797         0.001417     -0.000713      0.000588
     -5.27910    -13.50187      3.10134        -0.001453      0.000841     -0.000885
     -7.93017     -6.33186      9.39594        -0.002855      0.000262     -0.001511
     -8.65318     -3.72228      6.48875         0.000008     -0.000707     -0.000227
     -3.23472     -9.43760      1.31677        -0.000981     -0.001105      0.000740
    -13.33739    -11.85874      4.45062         0.000283      0.000558      0.000214
    -11.01421     -6.17129      0.13969         0.000668      0.000405      0.000323
     -5.68416     -9.55493      5.42936        -0.001236      0.001296     -0.002523
     -4.63903    -15.60098      7.32187         0.000735      0.000353      0.000246
    -10.63968    -12.46343     10.53356         0.000320     -0.000052      0.000207
     -2.46103     -3.55682      1.64093        -0.000330      0.000763      0.000321
     -4.03104     -7.38838      8.51318         0.000185      0.000999     -0.000079
     -7.44610     -3.84457      1.49898         0.000633     -0.000163      0.000773
     -4.93701    -12.69253      6.93975        -0.001739      0.000134      0.000404
     -7.58634    -11.85736      8.72299         0.000212     -0.000192      0.000747
     -9.53697     -9.42996     10.41554         0.000363     -0.000964     -0.001468
    -11.12495     -8.68625      3.22226         0.000390      0.000354     -0.000165
    -11.94241     -5.06196      4.44515        -0.001095     -0.000261     -0.000131
    -10.92395    -11.61824      0.27127        -0.001141     -0.000265      0.000164
 -----------------------------------------------------------------------------------
    total drift:                               -0.003425     -0.002076      0.001059
```

Strain 5 is ε₅ = 1.5%.

```
point 1
DAV:  15    -0.105499758005E+04   -0.14994E-05   -0.16236E-05  5584   0.210E-02
   1 F= -.10549976E+04 E0= -.10549976E+04  d E =-.518486E-34
  in kB      -0.70468    -0.61245    -0.50391     0.21876     0.06820    -2.66759
  largest force 181.5 meV/Å
point 2
DAV:  12    -0.105500989652E+04    0.18919E-05   -0.49277E-06  4360   0.106E-02
   1 F= -.10550099E+04 E0= -.10550099E+04  d E =-.408822E-21
  in kB      -0.42686    -0.56042    -0.29016    -0.02897     0.13936    -0.88196
  largest force 23.8 meV/Å
point 3
DAV:  20    -0.105499402834E+04   -0.44030E-06   -0.51910E-06  3896   0.126E-02
   1 F= -.10549940E+04 E0= -.10549940E+04  d E =-.266960E-19
  in kB      -0.28996    -0.44158    -0.31026    -0.27528     0.24994     0.69000
  largest force 135.4 meV/Å
point 4
DAV:  18    -0.105500922823E+04   -0.70059E-06   -0.34795E-06  3640   0.885E-03
   1 F= -.10550092E+04 E0= -.10550092E+04  d E =-.229584E-18
  in kB      -0.35096    -0.41032    -0.19156    -0.08190     0.15956    -0.63307
  largest force 60.4 meV/Å
point 5
DAV:  16    -0.105500983913E+04   -0.22011E-05   -0.70561E-06  3888   0.105E-02
   1 F= -.10550098E+04 E0= -.10550098E+04  d E =-.177400E-17
  in kB      -0.49432    -0.57880    -0.34767    -0.06235     0.14977    -0.85120
  largest force 25.9 meV/Å
point 6
DAV:  14    -0.105500967070E+04    0.82483E-06   -0.45031E-06  3224   0.959E-03
   1 F= -.10550097E+04 E0= -.10550097E+04  d E =-.597193E-17
  in kB      -0.46836    -0.53838    -0.35036    -0.07375     0.14789    -0.85045
  largest force 14.3 meV/Å
point 7
DAV:  15    -0.105500984551E+04   -0.89934E-06   -0.87492E-06  4536   0.141E-02
   1 F= -.10550098E+04 E0= -.10550098E+04  d E =-.255021E-35
  in kB      -0.48906    -0.62129    -0.33822    -0.02654     0.15136    -0.94457
  largest force 12.1 meV/Å
point 8
DAV:  14    -0.105501004272E+04   -0.72600E-07   -0.70469E-07  3072   0.591E-03
   1 F= -.10550100E+04 E0= -.10550100E+04  d E =-.135167E-20
  in kB      -0.44403    -0.52452    -0.28990    -0.03851     0.16019    -0.97055
  largest force 2.7 meV/Å
point 9
DAV:  14    -0.105501004637E+04    0.69849E-08   -0.76538E-07  2880   0.593E-03
   1 F= -.10550100E+04 E0= -.10550100E+04  d E =-.101491E-18
  in kB      -0.45463    -0.52021    -0.29527    -0.03970     0.16122    -0.96838
  largest force 2.6 meV/Å
point 10
DAV:  14    -0.105501004447E+04   -0.48261E-07   -0.53997E-07  2880   0.552E-03
   1 F= -.10550100E+04 E0= -.10550100E+04  d E =-.322679E-18
  in kB      -0.45463    -0.50411    -0.28919    -0.04017     0.16516    -0.95384
  largest force 4.8 meV/Å
point 11
DAV:  14    -0.105501004464E+04   -0.25830E-08   -0.50239E-08  2744   0.127E-03
   1 F= -.10550100E+04 E0= -.10550100E+04  d E =-.143723E-17
  in kB      -0.45396    -0.50322    -0.28893    -0.03993     0.16504    -0.95392
  largest force 3.1 meV/Å
```

The last point's cell, positions and forces are:

```
  volume of cell :     1550.83
      direct lattice vectors                 reciprocal lattice vectors
   -11.525993500  0.002240200 -0.087992500    -0.086483443 -0.000274761 -0.036287335
     0.041608500-12.558351200 -0.004075700     0.000305962 -0.079613609 -0.042104359
    -4.462354200 -5.664302600 10.677997900    -0.000712554 -0.000032652  0.093335417

 POSITION                                       TOTAL-FORCE (eV/Angst)
 -----------------------------------------------------------------------------------
    -12.09623    -10.57145      1.96298        -0.000028     -0.000712     -0.000780
     -7.96596    -10.45366      6.85513         0.000800      0.000005     -0.000327
     -5.21379     -1.53103      0.40506        -0.000052      0.000191     -0.000318
    -11.09053    -10.00648      5.04879        -0.000512     -0.000283      0.000318
     -4.89410    -10.85744      2.91652        -0.000257     -0.000170      0.000057
    -10.25433     -8.02164      8.43613        -0.000193      0.000232     -0.000716
    -10.30630     -4.99456      2.53989        -0.001363     -0.000235      0.000713
     -8.39363     -9.12496      3.78488         0.000563      0.000374      0.000440
    -10.08354     -6.07193      5.39968         0.000538      0.000241      0.000186
     -6.68787     -6.47175      6.23983         0.000008     -0.000168      0.000162
     -6.01681    -15.87596      8.91044         0.000376      0.000898     -0.000075
    -10.96172    -14.39030      4.90777        -0.000715      0.000028      0.000269
    -10.77529    -12.00200      8.10238         0.000816     -0.001103      0.000337
    -13.11200     -9.29620     10.16678        -0.002754      0.001133      0.000662
     -2.54378     -5.77230      1.62765         0.000018      0.001069     -0.000196
     -2.16084     -1.21767      1.60027         0.000146      0.000396      0.000477
     -2.45666     -8.40290      4.42814        -0.000646     -0.000700     -0.000176
     -5.83236     -7.19484      1.90171         0.000753     -0.000126     -0.000310
    -13.90506     -5.86626      7.55988        -0.000009      0.000741     -0.000304
    -10.06519    -16.27507      9.50323         0.000103      0.000338     -0.000120
     -3.18175    -15.21868      5.35754         0.000374     -0.000855     -0.000205
     -9.47088     -9.11828     -0.02743         0.000132      0.001393     -0.000291
     -5.47846     -8.88044      9.17610         0.000176      0.000550     -0.000247
     -6.48511     -3.88333      3.47953         0.000385     -0.000052     -0.000776
     -6.87121    -13.33303      5.83480         0.001158     -0.000161     -0.000025
     -8.43748    -12.68440      1.92031         0.000198     -0.001119     -0.000088
    -14.44478    -11.83083      7.51399         0.000691     -0.000694     -0.000060
    -11.68107     -6.35316      9.81673         0.000641      0.000667     -0.000516
     -7.06587    -10.00610      1.70072         0.000341     -0.000090     -0.000068
     -8.38191     -6.46770      3.49784        -0.000067      0.000281     -0.000167
     -9.17218    -11.57689      4.76837        -0.000468     -0.000470     -0.000115
     -9.19027     -8.36475      6.17323         0.000676     -0.000219      0.001019
     -4.06188     -5.70594      4.60548         0.000423      0.000095     -0.000136
    -10.63956     -2.42165      1.81090        -0.001035      0.000229     -0.000004
    -12.48364     -9.01803      7.08313        -0.001196      0.000471      0.000928
    -12.50521    -14.79922      7.78103        -0.000890     -0.000483      0.000057
     -5.25544    -13.47119      2.94211         0.000872     -0.000572      0.001117
     -7.85354     -6.26366      9.27604         0.000370     -0.000394     -0.000324
     -8.61272     -3.70163      6.37752        -0.000050     -0.000137     -0.000259
     -3.20312     -9.40595      1.21383         0.000494     -0.000757     -0.000175
    -13.30055    -11.82856      4.26459        -0.000726     -0.000487      0.000845
    -11.00632     -6.13160      0.03206        -0.000770      0.000248      0.000098
     -5.65104     -9.52728      5.30157         0.000719     -0.000724      0.000682
     -4.57936    -15.56909      7.15062         0.000008      0.000093     -0.001064
    -10.57147    -12.38401     10.35614        -0.000571      0.000243      0.000653
     -2.44840     -3.49126      1.58871         0.000507      0.000484      0.000993
     -3.97538     -7.32911      8.42184         0.000820      0.000156      0.000146
     -7.43530     -3.82069      1.41249        -0.000860      0.000066     -0.000778
     -4.90003    -12.65860      6.81563         0.000667     -0.000092     -0.001758
     -7.55187    -11.85477      8.59723        -0.000439      0.000462      0.000139
     -9.44957     -9.36868     10.25681        -0.000419     -0.000332      0.000787
    -11.08285     -8.65657      3.07863         0.000007     -0.000021      0.000443
    -11.91210     -5.05029      4.33215         0.000448     -0.000168     -0.000503
    -10.89758    -11.58975      0.11694        -0.000210      0.000239     -0.000649
 -----------------------------------------------------------------------------------
    total drift:                                0.000103      0.002557     -0.001631
```

Strain 5 reversed is ε₅ = −1.5%.

```
point 1
DAV:  15    -0.105499733948E+04    0.36859E-06   -0.13747E-05  5312   0.198E-02
   1 F= -.10549973E+04 E0= -.10549973E+04  d E =-.265502E-28
  in kB      -0.57291    -0.60622    -0.65262    -0.26568     0.01266     2.65712
  largest force 197.6 meV/Å
point 2
DAV:  15    -0.105500936362E+04   -0.93265E-06   -0.33339E-06  3608   0.104E-02
   1 F= -.10550094E+04 E0= -.10550094E+04  d E =-.883046E-17
  in kB      -0.80336    -0.56143    -0.88720    -0.04020    -0.05707     0.98076
  largest force 11.6 meV/Å
point 3
DAV:  12    -0.105500926281E+04   -0.13963E-05   -0.95888E-06  4384   0.128E-02
   1 F= -.10550093E+04 E0= -.10550093E+04  d E =-.562043E-39
  in kB      -0.85757    -0.53215    -0.86711    -0.02716    -0.05771     0.82386
  largest force 11.1 meV/Å
point 4
DAV:   9    -0.105500953442E+04    0.13082E-05   -0.22436E-05  6328   0.173E-02
   1 F= -.10550095E+04 E0= -.10550095E+04  d E =-.543029E-37
  in kB      -0.84373    -0.52244    -0.88205    -0.03891    -0.05548     0.94326
  largest force 2.5 meV/Å
point 5
DAV:  14    -0.105500955606E+04   -0.45140E-07   -0.40840E-07  2880   0.399E-03
   1 F= -.10550096E+04 E0= -.10550096E+04  d E =-.216198E-35
  in kB      -0.82123    -0.50990    -0.87936    -0.04440    -0.05136     0.97103
  largest force 3.6 meV/Å
point 6
DAV:  14    -0.105500956068E+04   -0.25873E-07   -0.24108E-07  2752   0.344E-03
   1 F= -.10550096E+04 E0= -.10550096E+04  d E =-.880069E-35
  in kB      -0.81314    -0.50591    -0.87592    -0.03860    -0.05002     0.97461
  largest force 2.0 meV/Å
point 7
DAV:  14    -0.105500956081E+04   -0.26150E-07   -0.72450E-08  2688   0.126E-03
   1 F= -.10550096E+04 E0= -.10550096E+04  d E =-.349279E-34
  in kB      -0.81231    -0.50499    -0.87552    -0.03867    -0.04977     0.97453
  largest force 2.7 meV/Å
```

The last point's cell, positions and forces are:

```
  volume of cell :     1550.83
      direct lattice vectors                 reciprocal lattice vectors
   -11.525970300  0.002240200  0.084897300    -0.087037514 -0.000274761 -0.037588742
     0.041674300-12.558351200 -0.004700300    -0.000325605 -0.079613609 -0.042104507
    -4.623035200 -5.664302600 10.746138300     0.000687477 -0.000032652  0.093335229

 POSITION                                       TOTAL-FORCE (eV/Angst)
 -----------------------------------------------------------------------------------
    -12.12370    -10.60325      2.15182         0.000230      0.000203     -0.000254
     -8.03234    -10.45741      6.92159         0.000526     -0.000088      0.000280
     -5.21268     -1.53220      0.51260         0.000116      0.000857      0.000099
    -11.15306     -9.98112      5.21597        -0.000233     -0.000372      0.000003
     -4.92014    -10.86005      3.01233        -0.000582      0.000002      0.000433
    -10.33397     -8.00101      8.59097         0.000497      0.000466     -0.000091
    -10.38109     -4.99492      2.68704         0.000075     -0.000096      0.000854
     -8.46406     -9.11521      3.89512         0.000709     -0.000295      0.001046
    -10.15063     -6.07860      5.52943        -0.000275     -0.000597      0.000720
     -6.75211     -6.45633      6.37106        -0.000173     -0.000366     -0.000179
     -6.16762    -15.81932      9.01226         0.000784     -0.000974     -0.001148
    -11.05613    -14.38654      5.04935         0.000445      0.000010      0.000174
    -10.84633    -11.99581      8.25047        -0.000420      0.000370      0.000535
    -13.26283     -9.31362     10.33155        -0.000541      0.000691     -0.000230
     -2.55719     -5.81865      1.65948         0.000635      0.000229      0.000272
     -2.18412     -1.26202      1.68393        -0.000209      0.000340     -0.001185
     -2.51996     -8.39362      4.44970         0.000435     -0.000092     -0.000447
     -5.89548     -7.18758      1.99683         0.000225      0.000204      0.000178
    -14.04663     -5.89020      7.76950         0.000270      0.000020     -0.000095
    -10.21320    -16.29253      9.65139         0.000397     -0.000032     -0.000083
     -3.29647    -15.23776      5.46635         0.000652      0.000118     -0.001257
     -9.49409     -9.14157      0.07212        -0.000068      0.000287      0.000568
     -5.61891     -8.86119      9.30886         0.000735     -0.000515     -0.000727
     -6.56538     -3.86881      3.62004         0.000630      0.000055      0.000596
     -6.97618    -13.34050      5.91838        -0.000424     -0.000737      0.000198
     -8.44409    -12.69534      2.02258        -0.000522      0.000293      0.000742
    -14.54682    -11.79919      7.72795         0.000258      0.000106      0.000810
    -11.82846     -6.36170      9.99010         0.000090     -0.000113      0.000067
     -7.10263    -10.00656      1.81137        -0.000396     -0.000136      0.000387
     -8.44446     -6.45897      3.62943        -0.000212     -0.000229     -0.000091
     -9.25506    -11.56541      4.84586         0.000255      0.000158     -0.000248
     -9.25770     -8.35760      6.31644        -0.000283     -0.000143      0.000094
     -4.13660     -5.71197      4.65866         0.000469      0.000317      0.000011
    -10.65106     -2.42791      1.93921        -0.000636      0.000164      0.000879
    -12.55620     -9.00468      7.26060        -0.000406     -0.000183     -0.000293
    -12.60766    -14.77198      7.97177        -0.000099     -0.000559      0.000092
     -5.28809    -13.47861      3.05070        -0.000671      0.000630     -0.001042
     -8.00887     -6.27568      9.41518        -0.000508      0.001074      0.000645
     -8.71588     -3.70238      6.51700         0.000289     -0.000189      0.000084
     -3.24899     -9.41454      1.26126         0.000003     -0.000182     -0.000003
    -13.37796    -11.81035      4.47185        -0.000045      0.000056     -0.000304
    -11.01810     -6.14794      0.17156        -0.000046     -0.000134     -0.000067
     -5.71227     -9.50929      5.38757        -0.000153     -0.000322     -0.000005
     -4.70799    -15.55931      7.25775        -0.000297     -0.000435      0.000710
    -10.72237    -12.37870     10.51098        -0.000532      0.001760     -0.001403
     -2.46120     -3.53543      1.65216         0.000987      0.000825      0.000106
     -4.11485     -7.33210      8.50179        -0.000724     -0.001495      0.000261
     -7.45994     -3.81934      1.52981         0.001319      0.000214     -0.000435
     -5.00038    -12.65132      6.87783         0.000213      0.001670     -0.000981
     -7.64945    -11.84344      8.67779         0.000347      0.000155      0.000409
     -9.60907     -9.37147     10.44103        -0.000416     -0.001378      0.000183
    -11.14922     -8.65173      3.23249        -0.002540      0.000775     -0.000350
    -11.98401     -5.03218      4.48479        -0.000844     -0.001823     -0.000839
    -10.93525    -11.59856      0.27275         0.000664     -0.000564      0.000320
 -----------------------------------------------------------------------------------
    total drift:                                0.000995      0.004491     -0.003699
```

Strain 6 is ε₆ = 1.5%.

```
point 1
DAV:  15    -0.105500056330E+04   -0.17100E-05   -0.16519E-05  5712   0.202E-02
   1 F= -.10550006E+04 E0= -.10550006E+04  d E =-.936970E-43
  in kB      -1.19471    -1.03146    -0.61173    -2.18363     0.09041     0.25001
  largest force 171.1 meV/Å
point 2
DAV:  18    -0.105501018492E+04    0.80574E-07   -0.22169E-06  3248   0.839E-03
   1 F= -.10550102E+04 E0= -.10550102E+04  d E =-.351588E-18
  in kB      -0.52947    -0.37736    -0.37186    -0.80210     0.04842     0.01662
  largest force 19.7 meV/Å
point 3
DAV:  11    -0.105500973132E+04   -0.26187E-05   -0.17282E-05  5968   0.155E-02
   1 F= -.10550097E+04 E0= -.10550097E+04  d E =-.107439E-15
  in kB      -0.55983    -0.48867    -0.38638    -0.97012     0.01521     0.02003
  largest force 9.7 meV/Å
point 4
DAV:  13    -0.105501029221E+04   -0.41561E-06   -0.15513E-06  3288   0.787E-03
   1 F= -.10550103E+04 E0= -.10550103E+04  d E =-.225627E-41
  in kB      -0.59263    -0.43663    -0.39653    -0.89023     0.05476     0.02550
  largest force 33.9 meV/Å
point 5
DAV:  14    -0.105501009109E+04   -0.81076E-07   -0.50580E-07  2888   0.537E-03
   1 F= -.10550101E+04 E0= -.10550101E+04  d E =-.328681E-40
  in kB      -0.66558    -0.46216    -0.37881    -0.99740     0.07851     0.03540
  largest force 27.0 meV/Å
point 6
DAV:  14    -0.105501028656E+04   -0.45366E-07   -0.46026E-07  2880   0.510E-03
   1 F= -.10550103E+04 E0= -.10550103E+04  d E =-.486674E-39
  in kB      -0.57050    -0.41467    -0.36939    -0.87588     0.05277     0.01769
  largest force 4.9 meV/Å
point 7
DAV:  14    -0.105501034602E+04   -0.44209E-07   -0.39152E-07  2832   0.430E-03
   1 F= -.10550103E+04 E0= -.10550103E+04  d E =-.489041E-38
  in kB      -0.57311    -0.42373    -0.36957    -0.86639     0.05692     0.01694
  largest force 3.6 meV/Å
point 8
DAV:  22    -0.105501034635E+04   -0.93967E-06   -0.32210E-06  3432   0.102E-02
   1 F= -.10550103E+04 E0= -.10550103E+04  d E =-.937444E-27
  in kB      -0.65083    -0.50709    -0.44369    -0.86008     0.05656     0.01557
  largest force 3.1 meV/Å
point 9
DAV:  14    -0.105501036827E+04    0.16764E-07   -0.71712E-07  2936   0.518E-03
   1 F= -.10550104E+04 E0= -.10550104E+04  d E =-.179352E-18
  in kB      -0.57111    -0.44371    -0.38811    -0.82930     0.06250     0.01163
  largest force 3.3 meV/Å
point 10
DAV:  14    -0.105501039411E+04   -0.61438E-07   -0.33389E-07  2880   0.403E-03
   1 F= -.10550104E+04 E0= -.10550104E+04  d E =-.135319E-17
  in kB      -0.56672    -0.43656    -0.37071    -0.83274     0.05741     0.01166
  largest force 2.3 meV/Å
point 11
DAV:  14    -0.105501039427E+04   -0.43292E-08   -0.45519E-08  2712   0.112E-03
   1 F= -.10550104E+04 E0= -.10550104E+04  d E =-.346418E-16
  in kB      -0.56662    -0.43637    -0.37053    -0.83279     0.05746     0.01162
  largest force 1.7 meV/Å
```

The last point's cell, positions and forces are:

```
  volume of cell :     1550.83
      direct lattice vectors                 reciprocal lattice vectors
   -11.525965100 -0.084204700 -0.001547600    -0.086758418  0.000375927 -0.036935961
    -0.052546200-12.558038900 -0.004388000     0.000587315 -0.079618014 -0.042102065
    -4.585177000 -5.698372800 10.712068100    -0.000012294 -0.000032560  0.093330073

 POSITION                                       TOTAL-FORCE (eV/Angst)
 -----------------------------------------------------------------------------------
    -12.17925    -10.66820      2.06171         0.000729      0.000215      0.000321
     -8.08089    -10.50707      6.89049        -0.000270      0.001190     -0.000869
     -5.22098     -1.58812      0.45161        -0.001037      0.000145     -0.000699
    -11.19851    -10.06508      5.12562         0.001224      0.000661     -0.000560
     -4.97001    -10.91279      2.96420        -0.000924      0.000088      0.000046
    -10.37546     -8.10439      8.50790         0.000446      0.000541     -0.000259
    -10.38964     -5.05105      2.61009         0.000333     -0.000278      0.001058
     -8.49938     -9.17445      3.84050        -0.000078     -0.000230      0.000425
    -10.15268     -6.09853      5.47816         0.000186     -0.000690      0.000385
     -6.77262     -6.52083      6.30173        -0.000952     -0.000492     -0.000265
     -6.21271    -15.91004      8.96009         0.000281     -0.000282     -0.000709
    -11.12744    -14.46945      4.97405         0.000474      0.000115     -0.000519
    -10.87421    -12.10950      8.16641         0.000719     -0.000067     -0.000350
    -13.25191     -9.40985     10.24865         0.000225      0.000013     -0.000474
     -2.59783     -5.81272      1.65198        -0.000286     -0.000126      0.000347
     -2.18078     -1.25893      1.63758        -0.000117     -0.000372     -0.000582
     -2.57229     -8.43362      4.43724        -0.000269     -0.000106      0.000438
     -5.92546     -7.23878      1.94815        -0.000386      0.000068      0.000859
    -14.03741     -6.00104      7.66708         0.000123     -0.000463      0.000160
    -10.26851    -16.37179      9.58811        -0.000495     -0.001448      0.000180
     -3.34765    -15.26113      5.42374        -0.000425     -0.000380      0.000512
     -9.56257     -9.20960      0.01686        -0.000442     -0.001098     -0.000207
     -5.61368     -8.91162      9.23191        -0.000778     -0.000591     -0.000215
     -6.56332     -3.91585      3.55720        -0.000153     -0.000016      0.000801
     -7.00571    -13.39285      5.87668         0.000617      0.000989     -0.000182
     -8.52307    -12.75102      1.98095         0.000655      0.001130      0.000547
    -14.58631    -11.92713      7.61822         0.000718      0.000078      0.000095
    -11.80989     -6.44423      9.90166         0.000491     -0.000121      0.000205
     -7.15721    -10.06173      1.75948        -0.000692     -0.000430      0.000705
     -8.46843     -6.51419      3.56877        -0.000313     -0.001021      0.001305
     -9.29084    -11.63121      4.80921         0.000399      0.000967     -0.000468
     -9.30183     -8.40998      6.23702        -0.000437      0.000799     -0.000815
     -4.14533     -5.73875      4.64074        -0.000566     -0.000726      0.000599
    -10.65106     -2.48143      1.87298         0.001096      0.000669     -0.000692
    -12.59824     -9.12896      7.17476         0.000191     -0.000213     -0.000200
    -12.66732    -14.86977      7.87859         0.000794     -0.000370     -0.000219
     -5.36053    -13.52872      2.99194         0.000009      0.000967     -0.000527
     -7.98706     -6.34722      9.34025        -0.000912      0.000002     -0.000217
     -8.68408     -3.74370      6.46321        -0.000175     -0.000508      0.000144
     -3.30149     -9.44512      1.23198        -0.000900     -0.000259      0.000511
     -1.90741    -11.82679      4.35851        -0.000060      0.000472     -0.000687
    -11.05339     -6.20119      0.10550         0.000093     -0.000329      0.000335
     -5.75692     -9.57117      5.34264        -0.000946      0.000313     -0.000555
     -4.75445    -15.61067      7.21325        -0.000075     -0.000383     -0.000264
    -10.72973    -12.47531     10.42758        -0.000059     -0.000099      0.000255
     -2.47297     -3.53180      1.62438        -0.000790     -0.000089     -0.000312
     -4.10937     -7.36835      8.45702        -0.000863     -0.000713      0.000728
     -7.47101     -3.87722      1.47234         0.000864      0.001421     -0.000326
     -5.03585    -12.69888      6.84877         0.000345      0.000871      0.000058
     -7.66934    -11.90245      8.63542         0.000137      0.000725     -0.000911
     -9.59989     -9.45990     10.33951        -0.000539      0.000295     -0.000637
    -11.20305     -8.72368      3.15360         0.000648     -0.000686      0.000478
    -11.98826     -5.08434      4.41022         0.001424     -0.000212      0.000068
    -10.99140    -11.67314      0.19564         0.000717      0.000063      0.001154
 -----------------------------------------------------------------------------------
    total drift:                               -0.003414      0.000511     -0.001202
```

Strain 6 reversed is ε₆ = −1.5%.

```
point 1
DAV:  15    -0.105500160220E+04   -0.89623E-06   -0.11262E-05  4800   0.166E-02
   1 F= -.10550016E+04 E0= -.10550016E+04  d E =-.342905E-46
  in kB      -0.12538    -0.11197    -0.73127     2.14509    -0.01986    -0.23267
  largest force 185.9 meV/Å
point 2
DAV:  21    -0.105501168385E+04   -0.47493E-06   -0.17184E-06  3152   0.760E-03
   1 F= -.10550117E+04 E0= -.10550117E+04  d E =-.354800E-31
  in kB      -0.68385    -0.62822    -0.88853     0.71948     0.03134     0.00916
  largest force 10.3 meV/Å
point 3
DAV:  11    -0.105501190508E+04   -0.17206E-05   -0.45924E-06  4008   0.889E-03
   1 F= -.10550119E+04 E0= -.10550119E+04  d E =-.178782E-29
  in kB      -0.72413    -0.65351    -0.85907     0.76486     0.05690     0.00644
  largest force 12.0 meV/Å
point 4
DAV:  14    -0.105498807781E+04   -0.26797E-05   -0.22098E-05  6216   0.166E-02
   1 F= -.10549881E+04 E0= -.10549881E+04  d E =-.647459E-31
  in kB      -0.99521    -0.66398    -0.79019     0.90306     0.26557    -0.05044
  largest force 66.2 meV/Å
point 5
DAV:  16    -0.105501103308E+04    0.11698E-06   -0.54355E-06  4264   0.106E-02
   1 F= -.10550110E+04 E0= -.10550110E+04  d E =-.420536E-25
  in kB      -0.64868    -0.53807    -0.77930     0.81879     0.10879    -0.00580
  largest force 14.2 meV/Å
point 6
DAV:  15    -0.105501188496E+04   -0.18018E-06   -0.33199E-06  3768   0.107E-02
   1 F= -.10550119E+04 E0= -.10550119E+04  d E =-.231450E-22
  in kB      -0.68423    -0.61064    -0.82029     0.75578     0.05447     0.00881
  largest force 7.8 meV/Å
point 7
DAV:  16    -0.105501217843E+04    0.21601E-05   -0.49530E-06  3360   0.925E-03
   1 F= -.10550122E+04 E0= -.10550122E+04  d E =-.517920E-16
  in kB      -0.66037    -0.57757    -0.83127     0.70777     0.05275     0.00941
  largest force 6.6 meV/Å
point 8
DAV:  15    -0.105501057534E+04    0.22985E-07   -0.50132E-06  3568   0.108E-02
   1 F= -.10550106E+04 E0= -.10550106E+04  d E =-.123040E-38
  in kB      -0.74804    -0.58163    -0.95727     0.54385     0.02951     0.02872
  largest force 28.2 meV/Å
point 9
DAV:  15    -0.105501220132E+04   -0.76925E-06   -0.25075E-06  3272   0.866E-03
   1 F= -.10550122E+04 E0= -.10550122E+04  d E =-.737978E-36
  in kB      -0.74204    -0.61295    -0.90155     0.67061     0.04545     0.01336
  largest force 4.6 meV/Å
point 10
DAV:  14    -0.105501191539E+04    0.87544E-07   -0.10895E-06  3072   0.579E-03
   1 F= -.10550119E+04 E0= -.10550119E+04  d E =-.960352E-34
  in kB      -0.75589    -0.54297    -0.88232     0.62328     0.02936     0.00986
  largest force 6.9 meV/Å
point 11
DAV:  14    -0.105501219914E+04    0.21374E-06   -0.67613E-07  2984   0.531E-03
   1 F= -.10550122E+04 E0= -.10550122E+04  d E =-.587045E-34
  in kB      -0.73148    -0.57760    -0.87515     0.66001     0.04239     0.01211
  largest force 5.8 meV/Å
point 12
DAV:  14    -0.105501219932E+04   -0.64101E-08   -0.64533E-08  2688   0.155E-03
   1 F= -.10550122E+04 E0= -.10550122E+04  d E =-.756998E-34
  in kB      -0.73270    -0.57882    -0.87621     0.66008     0.04269     0.01231
  largest force 3.5 meV/Å
```

The last point's cell, positions and forces are:

```
  volume of cell :     1550.83
      direct lattice vectors                 reciprocal lattice vectors
   -11.525998700  0.088685100 -0.001547600    -0.086762539 -0.000925480 -0.036935960
     0.135829000-12.558663500 -0.004388000    -0.000606957 -0.079618161 -0.042102065
    -4.500212400 -5.630232400 10.712068100    -0.000012783 -0.000032748  0.093330073

 POSITION                                       TOTAL-FORCE (eV/Angst)
 -----------------------------------------------------------------------------------
    -12.04477    -10.51038      2.05055        -0.000117      0.000108     -0.000210
     -7.91554    -10.40792      6.89169         0.000229     -0.000055      0.000259
     -5.20197     -1.47394      0.46714        -0.000162      0.000334      0.000102
    -11.04436     -9.92260      5.14015        -0.000103      0.000199      0.000017
     -4.84511    -10.80408      2.97005        -0.000114      0.000225      0.000293
    -10.20960     -7.91447      8.51985         0.000146      0.000672      0.000308
    -10.29754     -4.94902      2.61466        -0.000151     -0.000368     -0.000158
     -8.35322     -9.06873      3.84370         0.000578     -0.000124     -0.000084
    -10.08325     -6.06052      5.45077        -0.000404     -0.000414     -0.000188
     -6.66280     -6.40520      6.31090        -0.000878      0.000378     -0.000505
     -5.97232    -15.78006      8.96106        -0.000238     -0.000820      0.000083
    -10.89221    -14.31137      4.98614        -0.000641      0.000549     -0.000673
    -10.75946    -11.88347      8.18909         0.001422     -0.000545     -0.000649
    -13.12954     -9.19714     10.24571         0.000720     -0.000252     -0.000023
     -2.50137     -5.77946      1.63182        -0.000083      0.000333      0.000767
     -2.16594     -1.22265      1.65154         0.000550      0.000395     -0.000439
     -2.40098     -8.35780      4.43616        -0.001178     -0.000375      0.000088
     -5.80093     -7.14449      1.95114        -0.000043      0.000700     -0.000362
    -13.90373     -5.74119      7.65720         0.000194     -0.000287     -0.000338
    -10.00756    -16.19110      9.56820        -0.000691     -0.000114     -0.000106
     -3.13206    -15.19094      5.39734         0.000458     -0.000272      0.000856
     -9.40175     -9.05322      0.02854        -0.000637      0.001394     -0.000119
     -5.46804     -8.81737      9.25717        -0.001553     -0.000827     -0.000216
     -6.48814     -3.83816      3.53517        -0.000211      0.000315      0.000659
     -6.84753    -13.28660      5.87822        -0.000109     -0.000319     -0.000380
     -8.36345    -12.63079      1.95992         0.001395      0.000631      0.000587
    -14.41407    -11.69193      7.61791        -0.000227     -0.000030      0.000676
    -11.69638     -6.26809      9.90597         0.000135      0.000328     -0.000374
     -7.01082     -9.95231      1.75492         0.000428     -0.000150     -0.000214
     -8.35569     -6.41665      3.55914        -0.000256      0.000719      0.000399
     -9.13450    -11.51155      4.80604        -0.000191      0.000094      0.000175
     -9.14230     -8.31584      6.25526         0.000986     -0.000197      0.000626
     -4.05159     -5.67451      4.62053        -0.001409     -0.000910      0.000294
    -10.64107     -2.37579      1.88156         0.001489      0.002650     -0.001131
    -12.43902     -8.88320      7.16582        -0.000249     -0.000874     -0.000196
    -12.44780    -14.70554      7.87317         0.000317      0.002463      0.000658
     -5.18613    -13.42070      3.00278         0.000554     -0.000811      0.000466
     -7.86913     -6.19085      9.35374        -0.001188     -0.000772     -0.001360
     -8.64733     -3.66590      6.43131        -0.000220     -0.000211      0.000144
     -3.15158     -9.37911      1.24328        -0.000147      0.000232     -0.000150
    -13.24509    -11.72946      4.38134        -0.000308      0.000046      0.000101
    -10.97127     -6.08273      0.09346        -0.000317      0.000165     -0.000172
     -5.60122     -9.46394      5.35382         0.000048      0.000192     -0.000126
     -4.53397    -15.51350      7.19294         0.000442     -0.001769      0.001048
    -10.57250    -12.28330     10.44220         0.002885     -0.001835     -0.000587
     -2.43781     -3.49652      1.61750         0.000503     -0.000134      0.000799
     -3.96833     -7.27851      8.46715        -0.000275     -0.000744     -0.000698
     -7.42650     -3.76568      1.46278         0.000103      0.000256      0.000120
     -4.87102    -12.60879      6.84229        -0.000042     -0.000735      0.000048
     -7.54299    -11.80561      8.64296        -0.000764     -0.000653      0.000055
     -9.45743     -9.27917     10.35899         0.000041      0.000610     -0.000150
    -11.02807     -8.58929      3.15465        -0.000567      0.000320      0.000135
    -11.90929     -5.00851      4.40350        -0.000092      0.000175     -0.000038
    -10.84414    -11.51780      0.19146        -0.000054      0.000114     -0.000112
 -----------------------------------------------------------------------------------
    total drift:                                0.002379      0.002506      0.002119
```

### From the stresses to their changes

With a finite basis, VASP's normal stresses carry an offset, which its energies don't, and which falls as one over the volume. It can be read from any strain that changes the volume, provided that both its cells settled and stayed in the same state. Between the two signs, Simpson's rule gives the work per volume as (σ₊ + 4σ₀ + σ₋)·ε/3, and the excess of that over the rise in energy per volume, divided by the change in relative volume, is the offset.

| strain | work (MPa) | rise in energy (MPa) | change in relative volume | offset (GPa) |
| --- | --- | --- | --- | --- |
| 1 | 1.24 | -0.10 | 0.020 | 0.067 |
| 2 | 1.06 | -0.32 | 0.020 | 0.069 |
| 3 | 1.16 | -0.17 | 0.020 | 0.066 |

Their median, 0.067 GPa, times the unstrained volume over the cell's own, is taken off every normal stress from here on. The values span 0.003 GPa. That leaves the unstrained cell with a stress of -0.002 -0.011 -0.006 -0.005 -0.001 0.003 GPa.

Strain 1. Less the offset, the relaxed stress is 0.218 0.092 0.116 -0.005 -0.014 0.001 GPa, and the opposite strain's -0.241 -0.128 -0.137 -0.003 0.012 0.010. Half their difference is 0.230 0.110 0.126 -0.001 -0.013 -0.005 GPa. From the first points, with the atoms clamped, it is 0.419 0.161 0.193 -0.016 0.001 0.038 GPa. The atoms relaxed away from where the strain put them. Taking half the difference between the two signs, the root mean square and the largest shift of each element are, in mÅ: Rb 16.4 and 26.8; Cs 29.2 and 45.5; Cl 17.4 and 35.5; Au 10.1 and 13.5; F 24.8 and 52.6; Tl 19.9 and 21.8; K 19.1 and 24.3.

Strain 2. Less the offset, the relaxed stress is 0.105 0.196 0.101 -0.010 -0.002 -0.002 GPa, and the opposite strain's -0.116 -0.238 -0.121 0.001 -0.002 0.009. Half their difference is 0.110 0.217 0.111 -0.005 0.000 -0.005 GPa. From the first points, with the atoms clamped, it is 0.191 0.521 0.166 -0.020 -0.003 0.032 GPa. The atoms relaxed away from where the strain put them. Taking half the difference between the two signs, the root mean square and the largest shift of each element are, in mÅ: Rb 24.5 and 37.9; Cs 20.8 and 33.5; Cl 28.6 and 53.3; Au 24.3 and 33.0; F 17.8 and 32.6; Tl 19.7 and 28.2; K 13.9 and 18.4.

Strain 3. Less the offset, the relaxed stress is 0.116 0.090 0.244 0.007 -0.020 -0.011 GPa, and the opposite strain's -0.134 -0.131 -0.279 -0.019 0.020 0.022. Half their difference is 0.125 0.111 0.261 0.013 -0.020 -0.017 GPa. From the first points, with the atoms clamped, it is 0.199 0.143 0.607 -0.033 -0.008 -0.002 GPa. The atoms relaxed away from where the strain put them. Taking half the difference between the two signs, the root mean square and the largest shift of each element are, in mÅ: Rb 18.7 and 28.1; Cs 18.4 and 25.7; Cl 19.6 and 40.6; Au 15.2 and 22.1; F 20.1 and 37.1; Tl 29.1 and 57.7; K 13.2 and 18.2.

Strain 4. Less the offset, the relaxed stress is -0.002 -0.024 0.013 0.073 -0.012 0.005 GPa, and the opposite strain's -0.004 -0.007 -0.027 -0.080 0.010 0.005. Half their difference is 0.001 -0.009 0.020 0.076 -0.011 0.000 GPa. From the first points, with the atoms clamped, it is -0.022 -0.028 -0.047 0.172 -0.003 -0.006 GPa. The atoms relaxed away from where the strain put them. Taking half the difference between the two signs, the root mean square and the largest shift of each element are, in mÅ: Rb 11.5 and 17.2; Cs 22.5 and 31.0; Cl 20.2 and 32.6; Au 18.3 and 31.7; F 20.9 and 38.3; Tl 29.4 and 54.8; K 16.0 and 29.6.

Strain 5. Less the offset, the relaxed stress is -0.022 -0.017 -0.039 -0.017 0.095 0.004 GPa, and the opposite strain's 0.014 -0.017 0.020 0.005 -0.097 0.004. Half their difference is -0.018 0.000 -0.029 -0.011 0.096 0.000 GPa. From the first points, with the atoms clamped, it is 0.007 0.000 -0.007 -0.003 0.266 -0.024 GPa. The atoms relaxed away from where the strain put them. Taking half the difference between the two signs, the root mean square and the largest shift of each element are, in mÅ: Rb 15.5 and 19.5; Cs 12.6 and 16.1; Cl 22.9 and 35.8; Au 15.2 and 26.4; F 19.2 and 32.6; Tl 18.7 and 23.8; K 16.0 and 31.4.

Strain 6. Less the offset, the relaxed stress is -0.011 -0.024 -0.030 -0.006 -0.001 0.083 GPa, and the opposite strain's 0.006 -0.010 0.020 -0.004 -0.001 -0.066. Half their difference is -0.008 -0.007 -0.025 -0.001 0.000 0.075 GPa. From the first points, with the atoms clamped, it is 0.053 0.046 -0.006 -0.006 -0.024 0.216 GPa. The atoms relaxed away from where the strain put them. Taking half the difference between the two signs, the root mean square and the largest shift of each element are, in mÅ: Rb 23.0 and 31.7; Cs 21.1 and 32.0; Cl 20.6 and 47.1; Au 16.9 and 22.8; F 28.0 and 59.5; Tl 31.2 and 51.8; K 16.8 and 29.4.

### Checks

The energies give a second estimate of each strain's stiffness, ε·Cε/|ε|², which owes nothing to the stresses. It can be much noisier, since the number of plane waves changes in steps with the cell, and so is only a check against gross errors. The sag is the work done on a cell, by the trapezoid rule, less its rise in energy, as a mean over the two signs. It is near zero if the response is linear, and large if the atoms or electrons fell into another state.

| strain | stiffness from the stresses (GPa) | from the energies (GPa) | mean sag (meV/atom) | largest shift of an atom (mÅ) | largest stress that the fit misses (GPa) |
| --- | --- | --- | --- | --- | --- |
| 1 | 23.0 | 22.7 | 0.003 | 58.1 | 0.001 |
| 2 | 21.7 | 21.2 | 0.004 | 69.0 | 0.000 |
| 3 | 26.1 | 25.8 | 0.003 | 58.5 | 0.001 |
| 4 | 5.1 | 5.0 | 0.001 | 56.0 | 0.001 |
| 5 | 6.4 | 6.3 | 0.002 | 37.5 | 0.001 |
| 6 | 5.0 | 5.0 | 0.000 | 70.6 | 0.000 |

To test the k-mesh, strain 1's relaxed cells were calculated again on a 3×2×2 mesh, without relaxing further. Less the offset, the stress came out, in GPa, as:

```
strain 1          0.2191 0.0925 0.1164 -0.0048 -0.0140 0.0009
strain 1 reversed -0.2402 -0.1279 -0.1361 -0.0032 0.0119 0.0100
```

Divided by the strain's smallest component, 1%, the change in half their difference moves a constant by at most 0.02 GPa.

To test the strain's size, strain 6 was repeated at half of it.

For ε₆ = 0.75%, the points were:

```
point 1
DAV:  15    -0.105501252105E+04   -0.13289E-05   -0.17008E-05  5784   0.209E-02
   1 F= -.10550125E+04 E0= -.10550125E+04  d E =-.309929E-39
  in kB      -1.03926    -0.91457    -0.71711    -1.10884     0.06999     0.12836
  largest force 87.1 meV/Å
point 2
DAV:  15    -0.105501495269E+04    0.20996E-05   -0.25930E-06  3176   0.117E-02
   1 F= -.10550150E+04 E0= -.10550150E+04  d E =-.175278E-22
  in kB      -0.63110    -0.50509    -0.53855    -0.41014     0.04808     0.00792
  largest force 18.7 meV/Å
point 3
DAV:  31    -0.105501433830E+04    0.11257E-04   -0.71136E-05  4304   0.431E-02
   1 F= -.10550143E+04 E0= -.10550143E+04  d E =-.988562E-38
  in kB      -0.50676    -0.43303    -0.44438    -0.37224     0.02699    -0.02248
  largest force 29.8 meV/Å
point 4
DAV:  13    -0.105501492798E+04   -0.78811E-06   -0.12155E-05  4688   0.198E-02
   1 F= -.10550149E+04 E0= -.10550149E+04  d E =-.108146E-33
  in kB      -0.63333    -0.49787    -0.52827    -0.42133     0.04944     0.01227
  largest force 5.9 meV/Å
point 5
DAV:   8    -0.105501496874E+04   -0.46315E-06   -0.22671E-05  6176   0.171E-02
   1 F= -.10550150E+04 E0= -.10550150E+04  d E =-.173968E-22
  in kB      -0.64351    -0.51455    -0.52914    -0.44284     0.05778     0.00923
  largest force 3.5 meV/Å
point 6
DAV:  14    -0.105501495391E+04   -0.21755E-07   -0.56637E-07  2912   0.473E-03
   1 F= -.10550150E+04 E0= -.10550150E+04  d E =-.278601E-18
  in kB      -0.64462    -0.50199    -0.50984    -0.44306     0.05992     0.00696
  largest force 7.0 meV/Å
point 7
DAV:  14    -0.105501497608E+04   -0.37537E-07   -0.31728E-07  2880   0.336E-03
   1 F= -.10550150E+04 E0= -.10550150E+04  d E =-.686254E-16
  in kB      -0.63083    -0.48946    -0.50118    -0.43752     0.05215     0.01035
  largest force 3.0 meV/Å
point 8
DAV:  14    -0.105501498895E+04   -0.58470E-07   -0.72091E-07  2816   0.484E-03
   1 F= -.10550150E+04 E0= -.10550150E+04  d E =-.670069E-38
  in kB      -0.61309    -0.47871    -0.48752    -0.43464     0.04982     0.00678
  largest force 3.4 meV/Å
point 9
DAV:  14    -0.105501497494E+04   -0.15256E-05   -0.16840E-05  5816   0.158E-02
   1 F= -.10550150E+04 E0= -.10550150E+04  d E =-.173855E-31
  in kB      -0.62462    -0.48386    -0.49573    -0.43738     0.05139     0.01127
  largest force 2.4 meV/Å
point 10
DAV:  14    -0.105501497615E+04   -0.24193E-07   -0.24570E-07  3072   0.380E-03
   1 F= -.10550150E+04 E0= -.10550150E+04  d E =-.655735E-19
  in kB      -0.63276    -0.49128    -0.50325    -0.43738     0.05199     0.01040
  largest force 2.3 meV/Å
```

For ε₆ = −0.75%, the points were:

```
point 1
DAV:  15    -0.105501317405E+04   -0.64859E-06   -0.15217E-05  5448   0.198E-02
   1 F= -.10550132E+04 E0= -.10550132E+04  d E =-.294737E-39
  in kB      -0.37355    -0.32402    -0.64944     1.05450     0.01624    -0.11251
  largest force 91.6 meV/Å
point 2
DAV:  16    -0.105501568701E+04    0.38433E-06   -0.90427E-06  4392   0.161E-02
   1 F= -.10550157E+04 E0= -.10550157E+04  d E =-.170729E-26
  in kB      -0.72213    -0.64280    -0.78321     0.32125     0.04171     0.00725
  largest force 6.7 meV/Å
point 3
DAV:  10    -0.105501578724E+04    0.73597E-06   -0.36376E-06  3904   0.973E-03
   1 F= -.10550158E+04 E0= -.10550158E+04  d E =-.126301E-22
  in kB      -0.72133    -0.62048    -0.76338     0.25820     0.04577     0.02606
  largest force 9.2 meV/Å
point 4
DAV:   9    -0.105501588397E+04   -0.24131E-05   -0.18984E-05  5688   0.142E-02
   1 F= -.10550159E+04 E0= -.10550159E+04  d E =-.154295E-20
  in kB      -0.69586    -0.59066    -0.75057     0.32483     0.05325     0.00958
  largest force 6.8 meV/Å
point 5
DAV:  15    -0.105501588124E+04    0.15258E-05   -0.13915E-05  5392   0.220E-02
   1 F= -.10550159E+04 E0= -.10550159E+04  d E =-.494172E-38
  in kB      -0.68932    -0.58250    -0.74230     0.32219     0.05312     0.01074
  largest force 3.1 meV/Å
point 6
DAV:  14    -0.105501588012E+04    0.68088E-07   -0.13933E-06  3072   0.654E-03
   1 F= -.10550159E+04 E0= -.10550159E+04  d E =-.134191E-25
  in kB      -0.69398    -0.57741    -0.75914     0.32780     0.05327     0.00822
  largest force 2.4 meV/Å
point 7
DAV:  14    -0.105501588060E+04   -0.97789E-08   -0.96096E-08  2880   0.214E-03
   1 F= -.10550159E+04 E0= -.10550159E+04  d E =-.195245E-22
  in kB      -0.69319    -0.57677    -0.75806     0.32786     0.05355     0.00764
  largest force 2.7 meV/Å
```

Less the offset, the relaxed stress is -0.004 -0.018 -0.017 -0.005 -0.001 0.044 GPa, and the opposite strain's 0.002 -0.010 0.008 -0.005 -0.001 -0.033. Half their difference is -0.003 -0.004 -0.013 0.000 0.000 0.038 GPa. Doubled, that is -0.006 -0.009 -0.025 0.000 0.000 0.077 GPa, against the whole strain's -0.008 -0.007 -0.025 -0.001 0.000 0.075. The difference has a part of 0.0002 GPa that is common to the three normal stresses, and at most 0.0020 GPa besides. The first is read as noise in the pressure, which any strain would have, and over a normal strain of 1% it is 0.02 GPa in a constant. The second holds noise as well as any curvature, and over the whole strain's smallest component, 1.5%, it is 0.14 GPa.

### The tensor

A least-squares fit of a tensor with the crystal's symmetry to all these stresses has 15 to spare. It leaves at most 0.11 GPa unexplained in a constant, and a standard deviation of 0.06 GPa. With the atoms relaxed it is, in GPa:

```
    23.0     11.0     12.6      0.0     -1.2     -0.5
    11.0     21.7     11.1     -0.6      0.0     -0.5
    12.6     11.1     26.1      1.3     -2.0     -1.7
     0.0     -0.6      1.3      5.1     -0.7      0.0
    -1.2      0.0     -2.0     -0.7      6.4      0.0
    -0.5     -0.5     -1.7      0.0      0.0      5.0
```

With the atoms clamped it is:

```
    41.9     17.6     19.6     -1.5      0.3      3.6
    17.6     52.1     15.4     -1.9     -0.1      3.1
    19.6     15.4     60.7     -3.2     -0.6     -0.3
    -1.5     -1.9     -3.2     11.4     -0.2     -0.4
     0.3     -0.1     -0.6     -0.2     17.7     -1.6
     3.6      3.1     -0.3     -0.4     -1.6     14.4
```

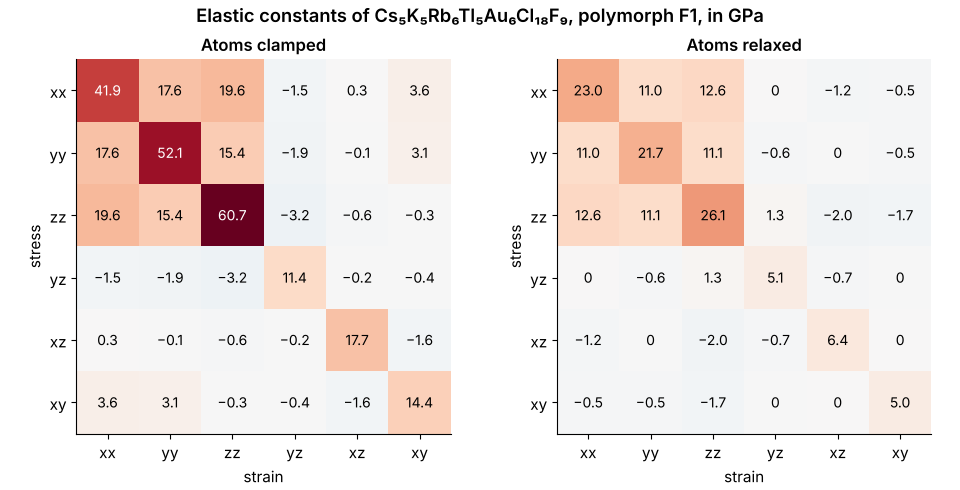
The elastic constants of polymorph F1 in GPa, with the atoms carried along by the strain (left) and after they relax (right). The atoms' own relaxation lowers the six diagonal constants by 45 to 66%.

The error bar of a constant is taken as the root of the summed squares of the fit's scatter, the change with the mesh and the change with the size of the strain, which is √(0.06² + 0.02² + 0.14²) = 0.15 GPa. A constant with an index of 1, 2 or 3 also has the noise in the pressure, which makes √(0.15² + 0.02²) = 0.15 GPa. It covers those alone, as far as the runs here test them. It leaves out the cutoff, the Fourier grids, the limit on forces, the stress left in the unstrained cell, the functional's error and the effect of temperature.

A crystal is mechanically stable if every strain costs energy, which needs all six eigenvalues to be positive in Kelvin's form, where each shear's row and column is multiplied by √2. They are 8.8, 9.6, 10.6, 12.0, 15.5 and 47.3 GPa. It is mechanically stable, since the tensor's least eigenvalue is 8.8 GPa, for a strain in the proportions ε₁ = 0.16, ε₂ = 0.23, ε₃ = −0.41, ε₄ = 1, ε₅ = 0.06, ε₆ = −0.81. This tests uniform strains only. The atoms relax within each strained cell's own size and symmetry, so an unstable vibration need not show.

### A polycrystal's moduli

The compliance is the tensor's inverse. In 1/TPa it is:

```
   66.87   -22.43   -22.49     3.92     6.34    -2.75
  -22.43    67.56   -19.25    11.27    -8.85    -2.07
  -22.49   -19.25    59.93   -15.65    12.24    15.82
    3.92    11.27   -15.65   204.27    19.29    -2.63
    6.34    -8.85    12.24    19.29   162.72     3.91
   -2.75    -2.07    15.82    -2.63     3.91   205.77
```

Voigt's bound gives every grain the same strain. With A = C₁₁ + C₂₂ + C₃₃ = 70.8, B = C₁₂ + C₁₃ + C₂₃ = 34.7 and D = C₄₄ + C₅₅ + C₆₆ = 16.5 GPa, the bulk modulus is (A + 2B)/9 = 15.6 GPa and the shear modulus (A − B + 3D)/15 = 5.7 GPa. Reuss's bound gives every grain the same stress. The same sums of the compliance are A′ = 194.36, B′ = -64.17 and D′ = 572.76 per TPa, so the bulk modulus is 1/(A′ + 2B′) = 15.1 GPa and the shear modulus 15/(4A′ − 4B′ + 3D′) = 5.4 GPa.

Hill's means of the two bounds are K = 15.4 GPa and G = 5.6 GPa. Young's modulus is then 9KG/(3K + G) = 14.9 GPa, and Poisson's ratio (3K − 2G)/(6K + 2G) = 0.338. The universal index of anisotropy comes from the ratios of the bounds, as 5 × 5.710/5.450 + 15.570/15.146 − 6 = 0.27, where an isotropic solid has 0.

Pugh's ratio K/G is 2.75. The larger it is, the more easily the crystal shears for its resistance to compression.

### How it depends on direction

Written with four indices, C_ijkl is the entry of Voigt's matrix, and S_ijkl is that of the compliance above, halved for each of its two pairs of indices that is a shear. Along a unit vector n, Young's modulus is 1/(S_ijkl n_i n_j n_k n_l), and the linear compressibility, by which a pressure shortens that direction, is S_ijkk n_i n_j. The shear modulus and Poisson's ratio also depend on a second direction at right angles, so the table has their ranges. The squares of the three sound speeds are the eigenvalues of C_ijkl n_j n_l over the density. The directions are those of the conventional cell.

| direction | Young's modulus (GPa) | linear compressibility (1/TPa) | shear modulus (GPa) | Poisson's ratio | sound speeds (km/s) |
| --- | --- | --- | --- | --- | --- |
| [1 0 0] | 15.0 | 21.94 | 4.9 to 6.2 | 0.31 to 0.37 | 1.03, 1.16, 2.22 |
| [0 1 0] | 14.8 | 25.85 | 4.8 to 4.9 | 0.24 to 0.38 | 1.03, 1.04, 2.15 |
| [0 0 1] | 13.2 | 19.16 | 5.9 to 7.2 | 0.30 to 0.45 | 1.13, 1.23, 2.25 |
| [1 1 0] | 14.0 | 29.57 | 4.9 to 5.6 | 0.18 to 0.41 | 1.02, 1.10, 2.10 |
| [1 −1 0] | 13.1 | 18.60 | 5.3 to 6.4 | 0.36 to 0.40 | 1.06, 1.20, 2.20 |
| [1 0 1] | 14.9 | 22.03 | 5.0 to 5.5 | 0.25 to 0.42 | 1.03, 1.11, 2.20 |
| [1 0 −1] | 15.9 | 19.60 | 4.9 to 6.7 | 0.27 to 0.42 | 1.02, 1.21, 2.31 |
| [0 1 1] | 18.5 | 15.93 | 4.9 to 5.5 | 0.33 to 0.37 | 1.03, 1.08, 2.45 |
| [0 1 −1] | 13.7 | 24.95 | 5.2 to 5.6 | 0.28 to 0.37 | 1.08, 1.12, 2.14 |
| [1 1 1] | 12.9 | 26.56 | 5.1 to 6.6 | 0.31 to 0.35 | 1.05, 1.20, 2.12 |
| [1 1 −1] | 13.6 | 25.51 | 5.1 to 6.4 | 0.23 to 0.42 | 1.06, 1.20, 2.14 |
| [1 −1 1] | 15.4 | 22.54 | 4.5 to 5.4 | 0.21 to 0.44 | 0.98, 1.08, 2.20 |
| [1 −1 −1] | 17.1 | 14.41 | 4.9 to 6.2 | 0.32 to 0.43 | 1.03, 1.15, 2.42 |

Over all directions, given as Cartesian unit vectors, Young's modulus runs from 12.4 GPa along (0.51, 0.66, 0.56) to 22.0 GPa along (-0.46, 0.23, 0.86), and the linear compressibility runs from 13.81 per TPa along (-0.63, 0.30, 0.72) to 30.39 per TPa along (0.62, 0.75, 0.23). The shear modulus runs from 4.4 to 7.4 GPa, and Poisson's ratio from 0.17 to 0.49.

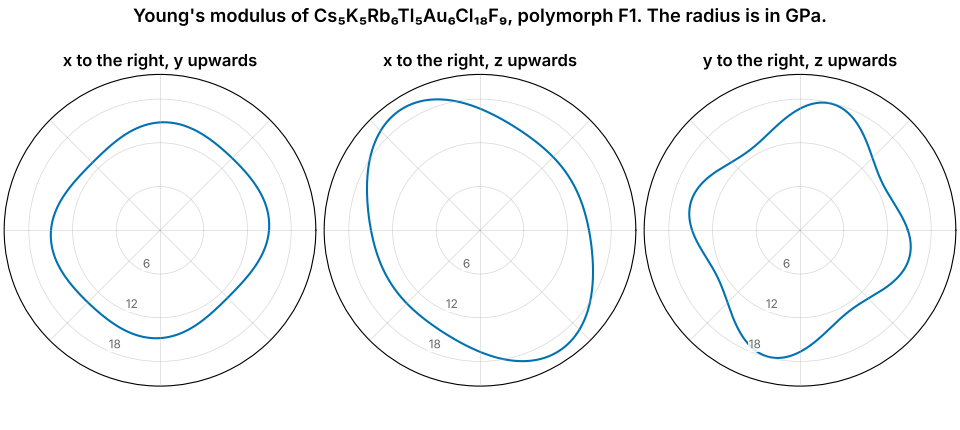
Young's modulus of polymorph F1 along each direction in the three Cartesian planes. An isotropic solid would give three equal circles. Over all directions, in these planes or not, it runs from 12.4 to 22.0 GPa.

### Sound and the Debye temperature

With the standard atomic masses, the cell's 4385.61 u in 1550.92 Å³ make a density ρ of 4.696 g/cm³. In a polycrystal the longitudinal speed is √((K + 4G/3)/ρ) = 2.203 km/s and the transverse √(G/ρ) = 1.090 km/s. With these as v_l and v_t, Debye's mean speed is v = [(2/v_t³ + 1/v_l³)/3]^(−1/3) = 1.224 km/s. Averaging the single crystal's own 1/v³ over directions gives 1.217 km/s instead. With 54 atoms in the cell, Debye's wave number is k_D = (6π² N/V)^(1/3) = 1.2728 per Å, and the Debye temperature is ħ k_D v/k_B = 119 K. It governs the lattice's heat capacity at low temperatures, and ignores the optical branches.

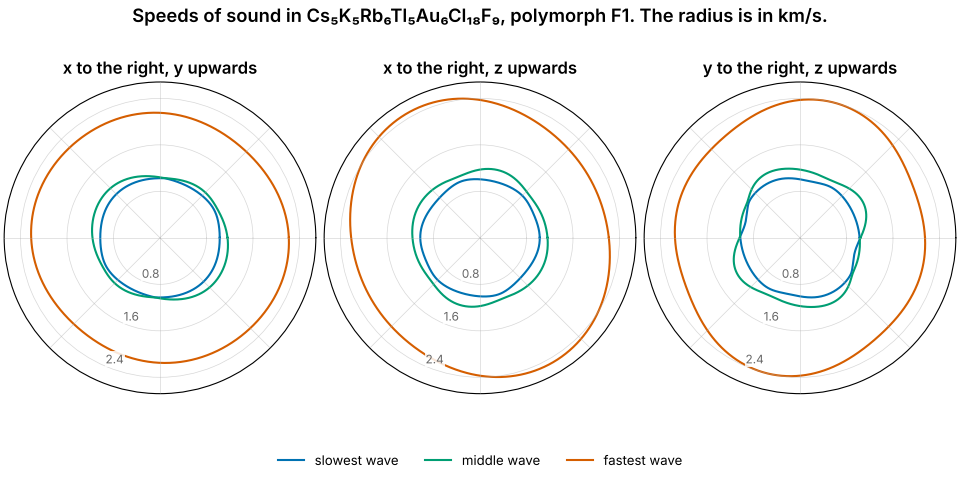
The phase speeds of the three sound waves of polymorph F1 along each direction in the three Cartesian planes. In these planes the slowest falls to 0.97 km/s, and the fastest reaches 2.48 km/s.

For error bars, the working above was repeated on 1,000 tensors. In each, every independent constant was shifted by a Gaussian draw with a standard deviation of 0.15 GPa. The noise in the pressure, 0.02 GPa, was drawn once for all the constants whose indices are both at most 3, and separately for each that has one such index. Half the range that holds the middle 68% of the results gives K = 15.4 ± 0.1 GPa, G = 5.6 ± 0.1 GPa, a Young's modulus of 14.9 ± 0.1 GPa, a Poisson's ratio of 0.338 ± 0.002, a longitudinal speed of 2.20 ± 0.01 km/s, a transverse speed of 1.09 ± 0.01 km/s and a Debye temperature of 119 ± 1 K. These leave out the uncertainty of Hill's mean itself, which the bounds put within ±0.2 GPa for K and ±0.1 GPa for G.

### Films

A film that is held to a substrate has an equal strain e in its plane and no stress on its faces. Its energy per volume is M e², where M is the plane's biaxial modulus, and its strain along the normal is proportional to e. The tensor gives these for the low-index planes:

| plane | biaxial modulus (GPa) | normal strain over e | energy at a misfit of 2% (meV/atom) |
| --- | --- | --- | --- |
| (1 0 0) | 24.0 | -1.05 | 1.7 |
| (0 1 0) | 21.2 | -1.11 | 1.5 |
| (0 0 1) | 22.4 | -0.93 | 1.6 |
| (1 1 0) | 23.1 | -1.16 | 1.7 |
| (1 0 1) | 22.9 | -1.05 | 1.6 |
| (1 0 −1) | 22.8 | -0.88 | 1.6 |
| (1 −1 0) | 18.8 | -1.11 | 1.3 |
| (0 1 1) | 22.8 | -0.95 | 1.6 |
| (0 1 −1) | 23.3 | -1.06 | 1.7 |
| (1 1 1) | 22.4 | -1.09 | 1.6 |
| (1 1 −1) | 25.5 | -1.04 | 1.8 |
| (1 −1 1) | 24.2 | -1.00 | 1.7 |
| (1 −1 −1) | 21.0 | -0.92 | 1.5 |

### How far to trust it

These are the constants of a perfect crystal at 0 K without vibrations. Warming usually softens a crystal, and pores soften a polycrystal much more. No error bar here covers the functional's own error. The cell has no centre of inversion, so a strain may polarise it. These constants are at zero electric field, and the sound speeds leave out the stiffening that such a polarisation would bring.

## Compression and biaxial strain of Cs5K5Rb6Tl5Au6Cl18F9, polymorph F1

The elastic constants hold for small strains. These calculations go further, to see how the crystal stiffens under pressure, which of its bonds give way, and what it would cost to hold it to a substrate. They also follow its gap.

This polymorph has several orderings, and the values are for one of them: F1-176, 54 atoms in P1, standing for 93% of the weight at 300 K.

### The set-up

The settings and the unstrained structure are those of the elastic constants: VASP with plane waves up to 600 eV and r²SCAN+rVV10, in a cell of 54 atoms with a 2×2×2 k-mesh. There is no spin polarisation or spin–orbit coupling. Normal stresses first have the finite basis's offset taken off, which the strained cells put at 0.067 GPa, with tension positive, times the unstrained volume over the cell's own. The unstrained cell keeps a stress of -0.002 -0.011 -0.006 -0.005 -0.001 0.003 GPa, with tension positive and in the order xx, yy, zz, yz, xz, xy. All pressures, stresses and energies here are counted from the unstrained cell's. A gap is the least over the k-mesh and the two k-points at which an earlier k-mesh had its band edges, so an edge that moved elsewhere, or to another k-point that was equivalent before the strain, would be missed. The k-points are in the calculated cell's reciprocal vectors. A relaxation starts from a guess in the open learned potential PET-OMat, as far as that stays near the start, and DFT takes it to forces under 10 meV/Å, or 20 after eight points. One that doesn't get there may end by repeating its best geometry. For each point the listings have VASP's last cycle, its energy in eV and its stress, and then the largest force. The stress is in kbar, in the order xx, yy, zz, xy, yz, zx, and is positive in compression, so a tenth of the mean of the first three is a pressure in GPa. The unstrained cell's last point was:

```
DAV:  14    -0.105501671633E+04   -0.43146E-08   -0.24008E-08  2688   0.966E-04
   1 F= -.10550167E+04 E0= -.10550167E+04  d E =-.357712E-41
  in kB      -0.65271    -0.56288    -0.61876    -0.03093     0.04654     0.00795
```

The levels, in eV, are:

```
on the mesh  k = 0.0000 0.0000 0.5000  highest filled 0.3520  lowest empty 3.8421
on the mesh  k = 0.5000 0.5000 0.5000  highest filled 0.2937  lowest empty 3.6952
at an edge   k = 0.0000 0.0000 0.5000  highest filled 0.3520  lowest empty 3.8421
at an edge   k = 0.5000 0.5000 0.5000  highest filled 0.2938  lowest empty 3.6952
```

The gap is 3.6952 − 0.3520 = 3.3432 eV.

### Under pressure

At each pressure the cell and the atoms relax to the least enthalpy, E + PV. The cell keeps its atoms and whatever symmetry it has, so a transition that needs a larger or less symmetric one would not show. Space groups are those found within 0.01 Å.

At a target of 0.50 GPa the points were:

```
point 1
DAV:  16    -0.105495841619E+04    0.19928E-05   -0.22498E-05  6080   0.284E-02
   1 F= -.10549584E+04 E0= -.10549584E+04  d E =-.471107E-54
  in kB       3.60523     3.64950     3.66103    -0.02669     0.04839     0.05728
  largest force 20.8 meV/Å
point 2
DAV:  12    -0.105494323093E+04   -0.10693E-05   -0.95052E-06  5024   0.182E-02
   1 F= -.10549432E+04 E0= -.10549432E+04  d E =-.199107E-36
  in kB       4.28262     4.37540     4.31484    -0.01258     0.05162     0.01169
  largest force 12.6 meV/Å
point 3
DAV:  11    -0.105494115878E+04   -0.73427E-06   -0.53985E-06  4064   0.116E-02
   1 F= -.10549412E+04 E0= -.10549412E+04  d E =-.342650E-29
  in kB       4.45708     4.55751     4.50057    -0.02764     0.04302    -0.00135
  largest force 7.1 meV/Å
```

The last point's cell, positions and forces are:

```
  volume of cell :     1503.33
      direct lattice vectors                 reciprocal lattice vectors
   -11.402366201  0.039778766  0.021901943    -0.087774889 -0.000531039 -0.037453368
     0.082144396-12.417926459 -0.016441987    -0.000362211 -0.080474985 -0.042410352
    -4.497275701 -5.575857010 10.618774744     0.000180481 -0.000123511  0.094184406

 POSITION                                       TOTAL-FORCE (eV/Angst)
 -----------------------------------------------------------------------------------
    -11.94862    -10.44713      2.03258         0.000280     -0.000386     -0.000635
     -7.85153    -10.35134      6.89908         0.000405      0.001513     -0.002246
     -5.17017     -1.49400      0.49605        -0.000344      0.000900     -0.000535
    -10.97253     -9.83845      5.10143        -0.000536      0.000245     -0.000402
     -4.76320    -10.70758      2.98134         0.001383      0.000117     -0.000575
    -10.14430     -7.82010      8.45725         0.000755     -0.000788     -0.000378
    -10.22214     -4.93149      2.60882        -0.001341     -0.000670      0.000988
     -8.26551     -9.01335      3.84100        -0.001832      0.000166     -0.001490
    -10.05471     -6.05880      5.43930        -0.000348     -0.000626      0.000940
     -6.61774     -6.34266      6.28600        -0.000714     -0.001501      0.001549
     -5.99406    -15.64211      8.87395         0.000265      0.000734      0.000717
    -10.87400    -14.18543      4.91540        -0.000069     -0.000277      0.000467
    -10.71429    -11.79920      8.03679        -0.000478      0.001654      0.001188
    -13.03903     -9.15978     10.13345         0.001130      0.000059      0.001028
     -2.50879     -5.73463      1.60688        -0.000550      0.000446     -0.001485
     -2.15026     -1.18058      1.63865        -0.001185     -0.001408      0.000248
     -2.41136     -8.23555      4.36049         0.000262      0.000300      0.000235
     -5.79259     -7.07006      1.90585        -0.000724      0.000301     -0.000647
    -13.78726     -5.67503      7.56774         0.003259      0.001240      0.003076
     -9.99757    -16.01421      9.51325        -0.001777     -0.002087     -0.000199
     -3.16515    -15.02869      5.30372        -0.001155     -0.000342      0.000130
     -9.31840     -9.01599      0.02942         0.000361      0.000741      0.001073
     -5.45039     -8.70895      9.19051        -0.002187     -0.001344     -0.000671
     -6.49821     -3.79282      3.56398        -0.000207     -0.000482     -0.001894
     -6.85376    -13.21155      5.84275         0.002057      0.001384      0.000039
     -8.30580    -12.54050      1.98463         0.000149      0.000407      0.000347
    -14.31791    -11.57975      7.57373        -0.000784      0.000367      0.000185
    -11.64672     -6.21612      9.84254         0.000569      0.000194     -0.000314
     -6.94244     -9.88560      1.76823         0.001404     -0.000230     -0.000639
     -8.30379     -6.37570      3.56021         0.000976     -0.000472      0.001477
     -9.09587    -11.43994      4.79503        -0.000006     -0.000226     -0.001602
     -9.06408     -8.27708      6.22947         0.000962     -0.001519     -0.000059
     -4.07114     -5.61218      4.54749        -0.001077     -0.000640      0.000072
    -10.54388     -2.38619      1.84576        -0.000250     -0.000049      0.000372
    -12.34851     -8.76908      7.09423        -0.000847      0.000198     -0.000031
    -12.41083    -14.58697      7.78834         0.000700     -0.000134      0.001294
     -5.16798    -13.30523      3.00837        -0.000150      0.000677     -0.000341
     -7.85149     -6.14032      9.28883         0.000412      0.000060     -0.000031
     -8.64110     -3.66745      6.40938         0.000619      0.000508      0.000681
     -3.14096     -9.27076      1.20210        -0.000613      0.000161     -0.000199
     -1.79484    -11.65688      4.33349        -0.001241      0.000339     -0.000696
    -10.87955     -6.06993      0.10511        -0.000232      0.001115      0.000064
     -5.55804     -9.38006      5.35277        -0.000992      0.000263     -0.000214
     -4.55740    -15.38548      7.10351         0.000780      0.000499     -0.001895
    -10.54620    -12.19001     10.29353         0.003903     -0.001839      0.005667
     -2.43526     -3.45189      1.60375        -0.000367      0.001520      0.000297
     -3.96954     -7.15838      8.38362        -0.003178     -0.001993     -0.002984
     -7.37517     -3.74741      1.46687        -0.000475     -0.001595     -0.000004
     -4.88653    -12.49441      6.79965         0.002033      0.002283      0.000277
     -7.53794    -11.80225      8.61726         0.000515     -0.001229     -0.001411
     -9.40982     -9.22911     10.26299        -0.000412      0.002462     -0.000009
    -10.93936     -8.51706      3.12006         0.001055     -0.001017     -0.000430
    -11.86035     -4.97792      4.37783         0.000279      0.000878     -0.000312
    -10.76036    -11.46907      0.18884        -0.000443     -0.000878     -0.000085
 -----------------------------------------------------------------------------------
    total drift:                                0.001138      0.000452      0.001345
```

The levels, in eV, are:

```
on the mesh  k = 0.0000 0.0000 0.5000  highest filled 0.5949  lowest empty 4.0858
on the mesh  k = 0.5000 0.5000 0.5000  highest filled 0.5284  lowest empty 3.9210
at an edge   k = 0.0000 0.0000 0.5000  highest filled 0.5949  lowest empty 4.0858
at an edge   k = 0.5000 0.5000 0.5000  highest filled 0.5284  lowest empty 3.9211
```

The gap is 3.9210 − 0.5949 = 3.3261 eV.

At a target of 1.50 GPa the points were:

```
point 1
DAV:  14    -0.105458365260E+04    0.71165E-06   -0.67702E-06  4072   0.123E-02
   1 F= -.10545837E+04 E0= -.10545837E+04  d E =-.127755E-57
  in kB      12.41650    12.41612    12.70023    -0.04378     0.15646     0.14846
  largest force 56.2 meV/Å
point 2
DAV:  14    -0.105450058301E+04   -0.14473E-05   -0.11076E-05  4680   0.164E-02
   1 F= -.10545006E+04 E0= -.10545006E+04  d E =-.129457E-41
  in kB      14.19780    14.19891    14.30439    -0.04898     0.08890     0.00103
  largest force 42.4 meV/Å
point 3
DAV:  11    -0.105448952358E+04    0.23446E-05   -0.81547E-06  4280   0.149E-02
   1 F= -.10544895E+04 E0= -.10544895E+04  d E =-.134272E-36
  in kB      14.49292    14.50497    14.54951    -0.05107     0.02255     0.00155
  largest force 15.4 meV/Å
point 4
DAV:  21    -0.105442721168E+04   -0.46326E-07   -0.13074E-05  5040   0.173E-02
   1 F= -.10544272E+04 E0= -.10544272E+04  d E =-.148418E-30
  in kB      15.05642    15.12274    14.72813     0.06277    -0.21116     0.11587
  largest force 184.3 meV/Å
point 5
DAV:  15    -0.105448952027E+04   -0.19590E-05   -0.21268E-05  6336   0.212E-02
   1 F= -.10544895E+04 E0= -.10544895E+04  d E =-.105573E-64
  in kB      14.38515    14.42776    14.42544    -0.03674     0.02352     0.00283
  largest force 5.3 meV/Å
```

The last point's cell, positions and forces are:

```
  volume of cell :     1430.75
      direct lattice vectors                 reciprocal lattice vectors
   -11.190051800  0.130163400  0.051538000    -0.089554099 -0.001079760 -0.038310826
     0.180066600-12.246136100 -0.075770100    -0.001143773 -0.081410852 -0.042728939
    -4.396378400 -5.412142900 10.429363200     0.000434233 -0.000586120  0.095762020

 POSITION                                       TOTAL-FORCE (eV/Angst)
 -----------------------------------------------------------------------------------
    -11.64975    -10.25480      1.96611         0.000324     -0.000915     -0.000078
     -7.53137    -10.29200      6.85346        -0.001161      0.001485     -0.001631
     -5.05619     -1.39767      0.56085        -0.001567      0.001509      0.002013
    -10.66643     -9.60007      5.01184        -0.000604     -0.001812      0.000789
     -4.53294    -10.49892      2.97039        -0.000273      0.000008     -0.000115
     -9.76481     -7.38858      8.31146         0.000973     -0.001876      0.003013
     -9.95341     -4.80802      2.60863         0.001234      0.000347     -0.000622
     -7.95333     -8.85832      3.80400        -0.000167     -0.000208     -0.000019
    -10.03506     -6.23068      5.31482        -0.000007      0.002434     -0.001939
     -6.43384     -6.15990      6.22816         0.000869     -0.000273     -0.000500
     -5.78596    -15.29821      8.66612         0.001987     -0.000661      0.000236
    -10.56721    -13.88048      4.77613        -0.000998     -0.001482      0.001011
    -10.60418    -11.30617      7.78785        -0.000723     -0.001473      0.000965
    -12.74200     -8.84287      9.82451         0.001126     -0.000974     -0.001822
     -2.41983     -5.65361      1.48480        -0.000870      0.002689     -0.004339
     -2.07784     -1.11041      1.70716        -0.000470     -0.002818      0.000525
     -2.27974     -7.99512      4.19151        -0.000809      0.000917     -0.001061
     -5.64895     -6.89019      1.80610        -0.000511      0.000669     -0.000670
    -13.43480     -5.29031      7.39729        -0.002412     -0.001543      0.001367
     -9.70360    -15.54400      9.29744         0.000633     -0.002512      0.001975
     -2.97208    -14.77311      5.07621        -0.001262      0.001568      0.000480
     -9.01881     -8.80703      0.01585        -0.001527      0.000307     -0.002667
     -5.27985     -8.42290      9.05654         0.001284     -0.001099      0.000026
     -6.45007     -3.68352      3.50789         0.000997      0.000561     -0.002912
     -6.78367    -13.15957      5.73489         0.000538      0.001010      0.001060
     -8.04282    -12.30448      1.92690         0.000643     -0.000502      0.001204
    -14.13029    -11.12867      7.39787        -0.003101      0.000960     -0.000704
    -11.38674     -5.92373      9.69585        -0.000619     -0.000365      0.000409
     -6.67624     -9.69865      1.73662         0.000658     -0.000247     -0.000837
     -8.09140     -6.27473      3.53716         0.002743      0.002648      0.000890
     -8.83916    -11.24308      4.69565         0.004064      0.001004      0.003236
     -8.70838     -8.22301      6.20315         0.000574      0.000759      0.000757
     -4.01855     -5.46139      4.38370        -0.001176      0.001752     -0.001030
    -10.32176     -2.30226      1.79824        -0.000828      0.000412     -0.000378
    -11.92182     -8.19586      6.86202        -0.002302     -0.000687      0.000998
    -12.11080    -14.15804      7.59272         0.000589     -0.002471      0.000166
     -4.98382    -13.07080      2.99827        -0.000340     -0.000771     -0.001604
     -7.60189     -5.85319      9.22477         0.002233     -0.001221      0.003587
     -8.66395     -3.74176      6.28045         0.001952      0.001591      0.000406
     -2.97267     -9.10848      1.13713        -0.001653      0.000708     -0.000481
    -12.87499    -11.30271      4.33410        -0.002999     -0.000337     -0.001199
    -10.60450     -5.91209      0.09225        -0.001402     -0.000143     -0.002911
     -5.30154     -9.16648      5.33041         0.002442      0.001617     -0.000021
     -4.35565    -15.12851      6.88138        -0.000515     -0.000412     -0.001011
    -10.39070    -11.78179     10.02883         0.002941     -0.002142     -0.000550
     -2.37015     -3.37227      1.59104        -0.001654      0.000765      0.000616
     -3.81570     -6.86264      8.22823        -0.001422     -0.001578     -0.002432
     -7.22879     -3.64832      1.37127        -0.001894      0.001156      0.003236
     -4.85127    -12.29220      6.64431         0.004317     -0.000967      0.000143
     -7.48894    -11.85651      8.50946         0.001099      0.001090      0.002134
     -9.12648     -8.92893     10.05043        -0.003709      0.001210     -0.001141
    -10.61593     -8.30840      3.02937         0.000111     -0.000568      0.000081
    -11.70034     -4.88107      4.26590         0.000762      0.000615      0.000768
    -10.45867    -11.25475      0.13908         0.001880      0.000265      0.000579
 -----------------------------------------------------------------------------------
    total drift:                                0.000275      0.004971     -0.000844
```

The levels, in eV, are:

```
on the mesh  k = 0.0000 0.5000 0.0000  highest filled 1.0142  lowest empty 4.4945
on the mesh  k = 0.5000 0.5000 0.5000  highest filled 0.9579  lowest empty 4.2841
at an edge   k = 0.0000 0.0000 0.5000  highest filled 1.0092  lowest empty 4.4846
at an edge   k = 0.5000 0.5000 0.5000  highest filled 0.9579  lowest empty 4.2842
```

The gap is 4.2841 − 1.0142 = 3.2699 eV.

At a target of 3.00 GPa the points were:

```
point 1
DAV:  15    -0.105368956608E+04   -0.17843E-05   -0.16867E-05  5032   0.184E-02
   1 F= -.10536896E+04 E0= -.10536896E+04  d E =-.527840E-80
  in kB      25.86198    26.06771    26.12385    -0.10938    -0.13594     0.03397
  largest force 102.7 meV/Å
point 2
DAV:  15    -0.105342489977E+04   -0.84468E-06   -0.67744E-06  4304   0.137E-02
   1 F= -.10534249E+04 E0= -.10534249E+04  d E =-.178239E-52
  in kB      29.45484    29.57815    29.30813    -0.08897     0.09373    -0.05916
  largest force 35.0 meV/Å
point 3
DAV:  12    -0.105342275013E+04    0.12123E-05   -0.86112E-06  4608   0.210E-02
   1 F= -.10534228E+04 E0= -.10534228E+04  d E =-.269544E-41
  in kB      29.49665    29.63667    29.38113    -0.09182     0.06599     0.00845
  largest force 17.4 meV/Å
point 4
DAV:  15    -0.105342275149E+04    0.89403E-06   -0.12242E-05  5240   0.180E-02
   1 F= -.10534228E+04 E0= -.10534228E+04  d E =-.300298E-63
  in kB      29.55549    29.69518    29.45444    -0.08101     0.06365     0.00842
  largest force 18.1 meV/Å
point 5
DAV:  13    -0.105344738066E+04   -0.12499E-06   -0.40770E-06  3720   0.947E-03
   1 F= -.10534474E+04 E0= -.10534474E+04  d E =-.672723E-43
  in kB      29.19272    29.28512    29.18388    -0.06990     0.06372     0.02209
  largest force 8.0 meV/Å
```

The last point's cell, positions and forces are:

```
  volume of cell :     1355.63
      direct lattice vectors                 reciprocal lattice vectors
   -10.938359468  0.149376277  0.073585769    -0.091700487 -0.001289069 -0.038870787
     0.199666446-11.984192552 -0.073604397    -0.001426433 -0.083202067 -0.043139008
    -4.308891378 -5.287520257 10.340501150     0.000642412 -0.000583065  0.096676660

 POSITION                                       TOTAL-FORCE (eV/Angst)
 -----------------------------------------------------------------------------------
    -11.33687    -10.07852      1.97174         0.000576     -0.000605     -0.000752
     -7.29281    -10.08397      6.85070         0.000510      0.001507      0.000958
     -4.98336     -1.32925      0.58008         0.000089      0.000584     -0.000116
    -10.39392     -9.35721      4.99188         0.000810      0.001958     -0.000803
     -4.36738    -10.24014      3.00655        -0.000565      0.000198      0.000823
     -9.54460     -7.07360      8.23344        -0.000407      0.001788     -0.001093
     -9.72935     -4.74805      2.56732         0.000161     -0.001003      0.000657
     -7.70312     -8.66071      3.82520        -0.000298      0.000144      0.000755
     -9.84828     -6.12653      5.27887         0.001026      0.000458      0.000618
     -6.24512     -5.95101      6.26378        -0.001143     -0.001179     -0.000435
     -5.60764    -14.89286      8.63779        -0.002388     -0.001185     -0.001007
    -10.30758    -13.58569      4.69196         0.001218      0.001739     -0.000308
    -10.34135    -11.03850      7.63526         0.001912     -0.001345      0.000199
    -12.43204     -8.66359      9.73616         0.000664     -0.000236      0.001940
     -2.39606     -5.55158      1.43587         0.000159     -0.000365      0.002051
     -2.04634     -1.02737      1.72354        -0.001022      0.000905     -0.000821
     -2.18189     -7.78723      4.12630         0.000684     -0.000315      0.000384
     -5.56115     -6.71160      1.75835        -0.001396     -0.000390     -0.000370
    -13.13457     -5.12519      7.28543         0.002527     -0.000185      0.000528
     -9.48047    -15.10993      9.26992        -0.001429     -0.002211     -0.000106
     -2.88226    -14.46207      4.97340        -0.000093      0.000250     -0.000002
    -13.05574    -13.95103     10.32577         0.001877     -0.001008      0.001580
     -5.20538     -8.27435      9.00115         0.000059      0.001678     -0.000457
     -6.38126     -3.54282      3.57123        -0.001043     -0.000364      0.001511
     -6.63923    -12.92431      5.72209         0.001091      0.003737     -0.002202
     -7.86413    -12.05427      1.95939         0.000510      0.002409      0.000798
    -13.77212    -10.78493      7.38003         0.004929     -0.000022      0.000890
    -11.20681     -5.71862      9.63094         0.001072      0.002547      0.000668
     -6.48180     -9.50118      1.76247        -0.000202      0.000135      0.000651
     -7.88377     -6.11525      3.57768        -0.000138     -0.001773     -0.000683
     -8.60761    -11.00478      4.69015         0.000826      0.000960     -0.000088
     -8.46937     -8.03973      6.21490        -0.000773      0.000152     -0.000660
     -3.97391     -5.34402      4.28065        -0.000675     -0.002345     -0.000043
    -10.12254     -2.28627      1.73849         0.000788      0.000298     -0.001298
    -11.65266     -7.97094      6.81644        -0.001489     -0.003782      0.000146
    -11.83095    -13.83542      7.48662         0.001437     -0.003957     -0.001066
     -4.86154    -12.77056      3.00897         0.000928      0.001657     -0.002006
     -7.42600     -5.64242      9.21007        -0.005982     -0.004065     -0.003393
     -8.57083     -3.69422      6.30989        -0.000641     -0.001350     -0.000174
     -2.85323     -8.91242      1.14078        -0.000101     -0.001126      0.000735
    -12.57532    -11.03116      4.35897         0.001404      0.000593     -0.000641
    -10.37768     -5.84889      0.08283        -0.000532      0.000318      0.000632
     -5.12455     -8.91944      5.33858        -0.001809      0.001194     -0.000435
     -4.22806    -14.82273      6.80785         0.000051      0.001568      0.000339
    -10.18397    -11.53046      9.87815        -0.001107      0.001061      0.001106
     -2.37074     -3.27806      1.59444         0.000598      0.001179     -0.000327
     -3.75243     -6.70600      8.15150        -0.000470      0.001073     -0.000158
     -7.06330     -3.54769      1.40544        -0.000102     -0.001430     -0.000081
     -4.72175    -12.00712      6.61240        -0.000751      0.000912     -0.000161
     -7.31066    -11.67024      8.49186        -0.000531     -0.003257      0.000036
     -8.93307     -8.70440      9.91393         0.000443     -0.000730      0.002247
    -10.31581     -8.11217      2.99449         0.000470      0.002138      0.000512
    -11.48496     -4.74232      4.21682        -0.001279      0.000689     -0.001792
    -10.19857    -11.06700      0.13251        -0.000455      0.000398      0.000715
 -----------------------------------------------------------------------------------
    total drift:                               -0.004014     -0.013974     -0.010061
```

The levels, in eV, are:

```
on the mesh  k = 0.0000 0.5000 0.0000  highest filled 1.5005  lowest empty 4.8955
on the mesh  k = 0.5000 0.0000 0.5000  highest filled 1.4805  lowest empty 4.7238
at an edge   k = 0.0000 0.0000 0.5000  highest filled 1.4936  lowest empty 4.9069
at an edge   k = 0.5000 0.5000 0.5000  highest filled 1.4606  lowest empty 4.7249
```

The gap is 4.7238 − 1.5005 = 3.2233 eV.

Together, the points are:

| pressure (GPa) | volume (Å³/atom) | energy (meV/atom) | a, b, c (Å) | space group | gap (eV) | Au–Cl (Å) | Cs–Cl (Å) | Cs–F (Å) | K–Cl (Å) | K–F (Å) | Rb–Cl (Å) | Rb–F (Å) | Tl–Cl (Å) | Tl–F (Å) |
| --- | --- | --- | --- | --- | --- | --- | --- | --- | --- | --- | --- | --- | --- | --- |
| 0.000 | 28.721 | 0.00 | 11.5260, 12.5584, 12.9410 | P1 | 3.343 | 2.2909 | 3.4836 | 2.9344 | 3.1613 | 2.6100 | 3.3291 | 2.7412 | 2.8560 | 2.4271 |
| 0.514 | 27.839 | 1.40 | 11.4025, 12.4182, 12.8091 | P1 | 3.326 | 2.2909 | 3.4522 | 2.9185 | 3.1307 | 2.5973 | 3.3012 | 2.7163 | 2.8500 | 2.4255 |
| 1.508 | 26.495 | 9.76 | 11.1909, 12.2477, 12.5456 | P1 | 3.270 | 2.2919 | 3.4115 | 2.8979 | 3.0805 | 2.5793 | 3.2710 | 2.6783 | 2.8425 | 2.4293 |
| 2.993 | 25.104 | 29.06 | 10.9396, 11.9861, 12.3875 | P1 | 3.223 | 2.2912 | 3.3628 | 2.8565 | 3.0354 | 2.5527 | 3.2189 | 2.6464 | 2.8118 | 2.4243 |

By 2.99 GPa the crystal's lengths have changed by -4.39% on average, and its mean bond lengths by +0.01% for Au–Cl, -3.47% for Cs–Cl, -2.65% for Cs–F, -3.98% for K–Cl, -2.20% for K–F, -3.31% for Rb–Cl, -3.46% for Rb–F, -1.55% for Tl–Cl and -0.12% for Tl–F. The columns of bonds follow the same pairs of atoms at every pressure, those that at rest are within 1.2 times an atom's nearest distance and under 1 Å longer than the sum of the covalent radii, or else under 1.1 times that sum, counting only a cation's distances to anions.

The Birch–Murnaghan equation of third order is P = (3K/2)(x⁷ − x⁵)[1 + (3/4)(K′ − 4)(x² − 1)], with x = (V₀/V)^(1/3). With V₀ held at 28.721 Å³/atom, a fit to 4 points gives K = 14.6 ± 0.3 GPa and K′ = 6.31 ± 0.39, where the error bars are the standard errors of the fit. It returns the pressures 0.000 0.502 1.516 2.991 GPa, and misses none by more than 0.012. A single crystal under pressure has the same stress everywhere, so K should equal Reuss's bound from the elastic tensor, which is 15.1 GPa.

The parabola through the three points nearest to zero pressure gives the gap a slope of -25.4 ± 30.2 meV/GPa. Against the logarithm of the volume the slope, which is the gap's deformation potential, is +0.32 ± 0.51 eV. The error bar is the largest change as further points join the fit.

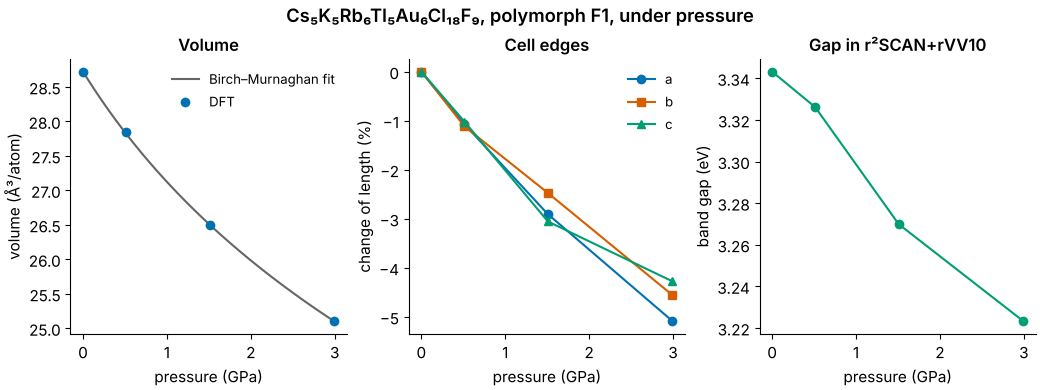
The volume of polymorph F1 against pressure (left), and the change in its cell's edges (middle) and its gap in DFT (right). That is the conventional P1 cell of these runs, whose a, b and c at rest are 11.53, 12.56 and 12.94 Å. At 2.99 GPa the volume is 12.6% smaller than at rest.

### As a strained film

The (0 1 0) planes are the lattice's most widely spaced, with the normal (0.00, 0.88, 0.47), and are the one orientation tried for a film. That plane is stretched or squeezed equally in all directions, as a substrate would hold it, with a positive misfit for a stretch, while the atoms, the thickness and the tilt of the cell's third axis relax. The cell is bulk crystal, with no surface or interface.

At a misfit of -2.0% the points were:

```
point 1
DAV:  15    -0.105492825133E+04   -0.19767E-05   -0.10518E-05  4824   0.159E-02
   1 F= -.10549283E+04 E0= -.10549283E+04  d E =-.151948E-54
  in kB       3.06313    -0.65905     1.28916    -0.10065    -1.07827     0.20179
  largest force 49.9 meV/Å
point 2
DAV:  18    -0.105493813859E+04   -0.53285E-06   -0.19464E-05  6024   0.169E-02
   1 F= -.10549381E+04 E0= -.10549381E+04  d E =-.789604E-27
  in kB       3.50924     0.16908     1.70667    -0.17250    -1.12341     0.26057
  largest force 28.7 meV/Å
point 3
DAV:  13    -0.105493861096E+04   -0.17441E-05   -0.18738E-05  6280   0.176E-02
   1 F= -.10549386E+04 E0= -.10549386E+04  d E =-.293403E-19
  in kB       3.55837     0.08277     1.77685    -0.21199    -1.20870     0.26515
  largest force 14.7 meV/Å
point 4
DAV:  12    -0.105493953813E+04   -0.32761E-06   -0.11906E-05  5160   0.119E-02
   1 F= -.10549395E+04 E0= -.10549395E+04  d E =-.636603E-17
  in kB       3.50508     0.05645     1.78189    -0.20220    -1.25794     0.27116
  largest force 19.0 meV/Å
point 5
DAV:  10    -0.105494007408E+04   -0.20248E-05   -0.14611E-05  5624   0.195E-02
   1 F= -.10549401E+04 E0= -.10549401E+04  d E =-.413011E-16
  in kB       3.45309     0.06169     1.78214    -0.16035    -1.24283     0.27325
  largest force 14.3 meV/Å
point 6
DAV:  12    -0.105493939197E+04    0.22395E-05   -0.25881E-05  6304   0.198E-02
   1 F= -.10549394E+04 E0= -.10549394E+04  d E =-.304627E-16
  in kB       3.41108     0.11768     1.84849    -0.09188    -1.23505     0.24529
  largest force 20.9 meV/Å
point 7
DAV:  12    -0.105494013530E+04   -0.39558E-06   -0.16175E-05  5952   0.136E-02
   1 F= -.10549401E+04 E0= -.10549401E+04  d E =-.172273E-41
  in kB       3.45526     0.09994     1.81364    -0.15557    -1.24209     0.25726
  largest force 5.1 meV/Å
```

The last point's cell, positions and forces are:

```
  volume of cell :     1524.00
      direct lattice vectors                 reciprocal lattice vectors
   -11.295504400  0.068116968  0.033520798    -0.088643372 -0.000144157 -0.037641720
     0.114483766-12.743577659 -0.220796289    -0.000591327 -0.077761657 -0.041241583
    -4.451826931 -5.537523675 10.504919218     0.000270429 -0.001633963  0.094446780

 POSITION                                       TOTAL-FORCE (eV/Angst)
 -----------------------------------------------------------------------------------
    -11.79368    -10.63476      1.88523         0.001323      0.000717      0.000828
     -7.68963    -10.68046      6.71063        -0.000018     -0.000629      0.002080
     -5.07664     -1.58813      0.53943         0.000593      0.001553     -0.001194
    -10.83809     -9.98377      4.95467         0.000262      0.000946      0.000081
     -4.66542    -10.95882      2.83928        -0.000538      0.000506     -0.001944
     -9.88555     -7.73492      8.31911        -0.000987     -0.001220     -0.000078
    -10.04206     -4.95304      2.60013        -0.000125     -0.000085      0.001772
     -8.12140     -9.18818      3.70132        -0.002250      0.000220     -0.001279
    -10.12265     -6.48915      5.25807        -0.001232     -0.002024      0.000775
     -6.56059     -6.48300      6.16268        -0.000213      0.002283      0.000194
     -6.00042    -15.96514      8.53325         0.001004      0.000706      0.000721
    -10.69058    -14.37369      4.73773        -0.000647     -0.000720     -0.000168
    -10.78385    -11.72265      7.86267         0.001298     -0.000580     -0.000753
    -12.87862     -9.09954      9.87065         0.000337      0.000203     -0.001246
     -2.43437     -5.76643      1.45644         0.000386      0.000557      0.000689
     -2.08461     -1.21281      1.74801         0.001234      0.001077     -0.000379
     -2.38348     -8.28796      4.14141         0.001905      0.001561     -0.000166
     -5.69690     -7.20722      1.78403         0.000448     -0.000051     -0.000325
    -13.60751     -5.57387      7.47970        -0.001819     -0.002425      0.000599
     -9.86326    -16.26043      9.22139        -0.000760     -0.000778     -0.000411
     -3.08177    -15.34504      5.04194         0.000599      0.000113      0.000345
     -9.23976     -9.13771     -0.09920         0.000174     -0.000515     -0.000140
     -5.33968     -8.67324      9.08705        -0.002417     -0.002393     -0.001485
     -6.47211     -3.85858      3.45239         0.000325      0.000563     -0.000147
     -6.96422    -13.65937      5.63379         0.000398      0.000081      0.000154
     -8.17717    -12.73807      1.74773         0.000282      0.000182      0.000399
     -3.10742    -11.80045      7.26827         0.001191     -0.000259      0.000290
    -11.45593     -6.18460      9.74413        -0.000911      0.000752     -0.001191
     -6.82781    -10.06225      1.60387        -0.000175     -0.000627     -0.000209
     -8.19317     -6.53679      3.47557        -0.001598      0.000953     -0.001820
     -8.98913    -11.63755      4.57437        -0.000197      0.000334      0.000318
     -8.85298     -8.54698      6.14490        -0.001801      0.001149     -0.000542
     -4.04098     -5.63468      4.44958         0.001791      0.000558      0.000495
    -10.35656     -2.35999      1.89236        -0.000283      0.000884     -0.000217
    -12.08080     -8.53561      6.82993         0.000525     -0.002014      0.000173
    -12.26475    -14.67605      7.56070         0.000372     -0.002141     -0.000070
     -5.12115    -13.59443      2.82981        -0.000121     -0.000166      0.000496
     -7.67930     -6.13709      9.24690        -0.000156     -0.000481     -0.001686
     -8.69694     -3.88653      6.26139        -0.000129      0.001579      0.000217
     -3.06932     -9.47278      1.03136         0.000249      0.000071     -0.000077
    -13.04533    -11.77326      4.20034         0.001863      0.000077     -0.001027
    -10.65196     -6.07811      0.04025         0.000024     -0.000865      0.001593
     -5.41104     -9.55898      5.22207         0.000618      0.000168      0.000396
     -4.51164    -15.69547      6.80718         0.000620      0.000094      0.000400
    -10.51404    -12.18268     10.09695        -0.000315      0.001037     -0.001824
     -2.35624     -3.48150      1.58849         0.000225      0.000051      0.000084
     -3.87686     -7.10944      8.27738         0.003130      0.003965      0.000690
     -7.29575     -3.81778      1.33196         0.001059     -0.000113      0.001365
     -5.01865    -12.82327      6.54282        -0.001663     -0.000822     -0.000874
     -7.59777    -12.19439      8.40557        -0.002585     -0.000618     -0.004359
     -9.24323     -9.24764     10.08843        -0.000898      0.001025      0.003472
    -10.77272     -8.67344      2.96797         0.000288      0.000472      0.000912
    -11.78065     -5.13666      4.24179         0.000360     -0.002777      0.004136
    -10.62224    -11.65076      0.02543        -0.001044     -0.002137     -0.000064
 -----------------------------------------------------------------------------------
    total drift:                               -0.007240     -0.004539     -0.000249
```

The levels, in eV, are:

```
on the mesh  k = 0.0000 0.5000 0.0000  highest filled 0.4897  lowest empty 4.0469
on the mesh  k = 0.5000 0.5000 0.5000  highest filled 0.4495  lowest empty 3.8470
at an edge   k = 0.0000 0.0000 0.5000  highest filled 0.4892  lowest empty 4.0416
at an edge   k = 0.5000 0.5000 0.5000  highest filled 0.4494  lowest empty 3.8470
```

The gap is 3.8470 − 0.4897 = 3.3573 eV.

At a misfit of +2.0% the points were:

```
point 1
DAV:  15    -0.105493089913E+04   -0.14233E-05   -0.13529E-05  5352   0.197E-02
   1 F= -.10549309E+04 E0= -.10549309E+04  d E =-.627710E-21
  in kB      -4.27994    -0.80359    -2.94186     0.00310     1.46092    -0.01874
  largest force 34.0 meV/Å
point 2
DAV:  14    -0.105493651983E+04    0.29762E-06   -0.56391E-06  4248   0.115E-02
   1 F= -.10549365E+04 E0= -.10549365E+04  d E =-.866382E-41
  in kB      -4.42508    -1.21021    -3.29531    -0.03302     1.55587     0.09363
  largest force 10.4 meV/Å
point 3
DAV:  12    -0.105493734865E+04   -0.86865E-06   -0.10005E-05  4720   0.132E-02
   1 F= -.10549373E+04 E0= -.10549373E+04  d E =-.639566E-36
  in kB      -4.61026    -1.41599    -3.51759    -0.06284     1.55995     0.10929
  largest force 12.0 meV/Å
point 4
DAV:  13    -0.105493743829E+04    0.38228E-06   -0.35918E-06  3400   0.925E-03
   1 F= -.10549374E+04 E0= -.10549374E+04  d E =-.164974E-31
  in kB      -4.55064    -1.33675    -3.41610    -0.06206     1.52892     0.06955
  largest force 7.9 meV/Å
```

The last point's cell, positions and forces are:

```
  volume of cell :     1577.52
      direct lattice vectors                 reciprocal lattice vectors
   -11.756522614 -0.023965678 -0.015458006    -0.085009604 -0.000766697 -0.036505193
     0.014943428-12.409600172  0.225832701     0.000222654 -0.081368436 -0.043187224
    -4.633583501 -5.804415163 10.912127551    -0.000125032  0.001682880  0.092483229

 POSITION                                       TOTAL-FORCE (eV/Angst)
 -----------------------------------------------------------------------------------
    -12.42131    -10.56605      2.27186         0.000347     -0.000157      0.000419
     -8.20544    -10.33070      7.14084         0.000228     -0.000917     -0.001002
     -5.33438     -1.46016      0.45149         0.001196      0.000837      0.000014
    -11.34211     -9.98905      5.34854         0.000128     -0.000721     -0.000722
     -5.17611    -10.76562      3.15249         0.000676     -0.000122      0.000679
    -10.54582     -8.13775      8.72936         0.000102     -0.000073      0.000027
    -10.60111     -5.06054      2.66701        -0.000061     -0.000783     -0.000535
     -8.64228     -9.07044      4.05019        -0.001221     -0.000265     -0.000497
    -10.27192     -5.95598      5.60720         0.000860      0.000173     -0.000230
     -6.88178     -6.42959      6.47734        -0.000882     -0.001509     -0.001068
     -6.18232    -15.73209      9.38656        -0.002087     -0.004820      0.000189
    -11.25735    -14.41421      5.25184        -0.000127      0.001635      0.002339
    -10.87817    -12.19125      8.44940        -0.003075      0.002712      0.003061
    -13.42383     -9.48639     10.53265        -0.000664      0.002186     -0.000787
     -2.64222     -5.84882      1.74223         0.001530      0.000429      0.000309
     -2.26011     -1.29965      1.63970         0.002305      0.001168     -0.000301
     -2.56822     -8.47514      4.69968        -0.000430     -0.001145     -0.001174
     -6.02714     -7.15630      2.05409         0.001807     -0.001052      0.000967
    -14.22464     -5.98939      7.83362        -0.000438     -0.000370      0.001054
    -10.37493    -16.29847      9.95055        -0.000575      0.000551     -0.000839
     -3.35345    -15.18707      5.79768         0.001044      0.000715     -0.000495
     -9.69224     -9.11661      0.16980        -0.001874      0.003019      0.001075
     -5.57643     -8.91648      9.47910        -0.001715     -0.000681     -0.001556
     -6.67629     -3.88787      3.64609         0.002400     -0.000960     -0.001194
     -6.96915    -13.16849      6.15093        -0.000749     -0.002787      0.001315
     -8.70674    -12.62294      2.20102         0.001814      0.000175      0.000974
    -14.70697    -11.88723      7.91755        -0.001782      0.000217     -0.000234
    -12.00809     -6.48331     10.11770         0.000497      0.000490      0.001121
     -7.31853     -9.94119      1.95182        -0.000897     -0.000064     -0.001632
     -8.61957     -6.44079      3.68343        -0.001398      0.000358     -0.000624
     -9.36572    -11.49635      5.05872        -0.001262     -0.001619      0.001072
     -9.47142     -8.27213      6.42144        -0.000385     -0.001020     -0.000493
     -4.21414     -5.77622      4.75511         0.003089      0.000728      0.001168
    -10.90575     -2.50310      1.87490         0.004778      0.004099      0.004789
    -12.77418     -9.14158      7.42879        -0.002286      0.001408     -0.002487
    -12.82149    -14.87392      8.21280        -0.001629      0.002618      0.003426
     -5.40529    -13.37778      3.24299        -0.001363     -0.000556     -0.003084
     -8.11776     -6.39103      9.52659         0.001846      0.001211     -0.003312
     -8.78299     -3.63825      6.63474        -0.000410     -0.001143     -0.000734
     -3.37094     -9.42528      1.48414         0.000109     -0.000290     -0.000902
    -13.52295    -11.86977      4.63924        -0.000310     -0.000533     -0.000415
    -11.30490     -6.18125      0.16052         0.000318     -0.001356      0.000544
     -5.85707     -9.48364      5.57142        -0.000369     -0.002273     -0.000744
     -4.75262    -15.48444      7.60690        -0.000198     -0.000195     -0.000240
    -10.79614    -12.53664     10.71829        -0.001695      0.001572      0.003162
     -2.54117     -3.57176      1.66191         0.000903      0.001236     -0.000390
     -4.06596     -7.39542      8.67414        -0.000277      0.000417     -0.000420
     -7.60393     -3.82175      1.56671         0.000656      0.000124     -0.000154
     -4.96895    -12.58022      7.13083        -0.000697     -0.000461     -0.000358
     -7.69652    -11.70810      8.88418         0.000180     -0.001454     -0.000854
     -9.79197     -9.46405     10.60196         0.000505     -0.000956     -0.000720
    -11.42684     -8.64564      3.37054         0.000346     -0.000049     -0.000386
    -12.15693     -5.05515      4.51418         0.000425      0.000517      0.000639
    -11.20022    -11.52441      0.38917         0.000766     -0.000265      0.000244
 -----------------------------------------------------------------------------------
    total drift:                               -0.003428      0.002807     -0.002463
```

The levels, in eV, are:

```
on the mesh  k = 0.0000 0.0000 0.5000  highest filled 0.2504  lowest empty 3.6724
on the mesh  k = 0.5000 0.0000 0.0000  highest filled 0.2174  lowest empty 3.5593
at an edge   k = 0.0000 0.0000 0.5000  highest filled 0.2504  lowest empty 3.6725
at an edge   k = 0.5000 0.5000 0.5000  highest filled 0.1740  lowest empty 3.5597
```

The gap is 3.5593 − 0.2504 = 3.3089 eV.

The stress that the unstrained cell keeps does work on any strain, which would favour one sign. So the strain energy is the energy less V₀ σ₀:ε, where ε is the whole strain of the relaxed cell. Together, the points are:

| misfit (%) | energy (meV/atom) | strain energy (meV/atom) | from the elastic tensor (meV/atom) | mean tension in the plane (GPa) | strain along the normal (%) | space group | gap (eV) |
| --- | --- | --- | --- | --- | --- | --- | --- |
| -2.0 | 1.42 | 1.46 | 1.52 | -0.362 | 2.32 | P1 | 3.357 |
| 0.0 | 0.00 | 0.00 | 0.00 | 0.000 | 0.00 | P1 | 3.343 |
| 2.0 | 1.47 | 1.43 | 1.52 | 0.375 | -2.23 | P1 | 3.309 |

The elastic tensor gives this plane a biaxial modulus M of 21.2 GPa, an energy of M e² per volume, and a strain along the normal of -1.11 e. The strain energies depart from that as the response stops being linear.

A strain can split a band edge or change which band it is, so the gap's slope is given for each side, from the unstrained point and the nearest other. For each 1% by which the misfit rises it is -7 meV when squeezed and -17 meV when stretched.

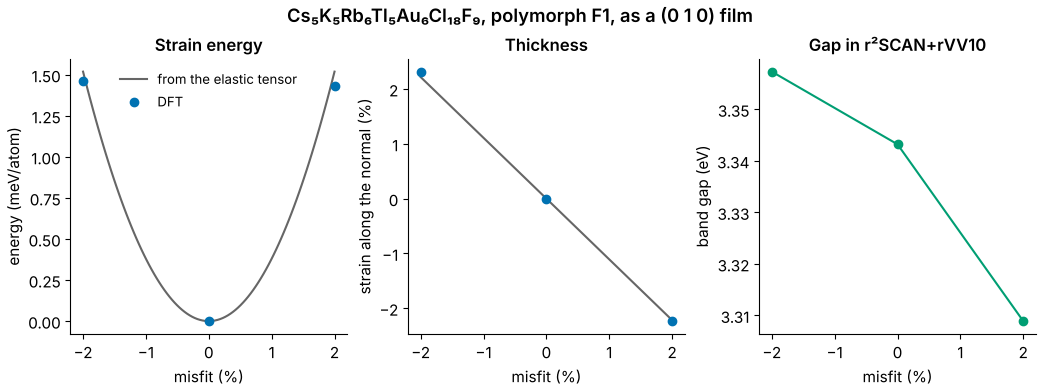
The strain energy of polymorph F1 when its (0 1 0) plane is stretched or squeezed equally in all directions (left), and its strain along the normal (middle) and its gap in DFT (right). The grey lines are what the elastic tensor predicts.

### How far to trust it

The error bars are those of the fits, and leave out the functional's error and the effect of temperature. These runs follow this polymorph alone, in its own cell and symmetry, so they would miss most transitions. These gaps are those of r²SCAN+rVV10, which are usually too small, so their changes mean more than their sizes.

## Ideal strength of Cs5K5Rb6Tl5Au6Cl18F9, polymorph F1

The ideal strength is the highest stress that a perfect crystal bears before it gives way. A real one fails at its flaws far sooner, but the ideal strength sets the limit, and shows which bonds go first and whether shear or tension is the easier way to fail.

This polymorph has several orderings, and the values are for one of them: F1-176, 54 atoms in P1, standing for 93% of the weight at 300 K.

The settings and the unstrained structure are those of the elastic constants: VASP with plane waves up to 600 eV and r²SCAN+rVV10, in a cell of 54 atoms with a 2×2×2 k-mesh. There is no spin polarisation or spin–orbit coupling. A load is applied in steps, each to the last one's relaxed cell. One strain is imposed, and the other five and the atoms relax until those stresses match the unstrained cell's, to forces under 10 meV/Å, or 20 after eight points. A relaxation starts from a guess in the open learned potential PET-OMat, where that stays near the start. That guess could break a bond too soon, so where the stress falls by over 3% straight after its highest, the step is done again without it. A load ends once its stress has fallen by about 2% from its highest, or after twelve steps, or at a step that doesn't settle. So only the first peak is found, which may be a slip or a change of structure rather than a fracture. The first pull is across the most widely spaced planes. The shear slides the most widely spaced planes along their shortest repeat, in one sense only. The cell keeps whatever symmetry the load leaves it, so a weaker way of failing that breaks that symmetry, or needs a larger cell, would be missed. The numbers of k-points and of points in the Fourier grids stay as they were, so along a stretch the k-mesh gets finer and the grids coarser.

For each point the listings have VASP's last cycle, its energy in eV and its stress, and then the largest force. The stress is in kbar, in the order xx, yy, zz, xy, yz, zx, and is positive in compression. In the tables it is multiplied by −0.1 and resolved on the load. It is the true stress, and the strain is the engineering one. Normal stresses first have the finite basis's offset taken off, which is 0.067 GPa, with tension positive, times the unstrained volume over the cell's own. The unstrained cell keeps a stress of -0.002 -0.011 -0.006 -0.005 -0.001 0.003 GPa, with tension positive and in the order xx, yy, zz, yz, xz, xy. Indices are the conventional cell's, and Cartesian directions refer to the frame that has x along a and y along b. The unstrained cell's last point was:

```
DAV:  14    -0.105501671633E+04   -0.43146E-08   -0.24008E-08  2688   0.966E-04
   1 F= -.10550167E+04 E0= -.10550167E+04  d E =-.357712E-41
  in kB      -0.65271    -0.56288    -0.61876    -0.03093     0.04654     0.00795
```

Gaps are followed on the k-mesh alone, whose points are in the calculated cell's reciprocal vectors, so the true one may be smaller.

The levels, in eV, are:

```
on the mesh  k = 0.0000 0.0000 0.5000  highest filled 0.3520  lowest empty 3.8421
on the mesh  k = 0.5000 0.5000 0.5000  highest filled 0.2937  lowest empty 3.6952
```

The gap is 3.6952 − 0.3520 = 3.3432 eV.

### The pull across (0 1 0)

In Cartesian axes the pull is along (0.00, 0.88, 0.47). Each step adds a strain of 4% to the last cell.

Step 1:

```
point 1
DAV:  15    -0.105470978394E+04   -0.11519E-05   -0.14374E-05  5528   0.177E-02
   1 F= -.10547098E+04 E0= -.10547098E+04  d E =-.100597E-36
  in kB      -7.17223   -15.11921    -9.20328    -0.70525    -2.56773     0.16739
  largest force 736.2 meV/Å
point 2
DAV:  19    -0.105490411409E+04   -0.77154E-07   -0.15214E-05  4808   0.150E-02
   1 F= -.10549041E+04 E0= -.10549041E+04  d E =-.146014E-16
  in kB      -0.95652    -5.10432    -2.49349     0.12494    -2.37640     0.09241
  largest force 172.6 meV/Å
point 3
DAV:  19    -0.105492049232E+04    0.17694E-05   -0.16747E-06  3128   0.853E-03
   1 F= -.10549205E+04 E0= -.10549205E+04  d E =-.432806E-16
  in kB      -0.19874    -4.53369    -1.48617    -0.07785    -2.27678     0.05716
  largest force 54.9 meV/Å
point 4
DAV:  20    -0.105491472675E+04   -0.34120E-06   -0.89053E-06  4240   0.101E-02
   1 F= -.10549147E+04 E0= -.10549147E+04  d E =-.447477E-18
  in kB      -0.68089    -4.04678    -1.66320    -0.12305    -1.76403    -0.02746
  largest force 142.6 meV/Å
point 5
DAV:  13    -0.105492619491E+04   -0.21173E-05   -0.22287E-05  6048   0.170E-02
   1 F= -.10549262E+04 E0= -.10549262E+04  d E =-.176532E-42
  in kB      -0.69217    -4.40834    -1.58630    -0.08591    -1.91145    -0.02574
  largest force 56.7 meV/Å
point 6
DAV:  13    -0.105492763864E+04   -0.24740E-05   -0.14801E-05  5488   0.153E-02
   1 F= -.10549276E+04 E0= -.10549276E+04  d E =-.251173E-37
  in kB      -0.56859    -4.36299    -1.63702    -0.05605    -2.06146     0.01710
  largest force 19.3 meV/Å
point 7
DAV:  20    -0.105492763975E+04   -0.12603E-06   -0.11947E-05  4432   0.118E-02
   1 F= -.10549276E+04 E0= -.10549276E+04  d E =-.153872E-29
  in kB      -0.64952    -4.43789    -1.69223    -0.06672    -2.06558     0.01767
  largest force 21.4 meV/Å
point 8
DAV:   9    -0.105492831797E+04   -0.95765E-06   -0.24677E-05  5824   0.200E-02
   1 F= -.10549283E+04 E0= -.10549283E+04  d E =-.350082E-26
  in kB      -0.58538    -4.31692    -1.63323    -0.07001    -1.99456     0.02551
  largest force 7.4 meV/Å
```

The last point's cell, positions and forces are:

```
  volume of cell :     1570.66
      direct lattice vectors                 reciprocal lattice vectors
   -11.394000868 -0.012196609 -0.021416053    -0.087696768  0.000645017 -0.036926413
     0.024568430-12.917618874 -0.283988047     0.000158110 -0.076522109 -0.040539287
    -4.479273649 -5.593136840 10.540156064    -0.000173927 -0.002060458  0.093707959

 POSITION                                       TOTAL-FORCE (eV/Angst)
 -----------------------------------------------------------------------------------
    -11.92463    -10.78345      1.80454        -0.000375     -0.005278      0.003338
     -7.88146    -10.74031      6.56406        -0.004566      0.002768      0.000907
     -5.12331     -1.67089      0.43867        -0.001484      0.003017     -0.000201
    -11.00990    -10.17799      4.88563         0.001465      0.000610      0.000946
     -4.78774    -11.14562      2.71426        -0.000709      0.000242      0.000573
    -10.15436     -8.04437      8.28195         0.001088      0.002773     -0.001713
    -10.17977     -5.01642      2.52687        -0.000912     -0.002229     -0.001006
     -8.31918     -9.30686      3.58842         0.000548     -0.000756      0.000882
    -10.03223     -6.32378      5.26009         0.001649     -0.000137      0.000401
     -6.65829     -6.62093      6.09192        -0.000092      0.000442     -0.001027
     -6.11002    -16.22124      8.49622        -0.000077      0.002766      0.000723
    -10.83983    -14.56778      4.68271         0.000187      0.000421     -0.000478
    -10.79462    -12.02128      7.90801         0.000936      0.000059      0.001195
    -13.07093     -9.25292      9.98601         0.001728     -0.000658     -0.000219
     -2.50064     -5.75003      1.55052        -0.000568     -0.001156      0.000329
     -2.08276     -1.19004      1.63016        -0.002497     -0.003342     -0.003003
     -2.47142     -8.48566      4.16354         0.000345     -0.001591      0.001351
     -5.73596     -7.38090      1.80977        -0.001401     -0.001251     -0.000126
    -13.90660     -6.01905      7.54319        -0.000878      0.003552      0.001420
    -10.03172    -16.59638      9.14781         0.000192      0.000362      0.001625
     -3.15251    -15.55674      5.05116        -0.002382      0.001060      0.000935
     -9.40478     -9.26787     -0.18189         0.000345     -0.000880      0.003197
     -5.65489     -9.04405      8.94327         0.000625      0.003329     -0.004205
     -6.40529     -3.93363      3.41552        -0.000726     -0.000587     -0.001034
     -6.95815    -13.72243      5.56871         0.001504      0.003414     -0.001891
     -8.30613    -12.94195      1.65232         0.000169     -0.000247      0.001323
    -14.46895    -12.01209      7.26327         0.001270     -0.001575      0.002794
    -11.57685     -6.36022      9.69441         0.000876      0.000329      0.000801
     -6.97707    -10.22682      1.49655         0.000051     -0.000959      0.002168
     -8.28623     -6.60778      3.38299        -0.000241     -0.002546      0.000623
     -9.12797    -11.79564      4.49540         0.000971      0.001654     -0.000745
     -9.08238     -8.59143      6.04347        -0.000502     -0.000595     -0.001085
     -4.02744     -5.74966      4.53895         0.005102      0.000039      0.003837
    -10.44549     -2.38761      1.91320        -0.000962      0.001207     -0.007192
    -12.38586     -9.07278      6.89542         0.005009      0.003333     -0.002506
    -12.39322    -14.89802      7.52176        -0.000003     -0.000741     -0.000377
     -5.21872    -13.79505      2.67313        -0.001546     -0.001573     -0.000560
     -7.81076     -6.28975      9.15084        -0.002317     -0.003065     -0.005245
     -8.60878     -3.82463      6.23346        -0.000988     -0.000824     -0.000821
     -3.16127     -9.62695      0.96374         0.000415     -0.000470      0.000742
     -1.83404    -12.00514      4.06881        -0.000281      0.000675      0.000892
    -10.83874     -6.19395     -0.00727         0.000302      0.000500      0.000095
     -5.58542     -9.70849      5.06781        -0.000124      0.000078      0.000083
     -4.60415    -15.89173      6.79672         0.001018      0.001451     -0.001857
    -10.54491    -12.44198     10.14819        -0.001485      0.001454      0.002528
     -2.37725     -3.46524      1.57481         0.000158      0.002179     -0.000055
     -4.11929     -7.49268      8.25338        -0.000087     -0.002052      0.000830
     -7.36049     -3.88609      1.35336        -0.001163      0.000048      0.000369
     -5.00647    -12.95735      6.51727         0.000270     -0.002513     -0.000686
     -7.54940    -12.10221      8.33963         0.000798     -0.000121      0.001493
     -9.37375     -9.42588     10.09491        -0.000591      0.000308      0.000615
    -10.94988     -8.83114      2.91683         0.002456     -0.002823     -0.002204
    -11.82054     -5.19470      4.25960        -0.000833      0.000256      0.001563
    -10.75395    -11.80765     -0.06352        -0.001685     -0.000355     -0.000340
 -----------------------------------------------------------------------------------
    total drift:                                0.001329     -0.007242     -0.017815
```

The levels, in eV, are:

```
on the mesh  k = 0.0000 0.0000 0.5000  highest filled 0.2420  lowest empty 3.8072
on the mesh  k = 0.5000 0.5000 0.5000  highest filled 0.2133  lowest empty 3.6333
```

The gap is 3.6333 − 0.2420 = 3.3913 eV.

Step 2:

```
point 1
DAV:  15    -0.105444321043E+04   -0.12639E-05   -0.81202E-06  4424   0.152E-02
   1 F= -.10544432E+04 E0= -.10544432E+04  d E =-.504194E-22
  in kB      -7.01962   -18.05908    -9.60855    -0.68518    -4.58765     0.12223
  largest force 748.6 meV/Å
point 2
DAV:  14    -0.105463295085E+04   -0.63503E-06   -0.98248E-06  5064   0.140E-02
   1 F= -.10546330E+04 E0= -.10546330E+04  d E =-.233805E-38
  in kB      -0.44343    -7.96708    -2.92904     0.18255    -4.25208     0.10592
  largest force 195.8 meV/Å
point 3
DAV:  23    -0.105465063875E+04   -0.51117E-06   -0.99970E-06  4448   0.108E-02
   1 F= -.10546506E+04 E0= -.10546506E+04  d E =-.185407E-32
  in kB      -0.52386    -8.36881    -2.80732    -0.01959    -4.05221     0.09311
  largest force 45.9 meV/Å
point 4
DAV:  12    -0.105465480569E+04   -0.17333E-05   -0.28529E-06  3496   0.724E-03
   1 F= -.10546548E+04 E0= -.10546548E+04  d E =-.169111E-30
  in kB      -0.70456    -8.46807    -2.81738    -0.11925    -4.03424     0.03511
  largest force 24.7 meV/Å
point 5
DAV:  15    -0.105465673058E+04   -0.94273E-06   -0.12503E-05  5752   0.141E-02
   1 F= -.10546567E+04 E0= -.10546567E+04  d E =-.137270E-27
  in kB      -1.02705    -7.89988    -2.48816    -0.14287    -3.80577    -0.27539
  largest force 86.1 meV/Å
point 6
DAV:  19    -0.105465775985E+04    0.20838E-06   -0.70031E-06  4856   0.112E-02
   1 F= -.10546578E+04 E0= -.10546578E+04  d E =-.100514E-27
  in kB      -0.71085    -8.16441    -2.69937    -0.04735    -4.01014    -0.06002
  largest force 29.2 meV/Å
point 7
DAV:  15    -0.105465775557E+04   -0.12877E-05   -0.84346E-06  4320   0.152E-02
   1 F= -.10546578E+04 E0= -.10546578E+04  d E =-.805731E-27
  in kB      -0.70726    -8.16459    -2.69747    -0.04568    -4.01066    -0.05539
  largest force 26.4 meV/Å
point 8
DAV:  13    -0.105466099169E+04    0.25125E-05   -0.31296E-06  3776   0.857E-03
   1 F= -.10546610E+04 E0= -.10546610E+04  d E =-.695911E-40
  in kB      -0.70500    -8.02814    -2.76683    -0.04070    -3.88371     0.03086
  largest force 43.2 meV/Å
point 9
DAV:  16    -0.105466527196E+04   -0.62749E-06   -0.25518E-06  3424   0.932E-03
   1 F= -.10546653E+04 E0= -.10546653E+04  d E =-.637301E-27
  in kB      -0.54994    -7.55605    -2.54675    -0.03393    -3.58103     0.06775
  largest force 30.8 meV/Å
point 10
DAV:  13    -0.105466971869E+04   -0.60208E-06   -0.62254E-06  4752   0.108E-02
   1 F= -.10546697E+04 E0= -.10546697E+04  d E =-.125484E-23
  in kB      -0.78719    -7.68737    -2.74652    -0.01497    -3.55445     0.03636
  largest force 78.7 meV/Å
point 11
DAV:  14    -0.105467629412E+04   -0.81857E-06   -0.73042E-06  4304   0.107E-02
   1 F= -.10546763E+04 E0= -.10546763E+04  d E =-.466385E-19
  in kB      -0.46094    -7.21359    -2.55108     0.06001    -3.47510     0.04298
  largest force 30.7 meV/Å
point 12
DAV:  16    -0.105468214262E+04    0.25287E-05   -0.86948E-06  4576   0.138E-02
   1 F= -.10546821E+04 E0= -.10546821E+04  d E =-.274165E-19
  in kB      -0.56666    -6.99855    -2.42402    -0.06558    -3.45698    -0.02897
  largest force 42.5 meV/Å
point 13
DAV:   5    -0.105468419745E+04   -0.71259E-06   -0.34002E-06  3072   0.105E-02
   1 F= -.10546842E+04 E0= -.10546842E+04  d E =-.111463E-26
  in kB      -0.87727    -6.69019    -2.33700    -0.01484    -3.28134    -0.13131
  largest force 44.9 meV/Å
point 14
DAV:  15    -0.105468419670E+04   -0.14225E-05   -0.76525E-06  4120   0.141E-02
   1 F= -.10546842E+04 E0= -.10546842E+04  d E =-.725058E-42
  in kB      -0.91103    -6.72407    -2.36854    -0.01284    -3.28159    -0.13141
  largest force 46.7 meV/Å
point 15
DAV:  14    -0.105469067770E+04   -0.17827E-05   -0.87359E-06  4360   0.974E-03
   1 F= -.10546907E+04 E0= -.10546907E+04  d E =-.481130E-21
  in kB      -0.62250    -6.62016    -2.27090    -0.01128    -3.18249     0.00592
  largest force 13.6 meV/Å
```

The last point's cell, positions and forces are:

```
  volume of cell :     1592.01
      direct lattice vectors                 reciprocal lattice vectors
   -11.283086765 -0.043789654 -0.066753543    -0.088416767  0.001638086 -0.036817184
    -0.013611846-13.311782746 -0.559584688     0.000516973 -0.073474816 -0.039183080
    -4.408778100 -5.545715585 10.340974175    -0.000542777 -0.003965394  0.094344697

 POSITION                                       TOTAL-FORCE (eV/Angst)
 -----------------------------------------------------------------------------------
    -11.82938    -11.10722      1.49988        -0.003577     -0.005715     -0.003927
     -7.71458    -11.14533      6.24239         0.000092     -0.001961     -0.001507
     -5.03427     -1.79468      0.43373         0.001220      0.002353     -0.000169
    -10.91297    -10.44542      4.61090        -0.001206     -0.002717      0.002757
     -4.72616    -11.47854      2.48929        -0.001080     -0.000705      0.001608
     -9.92418     -7.99393      8.01733        -0.003181     -0.003389     -0.000465
    -10.03096     -5.08477      2.50112        -0.000624     -0.000132     -0.000005
     -8.15465     -9.56441      3.36844         0.001865     -0.001129     -0.000047
    -10.31085     -7.17147      4.76831        -0.002225      0.001112      0.000375
     -6.74308     -6.74182      5.83353         0.004660     -0.002715     -0.003341
     -6.14346    -16.64125      8.01378         0.005349     -0.004411     -0.000611
    -10.68467    -14.75838      4.37220        -0.003385     -0.000926      0.000680
    -10.78675    -12.02142      7.56091         0.000085     -0.005433      0.001945
    -12.93774     -9.25223      9.59576         0.001295      0.001724      0.004155
     -2.44247     -5.61343      1.52477        -0.001828      0.001308     -0.000156
     -1.95441     -1.06080      1.59586         0.004274     -0.002827     -0.010642
     -2.48587     -8.54352      3.83788         0.003496      0.001788      0.000640
     -5.61885     -7.59133      1.59373        -0.000513      0.000343      0.002289
    -13.88922     -6.16210      7.39348        -0.003627     -0.003161      0.007439
     -9.97304    -16.96321      8.66169        -0.000865      0.001081      0.000551
     -3.06472    -15.95918      4.68844        -0.000934      0.006639     -0.005305
     -9.29139     -9.39102     -0.36944        -0.001688     -0.006186     -0.003534
     -5.76323     -9.24920      8.56169         0.008752     -0.005484     -0.008862
     -6.37864     -4.00723      3.24025         0.000047      0.000836      0.001062
     -6.99228    -14.15765      5.20532        -0.007187      0.000634      0.009635
     -8.20431    -13.25425      1.32737         0.002146     -0.001017      0.005085
     -3.21380    -12.28511      6.98052        -0.001189      0.003566     -0.000178
    -11.40812     -6.37821      9.48074         0.000324      0.000184      0.001704
     -6.88930    -10.49810      1.25248         0.000116     -0.001660      0.001353
     -8.23058     -6.87570      3.15331        -0.001343      0.000330     -0.000788
     -9.02341    -12.05532      4.15664        -0.000889      0.002623     -0.002113
     -8.88445     -8.97150      5.86903        -0.000120     -0.003422     -0.003318
     -4.05537     -5.80888      4.44096         0.001237      0.000304      0.001001
    -10.24358     -2.39095      1.95532         0.001591      0.002125      0.003533
    -12.11808     -8.90031      6.46569         0.002610      0.004334     -0.004184
    -12.26312    -15.02558      7.14538        -0.001369      0.000516      0.001923
     -5.15776    -14.17070      2.36288         0.002505      0.001093     -0.000221
     -7.68478     -6.32181      8.93722         0.000618     -0.003321     -0.005190
     -8.56556     -3.83802      6.01908         0.003371      0.007919      0.000840
     -3.12835     -9.97278      0.70258         0.000355     -0.001955     -0.002210
    -13.10415    -12.26815      3.76271        -0.000415      0.004522      0.003828
    -10.69171     -6.26020     -0.11805         0.000625      0.000875      0.000360
     -5.46981     -9.92873      4.81147        -0.002082      0.000933     -0.000154
     -4.57467    -16.28166      6.37882        -0.001101      0.002015      0.002142
    -10.44371    -12.52401      9.76916        -0.001849     -0.001533     -0.000223
     -2.28238     -3.33086      1.54029         0.002539      0.001970     -0.005328
     -4.19763     -7.67232      8.01249         0.004162      0.000366      0.000948
     -7.31649     -3.98144      1.16921        -0.001815      0.002322      0.001187
     -5.07638    -13.33436      6.17269        -0.000046      0.001851      0.003372
     -7.50972    -12.47988      8.04090        -0.000892      0.001939     -0.000400
     -9.21838     -9.47966      9.80054        -0.002271     -0.001116      0.001964
    -10.83589     -9.06894      2.66952        -0.003392      0.004697     -0.000510
    -11.75902     -5.44896      4.10045        -0.000505     -0.001975     -0.002153
    -10.59203    -12.01074     -0.35306        -0.002132      0.000588      0.003162
 -----------------------------------------------------------------------------------
    total drift:                               -0.001392     -0.031188     -0.006168
```

The levels, in eV, are:

```
on the mesh  k = 0.5000 0.0000 0.5000  highest filled 0.2536  lowest empty 3.5953
on the mesh  k = 0.5000 0.5000 0.5000  highest filled 0.2486  lowest empty 3.5753
```

The gap is 3.5753 − 0.2536 = 3.3217 eV.

Step 3:

```
point 1
DAV:  14    -0.105409530837E+04   -0.73647E-07   -0.60167E-06  4072   0.120E-02
   1 F= -.10540953E+04 E0= -.10540953E+04  d E =-.259019E-20
  in kB      -7.01128   -19.60868    -9.74006    -0.64284    -5.64813     0.06785
  largest force 752.2 meV/Å
point 2
DAV:  20    -0.105428496873E+04   -0.13997E-05   -0.12031E-05  4224   0.128E-02
   1 F= -.10542850E+04 E0= -.10542850E+04  d E =-.812789-102
  in kB      -1.07706   -10.60946    -4.03325     0.36460    -5.30487     0.20097
  largest force 150.4 meV/Å
point 3
DAV:  31    -0.105430275636E+04    0.63262E-06   -0.31778E-06  3304   0.939E-03
   1 F= -.10543028E+04 E0= -.10543028E+04  d E =-.916588E-70
  in kB      -0.49939   -10.19407    -3.12598     0.06591    -4.84751    -0.00764
  largest force 79.8 meV/Å
point 4
DAV:  15    -0.105430906664E+04    0.12202E-05   -0.72047E-06  4592   0.118E-02
   1 F= -.10543091E+04 E0= -.10543091E+04  d E =-.164803E-81
  in kB      -0.25678    -9.78196    -2.89310    -0.28546    -4.88345    -0.13379
  largest force 77.8 meV/Å
point 5
DAV:  13    -0.105430906543E+04   -0.24656E-06   -0.20280E-05  5640   0.195E-02
   1 F= -.10543091E+04 E0= -.10543091E+04  d E =-.430436-117
  in kB      -0.25551    -9.78172    -2.90241    -0.27182    -4.87702    -0.12034
  largest force 77.8 meV/Å
point 6
DAV:  17    -0.105431551131E+04    0.10412E-07   -0.11224E-05  5400   0.140E-02
   1 F= -.10543155E+04 E0= -.10543155E+04  d E =-.374482E-84
  in kB      -0.54064    -9.65821    -3.13661     0.03020    -4.78551     0.00369
  largest force 24.0 meV/Å
point 7
DAV:  29    -0.105429647162E+04    0.49238E-05   -0.13710E-04  6296   0.414E-02
   1 F= -.10542965E+04 E0= -.10542965E+04  d E =-.588078E-88
  in kB      -1.38412    -9.80481    -3.93270     0.68459    -4.59719     0.21630
  largest force 176.0 meV/Å
point 8
DAV:  15    -0.105431550749E+04   -0.25295E-05   -0.97754E-06  4656   0.184E-02
   1 F= -.10543155E+04 E0= -.10543155E+04  d E =-.657999-115
  in kB      -0.62702    -9.74828    -3.22898     0.03404    -4.78700    -0.00270
  largest force 9.6 meV/Å
point 9
DAV:  11    -0.105431670760E+04   -0.15299E-05   -0.22025E-05  6184   0.147E-02
   1 F= -.10543167E+04 E0= -.10543167E+04  d E =-.106284E-83
  in kB      -0.53343    -9.60860    -3.12572     0.00154    -4.78310    -0.00220
  largest force 5.5 meV/Å
point 10
DAV:  11    -0.105431757206E+04   -0.12498E-05   -0.78914E-06  4400   0.116E-02
   1 F= -.10543176E+04 E0= -.10543176E+04  d E =-.949477E-80
  in kB      -0.57704    -9.55152    -3.12641    -0.01822    -4.74702     0.00589
  largest force 7.6 meV/Å
point 11
DAV:  22    -0.105431707400E+04    0.87736E-06   -0.29566E-06  3408   0.895E-03
   1 F= -.10543171E+04 E0= -.10543171E+04  d E =-.894099E-83
  in kB      -0.96831    -9.38936    -3.38037    -0.06686    -4.49127     0.01907
  largest force 34.5 meV/Å
point 12
DAV:  19    -0.105431875168E+04    0.11116E-05   -0.14239E-06  3168   0.924E-03
   1 F= -.10543188E+04 E0= -.10543188E+04  d E =-.636946E-75
  in kB      -0.59601    -9.47656    -3.19786     0.06235    -4.67097    -0.01415
  largest force 9.7 meV/Å
```

The last point's cell, positions and forces are:

```
  volume of cell :     1621.02
      direct lattice vectors                 reciprocal lattice vectors
   -11.212210179 -0.188626243 -0.107371346    -0.088894954  0.003461949 -0.036733322
    -0.190158654-13.730235284 -0.833826952     0.001549857 -0.070551774 -0.037900267
    -4.413730770 -5.553736281 10.157851913    -0.000812422 -0.005754785  0.094946613

 POSITION                                       TOTAL-FORCE (eV/Angst)
 -----------------------------------------------------------------------------------
    -11.86631    -11.54882      1.17836         0.000000      0.001736      0.005183
     -7.80446    -11.49523      5.91143         0.002773     -0.001277      0.001760
     -4.97100     -2.00157      0.35107        -0.001745      0.003191      0.000849
    -11.01288    -10.80902      4.33286        -0.002691     -0.003358      0.002220
     -4.81659    -11.87031      2.22431         0.002596      0.000759      0.000568
    -10.00049     -8.25215      7.74871         0.003425      0.008747     -0.000815
     -9.98446     -5.23874      2.41102        -0.002750     -0.005364     -0.006141
     -8.21567     -9.90065      3.10834         0.004597      0.004493      0.001111
    -10.45111     -7.60940      4.39739         0.005951     -0.000857      0.001922
     -6.90611     -6.95282      5.54525         0.001119      0.001580     -0.000514
     -6.30676    -17.17256      7.57517        -0.002706     -0.001391     -0.004057
    -10.73821    -15.13231      4.02546        -0.000226     -0.000108      0.000892
    -10.85749    -12.35207      7.19510        -0.001449     -0.000830     -0.000337
    -12.92294     -9.52428      9.40036        -0.001309      0.001636     -0.001049
     -2.43926     -5.50479      1.60455         0.002208     -0.000503      0.001975
     -1.88133     -0.96080      1.47858         0.000872      0.001175     -0.001544
     -2.65710     -8.78486      3.58893        -0.002641     -0.004356      0.000435
     -5.61889     -7.90089      1.39431         0.002992      0.002435     -0.002037
    -14.01156     -6.57417      7.32086        -0.001764      0.001320     -0.000577
    -10.13897    -17.55370      8.20616        -0.000102     -0.000903     -0.003433
     -3.15836    -16.37121      4.34982         0.000928     -0.000545      0.000326
     -9.28162     -9.59526     -0.54549         0.002875      0.002837     -0.000997
     -5.98734     -9.57320      8.20020         0.000221     -0.000048      0.001467
     -6.23094     -4.01254      3.16813         0.004258      0.003230      0.002631
     -7.07846    -14.54233      4.84241         0.000619     -0.001209      0.002667
     -8.29452    -13.68907      1.00660         0.000357     -0.001210     -0.001298
     -3.38272    -12.60681      6.70669         0.000092     -0.001791     -0.000760
    -11.39277     -6.59042      9.25562         0.000447     -0.001201     -0.001483
     -6.96729    -10.88564      1.01222         0.000681      0.002112     -0.005106
     -8.30444     -7.22490      2.85990        -0.003464      0.000871     -0.003183
     -9.11568    -12.39978      3.83662        -0.002155     -0.003355      0.000001
     -8.95996     -9.29281      5.60850        -0.000063      0.003161      0.000475
     -4.10139     -6.00176      4.39995         0.004780     -0.000466      0.008212
    -10.13837     -2.47666      1.92987        -0.004757      0.000703      0.003646
    -12.19782     -9.24401      6.19692        -0.006758     -0.004887      0.004938
    -12.31829    -15.41877      6.77595        -0.006103     -0.006149     -0.001583
     -5.24270    -14.58443      1.96844         0.004541     -0.003946      0.000726
     -7.70969     -6.49377      8.65934        -0.000672     -0.001184     -0.005542
     -8.44582     -3.82619      5.85202        -0.000194      0.000602      0.000481
     -3.24533    -10.37845      0.41087        -0.000278      0.000609     -0.002479
    -13.16368    -12.69709      3.43688         0.000541      0.001805      0.000466
    -10.73198     -6.47010     -0.23428         0.000860     -0.000041     -0.000822
     -5.57181    -10.23819      4.51839         0.001503      0.001515      0.001559
     -4.70808    -16.72341      5.99049         0.000893      0.001022     -0.000521
    -10.47620    -12.86165      9.38961         0.000328     -0.000267     -0.000137
     -2.23764     -3.22817      1.52349         0.001978      0.002930      0.003347
     -4.38564     -7.98570      7.82184        -0.002247     -0.001354     -0.000641
     -7.26770     -4.13092      1.15244         0.004023      0.000990      0.002585
     -5.19400    -13.70585      5.84991         0.001464     -0.000920     -0.001489
     -7.56355    -12.79527      7.71860        -0.003485      0.001198     -0.000313
     -9.24659     -9.71917      9.52885        -0.001900      0.004452     -0.001134
    -10.97524     -9.41551      2.40737         0.002082     -0.000742     -0.001498
    -11.65384     -5.62327      4.04054        -0.005448      0.001244     -0.001036
    -10.54296    -12.28439     -0.66901        -0.005101     -0.008090      0.000080
 -----------------------------------------------------------------------------------
    total drift:                               -0.012607     -0.041573      0.017434
```

The levels, in eV, are:

```
on the mesh  k = 0.5000 0.5000 0.0000  highest filled 0.2409  lowest empty 3.5293
on the mesh  k = 0.5000 0.5000 0.5000  highest filled 0.2381  lowest empty 3.4980
```

The gap is 3.4980 − 0.2409 = 3.2571 eV.

Step 4:

```
point 1
DAV:  15    -0.105358367552E+04   -0.72795E-06   -0.99214E-06  4616   0.185E-02
   1 F= -.10535837E+04 E0= -.10535837E+04  d E =-.368686E-90
  in kB      -7.08657   -21.68642   -10.24777    -0.66861    -6.90323    -0.09099
  largest force 714.6 meV/Å
point 2
DAV:  29    -0.105377266681E+04    0.10612E-04   -0.42893E-05  4080   0.401E-02
   1 F= -.10537727E+04 E0= -.10537727E+04  d E =-.270091E-61
  in kB      -0.56247   -12.39313    -4.24558     0.38954    -6.50061     0.17121
  largest force 150.7 meV/Å
point 3
DAV:   5    -0.105379376927E+04   -0.31870E-05   -0.53551E-06  3168   0.304E-02
   1 F= -.10537938E+04 E0= -.10537938E+04  d E =-.649749E-50
  in kB      -0.60720   -12.55771    -4.23239     0.08848    -6.17085    -0.03644
  largest force 32.0 meV/Å
point 4
DAV:  15    -0.105379376746E+04   -0.17129E-05   -0.15245E-05  5680   0.176E-02
   1 F= -.10537938E+04 E0= -.10537938E+04  d E =-.438665E-63
  in kB      -0.61495   -12.56749    -4.23821     0.09073    -6.17170    -0.03655
  largest force 33.0 meV/Å
point 5
DAV:  22    -0.105380827033E+04   -0.18191E-05   -0.34767E-06  3736   0.100E-02
   1 F= -.10538083E+04 E0= -.10538083E+04  d E =-.215936E-47
  in kB      -0.51022   -12.21320    -4.00760     0.07754    -6.14125     0.01229
  largest force 18.6 meV/Å
point 6
DAV:  21    -0.105382671879E+04    0.18038E-05   -0.52920E-06  3592   0.104E-02
   1 F= -.10538267E+04 E0= -.10538267E+04  d E =-.231280E-47
  in kB      -0.58746   -11.91940    -4.24351     0.22783    -6.09498     0.09642
  largest force 46.0 meV/Å
point 7
DAV:  17    -0.105385094563E+04   -0.75021E-06   -0.49485E-06  3984   0.948E-03
   1 F= -.10538509E+04 E0= -.10538509E+04  d E =-.635067E-53
  in kB      -0.68636   -11.53399    -4.10562     0.11212    -5.88937     0.15341
  largest force 62.2 meV/Å
point 8
DAV:  14    -0.105387759008E+04    0.16984E-05   -0.19192E-05  5976   0.185E-02
   1 F= -.10538776E+04 E0= -.10538776E+04  d E =-.155500E-61
  in kB      -0.69038   -11.13639    -3.72263    -0.11136    -5.48987     0.10498
  largest force 89.3 meV/Å
point 9
DAV:  18    -0.105389607178E+04    0.10332E-05   -0.71686E-06  4080   0.142E-02
   1 F= -.10538961E+04 E0= -.10538961E+04  d E =-.146897E-71
  in kB      -0.77478   -10.67086    -3.28263    -0.33645    -4.93442     0.00237
  largest force 87.2 meV/Å
point 10
DAV:  16    -0.105389576946E+04    0.61545E-06   -0.43947E-06  3880   0.114E-02
   1 F= -.10538958E+04 E0= -.10538958E+04  d E =-.559188E-66
  in kB      -0.28649   -10.50952    -2.54849    -0.40612    -5.10985    -0.35220
  largest force 171.6 meV/Å
point 11
DAV:  13    -0.105389606836E+04    0.17708E-05   -0.21037E-05  6216   0.181E-02
   1 F= -.10538961E+04 E0= -.10538961E+04  d E =-.252153-104
  in kB      -0.82158   -10.72153    -3.28011    -0.35109    -4.93196    -0.00097
  largest force 89.6 meV/Å
point 12
DAV:  14    -0.105390946622E+04    0.20903E-05   -0.85731E-06  5328   0.119E-02
   1 F= -.10539095E+04 E0= -.10539095E+04  d E =-.124767E-93
  in kB      -0.56494   -10.36033    -3.48622     0.00399    -5.18645    -0.00252
  largest force 16.5 meV/Å
point 13
DAV:  15    -0.105391437098E+04    0.79514E-06   -0.45366E-06  3656   0.895E-03
   1 F= -.10539144E+04 E0= -.10539144E+04  d E =-.131595E-85
  in kB      -0.59965   -10.22671    -3.54840     0.04065    -5.15309     0.02653
  largest force 21.8 meV/Å
point 14
DAV:  13    -0.105391958019E+04    0.12611E-05   -0.13325E-05  6256   0.145E-02
   1 F= -.10539196E+04 E0= -.10539196E+04  d E =-.188574E-82
  in kB      -0.82411   -10.16638    -3.30888    -0.05663    -5.08444    -0.01419
  largest force 50.6 meV/Å
point 15
DAV:  13    -0.105392489129E+04    0.13063E-05   -0.68848E-06  4496   0.122E-02
   1 F= -.10539249E+04 E0= -.10539249E+04  d E =-.415141E-80
  in kB      -0.86807    -9.97123    -3.14388    -0.15094    -4.91811    -0.08600
  largest force 74.3 meV/Å
point 16
DAV:  14    -0.105393038447E+04    0.25293E-05   -0.14229E-05  5848   0.150E-02
   1 F= -.10539304E+04 E0= -.10539304E+04  d E =-.250858E-77
  in kB      -0.77860    -9.77013    -3.00996    -0.18049    -4.69505    -0.15456
  largest force 65.7 meV/Å
point 17
DAV:  13    -0.105393678477E+04   -0.13239E-05   -0.15847E-05  5976   0.162E-02
   1 F= -.10539368E+04 E0= -.10539368E+04  d E =-.373569E-82
  in kB      -0.71036    -9.58292    -2.87699    -0.21549    -4.56147    -0.20144
  largest force 63.2 meV/Å
point 18
DAV:  13    -0.105394694160E+04    0.64659E-06   -0.38263E-06  4344   0.101E-02
   1 F= -.10539469E+04 E0= -.10539469E+04  d E =-.652720E-88
  in kB      -0.65939    -9.45339    -3.00890    -0.12128    -4.59366    -0.11608
  largest force 68.5 meV/Å
point 19
DAV:  12    -0.105395631977E+04   -0.13357E-05   -0.22480E-05  7640   0.204E-02
   1 F= -.10539563E+04 E0= -.10539563E+04  d E =-.223249E-92
  in kB      -0.74242    -9.29689    -3.01493    -0.06278    -4.57657    -0.01827
  largest force 53.4 meV/Å
point 20
DAV:  13    -0.105396359293E+04    0.85352E-06   -0.36407E-06  4296   0.952E-03
   1 F= -.10539636E+04 E0= -.10539636E+04  d E =-.268214E-95
  in kB      -0.88935    -9.15209    -3.12844    -0.09877    -4.47513    -0.01388
  largest force 91.9 meV/Å
```

The last point's cell, positions and forces are:

```
  volume of cell :     1622.73
      direct lattice vectors                 reciprocal lattice vectors
   -11.411551450 -0.560946189 -0.101301012    -0.087621585  0.006873578 -0.039066536
    -0.656184791-14.385576079 -1.059331891     0.003628676 -0.066829090 -0.038709414
    -4.668345749 -5.733968787  9.461677767    -0.000531849 -0.007408611  0.100937321

 POSITION                                       TOTAL-FORCE (eV/Angst)
 -----------------------------------------------------------------------------------
    -12.50533    -12.32508      0.52733         0.016161      0.008816     -0.011854
     -8.43621    -12.05670      5.68309         0.011282     -0.028889      0.065394
     -5.14550     -2.23041      0.29634         0.002694     -0.008327     -0.000796
    -11.52736    -11.37730      3.60348         0.001372      0.001647      0.006186
     -5.17143    -12.63047      1.77245         0.000740      0.001035      0.005011
    -10.49446     -8.74417      7.05085         0.005623     -0.002441      0.000768
    -10.19499     -5.56866      2.20638         0.007943     -0.006043     -0.012160
     -8.42810    -10.75672      2.76909         0.001386      0.008432     -0.002280
    -11.07462     -8.32367      3.56816         0.005227     -0.008405     -0.003432
     -7.56083     -7.40822      4.78953         0.002187      0.002330     -0.002714
     -6.74756    -18.75874      6.61168         0.005989      0.003147      0.001078
    -11.30606    -15.92230      3.40954         0.001610      0.000350      0.001978
    -11.82511    -13.02380      6.29891        -0.003839      0.000002     -0.004212
    -13.20283    -10.18087      8.88121        -0.000121      0.001593     -0.004670
     -2.41331     -5.69727      1.68354         0.004027      0.000484      0.004024
     -2.04120     -1.13832      1.37347        -0.001480     -0.004774     -0.000194
     -3.23787     -9.58378      3.23316        -0.000462      0.006808      0.000446
     -5.84129     -8.55980      1.01260         0.004898      0.003142     -0.008729
    -14.54810     -7.30527      6.80723         0.001954     -0.002963     -0.006303
    -10.96343    -18.69341      7.27169        -0.001535     -0.001012     -0.003713
     -3.67595    -16.75706      3.86697        -0.004133     -0.000868     -0.003680
     -9.40569     -9.84410     -0.49265        -0.001249      0.002299      0.009781
     -6.42285     -9.84875      7.53439         0.007574      0.012522     -0.001598
     -5.98648     -4.01924      3.17317         0.001489      0.005299      0.001814
     -8.28239    -15.49696      5.57914         0.028735      0.024066      0.055615
     -8.95675    -14.44182      0.65512         0.002600     -0.000096     -0.002684
     -4.15039    -13.57844      5.99504        -0.065424     -0.038082     -0.014022
    -11.83853     -7.03750      8.52489        -0.002197     -0.001787     -0.000806
     -7.34594    -11.73321      0.70077        -0.001153      0.003320      0.004206
     -8.78697     -8.19279      2.16123        -0.005421     -0.006302     -0.018350
     -9.68211    -13.13395      3.61949         0.001870      0.004820      0.005623
     -9.47149     -9.88359      4.93538         0.004965     -0.008954     -0.001942
     -4.60519     -6.78801      3.85056         0.001771     -0.005191      0.004464
    -10.38560     -2.71605      1.57988         0.001325     -0.001506      0.002887
    -12.66474     -9.85244      5.58776        -0.005422     -0.003397      0.001331
    -12.92739    -16.28085      6.06877        -0.002800     -0.000523      0.000351
     -5.77281    -15.27346      1.60197         0.003713      0.002908     -0.007862
     -8.17761     -6.93779      7.88949         0.001819     -0.002467      0.002372
     -8.63756     -4.09830      5.24393         0.009339      0.017130      0.002617
     -3.75621    -11.22353     -0.32021        -0.002716      0.000211      0.001792
    -13.70591    -13.53025      2.88791        -0.002607     -0.001854      0.000217
    -11.00384     -6.79814     -0.41264         0.008636     -0.003692     -0.002616
     -6.02492    -11.13182      4.19474        -0.006148     -0.004630     -0.003596
     -5.24412    -17.64501      5.26804        -0.005906     -0.001815      0.000682
    -11.16291    -13.63434      8.38578         0.007778      0.004841      0.011469
     -2.30604     -3.41036      1.55062         0.001002      0.006147     -0.006253
     -4.76270     -8.30779      7.25419        -0.004157     -0.003452     -0.000563
     -7.27300     -4.35910      1.33019        -0.001808     -0.001366     -0.005735
     -6.13237    -14.71411      5.79373        -0.001706      0.019253      0.020262
     -8.13792    -13.08885      7.69214        -0.011481     -0.012115     -0.090354
     -9.66967    -10.13044      8.84861        -0.015238      0.022783      0.000802
    -12.01958    -10.01171      1.75131         0.006240     -0.009044     -0.003980
    -11.70555     -6.07824      3.91906        -0.005678      0.000934      0.000994
    -15.48936    -18.34765      8.37930        -0.009263      0.005673      0.012935
 -----------------------------------------------------------------------------------
    total drift:                               -0.002509      0.007175      0.002242
```

The levels, in eV, are:

```
on the mesh  k = 0.5000 0.5000 0.5000  highest filled 0.1990  lowest empty 3.4405
```

The gap is 3.4405 − 0.1990 = 3.2415 eV.

The table follows the longest of each kind of bond that the unstrained crystal has, which are the contacts within 1.2 times an atom's nearest distance and under 1 Å longer than the sum of the covalent radii, or else under 1.1 times that sum, counting only a cation's distances to anions. Together, the steps are:

| strain (%) | stress (GPa) | energy (meV/atom) | volume (Å³/atom) | space group | gap on the mesh (eV) | longest Au–Cl (Å) | longest Cs–Cl (Å) | longest Cs–F (Å) | longest K–Cl (Å) | longest K–F (Å) | longest Rb–Cl (Å) | longest Rb–F (Å) | longest Tl–Cl (Å) | longest Tl–F (Å) |
| --- | --- | --- | --- | --- | --- | --- | --- | --- | --- | --- | --- | --- | --- | --- |
| 0.00 | -0.014 | 0.00 | 28.721 | P1 | 3.343 | 2.302 | 3.703 | 3.157 | 3.349 | 2.750 | 3.553 | 3.052 | 2.856 | 2.813 |
| 4.00 | 0.471 | 1.64 | 29.086 | P1 | 3.391 | 2.301 | 3.976 | 3.134 | 3.313 | 2.770 | 3.621 | 3.054 | 2.878 | 2.756 |
| 8.16 | 0.764 | 6.04 | 29.482 | P1 | 3.322 | 2.299 | 4.489 | 3.965 | 3.415 | 2.805 | 4.197 | 2.942 | 2.925 | 2.815 |
| 12.50 | 1.132 | 12.93 | 30.019 | P1 | 3.257 | 2.296 | 5.082 | 4.522 | 3.836 | 2.853 | 4.304 | 3.028 | 2.973 | 2.888 |
| 17.13 | 1.089 | 19.50 | 30.050 | P1 | 3.241 | 2.303 | 6.030 | 5.158 | 5.127 | 2.978 | 5.183 | 3.055 | 3.166 | 3.807 |

At step 4 the atoms were still moving when the relaxation stopped, with a force of 92 meV/Å, so that row is no relaxed state. In the relaxed steps the other five stresses stay within 0.010 GPa of the unstrained cell's. The first step's rise in stress over its strain is 12.1 GPa, where the elastic tensor, calculated separately, gives 13.0 for a very small one. The work of a step is the mean of stress times volume at its two ends, times its logarithmic strain, summed over the components. Up to step 3 that comes to 13.0 meV per atom, against a rise in energy of 12.9.

The stress was at its highest in the last relaxed step, and the next step did not settle, so that stress, 1.13 GPa at a strain of 12.5%, is only a lower bound on this path's strength. By the last relaxed step a new bond has formed, Rb–F, from 4.17 Å at rest to 2.99, so the structure is rearranging and not only stretching. A contact that was no bond at rest counts as a new one once it comes from beyond 1.25 to within 1.15 times its atom's nearest distance at rest, or from beyond 1.5 to within 1.2, if it is then under 1 Å longer than the sum of the covalent radii.

### The shear on (0 −1 0) along [−1 0 0]

In Cartesian axes the plane's normal is (0.00, -0.88, -0.47), and the side that it faces slides along (-1.00, 0.00, 0.00). Each step adds a strain of 5.3% to the last cell.

Step 1:

```
point 1
DAV:  17    -0.105494297650E+04    0.21720E-05   -0.55306E-06  3960   0.173E-02
   1 F= -.10549430E+04 E0= -.10549430E+04  d E =-.675645E-26
  in kB      -0.39382    -0.40159    -0.53939    -2.43114    -0.00793    -1.21168
  largest force 16.4 meV/Å
point 2
DAV:  14    -0.105494510850E+04   -0.57158E-06   -0.20053E-06  3248   0.904E-03
   1 F= -.10549451E+04 E0= -.10549451E+04  d E =-.127606E-18
  in kB      -0.63388    -0.54579    -0.58120    -2.39349     0.04446    -1.24337
  largest force 15.9 meV/Å
point 3
DAV:  24    -0.105492928138E+04    0.82499E-06   -0.58557E-06  3968   0.961E-03
   1 F= -.10549293E+04 E0= -.10549293E+04  d E =-.210850E-35
  in kB      -1.23872    -1.05545    -0.98064    -2.26137     0.07750    -1.27912
  largest force 102.3 meV/Å
point 4
DAV:  23    -0.105494515302E+04   -0.70767E-06   -0.13384E-05  4664   0.107E-02
   1 F= -.10549452E+04 E0= -.10549452E+04  d E =-.255820E-39
  in kB      -0.59258    -0.52252    -0.56421    -2.36920     0.03060    -1.23093
  largest force 12.0 meV/Å
point 5
DAV:  10    -0.105494528294E+04   -0.14830E-05   -0.54691E-06  4128   0.104E-02
   1 F= -.10549453E+04 E0= -.10549453E+04  d E =-.215696E-38
  in kB      -0.64840    -0.58510    -0.61652    -2.36010     0.03272    -1.24394
  largest force 4.5 meV/Å
```

The last point's cell, positions and forces are:

```
  volume of cell :     1559.81
      direct lattice vectors                 reciprocal lattice vectors
   -11.534327977 -0.002397202  0.007207898    -0.086720199  0.003908124 -0.034663828
    -0.555995578-12.555755684 -0.024619261    -0.000009557 -0.079562453 -0.041754249
    -4.556401509 -5.647468374 10.762257549     0.000058058 -0.000184621  0.092845009

 POSITION                                       TOTAL-FORCE (eV/Angst)
 -----------------------------------------------------------------------------------
    -12.53474    -10.53839      2.09016        -0.000137     -0.000051      0.001069
     -8.37166    -10.41190      6.93636        -0.000572      0.000315     -0.001254
     -5.26727     -1.58445      0.38935         0.002597     -0.000455     -0.000478
    -11.49722     -9.96706      5.13455         0.000335      0.001223      0.000245
     -5.33142    -10.90237      2.93753         0.000054      0.000213      0.000187
    -10.61183     -8.07480      8.52475        -0.002152      0.000234     -0.001343
    -10.51841     -4.92720      2.63122        -0.000009     -0.001169     -0.000687
     -8.77359     -9.07852      3.87067        -0.001253      0.000337     -0.000165
    -10.23839     -5.88132      5.55890         0.000254     -0.002997     -0.000323
     -6.91464     -6.48041      6.30155        -0.000755      0.000386     -0.000330
     -6.63096    -15.91310      8.99103        -0.000588      0.001278      0.000977
    -11.60696    -14.39932      5.00114         0.001630      0.004089      0.000670
    -11.12017    -12.10945      8.16914        -0.001197      0.000367      0.003180
    -13.36927     -9.28623     10.33108        -0.000209      0.000755      0.001096
     -2.81505     -5.73897      1.66945        -0.000539     -0.001996      0.000326
     -2.17307     -1.20998      1.59683        -0.000689     -0.001439      0.000669
     -2.85690     -8.45175      4.46294        -0.000541     -0.000558      0.000978
     -6.18019     -7.19160      1.91394         0.000032     -0.000095      0.001017
    -14.16228     -5.96177      7.74059        -0.000086     -0.001031      0.000161
    -10.70452    -16.29820      9.64546        -0.000762     -0.000123     -0.000467
     -3.79627    -15.23319      5.44014        -0.000382     -0.001061      0.000038
     -9.94995     -9.14125      0.02349         0.000551     -0.000402      0.000111
     -5.80770     -8.92037      9.19403        -0.000957     -0.001141     -0.000344
     -6.63484     -3.84890      3.55046        -0.000055      0.000162      0.000070
     -7.32457    -13.32052      5.87189        -0.000251      0.001050     -0.001393
     -8.97689    -12.65879      2.00934         0.000208     -0.000342     -0.000921
    -14.89747    -11.84526      7.66004         0.000969     -0.000550      0.000366
    -11.85304     -6.33110      9.94391         0.000994      0.000502      0.001369
     -7.52171     -9.99522      1.75955        -0.000067      0.000228      0.000319
     -8.64399     -6.41481      3.60791         0.000533     -0.000939      0.000370
     -9.60398    -11.52895      4.86315        -0.000214      0.000583     -0.001177
     -9.54904     -8.28033      6.25246        -0.000479     -0.000632     -0.000251
     -4.26002     -5.68607      4.69473        -0.000610      0.000732     -0.000699
    -10.67672     -2.34538      1.93324         0.000315     -0.000007     -0.000669
    -12.85407     -9.11736      7.22797        -0.000432      0.000624     -0.000587
    -13.08056    -14.77021      7.91840        -0.000504      0.000582      0.000725
     -5.81812    -13.50706      2.92095        -0.001957      0.000888      0.001403
     -7.99825     -6.28539      9.36747         0.000844      0.001480      0.000463
     -8.64161     -3.60366      6.53305         0.000467     -0.000380     -0.000770
     -3.64207     -9.43618      1.22892         0.000152      0.001618      0.000067
     -2.28021    -11.81237      4.34290         0.000492      0.000894     -0.000370
    -11.27131     -6.05709      0.14672         0.000036     -0.000714     -0.000991
     -6.04910     -9.55050      5.33002        -0.000759      0.000463      0.000674
     -5.18206    -15.58897      7.24436         0.001027      0.001235     -0.000801
    -10.95611    -12.42404     10.43487        -0.000139      0.001609      0.004250
     -2.55881     -3.47109      1.61488         0.001276     -0.004124     -0.001225
     -4.26174     -7.39462      8.47307         0.000491     -0.001213     -0.002114
     -7.57577     -3.81455      1.47973        -0.000814      0.000418      0.001164
     -5.35192    -12.66291      6.87168         0.001647     -0.000435     -0.001266
     -7.89271    -11.82134      8.65906         0.000777      0.001461      0.001445
     -9.74490     -9.40898     10.31411         0.000568      0.001470      0.000288
    -11.52109     -8.61203      3.18266         0.001613     -0.001502     -0.000592
    -12.07868     -4.91647      4.46394        -0.001480     -0.001419     -0.003612
    -11.40994    -11.57517      0.21276         0.000722     -0.000419     -0.000871
 -----------------------------------------------------------------------------------
    total drift:                                0.010671     -0.003181     -0.008282
```

The levels, in eV, are:

```
on the mesh  k = 0.0000 0.0000 0.5000  highest filled 0.3072  lowest empty 3.7886
on the mesh  k = 0.5000 0.5000 0.5000  highest filled 0.2544  lowest empty 3.6569
```

The gap is 3.6569 − 0.3072 = 3.3497 eV.

Step 2:

```
point 1
DAV:  15    -0.105474676852E+04   -0.12631E-05   -0.17258E-05  5904   0.219E-02
   1 F= -.10547468E+04 E0= -.10547468E+04  d E =-.606990E-22
  in kB      -0.50587    -0.34287    -0.37199    -3.93068     0.03422    -2.02383
  largest force 31.7 meV/Å
point 2
DAV:  13    -0.105475273188E+04   -0.25817E-05   -0.18787E-05  5600   0.169E-02
   1 F= -.10547527E+04 E0= -.10547527E+04  d E =-.106936E-35
  in kB      -0.53259    -0.39044    -0.47754    -3.95950     0.05436    -2.07439
  largest force 14.1 meV/Å
point 3
DAV:  12    -0.105475329304E+04    0.57663E-06   -0.21669E-06  3648   0.774E-03
   1 F= -.10547533E+04 E0= -.10547533E+04  d E =-.133906E-29
  in kB      -0.60044    -0.50297    -0.56684    -3.89753     0.04417    -2.03845
  largest force 11.1 meV/Å
point 4
DAV:  13    -0.105475337403E+04    0.44326E-06   -0.68107E-06  4640   0.104E-02
   1 F= -.10547534E+04 E0= -.10547534E+04  d E =-.637226E-25
  in kB      -0.79834    -0.75842    -0.79082    -3.79282     0.03758    -1.95960
  largest force 16.8 meV/Å
point 5
DAV:  32    -0.105474397663E+04   -0.55821E-05   -0.26941E-05  3712   0.289E-02
   1 F= -.10547440E+04 E0= -.10547440E+04  d E =-.398364E-40
  in kB      -1.19865    -1.16509    -1.35111    -3.49717     0.03655    -1.72096
  largest force 48.4 meV/Å
point 6
DAV:  18    -0.105475337151E+04   -0.27673E-06   -0.39670E-06  3664   0.131E-02
   1 F= -.10547534E+04 E0= -.10547534E+04  d E =-.631938E-33
  in kB      -0.83793    -0.79530    -0.83503    -3.79166     0.03641    -1.96184
  largest force 17.2 meV/Å
point 7
DAV:   9    -0.105475382707E+04    0.12502E-05   -0.66894E-06  4016   0.107E-02
   1 F= -.10547538E+04 E0= -.10547538E+04  d E =-.443037E-28
  in kB      -1.36910    -1.24791    -1.17779    -3.85764     0.12850    -2.00458
  largest force 21.3 meV/Å
point 8
DAV:  13    -0.105475021365E+04   -0.25916E-05   -0.23632E-05  6056   0.188E-02
   1 F= -.10547502E+04 E0= -.10547502E+04  d E =-.203795E-28
  in kB       0.13121     0.36045     0.17803    -3.94799     0.01437    -2.11902
  largest force 32.7 meV/Å
point 9
DAV:  11    -0.105475366968E+04   -0.11583E-06   -0.37477E-06  3944   0.110E-02
   1 F= -.10547537E+04 E0= -.10547537E+04  d E =-.925020E-27
  in kB      -0.29903    -0.17982    -0.27743    -3.88327     0.03802    -2.02598
  largest force 11.7 meV/Å
point 10
DAV:  11    -0.105475334573E+04   -0.15700E-05   -0.70466E-06  4424   0.107E-02
   1 F= -.10547533E+04 E0= -.10547533E+04  d E =-.333696E-27
  in kB      -0.49334    -0.41091    -0.48179    -3.87612     0.01965    -2.03064
  largest force 8.6 meV/Å
point 11
DAV:  12    -0.105475208829E+04   -0.58825E-06   -0.69180E-06  4360   0.157E-02
   1 F= -.10547521E+04 E0= -.10547521E+04  d E =-.579964E-27
  in kB      -0.69093    -0.62497    -0.68590    -3.88663     0.02796    -2.02890
  largest force 13.1 meV/Å
point 12
DAV:  18    -0.105475207183E+04    0.22542E-05   -0.70898E-06  4096   0.176E-02
   1 F= -.10547521E+04 E0= -.10547521E+04  d E =-.541720E-42
  in kB      -0.78680    -0.73752    -0.80240    -3.87558     0.01759    -2.02921
  largest force 15.8 meV/Å
point 13
DAV:  16    -0.105475367252E+04    0.94313E-06   -0.17190E-05  5528   0.149E-02
   1 F= -.10547537E+04 E0= -.10547537E+04  d E =-.117221E-31
  in kB      -0.52230    -0.42510    -0.47474    -3.84929     0.05842    -2.02387
  largest force 21.1 meV/Å
point 14
DAV:  16    -0.105472705047E+04    0.19515E-05   -0.88173E-06  4576   0.149E-02
   1 F= -.10547271E+04 E0= -.10547271E+04  d E =-.166358E-27
  in kB      -0.18544     0.01863    -0.12378    -3.69931     0.09900    -2.01537
  largest force 90.9 meV/Å
point 15
DAV:  16    -0.105475293755E+04   -0.95803E-07   -0.17108E-05  6368   0.153E-02
   1 F= -.10547529E+04 E0= -.10547529E+04  d E =-.150445E-25
  in kB      -0.50732    -0.38231    -0.43677    -3.82329     0.05139    -1.99966
  largest force 10.3 meV/Å
```

The last point's cell, positions and forces are:

```
  volume of cell :     1574.67
      direct lattice vectors                 reciprocal lattice vectors
   -11.603042355 -0.004000382  0.010269550    -0.086215831  0.008051580 -0.032496642
    -1.157160882-12.583853267 -0.047830112    -0.000009433 -0.079308113 -0.041551745
    -4.585124655 -5.640635567 10.767090819     0.000082190 -0.000359986  0.092722010

 POSITION                                       TOTAL-FORCE (eV/Angst)
 -----------------------------------------------------------------------------------
    -13.11339    -10.48319      2.09854        -0.000440      0.000461     -0.000711
     -8.73281    -10.32227      7.03018         0.002247      0.004670      0.000132
     -5.30218     -1.63080      0.26824        -0.002357     -0.001434     -0.000939
    -11.89647     -9.93978      5.09046         0.004638      0.002179      0.000692
     -5.91467    -10.90647      2.91398        -0.007728      0.000097     -0.002973
    -11.06010     -8.18056      8.49165         0.001226      0.001187      0.000799
    -10.73206     -4.92472      2.61792         0.003221     -0.000466      0.001500
     -9.05278     -8.97012      3.92834         0.006149     -0.000434      0.003846
    -10.37052     -5.70671      5.62138         0.000915     -0.001907      0.001296
     -7.10381     -6.44959      6.33166         0.000531      0.000318      0.002632
     -7.24769    -15.90573      9.03857        -0.003522      0.004612     -0.000481
    -12.39385    -14.67888      4.94000         0.002757      0.001918     -0.003090
    -11.42012    -12.36682      7.76629        -0.008050     -0.000539      0.002162
    -13.56858     -9.38312     10.38927         0.004051     -0.001931     -0.001465
     -3.14372     -5.75500      1.66937         0.001385     -0.000970     -0.005253
     -2.20062     -1.27529      1.69036         0.000152      0.002101     -0.002528
     -3.24194     -8.53775      4.49920        -0.001376      0.004504     -0.001772
     -6.68028     -7.13406      1.55046        -0.001947      0.003269      0.009337
    -14.36236     -6.05121      7.80833        -0.002540      0.000679     -0.001889
    -11.32517    -16.35641      9.67114         0.000334     -0.000939      0.003488
     -4.39560    -15.29243      5.49690        -0.000977     -0.002513     -0.003331
    -10.53169     -9.20593     -0.00262         0.001264     -0.003777     -0.001563
     -6.01412     -8.94579      9.20172        -0.003169     -0.001327     -0.001352
     -6.69495     -3.80671      3.55067        -0.002243      0.003136      0.001138
     -7.77224    -13.30618      5.82841         0.005134      0.000392      0.000600
     -9.62239    -12.63020      2.02893        -0.000728      0.001575      0.000183
    -15.39260    -11.90872      7.65623         0.006952     -0.001305      0.003565
    -11.97998     -6.31944      9.95292         0.001397     -0.000735     -0.000267
     -8.05739     -9.95926      1.73560         0.000386     -0.000977      0.002175
     -8.84644     -6.34106      3.64824         0.002757     -0.000927      0.001358
     -9.88627    -11.32802      4.87118         0.000722      0.000461     -0.000834
     -9.87661     -8.15015      6.28315         0.002385     -0.001085      0.001709
     -4.38741     -5.66555      4.80280         0.001889     -0.000389      0.004335
    -10.76053     -2.33733      1.91976         0.000276     -0.000091     -0.002396
    -13.23234     -9.28532      7.25668         0.000334      0.001403     -0.000114
    -13.68351    -14.85549      7.91498        -0.000528      0.001255      0.002770
     -6.44806    -13.51058      2.79905        -0.002647      0.000184     -0.000825
     -7.95715     -6.22180      9.45621        -0.001729      0.000884      0.000778
     -8.67206     -3.47758      6.57882         0.001175     -0.002227      0.000069
     -4.16357     -9.44944      1.27042        -0.002043      0.001818     -0.000588
    -14.22307    -11.88045      4.36550        -0.001675      0.000690      0.000808
    -11.60506     -6.03539      0.18872         0.001069      0.000100     -0.001137
     -6.40691     -9.55688      5.37187        -0.002727      0.000067      0.001131
     -5.78026    -15.61432      7.30511        -0.001735     -0.001404     -0.000479
    -11.31390    -12.52976     10.04490        -0.010050     -0.002116     -0.000874
     -2.70662     -3.51475      1.67844         0.004214     -0.000843     -0.002854
     -4.42341     -7.45427      8.51514        -0.003702      0.000274     -0.002347
     -7.70010     -3.81228      1.51078         0.000733     -0.000533     -0.001299
     -5.79064    -12.69159      6.85071        -0.001848     -0.003475     -0.001489
     -8.23913    -11.86182      8.65733         0.002232     -0.006201      0.000146
    -10.02191     -9.45376     10.20761         0.001368     -0.002170     -0.001147
    -12.07864     -8.56014      3.18515         0.002653      0.001424     -0.000409
    -12.26574     -4.91555      4.47959         0.002396      0.001711     -0.002110
    -12.03659    -11.58065      0.23521        -0.003179     -0.000654     -0.000135
 -----------------------------------------------------------------------------------
    total drift:                                0.004218      0.003088     -0.010081
```

The levels, in eV, are:

```
on the mesh  k = 0.0000 0.0000 0.5000  highest filled 0.2978  lowest empty 3.6827
on the mesh  k = 0.0000 0.5000 0.5000  highest filled 0.1914  lowest empty 3.6600
```

The gap is 3.6600 − 0.2978 = 3.3622 eV.

Step 3:

```
point 1
DAV:  15    -0.105448737732E+04   -0.10486E-05   -0.16185E-05  5672   0.204E-02
   1 F= -.10544874E+04 E0= -.10544874E+04  d E =-.285464E-21
  in kB      -0.24113    -0.01548    -0.02241    -5.38200     0.05494    -2.75314
  largest force 32.0 meV/Å
point 2
DAV:  14    -0.105449508794E+04    0.25630E-06   -0.38018E-06  3520   0.111E-02
   1 F= -.10544951E+04 E0= -.10544951E+04  d E =-.737466E-13
  in kB      -0.69326    -0.55465    -0.61935    -5.17007     0.04499    -2.69386
  largest force 23.0 meV/Å
point 3
DAV:  17    -0.105449393558E+04    0.46430E-06   -0.40071E-06  4168   0.112E-02
   1 F= -.10544939E+04 E0= -.10544939E+04  d E =-.175636E-11
  in kB      -0.74263    -0.72233    -0.82725    -4.68934     0.08817    -2.42812
  largest force 80.9 meV/Å
point 4
DAV:  14    -0.105449588537E+04    0.25156E-05   -0.21286E-05  6768   0.174E-02
   1 F= -.10544959E+04 E0= -.10544959E+04  d E =-.202119-124
  in kB      -0.60364    -0.56476    -0.62118    -5.05465     0.04528    -2.65253
  largest force 19.0 meV/Å
point 5
DAV:  15    -0.105449588217E+04   -0.12208E-05   -0.18763E-05  6136   0.225E-02
   1 F= -.10544959E+04 E0= -.10544959E+04  d E =-.469628E-27
  in kB      -0.62574    -0.58523    -0.63206    -5.05622     0.04384    -2.65160
  largest force 10.7 meV/Å
point 6
DAV:  13    -0.105449750006E+04    0.10035E-05   -0.34071E-06  3640   0.998E-03
   1 F= -.10544975E+04 E0= -.10544975E+04  d E =-.139388E-15
  in kB      -0.60707    -0.49431    -0.53990    -4.98182     0.05095    -2.60889
  largest force 3.7 meV/Å
```

The last point's cell, positions and forces are:

```
  volume of cell :     1591.85
      direct lattice vectors                 reciprocal lattice vectors
   -11.649771413 -0.004228254  0.010672370    -0.085870871  0.012135682 -0.030424426
    -1.758975083-12.682451081 -0.094183437    -0.000009330 -0.078541098 -0.041301849
    -4.601696004 -5.645226630 10.736207946     0.000085278 -0.000701066  0.092810679

 POSITION                                       TOTAL-FORCE (eV/Angst)
 -----------------------------------------------------------------------------------
    -13.70170    -10.48523      2.02640        -0.001407     -0.000848     -0.001312
     -9.08632    -10.36679      7.07142        -0.000802      0.000205     -0.001307
     -5.36283     -1.65640      0.15018         0.000284     -0.000129     -0.001179
    -12.30818    -10.06977      4.94611         0.002009      0.000129     -0.000242
     -6.55690    -10.95905      2.87062        -0.001113      0.001471     -0.001152
    -11.37743     -8.22629      8.42138         0.001450     -0.000083     -0.000240
    -10.86067     -4.93131      2.59591        -0.000529     -0.000548      0.002434
     -9.30842     -8.89907      3.96287         0.000400      0.000960     -0.000755
    -10.47056     -5.63768      5.65321        -0.000188     -0.001518      0.000163
     -7.23015     -6.46185      6.34339        -0.003177     -0.000270      0.000287
     -7.92055    -15.93897      9.03264        -0.001464     -0.002003      0.001003
    -13.08734    -14.93659      4.85550         0.000913     -0.000617     -0.000043
    -11.83000    -12.53255      7.45344         0.000519     -0.000201      0.002487
    -13.73095     -9.48708     10.36520         0.002195     -0.001101     -0.000515
     -3.39549     -5.76069      1.65014        -0.000024     -0.001337      0.000870
     -2.22728     -1.33105      1.78159        -0.001160     -0.002110     -0.001866
     -3.61216     -8.62964      4.50279        -0.000733     -0.000487      0.001623
     -7.17321     -7.13780      1.27284         0.001361     -0.000854     -0.000869
    -14.61581     -6.24179      7.86578        -0.000026     -0.000366      0.002145
    -11.93727    -16.46293      9.63323         0.000591     -0.000457     -0.000564
     -4.92350    -15.49645      5.59680        -0.001048      0.000188      0.000940
    -15.72411    -14.93849     10.66027         0.001380     -0.001383     -0.000460
     -6.32434     -9.06283      9.15450        -0.002520      0.000315     -0.002634
     -6.73272     -3.78443      3.49994        -0.001741      0.001219     -0.000289
     -8.21401    -13.41736      5.75601        -0.001849      0.000150     -0.000599
    -10.27538    -12.64060      1.99773         0.000652      0.000392     -0.000355
    -15.87675    -11.98860      7.56836         0.000549      0.000214      0.000356
    -12.08578     -6.29622      9.89651        -0.001136     -0.000107     -0.000081
     -8.62302     -9.95175      1.68613        -0.001932      0.000689     -0.001142
     -8.97593     -6.29774      3.67236         0.000469     -0.000300      0.001008
    -10.15929    -11.24052      4.83431         0.000008      0.000551     -0.001768
    -10.04559     -8.07012      6.32214         0.002742      0.000565      0.000762
     -4.48361     -5.66425      4.87023        -0.000374     -0.000642      0.001329
    -10.80885     -2.32951      1.89983         0.000146      0.000649     -0.000433
    -13.50420     -9.41243      7.20671         0.001177     -0.002033      0.000068
    -14.21702    -14.91109      7.86684         0.001571      0.001576      0.000879
     -7.10725    -13.56206      2.64086        -0.001699      0.001330     -0.001835
     -7.94108     -6.17114      9.50974        -0.000753      0.000366     -0.001178
    -10.44038    -16.10303      6.46900         0.000317      0.000041      0.000761
     -4.71614     -9.50405      1.31611        -0.001709      0.000668      0.000293
    -14.56179    -11.97805      4.32735         0.002730      0.000689     -0.000508
    -11.84390     -6.02948      0.20710         0.001795     -0.000129      0.000270
     -6.73395     -9.63296      5.39354        -0.000560      0.000943      0.000327
     -6.36934    -15.72972      7.36324         0.000534      0.000955      0.002932
    -11.74471    -12.61755      9.73232         0.000157     -0.000303     -0.001383
     -2.82542     -3.54968      1.72584         0.000272     -0.001187      0.000837
     -4.66449     -7.62579      8.51786         0.000863     -0.001545      0.000231
     -7.79677     -3.84210      1.48891         0.000881      0.000819     -0.000797
     -6.22030    -12.81188      6.77065        -0.001104      0.001661      0.002473
     -8.62562    -12.03198      8.61567         0.001403      0.000660      0.000006
    -10.21987     -9.48301     10.07130         0.000653     -0.000571     -0.000609
    -12.58531     -8.60468      3.12297        -0.001549      0.000368     -0.001249
    -12.38558     -4.97022      4.46181         0.001813      0.002042      0.000021
    -12.66737    -11.63208      0.18397        -0.001237      0.001316      0.000863
 -----------------------------------------------------------------------------------
    total drift:                                0.000440      0.001236     -0.004043
```

The levels, in eV, are:

```
on the mesh  k = 0.0000 0.0000 0.5000  highest filled 0.2764  lowest empty 3.5575
on the mesh  k = 0.0000 0.5000 0.5000  highest filled 0.2004  lowest empty 3.5480
```

The gap is 3.5480 − 0.2764 = 3.2716 eV.

Step 4:

```
point 1
DAV:  15    -0.105400843858E+04   -0.11712E-05   -0.13668E-05  5296   0.180E-02
   1 F= -.10540084E+04 E0= -.10540084E+04  d E =-.555866E-26
  in kB      -2.16321    -1.35448     0.09897   -11.20018     0.28037    -6.16526
  largest force 492.0 meV/Å
point 2
DAV:  17    -0.105415853672E+04    0.77690E-06   -0.19817E-05  6160   0.174E-02
   1 F= -.10541585E+04 E0= -.10541585E+04  d E =-.109883E-13
  in kB       0.21709     0.39339    -0.24903    -6.44277     0.22159    -3.45653
  largest force 93.9 meV/Å
point 3
DAV:  18    -0.105416431918E+04    0.12153E-05   -0.79875E-06  4184   0.959E-03
   1 F= -.10541643E+04 E0= -.10541643E+04  d E =-.969145-116
  in kB      -0.74125    -0.60704    -0.71887    -6.68117     0.02808    -3.45810
  largest force 50.2 meV/Å
point 4
DAV:  19    -0.105417383566E+04   -0.20120E-05   -0.20628E-06  3280   0.878E-03
   1 F= -.10541738E+04 E0= -.10541738E+04  d E =-.928580-106
  in kB      -1.56427    -1.17259    -1.08831    -6.39776    -0.01421    -3.24285
  largest force 130.8 meV/Å
point 5
DAV:  16    -0.105417163246E+04    0.22097E-05   -0.19226E-05  5984   0.169E-02
   1 F= -.10541716E+04 E0= -.10541716E+04  d E =-.182837E-99
  in kB      -0.81380    -0.69380    -0.72754    -6.59475     0.03837    -3.44512
  largest force 32.6 meV/Å
point 6
DAV:  15    -0.105417163034E+04   -0.14779E-05   -0.12638E-05  5360   0.197E-02
   1 F= -.10541716E+04 E0= -.10541716E+04  d E =-.551812E-22
  in kB      -0.88237    -0.75773    -0.79410    -6.58808     0.03935    -3.44958
  largest force 32.3 meV/Å
point 7
DAV:  21    -0.105418333177E+04    0.61850E-06   -0.46401E-06  4448   0.107E-02
   1 F= -.10541833E+04 E0= -.10541833E+04  d E =-.113116E-10
  in kB      -0.62744    -0.45334    -0.63378    -5.92054     0.06526    -3.12050
  largest force 20.6 meV/Å
point 8
DAV:  14    -0.105418782049E+04   -0.23654E-07   -0.32139E-06  3696   0.872E-03
   1 F= -.10541878E+04 E0= -.10541878E+04  d E =-.458889-118
  in kB      -0.65267    -0.54210    -0.62050    -5.84497     0.04534    -3.02479
  largest force 32.2 meV/Å
point 9
DAV:  19    -0.105419484564E+04    0.57890E-06   -0.20437E-05  6640   0.145E-02
   1 F= -.10541948E+04 E0= -.10541948E+04  d E =-.615426-110
  in kB      -0.76534    -0.59120    -0.66369    -5.61945     0.04719    -2.80975
  largest force 57.1 meV/Å
point 10
DAV:  14    -0.105420012559E+04    0.47265E-06   -0.51951E-06  4312   0.957E-03
   1 F= -.10542001E+04 E0= -.10542001E+04  d E =-.963875-111
  in kB      -1.01248    -0.82564    -0.88348    -5.38956     0.06175    -2.65122
  largest force 58.9 meV/Å
point 11
DAV:  17    -0.105420758095E+04    0.11138E-05   -0.32266E-06  4072   0.119E-02
   1 F= -.10542076E+04 E0= -.10542076E+04  d E =-.133208-118
  in kB      -0.77820    -0.62184    -0.54154    -5.04628     0.08621    -2.65575
  largest force 47.3 meV/Å
point 12
DAV:  20    -0.105421907015E+04   -0.16328E-05   -0.21118E-05  6968   0.158E-02
   1 F= -.10542191E+04 E0= -.10542191E+04  d E =-.181935-122
  in kB      -0.97120    -0.62572    -0.73037    -4.60016     0.01832    -2.29505
  largest force 50.8 meV/Å
point 13
DAV:  17    -0.105423003401E+04   -0.26875E-05   -0.18282E-05  6136   0.211E-02
   1 F= -.10542300E+04 E0= -.10542300E+04  d E =-.485444-118
  in kB      -0.69092    -0.85001    -0.91998    -3.99705     0.06092    -2.23907
  largest force 122.2 meV/Å
point 14
DAV:  15    -0.105423308309E+04   -0.88723E-06   -0.74224E-06  4512   0.112E-02
   1 F= -.10542331E+04 E0= -.10542331E+04  d E =-.135513-115
  in kB      -0.83722    -0.47182    -0.85788    -3.69769    -0.01614    -1.88285
  largest force 87.6 meV/Å
point 15
DAV:  13    -0.105424080720E+04    0.14230E-05   -0.12222E-05  4704   0.170E-02
   1 F= -.10542408E+04 E0= -.10542408E+04  d E =-.155001-115
  in kB      -1.10494    -0.41525    -0.79735    -3.89107     0.09353    -1.78870
  largest force 103.5 meV/Å
point 16
DAV:  14    -0.105424080360E+04    0.19693E-05   -0.12754E-05  5216   0.160E-02
   1 F= -.10542408E+04 E0= -.10542408E+04  d E =-.342706E-18
  in kB      -1.08435    -0.40104    -0.77935    -3.89260     0.09335    -1.78778
  largest force 104.7 meV/Å
point 17
DAV:  14    -0.105425276948E+04   -0.47911E-06   -0.43115E-06  4088   0.120E-02
   1 F= -.10542528E+04 E0= -.10542528E+04  d E =-.410972-115
  in kB      -0.65753    -0.45818    -0.70886    -3.91132     0.00803    -2.10470
  largest force 22.9 meV/Å
point 18
DAV:  13    -0.105425606976E+04    0.67490E-06   -0.76176E-06  4464   0.144E-02
   1 F= -.10542561E+04 E0= -.10542561E+04  d E =-.130905-111
  in kB      -0.51643    -0.51613    -0.70627    -3.95865    -0.00462    -2.15570
  largest force 21.3 meV/Å
point 19
DAV:  16    -0.105425787067E+04    0.79326E-06   -0.28248E-06  3472   0.129E-02
   1 F= -.10542579E+04 E0= -.10542579E+04  d E =-.102557-110
  in kB      -0.55247    -0.47127    -0.99325    -4.07042    -0.02859    -2.24306
  largest force 43.9 meV/Å
point 20
DAV:  13    -0.105425781483E+04    0.75326E-06   -0.24607E-05  6184   0.210E-02
   1 F= -.10542578E+04 E0= -.10542578E+04  d E =-.263171-108
  in kB      -0.58552    -0.60740    -0.55167    -4.04298     0.04734    -2.08679
  largest force 9.3 meV/Å
```

The last point's cell, positions and forces are:

```
  volume of cell :     1607.85
      direct lattice vectors                 reciprocal lattice vectors
   -11.647444819 -0.034078296  0.066373657    -0.086068269  0.016220275 -0.028967118
    -2.390629617-12.913996804 -0.128118532    -0.000010116 -0.077023542 -0.041321407
    -4.665007657 -5.717786649 10.659157246     0.000535818 -0.001026792  0.093499757

 POSITION                                       TOTAL-FORCE (eV/Angst)
 -----------------------------------------------------------------------------------
    -14.22603    -10.53520      1.97004         0.003512     -0.001867     -0.000619
     -9.38553    -10.58423      6.96588        -0.002720      0.002006      0.003290
     -5.45356     -1.74240      0.04875         0.001460      0.002622      0.002260
    -12.31080    -10.01828      4.85080         0.002211      0.002166      0.001195
     -7.72327    -11.30166      3.10262        -0.004069     -0.002165      0.003961
    -11.64092     -8.36619      8.31737        -0.002974      0.002135      0.003520
    -11.03338     -5.01908      2.57204        -0.001045     -0.002001     -0.004340
     -9.47725     -8.83809      3.86625         0.000364     -0.000744     -0.001484
    -10.55461     -5.73639      5.62909         0.000307      0.000143      0.001032
     -7.36631     -6.57420      6.32197        -0.000621     -0.001818      0.002158
     -9.05651    -15.92436      9.09717        -0.002005      0.001736      0.003816
    -13.93277    -15.37002      4.80908         0.000883     -0.000181      0.000495
    -12.11680    -12.77824      7.21654        -0.001663     -0.000669     -0.000226
    -13.91788     -9.77146     10.29661        -0.001230     -0.005606      0.001348
     -3.49393     -5.39537      1.75457        -0.001946     -0.002140      0.000403
     -4.65341    -13.89516      1.76943         0.002027      0.001035     -0.000316
     -3.91210     -8.84888      4.48312        -0.000364     -0.001329      0.002662
     -7.36441     -7.38374      1.10923         0.003845      0.003138      0.005307
    -14.99569     -6.76232      8.06587         0.002659      0.001335      0.000029
    -12.68733    -16.85000      9.65498         0.000190      0.001663     -0.000123
     -5.43875    -16.24356      6.32104         0.007273      0.000847     -0.002739
    -16.40787    -15.05963     10.52287        -0.005526     -0.002263     -0.000845
     -6.92061     -9.35241      9.08345         0.001972      0.002681      0.000587
     -6.80059     -3.88731      3.46404        -0.000364      0.000723     -0.001912
     -8.69869    -13.90692      5.67786        -0.003010     -0.000934     -0.000565
    -11.12684    -12.81103      1.95112        -0.000985     -0.000274     -0.000260
    -16.36187    -12.22323      7.27034        -0.000129     -0.000886      0.000296
    -12.25949     -6.40526      9.77336         0.001216      0.002871      0.001529
     -9.29760     -9.98501      1.60076         0.001414     -0.000625     -0.003659
     -9.06953     -6.33859      3.62422        -0.001091      0.001654     -0.001965
    -10.12486    -11.30149      4.59467         0.001290     -0.002027     -0.000697
    -10.34181     -8.23249      6.18907         0.000883      0.001743      0.002376
     -4.58026     -5.77479      4.97512        -0.000466     -0.003310     -0.004260
    -10.92377     -2.41037      1.86091        -0.000191     -0.004563     -0.008094
    -13.67561     -9.65954      7.13465        -0.002627      0.004341      0.000656
    -14.62359    -14.95318      7.91684        -0.004740     -0.002730     -0.006764
     -7.96661    -13.85634      2.47718         0.001677     -0.002810      0.001406
     -8.07045     -6.24167      9.45095        -0.002454      0.001414      0.001420
     -8.78863     -3.51738      6.48600        -0.000383     -0.000024      0.000261
     -5.46376    -10.20834      1.65176         0.004275     -0.003599     -0.004024
    -14.25328    -12.14001      4.30010        -0.002206     -0.003244      0.000369
    -12.08756     -6.03991      0.16571        -0.000952     -0.001230     -0.000527
     -7.00836     -9.77699      5.45050         0.001159      0.001640      0.002864
     -7.19446    -16.05112      7.76595        -0.000303     -0.000762      0.001598
    -11.99768    -12.89641      9.49764         0.002012     -0.002788      0.004067
     -2.86985     -3.20516      1.84151         0.001102      0.004217      0.001452
     -5.11389     -8.05832      8.55259         0.003891      0.001655     -0.000768
     -7.89141     -3.99365      1.47101        -0.000436      0.000176     -0.001574
     -6.67691    -13.18769      6.52913        -0.000708     -0.002000     -0.000630
     -8.91268    -12.30090      8.49080        -0.002106      0.000040      0.004356
    -10.41599     -9.64950      9.90191         0.002832      0.005874      0.000234
    -13.01932     -8.64628      3.01010        -0.003470      0.002701     -0.003387
    -12.51195     -5.14153      4.47929        -0.001589     -0.000551     -0.002353
    -13.35689    -11.67850      0.04344         0.003918      0.002587     -0.002814
 -----------------------------------------------------------------------------------
    total drift:                               -0.001685      0.004110     -0.003735
```

The levels, in eV, are:

```
on the mesh  k = 0.5000 0.0000 0.5000  highest filled 0.2590  lowest empty 3.5615
on the mesh  k = 0.0000 0.0000 0.0000  highest filled 0.2138  lowest empty 3.5243
```

The gap is 3.5243 − 0.2590 = 3.2653 eV.

The table follows the longest of each kind of bond that the unstrained crystal has, which are the contacts within 1.2 times an atom's nearest distance and under 1 Å longer than the sum of the covalent radii, or else under 1.1 times that sum, counting only a cation's distances to anions. Together, the steps are:

| strain (%) | stress (GPa) | energy (meV/atom) | volume (Å³/atom) | space group | gap on the mesh (eV) | longest Au–Cl (Å) | longest Cs–Cl (Å) | longest Cs–F (Å) | longest K–Cl (Å) | longest K–F (Å) | longest Rb–Cl (Å) | longest Rb–F (Å) | longest Tl–Cl (Å) | longest Tl–F (Å) |
| --- | --- | --- | --- | --- | --- | --- | --- | --- | --- | --- | --- | --- | --- | --- |
| 0.00 | 0.002 | 0.00 | 28.721 | P1 | 3.343 | 2.302 | 3.703 | 3.157 | 3.349 | 2.750 | 3.553 | 3.052 | 2.856 | 2.813 |
| 5.34 | 0.267 | 1.32 | 28.885 | P1 | 3.350 | 2.307 | 3.814 | 3.127 | 3.503 | 2.809 | 3.700 | 3.278 | 2.845 | 2.870 |
| 10.75 | 0.431 | 4.88 | 29.161 | P1 | 3.362 | 2.313 | 3.853 | 3.115 | 4.186 | 2.950 | 4.242 | 3.794 | 2.821 | 3.143 |
| 16.18 | 0.562 | 9.62 | 29.479 | P1 | 3.272 | 2.318 | 3.984 | 3.035 | 4.715 | 3.318 | 4.727 | 4.149 | 2.815 | 3.396 |
| 21.58 | 0.455 | 14.05 | 29.775 | P1 | 3.265 | 2.309 | 5.201 | 3.080 | 5.577 | 2.976 | 5.028 | 4.307 | 2.846 | 3.649 |

In the relaxed steps the other five stresses stay within 0.017 GPa of the unstrained cell's. The first step's rise in stress over its strain is 5.0 GPa, where the elastic tensor, calculated separately, gives 5.0 for a very small one. The work of a step is the mean of stress times volume at its two ends, times its logarithmic strain, summed over the components. Up to step 3 that comes to 9.4 meV per atom, against a rise in energy of 9.6.

The highest stress is 0.56 GPa, at step 3, so the peak lies at a strain between 10.7 and 21.6%. If the curve bends downwards, no step rises by more than the one before it, so the peak is at most 2 × 0.562 − 0.431 = 0.69 GPa. The strength is then 0.56 to 0.69 GPa. At step 4 the bond that has stretched most in proportion, which need not be the longest, is K–Cl, from 3.35 Å at rest to 5.58. By the last relaxed step a new bond has formed, K–F, from 4.74 Å at rest to 2.83, so the structure is rearranging and not only stretching. A contact that was no bond at rest counts as a new one once it comes from beyond 1.25 to within 1.15 times its atom's nearest distance at rest, or from beyond 1.5 to within 1.2, if it is then under 1 Å longer than the sum of the covalent radii.

### All the loads

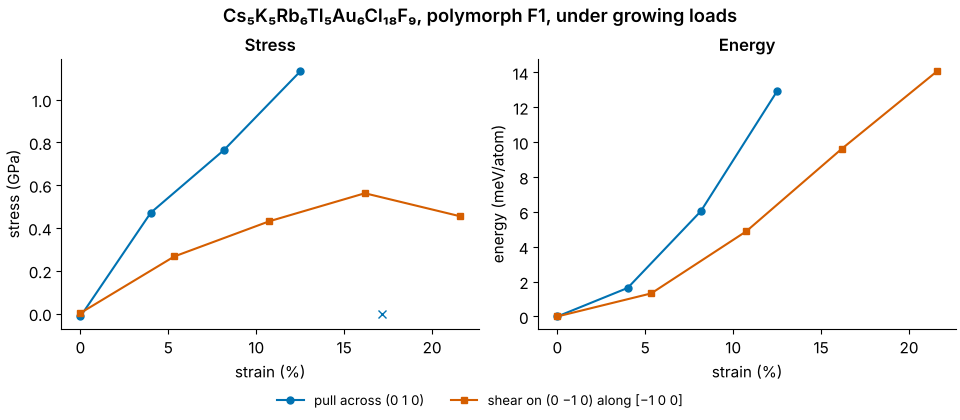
The stress (left) and the energy (right) of polymorph F1 along each load, with the other strains and the atoms relaxed at every step. A curve's peak, which lies near its highest point, is its ideal strength. A curve that ends without a peak gives only a lower bound on its strength. A cross at zero stress marks the strain of a further step, which isn't drawn since its atoms didn't settle.

In the pull across (0 1 0), the atoms were still moving when the last step stopped, with a force of 92 meV/Å. By then one Cs–F contact had come from 4.39 Å at rest to a bond's 3.72, so the structure may have been changing into another. These strengths are for a perfect crystal at 0 K, with its symmetry kept, and along these loads alone. The weakest direction may be another, and vibrations and flaws would lower them all. Their ranges come from the steps' size alone, and leave out the k-mesh and the functional's error.

## Vibrations at the zone centre, in DFT: polymorph F1 of Cs5K5Rb6Tl5Au6Cl18F9

Polymorph F1 of Cs5K5Rb6Tl5Au6Cl18F9 has several orderings, and each that is calculated stands for those nearest to it. At 300 K, ordering F1-176 (P1) stands for 93% of the polymorph. Orderings that stand for the other 7% weren't taken further.

### The relaxed cell

Frequencies are curvatures of the energy at its minimum, and a low one moves a lot with a small error in the structure. So the cell and the atoms were relaxed again with the settings that give the forces: r²SCAN+rVV10 in our DFT code, with projector-augmented waves up to 500 eV and a mesh of 2×2×2 k-points through Γ. All the runs here are without spin polarisation or spin–orbit coupling. Our DFT code's steps follow, between which the energy can also shift slightly as the basis follows the cell. The aim was forces under 0.004 eV/Å and stresses under 0.01 GPa.

| Step | Energy above the lowest (meV/atom) | Largest force component (eV/Å) | Pressure (GPa) |
| --- | --- | --- | --- |
| 1 | 0.077 | 0.0371 | -0.059 |
| 2 | 0.028 | 0.0178 | 0.026 |
| 3 | 0.015 | 0.0079 | 0.009 |
| 4 | 0.012 | 0.0078 | 0.001 |
| 5 | 0.006 | 0.0066 | 0.001 |
| 6 | 0.003 | 0.0049 | -0.002 |
| 7 | 0.001 | 0.0029 | 0.000 |
| 8 | 0.000 | 0.0023 | 0.000 |
| 9 | 0.000 | 0.0027 | -0.001 |
| 10 | 0.011 | 0.0027 | 0.000 |

The volume went from 28.748 to 28.674 Å³ per atom. The total energy at rest is -4053.2136 eV per atom, which compares only with runs of the same build and settings. The space group is P1 and the point group 1. The gap on this mesh is 3.32 eV. The primitive cell that it returned, averaged over that symmetry, has these vectors, as rows in Å. They fix the Cartesian axes x, y and z of every tensor below:

```
11.5157  -0.0067   0.0022
-0.0465  12.5621   0.0140
-4.5358  -5.6560  10.6965
```

| Atom | Fractional coordinates in the primitive cell |
| --- | --- |
| Rb1 | 0.81445 0.74075 0.43289 |
| Rb2 | 0.14489 0.88591 0.17530 |
| Rb3 | 0.17607 0.58464 0.66980 |
| Rb4 | 0.19766 0.15499 0.73566 |
| Rb5 | 0.64978 0.05345 0.28039 |
| Rb6 | 0.65532 0.89411 0.87240 |
| Cs1 | 0.48525 0.97584 0.60122 |
| Cs2 | 0.76341 0.30293 0.11547 |
| Cs3 | 0.00018 0.24296 0.40819 |
| Cs4 | 0.04673 0.51568 0.01025 |
| Cs5 | 0.70193 0.46691 0.49901 |
| Cl1 | 0.64822 0.75040 0.58869 |
| Cl2 | 0.79793 0.11463 0.83663 |
| Cl3 | 0.22487 0.06433 0.46527 |
| Cl4 | 0.36017 0.38996 0.76349 |
| Cl5 | 0.23107 0.69098 0.95692 |
| Cl6 | 0.83828 0.60836 0.15427 |
| Cl7 | 0.87179 0.97059 0.15336 |
| Cl8 | 0.94559 0.51824 0.41443 |
| Cl9 | 0.56181 0.50948 0.18222 |
| Cl10 | 0.06873 0.85452 0.71550 |
| Cl11 | 0.46970 0.10668 0.89413 |
| Cl12 | 0.91490 0.01557 0.50533 |
| Cl13 | 0.17516 0.27382 0.00226 |
| Cl14 | 0.85713 0.68272 0.86296 |
| Cl15 | 0.56445 0.84025 0.33084 |
| Cl16 | 0.61262 0.18531 0.54917 |
| Cl17 | 0.33754 0.07240 0.18481 |
| Cl18 | 0.02068 0.38009 0.71214 |
| Au1 | 0.85899 0.06392 0.67264 |
| Au2 | 0.45827 0.45432 0.97431 |
| Au3 | 0.84591 0.78885 0.15166 |
| Au4 | 0.95928 0.77257 0.78999 |
| Au5 | 0.40702 0.75745 0.13696 |
| Au6 | 0.81991 0.28063 0.63987 |
| F1 | 0.02279 0.24370 0.19256 |
| F2 | 0.55805 0.45725 0.64351 |
| F3 | 0.56441 0.89733 0.04306 |
| F4 | 0.22143 0.42034 0.47935 |
| F5 | 0.68147 0.26017 0.27716 |
| F6 | 0.41939 0.72042 0.79538 |
| F7 | 0.19799 0.71271 0.24453 |
| F8 | 0.40796 0.43511 0.35867 |
| F9 | 0.32227 0.74593 0.51036 |
| Tl1 | 0.65658 0.42088 0.80716 |
| Tl2 | 0.55352 0.69025 0.96697 |
| Tl3 | 0.14972 0.44364 0.29494 |
| Tl4 | 0.12503 0.78381 0.41181 |
| Tl5 | 0.05693 0.08508 0.01894 |
| K1 | 0.34402 0.91066 0.92441 |
| K2 | 0.44762 0.27699 0.16401 |
| K3 | 0.40006 0.63504 0.33268 |
| K4 | 0.37472 0.28081 0.44933 |
| K5 | 0.42817 0.59676 0.58332 |

### Displaced cells and force constants

Each atom that symmetry doesn't relate to an earlier one was moved by 0.015 Å, in as many directions as its site's symmetry needs, and in both senses unless symmetry turns one into the other. That takes 324 cells, where there would be 324 without symmetry. Our DFT code returned these energies in eV (at zero smearing) and forces along x, y and z in eV/Å, with the shifts in Å:

```
at rest; energy -218873.534736
Rb1 -0.00038 -0.00004 -0.00015
Rb2 0.00093 0.00016 0.00000
Rb3 -0.00016 -0.00034 -0.00029
Rb4 -0.00018 -0.00043 -0.00026
Rb5 0.00112 0.00073 -0.00132
Rb6 0.00036 0.00022 -0.00067
Cs1 0.00009 0.00038 0.00075
Cs2 -0.00008 -0.00038 0.00007
Cs3 -0.00032 -0.00002 0.00013
Cs4 0.00067 -0.00017 -0.00024
Cs5 -0.00017 -0.00083 -0.00041
Cl1 0.00021 0.00057 0.00060
Cl2 -0.00010 0.00000 0.00004
Cl3 -0.00038 -0.00050 0.00005
Cl4 0.00007 -0.00027 0.00071
Cl5 -0.00029 -0.00065 0.00086
Cl6 0.00034 -0.00014 0.00005
Cl7 -0.00024 0.00018 -0.00044
Cl8 0.00022 0.00004 -0.00008
Cl9 -0.00064 -0.00091 0.00019
Cl10 0.00025 0.00044 0.00014
Cl11 -0.00005 0.00024 0.00012
Cl12 0.00060 -0.00072 -0.00037
Cl13 0.00015 0.00048 0.00026
Cl14 -0.00005 0.00024 0.00047
Cl15 -0.00018 -0.00083 -0.00042
Cl16 -0.00168 0.00274 0.00265
Cl17 -0.00112 0.00008 -0.00070
Cl18 -0.00077 0.00087 -0.00019
Au1 -0.00001 0.00004 0.00061
Au2 0.00093 0.00039 -0.00005
Au3 0.00035 0.00010 0.00022
Au4 -0.00019 -0.00050 -0.00049
Au5 0.00027 0.00107 -0.00045
Au6 -0.00074 0.00006 0.00031
F1 -0.00043 0.00072 0.00004
F2 0.00003 -0.00121 -0.00005
F3 0.00007 -0.00121 0.00056
F4 0.00008 0.00033 0.00008
F5 0.00043 0.00008 -0.00019
F6 0.00024 0.00085 -0.00025
F7 -0.00095 -0.00007 0.00027
F8 0.00039 0.00050 0.00128
F9 -0.00004 -0.00051 0.00043
Tl1 0.00063 -0.00127 -0.00208
Tl2 -0.00056 0.00067 -0.00053
Tl3 0.00057 -0.00073 -0.00056
Tl4 -0.00023 0.00032 -0.00116
Tl5 0.00009 -0.00008 0.00051
K1 -0.00014 -0.00027 0.00039
K2 0.00015 0.00068 0.00038
K3 -0.00034 -0.00137 -0.00053
K4 0.00126 -0.00021 -0.00030
K5 -0.00005 0.00053 -0.00003

Rb1 moved by 0.01500 -0.00001 0.00000; energy -218873.534440
Rb1 -0.03906 0.00638 0.00313
Rb2 0.00160 0.00039 -0.00033
Rb3 0.00041 -0.00100 0.00065
Rb4 -0.00006 -0.00001 0.00017
Rb5 0.00063 0.00014 -0.00122
Rb6 0.00059 0.00027 -0.00152
Cs1 0.00170 -0.00026 0.00049
Cs2 -0.00072 -0.00067 -0.00055
Cs3 -0.00037 -0.00038 0.00021
Cs4 0.00114 -0.00021 -0.00076
Cs5 -0.00093 0.00110 -0.00033
Cl1 0.01035 0.00311 -0.00478
Cl2 0.00011 0.00020 0.00033
Cl3 -0.00107 -0.00153 -0.00028
Cl4 0.00004 -0.00009 0.00016
Cl5 -0.00081 -0.00057 0.00003
Cl6 0.00227 -0.00084 -0.00251
Cl7 -0.00015 -0.00029 -0.00025
Cl8 0.00536 -0.00789 -0.00050
Cl9 0.00040 -0.00021 0.00008
Cl10 0.00259 0.00080 0.00153
Cl11 -0.00024 0.00017 0.00013
Cl12 0.00226 0.00281 0.00022
Cl13 -0.00013 0.00036 0.00039
Cl14 0.00025 0.00019 0.00086
Cl15 0.00717 -0.00684 0.00194
Cl16 -0.00154 0.00284 0.00286
Cl17 -0.00148 0.00026 -0.00080
Cl18 -0.00058 0.00095 -0.00022
Au1 -0.00067 -0.00055 0.00056
Au2 0.00117 -0.00008 0.00098
Au3 0.00061 0.00126 -0.00012
Au4 -0.00154 -0.00099 -0.00059
Au5 0.00155 0.00106 0.00131
Au6 -0.00099 -0.00006 0.00029
F1 -0.00040 0.00092 0.00032
F2 -0.00012 -0.00162 0.00023
F3 0.00021 -0.00108 0.00047
F4 -0.00045 0.00058 -0.00023
F5 0.00108 0.00014 -0.00041
F6 -0.00030 0.00082 -0.00034
F7 -0.00365 0.00012 0.00248
F8 -0.00077 0.00003 0.00096
F9 -0.00333 0.00095 -0.00076
Tl1 0.00041 -0.00108 -0.00251
Tl2 -0.00092 0.00067 -0.00040
Tl3 0.00190 -0.00127 -0.00081
Tl4 0.01029 0.00074 -0.00234
Tl5 0.00015 0.00005 0.00038
K1 0.00019 -0.00048 0.00083
K2 0.00034 0.00103 0.00055
K3 0.00291 -0.00101 0.00019
K4 0.00164 -0.00014 -0.00021
K5 0.00102 0.00083 0.00006

Rb1 moved by -0.01500 0.00001 0.00000; energy -218873.534449
Rb1 0.03877 -0.00636 -0.00352
Rb2 0.00026 -0.00007 0.00033
Rb3 -0.00073 0.00032 -0.00123
Rb4 -0.00030 -0.00084 -0.00069
Rb5 0.00161 0.00133 -0.00142
Rb6 0.00013 0.00017 0.00020
Cs1 -0.00153 0.00102 0.00102
Cs2 0.00056 -0.00009 0.00070
Cs3 -0.00026 0.00034 0.00005
Cs4 0.00019 -0.00014 0.00027
Cs5 0.00061 -0.00278 -0.00049
Cl1 -0.01045 -0.00213 0.00637
Cl2 -0.00031 -0.00021 -0.00024
Cl3 0.00031 0.00051 0.00038
Cl4 0.00010 -0.00046 0.00126
Cl5 0.00023 -0.00073 0.00170
Cl6 -0.00157 0.00056 0.00251
Cl7 -0.00032 0.00065 -0.00064
Cl8 -0.00485 0.00771 0.00032
Cl9 -0.00170 -0.00163 0.00025
Cl10 -0.00206 0.00007 -0.00117
Cl11 0.00014 0.00030 0.00010
Cl12 -0.00108 -0.00424 -0.00095
Cl13 0.00043 0.00059 0.00014
Cl14 -0.00036 0.00028 0.00008
Cl15 -0.00784 0.00547 -0.00296
Cl16 -0.00183 0.00264 0.00243
Cl17 -0.00076 -0.00009 -0.00059
Cl18 -0.00095 0.00079 -0.00016
Au1 0.00067 0.00062 0.00065
Au2 0.00069 0.00085 -0.00108
Au3 0.00009 -0.00106 0.00056
Au4 0.00116 0.00000 -0.00039
Au5 -0.00104 0.00109 -0.00221
Au6 -0.00048 0.00018 0.00033
F1 -0.00045 0.00053 -0.00025
F2 0.00018 -0.00079 -0.00033
F3 -0.00007 -0.00134 0.00065
F4 0.00063 0.00008 0.00040
F5 -0.00022 0.00002 0.00002
F6 0.00077 0.00088 -0.00017
F7 0.00176 -0.00026 -0.00193
F8 0.00154 0.00097 0.00161
F9 0.00325 -0.00197 0.00163
Tl1 0.00084 -0.00146 -0.00164
Tl2 -0.00019 0.00066 -0.00065
Tl3 -0.00076 -0.00020 -0.00030
Tl4 -0.01044 -0.00004 -0.00001
Tl5 0.00003 -0.00020 0.00064
K1 -0.00048 -0.00005 -0.00004
K2 -0.00003 0.00032 0.00021
K3 -0.00363 -0.00174 -0.00127
K4 0.00087 -0.00029 -0.00039
K5 -0.00113 0.00023 -0.00011

Rb1 moved by -0.00006 0.01500 0.00002; energy -218873.534427
Rb1 0.00589 -0.04121 -0.00117
Rb2 0.00089 0.00029 -0.00017
Rb3 -0.00083 0.00009 -0.00147
Rb4 0.00047 -0.00028 0.00039
Rb5 0.00092 0.00230 -0.00189
Rb6 0.00042 0.00013 -0.00096
Cs1 -0.00047 0.00006 0.00107
Cs2 -0.00038 0.00043 0.00168
Cs3 -0.00029 0.00155 0.00001
Cs4 0.00066 -0.00032 -0.00008
Cs5 0.00207 0.00261 -0.00134
Cl1 0.00327 0.00255 -0.00113
Cl2 0.00048 0.00015 -0.00101
Cl3 -0.00054 -0.00057 0.00013
Cl4 0.00013 -0.00022 0.00038
Cl5 0.00004 -0.00073 0.00170
Cl6 0.00016 0.00094 0.00037
Cl7 -0.00044 -0.00001 -0.00015
Cl8 -0.00716 0.01414 0.00067
Cl9 -0.00019 0.00048 -0.00009
Cl10 0.00030 0.00137 0.00022
Cl11 -0.00009 0.00015 -0.00025
Cl12 0.00464 0.01191 0.00185
Cl13 0.00007 0.00038 -0.00039
Cl14 -0.00027 -0.00004 0.00100
Cl15 -0.00606 0.00386 -0.00215
Cl16 -0.00122 0.00221 0.00265
Cl17 -0.00106 -0.00030 -0.00066
Cl18 -0.00113 0.00012 -0.00023
Au1 -0.00170 0.00146 0.00394
Au2 0.00085 0.00007 0.00097
Au3 0.00084 -0.00008 -0.00072
Au4 -0.00039 -0.00021 -0.00085
Au5 -0.00038 0.00114 -0.00201
Au6 -0.00073 0.00084 0.00045
F1 -0.00027 0.00015 -0.00036
F2 -0.00034 -0.00184 0.00065
F3 -0.00001 -0.00122 0.00105
F4 0.00053 -0.00016 0.00014
F5 0.00029 -0.00135 -0.00083
F6 0.00047 0.00074 0.00028
F7 -0.00098 0.00018 0.00047
F8 0.00014 0.00033 0.00123
F9 -0.00077 0.00027 0.00002
Tl1 0.00031 -0.00086 -0.00217
Tl2 -0.00058 0.00060 -0.00135
Tl3 -0.00088 -0.00032 0.00019
Tl4 0.00145 -0.00100 -0.00103
Tl5 0.00023 -0.00009 0.00096
K1 -0.00028 -0.00015 0.00015
K2 0.00043 0.00113 0.00082
K3 0.00016 -0.00244 -0.00037
K4 0.00120 0.00037 -0.00031
K5 0.00013 0.00042 -0.00034

Rb1 moved by 0.00006 -0.01500 -0.00002; energy -218873.534429
Rb1 -0.00711 0.04102 0.00076
Rb2 0.00097 0.00002 0.00018
Rb3 0.00052 -0.00076 0.00089
Rb4 -0.00081 -0.00058 -0.00091
Rb5 0.00131 -0.00082 -0.00076
Rb6 0.00030 0.00031 -0.00038
Cs1 0.00065 0.00068 0.00044
Cs2 0.00022 -0.00119 -0.00156
Cs3 -0.00034 -0.00159 0.00026
Cs4 0.00068 -0.00002 -0.00039
Cs5 -0.00244 -0.00432 0.00054
Cl1 -0.00286 -0.00138 0.00234
Cl2 -0.00067 -0.00016 0.00109
Cl3 -0.00023 -0.00043 -0.00003
Cl4 0.00000 -0.00032 0.00104
Cl5 -0.00063 -0.00058 0.00003
Cl6 0.00049 -0.00121 -0.00025
Cl7 -0.00004 0.00036 -0.00073
Cl8 0.00814 -0.01482 -0.00089
Cl9 -0.00112 -0.00231 0.00042
Cl10 0.00019 -0.00049 0.00005
Cl11 -0.00002 0.00032 0.00049
Cl12 -0.00320 -0.01262 -0.00238
Cl13 0.00023 0.00057 0.00091
Cl14 0.00017 0.00051 -0.00006
Cl15 0.00549 -0.00544 0.00121
Cl16 -0.00214 0.00327 0.00264
Cl17 -0.00119 0.00047 -0.00073
Cl18 -0.00041 0.00162 -0.00014
Au1 0.00167 -0.00133 -0.00264
Au2 0.00102 0.00069 -0.00107
Au3 -0.00013 0.00028 0.00115
Au4 0.00001 -0.00078 -0.00012
Au5 0.00091 0.00101 0.00111
Au6 -0.00074 -0.00071 0.00016
F1 -0.00059 0.00130 0.00043
F2 0.00041 -0.00057 -0.00076
F3 0.00014 -0.00119 0.00007
F4 -0.00036 0.00082 0.00003
F5 0.00058 0.00151 0.00046
F6 0.00000 0.00096 -0.00079
F7 -0.00091 -0.00032 0.00006
F8 0.00064 0.00065 0.00134
F9 0.00068 -0.00129 0.00084
Tl1 0.00094 -0.00168 -0.00198
Tl2 -0.00053 0.00074 0.00029
Tl3 0.00202 -0.00114 -0.00131
Tl4 -0.00193 0.00163 -0.00129
Tl5 -0.00005 -0.00006 0.00006
K1 -0.00001 -0.00038 0.00063
K2 -0.00013 0.00022 -0.00006
K3 -0.00083 -0.00029 -0.00069
K4 0.00131 -0.00080 -0.00029
K5 -0.00023 0.00065 0.00028

Rb1 moved by -0.00527 -0.00657 0.01242; energy -218873.534532
Rb1 0.01340 0.01500 -0.01933
Rb2 0.00056 -0.00027 0.00040
Rb3 0.00049 -0.00093 -0.00013
Rb4 0.00003 -0.00013 -0.00048
Rb5 0.00145 -0.00017 -0.00140
Rb6 -0.00024 0.00004 0.00050
Cs1 -0.00075 0.00108 0.00042
Cs2 -0.00014 0.00031 0.00010
Cs3 -0.00026 -0.00050 -0.00006
Cs4 0.00020 0.00001 0.00037
Cs5 -0.00101 -0.00385 -0.00102
Cl1 -0.01026 -0.00275 0.00739
Cl2 -0.00009 -0.00039 -0.00023
Cl3 -0.00006 -0.00008 0.00030
Cl4 0.00001 -0.00030 0.00042
Cl5 -0.00064 -0.00035 0.00028
Cl6 -0.00262 0.00081 0.00594
Cl7 -0.00002 0.00123 -0.00078
Cl8 0.00130 -0.00275 0.00044
Cl9 -0.00067 -0.00102 0.00074
Cl10 0.00150 0.00006 0.00265
Cl11 -0.00005 0.00000 -0.00006
Cl12 -0.00101 -0.00495 -0.00056
Cl13 -0.00005 0.00005 0.00021
Cl14 0.00071 0.00125 -0.00069
Cl15 0.00265 -0.00297 0.00063
Cl16 -0.00151 0.00276 0.00267
Cl17 -0.00128 0.00034 -0.00088
Cl18 -0.00090 0.00094 -0.00029
Au1 0.00041 0.00153 0.00052
Au2 0.00096 0.00035 0.00044
Au3 -0.00026 -0.00221 0.00138
Au4 -0.00043 -0.00173 0.00076
Au5 0.00060 0.00079 0.00027
Au6 -0.00071 0.00023 0.00012
F1 -0.00010 0.00052 -0.00040
F2 0.00042 -0.00037 -0.00086
F3 -0.00013 -0.00067 0.00020
F4 0.00010 0.00045 0.00037
F5 0.00015 0.00056 0.00061
F6 -0.00003 0.00162 -0.00121
F7 -0.00030 -0.00026 -0.00016
F8 0.00093 0.00063 0.00181
F9 0.00215 -0.00175 0.00154
Tl1 0.00040 -0.00170 -0.00099
Tl2 0.00006 -0.00035 0.00067
Tl3 0.00066 -0.00044 -0.00083
Tl4 -0.00525 0.00093 -0.00218
Tl5 -0.00003 0.00026 0.00126
K1 0.00039 -0.00050 0.00087
K2 0.00024 0.00084 0.00013
K3 -0.00114 -0.00088 -0.00162
K4 0.00104 -0.00048 -0.00030
K5 -0.00084 0.00018 0.00004

Rb1 moved by 0.00527 0.00657 -0.01242; energy -218873.534533
Rb1 -0.01388 -0.01497 0.01898
Rb2 0.00131 0.00058 -0.00039
Rb3 -0.00081 0.00025 -0.00046
Rb4 -0.00038 -0.00072 -0.00005
Rb5 0.00078 0.00164 -0.00123
Rb6 0.00095 0.00041 -0.00184
Cs1 0.00093 -0.00032 0.00108
Cs2 -0.00002 -0.00107 0.00004
Cs3 -0.00038 0.00047 0.00032
Cs4 0.00114 -0.00036 -0.00085
Cs5 0.00067 0.00215 0.00019
Cl1 0.01007 0.00376 -0.00587
Cl2 -0.00010 0.00038 0.00032
Cl3 -0.00069 -0.00093 -0.00019
Cl4 0.00013 -0.00024 0.00100
Cl5 0.00005 -0.00095 0.00144
Cl6 0.00351 -0.00113 -0.00625
Cl7 -0.00045 -0.00089 -0.00010
Cl8 -0.00088 0.00290 -0.00062
Cl9 -0.00062 -0.00079 -0.00038
Cl10 -0.00093 0.00081 -0.00225
Cl11 -0.00005 0.00047 0.00030
Cl12 0.00221 0.00354 -0.00014
Cl13 0.00034 0.00090 0.00031
Cl14 -0.00082 -0.00078 0.00164
Cl15 -0.00303 0.00130 -0.00145
Cl16 -0.00185 0.00272 0.00263
Cl17 -0.00097 -0.00017 -0.00051
Cl18 -0.00063 0.00080 -0.00009
Au1 -0.00042 -0.00145 0.00070
Au2 0.00090 0.00041 -0.00054
Au3 0.00099 0.00246 -0.00099
Au4 0.00006 0.00073 -0.00169
Au5 -0.00007 0.00135 -0.00116
Au6 -0.00076 -0.00011 0.00049
F1 -0.00076 0.00092 0.00047
F2 -0.00035 -0.00204 0.00076
F3 0.00027 -0.00175 0.00092
F4 0.00007 0.00021 -0.00021
F5 0.00071 -0.00041 -0.00099
F6 0.00051 0.00008 0.00071
F7 -0.00159 0.00012 0.00068
F8 -0.00015 0.00037 0.00075
F9 -0.00224 0.00073 -0.00068
Tl1 0.00085 -0.00085 -0.00317
Tl2 -0.00118 0.00169 -0.00173
Tl3 0.00047 -0.00101 -0.00028
Tl4 0.00483 -0.00029 -0.00012
Tl5 0.00021 -0.00041 -0.00023
K1 -0.00068 -0.00004 -0.00009
K2 0.00007 0.00052 0.00063
K3 0.00045 -0.00186 0.00055
K4 0.00147 0.00005 -0.00030
K5 0.00074 0.00089 -0.00009

Rb2 moved by 0.01500 -0.00001 0.00000; energy -218873.534440
Rb1 0.00029 -0.00008 -0.00034
Rb2 -0.04037 -0.00042 0.00655
Rb3 -0.00020 -0.00032 -0.00099
Rb4 -0.00021 -0.00045 -0.00056
Rb5 0.00279 0.00091 -0.00136
Rb6 0.00095 0.00001 -0.00004
Cs1 -0.00014 0.00015 0.00151
Cs2 0.00025 -0.00043 0.00019
Cs3 -0.00002 -0.00113 -0.00081
Cs4 -0.00066 0.00015 0.00006
Cs5 0.00003 -0.00075 -0.00019
Cl1 0.00016 0.00076 0.00026
Cl2 -0.00002 -0.00009 0.00016
Cl3 0.00096 -0.00090 -0.00143
Cl4 -0.00011 -0.00027 0.00078
Cl5 0.00352 -0.00298 -0.00434
Cl6 -0.00001 -0.00110 -0.00022
Cl7 0.01000 -0.00501 0.00011
Cl8 0.00017 -0.00004 0.00005
Cl9 -0.00103 -0.00065 0.00015
Cl10 0.00048 0.00044 0.00032
Cl11 -0.00031 0.00015 0.00021
Cl12 0.00022 -0.00077 -0.00002
Cl13 0.00064 0.00078 0.00040
Cl14 0.00043 0.00031 -0.00040
Cl15 -0.00134 -0.00040 -0.00093
Cl16 -0.00201 0.00264 0.00232
Cl17 0.00904 0.00931 0.00031
Cl18 -0.00076 0.00091 -0.00007
Au1 0.00021 0.00006 0.00046
Au2 0.00096 0.00027 -0.00006
Au3 0.00788 0.00466 0.00068
Au4 -0.00066 -0.00101 -0.00025
Au5 0.00755 -0.00269 -0.00019
Au6 -0.00052 0.00007 0.00038
F1 0.00001 0.00124 -0.00032
F2 -0.00013 -0.00124 -0.00028
F3 -0.00150 -0.00133 0.00049
F4 0.00039 0.00035 0.00029
F5 -0.00019 0.00003 -0.00025
F6 -0.00009 0.00111 -0.00026
F7 0.00165 -0.00237 0.00074
F8 0.00060 0.00023 0.00111
F9 0.00127 -0.00081 0.00067
Tl1 0.00089 -0.00121 -0.00180
Tl2 0.00122 0.00057 -0.00040
Tl3 0.00012 -0.00068 -0.00065
Tl4 -0.00206 0.00223 -0.00253
Tl5 -0.00204 -0.00065 0.00054
K1 0.00098 0.00037 -0.00090
K2 0.00054 0.00131 0.00036
K3 -0.00057 -0.00220 -0.00006
K4 0.00082 0.00036 0.00052
K5 -0.00007 0.00064 -0.00002

Rb2 moved by -0.01500 0.00001 0.00000; energy -218873.534411
Rb1 -0.00105 0.00000 0.00005
Rb2 0.04250 0.00032 -0.00617
Rb3 -0.00012 -0.00036 0.00040
Rb4 -0.00014 -0.00041 0.00004
Rb5 -0.00055 0.00057 -0.00128
Rb6 -0.00024 0.00044 -0.00130
Cs1 0.00031 0.00061 0.00000
Cs2 -0.00041 -0.00033 -0.00004
Cs3 -0.00060 0.00110 0.00108
Cs4 0.00200 -0.00047 -0.00052
Cs5 -0.00036 -0.00091 -0.00063
Cl1 0.00027 0.00039 0.00094
Cl2 -0.00018 0.00008 -0.00008
Cl3 -0.00171 -0.00012 0.00150
Cl4 0.00024 -0.00028 0.00064
Cl5 -0.00400 0.00158 0.00586
Cl6 0.00068 0.00083 0.00031
Cl7 -0.01111 0.00567 -0.00105
Cl8 0.00025 0.00011 -0.00020
Cl9 -0.00025 -0.00116 0.00022
Cl10 0.00001 0.00043 -0.00003
Cl11 0.00020 0.00033 0.00002
Cl12 0.00098 -0.00067 -0.00073
Cl13 -0.00034 0.00017 0.00012
Cl14 -0.00055 0.00016 0.00133
Cl15 0.00098 -0.00126 0.00010
Cl16 -0.00135 0.00283 0.00298
Cl17 -0.01096 -0.00868 -0.00168
Cl18 -0.00078 0.00083 -0.00031
Au1 -0.00022 0.00002 0.00077
Au2 0.00091 0.00051 -0.00005
Au3 -0.00753 -0.00461 -0.00027
Au4 0.00028 0.00002 -0.00072
Au5 -0.00674 0.00468 -0.00076
Au6 -0.00096 0.00005 0.00024
F1 -0.00088 0.00020 0.00039
F2 0.00020 -0.00117 0.00018
F3 0.00163 -0.00109 0.00063
F4 -0.00023 0.00031 -0.00012
F5 0.00105 0.00012 -0.00013
F6 0.00057 0.00059 -0.00024
F7 -0.00359 0.00226 -0.00020
F8 0.00017 0.00076 0.00146
F9 -0.00135 -0.00021 0.00020
Tl1 0.00036 -0.00133 -0.00236
Tl2 -0.00234 0.00076 -0.00067
Tl3 0.00102 -0.00078 -0.00046
Tl4 0.00166 -0.00158 0.00018
Tl5 0.00222 0.00048 0.00049
K1 -0.00126 -0.00089 0.00167
K2 -0.00023 0.00005 0.00041
K3 -0.00013 -0.00054 -0.00101
K4 0.00169 -0.00079 -0.00112
K5 -0.00004 0.00042 -0.00004

Rb2 moved by -0.00006 0.01500 0.00002; energy -218873.534388
Rb1 -0.00016 0.00010 -0.00049
Rb2 0.00038 -0.04646 0.00214
Rb3 -0.00009 -0.00024 0.00004
Rb4 -0.00015 -0.00038 -0.00035
Rb5 0.00155 0.00004 -0.00118
Rb6 0.00008 -0.00011 -0.00104
Cs1 -0.00015 -0.00025 -0.00001
Cs2 -0.00027 0.00018 0.00009
Cs3 -0.00131 0.00085 0.00124
Cs4 0.00107 0.00426 0.00332
Cs5 -0.00017 -0.00057 -0.00019
Cl1 0.00038 0.00055 0.00092
Cl2 0.00062 -0.00065 0.00093
Cl3 -0.00056 0.00196 0.00214
Cl4 0.00002 -0.00041 0.00047
Cl5 -0.00236 0.00138 0.00398
Cl6 -0.00022 0.00009 -0.00003
Cl7 -0.00403 0.00272 -0.00069
Cl8 0.00009 -0.00055 -0.00012
Cl9 -0.00062 -0.00124 0.00007
Cl10 -0.00002 0.00055 0.00080
Cl11 -0.00025 0.00012 0.00041
Cl12 0.00047 -0.00048 -0.00020
Cl13 -0.00058 -0.00231 0.00018
Cl14 -0.00010 0.00110 0.00012
Cl15 0.00034 -0.00057 -0.00010
Cl16 -0.00189 0.00267 0.00228
Cl17 0.00795 0.00991 0.00038
Cl18 -0.00074 0.00073 -0.00073
Au1 0.00019 0.00015 0.00036
Au2 0.00099 0.00044 0.00007
Au3 0.00259 -0.00110 0.00027
Au4 -0.00047 -0.00071 -0.00034
Au5 -0.00368 0.00139 -0.00067
Au6 -0.00046 0.00023 0.00032
F1 0.00001 -0.00165 -0.00104
F2 -0.00005 -0.00129 -0.00057
F3 0.00009 -0.00015 0.00079
F4 0.00020 -0.00057 0.00011
F5 0.00020 -0.00022 -0.00036
F6 0.00012 0.00134 -0.00038
F7 -0.00518 0.01786 -0.00330
F8 0.00050 -0.00050 0.00105
F9 0.00082 -0.00128 0.00147
Tl1 0.00062 -0.00120 -0.00151
Tl2 -0.00079 -0.00001 0.00000
Tl3 0.00085 0.00106 -0.00021
Tl4 0.00353 0.00269 -0.00773
Tl5 -0.00078 0.00742 -0.00289
K1 0.00079 -0.00099 -0.00066
K2 0.00072 0.00173 0.00045
K3 -0.00161 0.00026 -0.00114
K4 0.00167 0.00113 0.00146
K5 -0.00015 0.00098 0.00003

Rb2 moved by 0.00006 -0.01500 -0.00002; energy -218873.534378
Rb1 -0.00061 -0.00017 0.00019
Rb2 0.00085 0.04781 -0.00250
Rb3 -0.00023 -0.00043 -0.00062
Rb4 -0.00020 -0.00047 -0.00017
Rb5 0.00069 0.00142 -0.00146
Rb6 0.00063 0.00055 -0.00029
Cs1 0.00033 0.00101 0.00152
Cs2 0.00010 -0.00094 0.00005
Cs3 0.00067 -0.00090 -0.00097
Cs4 0.00025 -0.00467 -0.00387
Cs5 -0.00016 -0.00110 -0.00063
Cl1 0.00004 0.00060 0.00027
Cl2 -0.00082 0.00064 -0.00084
Cl3 -0.00019 -0.00300 -0.00205
Cl4 0.00012 -0.00014 0.00095
Cl5 0.00182 -0.00268 -0.00229
Cl6 0.00090 -0.00037 0.00012
Cl7 0.00347 -0.00237 -0.00021
Cl8 0.00035 0.00063 -0.00004
Cl9 -0.00066 -0.00058 0.00030
Cl10 0.00052 0.00033 -0.00051
Cl11 0.00014 0.00036 -0.00017
Cl12 0.00073 -0.00096 -0.00054
Cl13 0.00087 0.00328 0.00034
Cl14 -0.00001 -0.00064 0.00081
Cl15 -0.00070 -0.00110 -0.00073
Cl16 -0.00147 0.00281 0.00301
Cl17 -0.00973 -0.00936 -0.00175
Cl18 -0.00080 0.00100 0.00036
Au1 -0.00020 -0.00007 0.00086
Au2 0.00088 0.00033 -0.00018
Au3 -0.00188 0.00134 0.00017
Au4 0.00008 -0.00029 -0.00063
Au5 0.00424 0.00078 -0.00024
Au6 -0.00102 -0.00011 0.00029
F1 -0.00085 0.00308 0.00112
F2 0.00012 -0.00112 0.00046
F3 0.00003 -0.00227 0.00032
F4 -0.00003 0.00123 0.00004
F5 0.00066 0.00037 -0.00002
F6 0.00036 0.00036 -0.00013
F7 0.00353 -0.01949 0.00431
F8 0.00027 0.00150 0.00151
F9 -0.00091 0.00026 -0.00062
Tl1 0.00063 -0.00134 -0.00264
Tl2 -0.00032 0.00135 -0.00105
Tl3 0.00029 -0.00252 -0.00090
Tl4 -0.00405 -0.00207 0.00551
Tl5 0.00094 -0.00742 0.00381
K1 -0.00108 0.00045 0.00145
K2 -0.00041 -0.00038 0.00032
K3 0.00094 -0.00302 0.00008
K4 0.00085 -0.00155 -0.00204
K5 0.00005 0.00008 -0.00008

Rb2 moved by -0.00527 -0.00657 0.01242; energy -218873.534438
Rb1 -0.00100 -0.00023 0.00026
Rb2 0.02073 0.02305 -0.02675
Rb3 -0.00052 -0.00023 0.00059
Rb4 -0.00070 -0.00053 0.00094
Rb5 0.00041 0.00092 -0.00161
Rb6 0.00070 0.00007 -0.00061
Cs1 0.00139 0.00003 0.00205
Cs2 -0.00009 -0.00057 -0.00010
Cs3 -0.00085 0.00108 0.00001
Cs4 0.00112 -0.00043 -0.00232
Cs5 -0.00018 -0.00076 -0.00017
Cl1 -0.00043 0.00093 0.00014
Cl2 -0.00071 0.00051 -0.00084
Cl3 -0.00196 0.00139 0.01214
Cl4 0.00012 -0.00039 0.00035
Cl5 -0.00380 0.00140 0.00631
Cl6 0.00078 0.00001 0.00061
Cl7 -0.00164 0.00064 -0.00014
Cl8 0.00057 0.00043 -0.00028
Cl9 -0.00050 -0.00090 0.00031
Cl10 0.00077 0.00099 -0.00075
Cl11 0.00019 0.00050 -0.00041
Cl12 0.00120 -0.00074 -0.00087
Cl13 0.00092 0.00222 0.00021
Cl14 -0.00084 -0.00030 0.00039
Cl15 -0.00019 -0.00102 0.00036
Cl16 -0.00189 0.00260 0.00262
Cl17 -0.00782 -0.00654 -0.00051
Cl18 -0.00082 0.00066 -0.00033
Au1 -0.00027 -0.00011 0.00114
Au2 0.00089 0.00038 0.00003
Au3 -0.00274 -0.00067 -0.00071
Au4 -0.00013 -0.00105 0.00007
Au5 -0.00204 0.00274 -0.00242
Au6 -0.00063 0.00008 0.00040
F1 -0.00106 0.00191 0.00187
F2 -0.00014 -0.00134 -0.00015
F3 0.00077 -0.00157 0.00061
F4 0.00004 0.00020 -0.00019
F5 0.00089 0.00013 -0.00007
F6 0.00065 0.00058 -0.00044
F7 0.00091 -0.01205 0.00492
F8 0.00007 0.00094 0.00150
F9 -0.00169 0.00068 -0.00058
Tl1 0.00079 -0.00099 -0.00206
Tl2 -0.00131 0.00114 -0.00090
Tl3 0.00054 -0.00167 -0.00103
Tl4 -0.00278 -0.00524 0.00433
Tl5 0.00142 -0.00633 0.00157
K1 -0.00187 -0.00079 0.00155
K2 -0.00027 0.00004 0.00027
K3 0.00091 -0.00235 -0.00064
K4 0.00195 0.00039 -0.00092
K5 0.00017 0.00017 0.00025

Rb2 moved by 0.00527 0.00657 -0.01242; energy -218873.534452
Rb1 0.00022 0.00016 -0.00057
Rb2 -0.01924 -0.02241 0.02617
Rb3 0.00020 -0.00045 -0.00117
Rb4 0.00035 -0.00032 -0.00146
Rb5 0.00183 0.00055 -0.00103
Rb6 0.00002 0.00037 -0.00071
Cs1 -0.00120 0.00073 -0.00053
Cs2 -0.00007 -0.00019 0.00024
Cs3 0.00022 -0.00112 0.00025
Cs4 0.00021 0.00011 0.00185
Cs5 -0.00015 -0.00091 -0.00065
Cl1 0.00086 0.00022 0.00106
Cl2 0.00051 -0.00052 0.00093
Cl3 0.00115 -0.00222 -0.01142
Cl4 0.00002 -0.00016 0.00107
Cl5 0.00339 -0.00284 -0.00475
Cl6 -0.00011 -0.00029 -0.00051
Cl7 0.00121 -0.00030 -0.00075
Cl8 -0.00014 -0.00035 0.00013
Cl9 -0.00078 -0.00092 0.00007
Cl10 -0.00027 -0.00012 0.00104
Cl11 -0.00029 -0.00003 0.00064
Cl12 0.00001 -0.00071 0.00013
Cl13 -0.00063 -0.00127 0.00032
Cl14 0.00073 0.00078 0.00053
Cl15 -0.00017 -0.00065 -0.00120
Cl16 -0.00147 0.00288 0.00267
Cl17 0.00575 0.00690 -0.00081
Cl18 -0.00072 0.00107 -0.00005
Au1 0.00026 0.00019 0.00009
Au2 0.00098 0.00040 -0.00014
Au3 0.00341 0.00088 0.00112
Au4 -0.00026 0.00006 -0.00106
Au5 0.00255 -0.00060 0.00153
Au6 -0.00084 0.00005 0.00021
F1 0.00021 -0.00046 -0.00181
F2 0.00021 -0.00107 0.00005
F3 -0.00064 -0.00084 0.00050
F4 0.00013 0.00047 0.00035
F5 -0.00003 0.00002 -0.00031
F6 -0.00018 0.00112 -0.00007
F7 -0.00267 0.01132 -0.00430
F8 0.00070 0.00005 0.00106
F9 0.00158 -0.00169 0.00144
Tl1 0.00046 -0.00156 -0.00209
Tl2 0.00020 0.00019 -0.00014
Tl3 0.00060 0.00021 -0.00009
Tl4 0.00229 0.00576 -0.00656
Tl5 -0.00127 0.00629 -0.00056
K1 0.00161 0.00027 -0.00077
K2 0.00057 0.00131 0.00049
K3 -0.00159 -0.00039 -0.00044
K4 0.00057 -0.00083 0.00032
K5 -0.00027 0.00089 -0.00031

Rb3 moved by 0.01500 -0.00001 0.00000; energy -218873.534463
Rb1 0.00019 -0.00071 0.00052
Rb2 0.00089 0.00022 -0.00041
Rb3 -0.03643 0.00227 0.00408
Rb4 -0.00089 -0.00060 -0.00039
Rb5 0.00121 0.00089 -0.00092
Rb6 0.00170 0.00072 -0.00032
Cs1 0.00045 0.00077 0.00075
Cs2 0.00010 -0.00040 0.00059
Cs3 -0.00185 0.00070 0.00102
Cs4 0.00082 0.00013 -0.00109
Cs5 0.00202 -0.00074 0.00007
Cl1 -0.00123 0.00032 0.00043
Cl2 -0.00037 -0.00001 0.00015
Cl3 -0.00014 -0.00031 0.00024
Cl4 0.00068 -0.00095 0.00006
Cl5 0.00041 -0.00033 -0.00296
Cl6 0.00011 0.00019 -0.00013
Cl7 -0.00042 0.00002 -0.00051
Cl8 0.00507 -0.00139 0.00576
Cl9 -0.00077 -0.00080 -0.00048
Cl10 0.00124 -0.00081 0.00033
Cl11 -0.00007 0.00007 0.00000
Cl12 0.00070 -0.00076 -0.00059
Cl13 0.00044 0.00082 0.00054
Cl14 -0.00113 -0.00009 0.00098
Cl15 -0.00017 -0.00088 -0.00037
Cl16 -0.00240 0.00269 0.00258
Cl17 -0.00088 0.00014 -0.00050
Cl18 0.00011 0.00224 -0.00054
Au1 0.00011 -0.00006 0.00059
Au2 0.00093 0.00039 0.00110
Au3 0.00038 0.00010 0.00009
Au4 0.00313 -0.00164 -0.00155
Au5 0.00005 0.00113 -0.00091
Au6 0.00036 0.00053 0.00087
F1 -0.00019 0.00157 0.00076
F2 -0.00211 0.00016 -0.00056
F3 0.00001 -0.00179 -0.00043
F4 0.00883 -0.00544 -0.00770
F5 0.00015 -0.00013 -0.00064
F6 0.00861 0.00536 0.00177
F7 -0.00072 -0.00026 0.00051
F8 -0.00033 0.00063 0.00246
F9 0.00015 -0.00296 0.00200
Tl1 0.00202 -0.00198 -0.00160
Tl2 0.00153 -0.00099 0.00416
Tl3 -0.00086 0.00021 -0.00384
Tl4 -0.00156 0.00088 -0.00160
Tl5 0.00011 -0.00067 -0.00021
K1 -0.00184 0.00103 0.00157
K2 0.00028 0.00054 0.00039
K3 -0.00003 -0.00101 -0.00101
K4 0.00236 -0.00154 -0.00127
K5 0.00928 0.00260 -0.00383

Rb3 moved by -0.01500 0.00001 0.00000; energy -218873.534472
Rb1 -0.00096 0.00064 -0.00083
Rb2 0.00097 0.00009 0.00042
Rb3 0.03534 -0.00311 -0.00446
Rb4 0.00054 -0.00025 -0.00013
Rb5 0.00103 0.00058 -0.00172
Rb6 -0.00098 -0.00027 -0.00101
Cs1 -0.00028 -0.00001 0.00076
Cs2 -0.00027 -0.00036 -0.00044
Cs3 0.00123 -0.00072 -0.00074
Cs4 0.00051 -0.00048 0.00061
Cs5 -0.00236 -0.00093 -0.00090
Cl1 0.00165 0.00082 0.00077
Cl2 0.00017 0.00000 -0.00006
Cl3 -0.00062 -0.00070 -0.00013
Cl4 -0.00052 0.00036 0.00138
Cl5 -0.00094 -0.00097 0.00466
Cl6 0.00057 -0.00046 0.00022
Cl7 -0.00005 0.00033 -0.00038
Cl8 -0.00468 0.00152 -0.00612
Cl9 -0.00052 -0.00102 0.00086
Cl10 -0.00075 0.00175 -0.00004
Cl11 -0.00003 0.00041 0.00024
Cl12 0.00050 -0.00069 -0.00015
Cl13 -0.00014 0.00013 -0.00002
Cl14 0.00103 0.00056 -0.00004
Cl15 -0.00019 -0.00078 -0.00047
Cl16 -0.00096 0.00279 0.00272
Cl17 -0.00136 0.00003 -0.00089
Cl18 -0.00171 -0.00060 0.00018
Au1 -0.00012 0.00014 0.00064
Au2 0.00094 0.00038 -0.00121
Au3 0.00032 0.00011 0.00035
Au4 -0.00362 0.00073 0.00063
Au5 0.00048 0.00102 0.00000
Au6 -0.00183 -0.00041 -0.00025
F1 -0.00067 -0.00012 -0.00070
F2 0.00216 -0.00254 0.00045
F3 0.00013 -0.00063 0.00154
F4 -0.00851 0.00589 0.00745
F5 0.00071 0.00028 0.00026
F6 -0.00754 -0.00335 -0.00187
F7 -0.00117 0.00012 0.00002
F8 0.00111 0.00036 0.00011
F9 -0.00022 0.00192 -0.00113
Tl1 -0.00076 -0.00057 -0.00254
Tl2 -0.00263 0.00232 -0.00517
Tl3 0.00199 -0.00167 0.00273
Tl4 0.00110 -0.00025 -0.00073
Tl5 0.00006 0.00052 0.00124
K1 0.00153 -0.00157 -0.00079
K2 0.00003 0.00081 0.00037
K3 -0.00066 -0.00172 -0.00007
K4 0.00016 0.00110 0.00066
K5 -0.00918 -0.00148 0.00369

Rb3 moved by -0.00006 0.01500 0.00002; energy -218873.534583
Rb1 -0.00105 0.00039 -0.00093
Rb2 0.00095 0.00025 0.00020
Rb3 0.00269 -0.02007 -0.00868
Rb4 -0.00009 0.00101 -0.00036
Rb5 0.00125 0.00092 -0.00091
Rb6 0.00062 0.00041 -0.00030
Cs1 0.00037 0.00119 0.00076
Cs2 -0.00015 -0.00038 0.00007
Cs3 0.00069 0.00191 0.00357
Cs4 0.00096 -0.00038 -0.00104
Cs5 -0.00008 -0.00150 -0.00046
Cl1 0.00033 0.00055 0.00092
Cl2 -0.00010 -0.00032 0.00015
Cl3 -0.00029 -0.00172 -0.00027
Cl4 -0.00027 0.00159 0.00194
Cl5 0.00007 -0.00101 -0.00143
Cl6 0.00037 0.00005 0.00038
Cl7 -0.00023 -0.00012 -0.00081
Cl8 -0.00172 0.00160 -0.00280
Cl9 -0.00061 -0.00093 0.00099
Cl10 -0.00009 0.00455 0.00015
Cl11 -0.00028 -0.00063 -0.00008
Cl12 0.00069 -0.00139 -0.00041
Cl13 -0.00008 -0.00020 0.00041
Cl14 0.00056 0.00116 0.00015
Cl15 -0.00020 -0.00094 -0.00037
Cl16 -0.00210 0.00231 0.00246
Cl17 -0.00109 0.00000 -0.00132
Cl18 0.00027 0.00362 -0.00096
Au1 -0.00015 0.00028 0.00044
Au2 0.00095 0.00041 -0.00185
Au3 0.00041 0.00012 0.00027
Au4 -0.00321 -0.00097 0.00081
Au5 0.00038 0.00126 -0.00056
Au6 0.00047 0.00105 0.00102
F1 0.00016 0.00086 -0.00100
F2 0.00052 -0.00055 -0.00012
F3 -0.00052 -0.00042 0.00003
F4 -0.00462 0.00593 0.00528
F5 0.00024 0.00025 -0.00042
F6 0.00271 0.00546 0.00057
F7 -0.00152 0.00011 0.00123
F8 0.00045 0.00094 0.00128
F9 -0.00119 -0.00194 0.00211
Tl1 -0.00003 -0.00161 -0.00245
Tl2 -0.00012 -0.00151 0.00027
Tl3 0.00081 -0.00252 0.00061
Tl4 -0.00018 0.00157 -0.00284
Tl5 -0.00018 0.00069 0.00124
K1 0.00077 0.00145 0.00404
K2 0.00020 0.00089 0.00052
K3 0.00000 -0.00156 -0.00100
K4 0.00024 0.00015 0.00053
K5 0.00200 -0.00221 -0.00106

Rb3 moved by 0.00006 -0.01500 -0.00002; energy -218873.534593
Rb1 0.00028 -0.00046 0.00062
Rb2 0.00091 0.00006 -0.00019
Rb3 -0.00295 0.01947 0.00809
Rb4 -0.00026 -0.00187 -0.00015
Rb5 0.00099 0.00055 -0.00173
Rb6 0.00010 0.00003 -0.00103
Cs1 -0.00018 -0.00043 0.00075
Cs2 -0.00001 -0.00038 0.00008
Cs3 -0.00133 -0.00195 -0.00335
Cs4 0.00037 0.00003 0.00056
Cs5 -0.00025 -0.00017 -0.00036
Cl1 0.00010 0.00060 0.00027
Cl2 -0.00010 0.00032 -0.00007
Cl3 -0.00048 0.00071 0.00039
Cl4 0.00049 -0.00229 -0.00048
Cl5 -0.00064 -0.00027 0.00308
Cl6 0.00031 -0.00032 -0.00028
Cl7 -0.00024 0.00047 -0.00008
Cl8 0.00216 -0.00155 0.00266
Cl9 -0.00067 -0.00089 -0.00062
Cl10 0.00044 -0.00338 0.00018
Cl11 0.00017 0.00110 0.00031
Cl12 0.00052 -0.00005 -0.00034
Cl13 0.00038 0.00116 0.00010
Cl14 -0.00066 -0.00069 0.00079
Cl15 -0.00016 -0.00073 -0.00047
Cl16 -0.00126 0.00317 0.00283
Cl17 -0.00116 0.00017 -0.00008
Cl18 -0.00197 -0.00206 0.00061
Au1 0.00013 -0.00020 0.00079
Au2 0.00092 0.00036 0.00175
Au3 0.00029 0.00008 0.00017
Au4 0.00279 -0.00002 -0.00177
Au5 0.00014 0.00089 -0.00036
Au6 -0.00194 -0.00094 -0.00040
F1 -0.00102 0.00057 0.00106
F2 -0.00045 -0.00187 0.00002
F3 0.00066 -0.00199 0.00109
F4 0.00490 -0.00525 -0.00528
F5 0.00063 -0.00011 0.00004
F6 -0.00213 -0.00376 -0.00100
F7 -0.00039 -0.00025 -0.00068
F8 0.00033 0.00006 0.00127
F9 0.00109 0.00092 -0.00123
Tl1 0.00129 -0.00093 -0.00171
Tl2 -0.00101 0.00286 -0.00134
Tl3 0.00032 0.00106 -0.00169
Tl4 -0.00027 -0.00092 0.00050
Tl5 0.00035 -0.00084 -0.00022
K1 -0.00105 -0.00199 -0.00321
K2 0.00011 0.00046 0.00024
K3 -0.00068 -0.00119 -0.00006
K4 0.00228 -0.00057 -0.00113
K5 -0.00215 0.00325 0.00102

Rb3 moved by -0.00527 -0.00657 0.01242; energy -218873.534400
Rb1 0.00048 -0.00096 -0.00007
Rb2 0.00036 0.00036 0.00085
Rb3 0.01483 0.00078 -0.04759
Rb4 -0.00011 -0.00104 -0.00043
Rb5 0.00137 0.00117 -0.00122
Rb6 0.00028 0.00043 -0.00096
Cs1 -0.00037 -0.00022 0.00062
Cs2 0.00044 -0.00033 0.00101
Cs3 0.00104 0.00258 0.00022
Cs4 -0.00008 -0.00110 0.00109
Cs5 -0.00009 -0.00049 -0.00103
Cl1 0.00088 0.00094 0.00096
Cl2 0.00000 0.00008 -0.00009
Cl3 -0.00014 -0.00026 0.00022
Cl4 -0.00010 -0.00078 0.00089
Cl5 -0.00401 -0.00180 0.01738
Cl6 0.00016 0.00024 -0.00044
Cl7 -0.00026 -0.00006 -0.00066
Cl8 0.00449 -0.00188 0.00896
Cl9 -0.00078 -0.00056 -0.00049
Cl10 0.00015 -0.00063 0.00091
Cl11 -0.00020 0.00027 0.00014
Cl12 0.00035 -0.00042 -0.00009
Cl13 0.00045 0.00050 -0.00059
Cl14 0.00035 -0.00003 0.00046
Cl15 -0.00056 -0.00063 -0.00144
Cl16 -0.00108 0.00293 0.00294
Cl17 -0.00090 -0.00054 -0.00113
Cl18 -0.00180 -0.00152 0.00093
Au1 0.00003 -0.00001 0.00060
Au2 0.00100 0.00002 0.00087
Au3 0.00024 -0.00003 0.00016
Au4 -0.00122 0.00078 -0.00067
Au5 0.00101 0.00081 0.00179
Au6 -0.00195 -0.00061 -0.00009
F1 -0.00063 -0.00077 -0.00151
F2 0.00071 -0.00235 0.00120
F3 -0.00026 -0.00171 0.00045
F4 -0.00757 0.00555 0.01057
F5 -0.00001 -0.00036 -0.00036
F6 -0.00222 -0.00097 0.00160
F7 0.00000 0.00048 -0.00121
F8 0.00184 0.00036 0.00066
F9 0.00106 0.00225 -0.00075
Tl1 0.00080 -0.00091 -0.00264
Tl2 0.00098 0.00108 0.00015
Tl3 -0.00110 -0.00124 0.00551
Tl4 0.00002 -0.00159 0.00042
Tl5 -0.00030 0.00059 0.00135
K1 0.00059 0.00160 0.00037
K2 -0.00004 0.00077 0.00077
K3 -0.00123 -0.00214 0.00022
K4 0.00000 0.00129 -0.00027
K5 -0.00687 0.00011 -0.00056

Rb3 moved by 0.00527 0.00657 -0.01242; energy -218873.534402
Rb1 -0.00125 0.00088 -0.00023
Rb2 0.00150 -0.00004 -0.00083
Rb3 -0.01510 -0.00087 0.04697
Rb4 -0.00025 0.00019 -0.00009
Rb5 0.00087 0.00029 -0.00142
Rb6 0.00043 0.00001 -0.00037
Cs1 0.00055 0.00097 0.00089
Cs2 -0.00060 -0.00044 -0.00087
Cs3 -0.00167 -0.00261 0.00007
Cs4 0.00141 0.00074 -0.00157
Cs5 -0.00023 -0.00118 0.00021
Cl1 -0.00045 0.00021 0.00024
Cl2 -0.00020 -0.00008 0.00017
Cl3 -0.00062 -0.00075 -0.00011
Cl4 0.00025 0.00021 0.00055
Cl5 0.00329 0.00047 -0.01473
Cl6 0.00051 -0.00052 0.00054
Cl7 -0.00021 0.00041 -0.00022
Cl8 -0.00431 0.00200 -0.00946
Cl9 -0.00051 -0.00126 0.00086
Cl10 0.00033 0.00151 -0.00062
Cl11 0.00010 0.00021 0.00010
Cl12 0.00085 -0.00102 -0.00066
Cl13 -0.00015 0.00046 0.00112
Cl14 -0.00046 0.00050 0.00049
Cl15 0.00021 -0.00103 0.00060
Cl16 -0.00229 0.00255 0.00236
Cl17 -0.00135 0.00071 -0.00026
Cl18 0.00018 0.00313 -0.00131
Au1 -0.00004 0.00009 0.00063
Au2 0.00086 0.00075 -0.00098
Au3 0.00047 0.00023 0.00028
Au4 0.00083 -0.00175 -0.00031
Au5 -0.00050 0.00133 -0.00267
Au6 0.00048 0.00072 0.00071
F1 -0.00022 0.00223 0.00159
F2 -0.00064 -0.00007 -0.00130
F3 0.00039 -0.00071 0.00067
F4 0.00813 -0.00531 -0.01097
F5 0.00087 0.00052 -0.00003
F6 0.00269 0.00263 -0.00207
F7 -0.00189 -0.00062 0.00174
F8 -0.00108 0.00064 0.00190
F9 -0.00116 -0.00329 0.00161
Tl1 0.00045 -0.00163 -0.00152
Tl2 -0.00210 0.00028 -0.00124
Tl3 0.00225 -0.00023 -0.00669
Tl4 -0.00048 0.00224 -0.00275
Tl5 0.00048 -0.00075 -0.00034
K1 -0.00088 -0.00215 0.00039
K2 0.00035 0.00058 -0.00001
K3 0.00055 -0.00060 -0.00128
K4 0.00252 -0.00172 -0.00032
K5 0.00683 0.00095 0.00054

Rb4 moved by 0.01500 -0.00001 0.00000; energy -218873.534539
Rb1 -0.00026 0.00060 0.00049
Rb2 0.00090 0.00018 -0.00063
Rb3 -0.00088 -0.00026 -0.00047
Rb4 -0.02622 -0.00187 0.00104
Rb5 0.00132 0.00051 -0.00057
Rb6 0.00132 -0.00011 -0.00069
Cs1 0.00346 -0.00092 -0.00051
Cs2 0.00079 -0.00036 0.00051
Cs3 -0.00110 -0.00021 0.00062
Cs4 0.00109 -0.00106 -0.00126
Cs5 0.00010 -0.00102 -0.00013
Cl1 -0.00050 0.00071 0.00058
Cl2 -0.00141 -0.00031 0.00067
Cl3 0.00269 0.00033 -0.00296
Cl4 0.00274 0.00423 0.00032
Cl5 0.00002 -0.00065 0.00098
Cl6 0.00023 -0.00011 0.00007
Cl7 -0.00027 0.00004 -0.00051
Cl8 0.00025 0.00009 -0.00029
Cl9 -0.00068 -0.00090 -0.00059
Cl10 0.00038 -0.00023 0.00023
Cl11 0.00500 -0.00225 0.00283
Cl12 0.00432 0.00007 0.00430
Cl13 0.00347 -0.00013 -0.00520
Cl14 -0.00047 0.00017 0.00063
Cl15 -0.00046 -0.00090 -0.00056
Cl16 -0.00293 0.00276 0.00248
Cl17 -0.00075 -0.00014 -0.00048
Cl18 -0.00018 0.00010 -0.00044
Au1 0.00424 0.00093 0.00048
Au2 0.00123 0.00072 0.00167
Au3 0.00031 0.00017 0.00027
Au4 0.00029 -0.00034 -0.00063
Au5 0.00018 0.00111 -0.00038
Au6 0.00049 -0.00014 0.00085
F1 -0.00076 0.00110 0.00052
F2 -0.00043 -0.00124 0.00011
F3 0.00013 -0.00120 0.00008
F4 0.00034 -0.00007 0.00056
F5 0.00037 0.00023 -0.00076
F6 0.00038 0.00102 -0.00012
F7 -0.00086 0.00024 0.00069
F8 0.00053 0.00045 0.00140
F9 0.00024 -0.00001 0.00108
Tl1 0.00213 -0.00122 -0.00244
Tl2 -0.00066 0.00107 -0.00017
Tl3 0.00062 -0.00076 -0.00124
Tl4 -0.00100 -0.00031 -0.00180
Tl5 0.00072 0.00107 -0.00069
K1 -0.00105 -0.00103 0.00059
K2 -0.00073 0.00073 0.00111
K3 -0.00042 -0.00158 -0.00068
K4 0.00172 0.00027 -0.00072
K5 0.00008 0.00047 -0.00025

Rb4 moved by -0.01500 0.00001 0.00000; energy -218873.534544
Rb1 -0.00050 -0.00068 -0.00079
Rb2 0.00096 0.00013 0.00064
Rb3 0.00056 -0.00042 -0.00011
Rb4 0.02590 0.00103 -0.00156
Rb5 0.00092 0.00096 -0.00208
Rb6 -0.00060 0.00055 -0.00064
Cs1 -0.00327 0.00165 0.00200
Cs2 -0.00095 -0.00040 -0.00036
Cs3 0.00047 0.00017 -0.00035
Cs4 0.00024 0.00072 0.00079
Cs5 -0.00043 -0.00065 -0.00070
Cl1 0.00092 0.00044 0.00062
Cl2 0.00121 0.00031 -0.00059
Cl3 -0.00341 -0.00132 0.00294
Cl4 -0.00254 -0.00461 0.00112
Cl5 -0.00060 -0.00065 0.00075
Cl6 0.00045 -0.00016 0.00002
Cl7 -0.00020 0.00031 -0.00038
Cl8 0.00018 -0.00001 0.00013
Cl9 -0.00061 -0.00092 0.00097
Cl10 0.00010 0.00110 0.00006
Cl11 -0.00484 0.00254 -0.00238
Cl12 -0.00327 -0.00155 -0.00527
Cl13 -0.00321 0.00107 0.00589
Cl14 0.00036 0.00030 0.00032
Cl15 0.00010 -0.00077 -0.00027
Cl16 -0.00044 0.00271 0.00281
Cl17 -0.00149 0.00031 -0.00091
Cl18 -0.00140 0.00170 0.00005
Au1 -0.00443 -0.00089 0.00071
Au2 0.00064 0.00006 -0.00177
Au3 0.00040 0.00003 0.00017
Au4 -0.00067 -0.00065 -0.00035
Au5 0.00035 0.00103 -0.00052
Au6 -0.00196 0.00028 -0.00023
F1 -0.00010 0.00035 -0.00045
F2 0.00050 -0.00118 -0.00021
F3 0.00001 -0.00122 0.00104
F4 -0.00017 0.00072 -0.00039
F5 0.00050 -0.00007 0.00038
F6 0.00010 0.00068 -0.00039
F7 -0.00103 -0.00038 -0.00015
F8 0.00025 0.00054 0.00117
F9 -0.00031 -0.00100 -0.00021
Tl1 -0.00088 -0.00132 -0.00172
Tl2 -0.00045 0.00027 -0.00089
Tl3 0.00053 -0.00070 0.00012
Tl4 0.00053 0.00096 -0.00052
Tl5 -0.00053 -0.00122 0.00172
K1 0.00076 0.00050 0.00019
K2 0.00103 0.00062 -0.00035
K3 -0.00026 -0.00116 -0.00039
K4 0.00079 -0.00069 0.00011
K5 -0.00018 0.00060 0.00019

Rb4 moved by -0.00006 0.01500 0.00002; energy -218873.534601
Rb1 0.00003 0.00011 0.00046
Rb2 0.00091 0.00020 -0.00010
Rb3 -0.00033 0.00110 -0.00035
Rb4 -0.00171 -0.01773 0.00127
Rb5 0.00107 0.00072 -0.00159
Rb6 0.00013 0.00075 -0.00081
Cs1 -0.00111 -0.00011 0.00156
Cs2 -0.00015 -0.00069 -0.00032
Cs3 -0.00044 0.00075 -0.00165
Cs4 0.00010 0.00015 0.00087
Cs5 -0.00022 -0.00049 -0.00048
Cl1 0.00017 0.00033 0.00034
Cl2 -0.00010 0.00028 -0.00005
Cl3 0.00006 0.00111 -0.00070
Cl4 0.00425 0.00802 0.00002
Cl5 -0.00021 -0.00111 0.00078
Cl6 0.00018 -0.00026 -0.00039
Cl7 -0.00028 0.00014 -0.00029
Cl8 0.00016 -0.00047 -0.00011
Cl9 -0.00075 -0.00069 -0.00071
Cl10 -0.00142 -0.00094 0.00054
Cl11 -0.00203 0.00317 -0.00137
Cl12 0.00132 0.00005 0.00061
Cl13 -0.00010 0.00147 0.00060
Cl14 -0.00062 -0.00059 0.00078
Cl15 -0.00019 -0.00082 -0.00068
Cl16 -0.00139 0.00341 0.00286
Cl17 -0.00114 -0.00011 -0.00014
Cl18 -0.00075 0.00389 0.00014
Au1 0.00105 -0.00029 0.00090
Au2 0.00149 0.00047 0.00244
Au3 0.00032 0.00020 0.00024
Au4 0.00110 0.00031 -0.00137
Au5 0.00030 0.00108 -0.00032
Au6 -0.00200 -0.00139 -0.00028
F1 -0.00086 0.00085 0.00087
F2 -0.00025 -0.00166 0.00023
F3 0.00049 -0.00248 0.00059
F4 -0.00005 -0.00041 0.00067
F5 0.00060 0.00003 0.00027
F6 0.00054 -0.00015 -0.00004
F7 -0.00011 -0.00007 -0.00078
F8 0.00046 0.00042 0.00145
F9 0.00030 -0.00100 -0.00006
Tl1 0.00157 -0.00106 -0.00197
Tl2 -0.00081 0.00201 -0.00029
Tl3 0.00059 -0.00044 -0.00097
Tl4 -0.00105 0.00039 0.00040
Tl5 0.00068 -0.00034 -0.00052
K1 -0.00072 0.00185 -0.00084
K2 0.00012 0.00017 -0.00045
K3 -0.00065 -0.00123 -0.00021
K4 0.00156 -0.00005 -0.00098
K5 -0.00008 0.00118 -0.00010

Rb4 moved by 0.00006 -0.01500 -0.00002; energy -218873.534617
Rb1 -0.00080 -0.00018 -0.00076
Rb2 0.00095 0.00011 0.00011
Rb3 0.00001 -0.00177 -0.00024
Rb4 0.00102 0.01632 -0.00190
Rb5 0.00117 0.00074 -0.00105
Rb6 0.00059 -0.00030 -0.00052
Cs1 0.00128 0.00088 -0.00004
Cs2 -0.00002 -0.00007 0.00046
Cs3 -0.00019 -0.00079 0.00190
Cs4 0.00123 -0.00051 -0.00134
Cs5 -0.00012 -0.00118 -0.00035
Cl1 0.00026 0.00082 0.00086
Cl2 -0.00010 -0.00029 0.00013
Cl3 -0.00083 -0.00213 0.00084
Cl4 -0.00381 -0.00813 0.00145
Cl5 -0.00038 -0.00020 0.00095
Cl6 0.00050 -0.00002 0.00048
Cl7 -0.00020 0.00021 -0.00060
Cl8 0.00027 0.00055 -0.00004
Cl9 -0.00054 -0.00113 0.00108
Cl10 0.00191 0.00178 -0.00026
Cl11 0.00204 -0.00273 0.00168
Cl12 -0.00011 -0.00147 -0.00134
Cl13 0.00043 -0.00053 -0.00015
Cl14 0.00051 0.00107 0.00016
Cl15 -0.00017 -0.00084 -0.00017
Cl16 -0.00197 0.00208 0.00244
Cl17 -0.00111 0.00028 -0.00126
Cl18 -0.00089 -0.00196 -0.00053
Au1 -0.00105 0.00038 0.00032
Au2 0.00039 0.00031 -0.00252
Au3 0.00038 0.00000 0.00020
Au4 -0.00149 -0.00132 0.00040
Au5 0.00024 0.00107 -0.00058
Au6 0.00052 0.00150 0.00089
F1 0.00000 0.00060 -0.00080
F2 0.00031 -0.00076 -0.00033
F3 -0.00036 0.00006 0.00053
F4 0.00022 0.00107 -0.00049
F5 0.00026 0.00012 -0.00065
F6 -0.00008 0.00185 -0.00047
F7 -0.00178 -0.00007 0.00132
F8 0.00032 0.00057 0.00111
F9 -0.00039 -0.00002 0.00093
Tl1 -0.00032 -0.00148 -0.00219
Tl2 -0.00030 -0.00067 -0.00076
Tl3 0.00056 -0.00102 -0.00015
Tl4 0.00060 0.00026 -0.00274
Tl5 -0.00051 0.00021 0.00155
K1 0.00044 -0.00239 0.00164
K2 0.00018 0.00119 0.00121
K3 -0.00003 -0.00151 -0.00085
K4 0.00096 -0.00038 0.00038
K5 -0.00002 -0.00011 0.00004

Rb4 moved by -0.00527 -0.00657 0.01242; energy -218873.534502
Rb1 -0.00025 0.00021 -0.00042
Rb2 0.00070 0.00004 0.00133
Rb3 0.00006 -0.00108 -0.00047
Rb4 0.01069 0.00880 -0.02857
Rb5 0.00136 0.00053 -0.00091
Rb6 0.00045 -0.00013 -0.00076
Cs1 -0.00168 0.00176 0.00005
Cs2 0.00002 -0.00025 0.00055
Cs3 0.00036 -0.00208 0.00203
Cs4 0.00010 0.00104 0.00005
Cs5 -0.00012 -0.00102 -0.00029
Cl1 0.00051 0.00037 0.00079
Cl2 0.00020 -0.00014 0.00077
Cl3 -0.00400 -0.00271 0.00655
Cl4 -0.00229 -0.00485 0.00202
Cl5 -0.00037 -0.00053 0.00076
Cl6 0.00028 -0.00029 -0.00017
Cl7 -0.00023 0.00035 -0.00092
Cl8 0.00029 0.00019 -0.00020
Cl9 -0.00082 -0.00131 0.00044
Cl10 0.00089 0.00126 0.00057
Cl11 0.00077 -0.00150 0.00279
Cl12 0.00167 -0.00080 0.00258
Cl13 -0.00454 0.00126 0.01161
Cl14 0.00031 0.00065 0.00028
Cl15 -0.00016 -0.00090 -0.00061
Cl16 -0.00141 0.00265 0.00275
Cl17 -0.00106 0.00088 -0.00178
Cl18 -0.00102 -0.00002 0.00050
Au1 -0.00052 0.00016 -0.00098
Au2 0.00107 0.00109 -0.00141
Au3 0.00038 0.00014 0.00024
Au4 -0.00080 -0.00088 -0.00002
Au5 0.00029 0.00107 -0.00028
Au6 -0.00053 0.00048 0.00035
F1 0.00031 0.00057 -0.00152
F2 0.00030 -0.00098 0.00003
F3 -0.00023 -0.00056 0.00032
F4 0.00024 0.00150 -0.00058
F5 -0.00006 0.00039 -0.00076
F6 0.00009 0.00137 -0.00014
F7 -0.00052 -0.00050 -0.00058
F8 0.00048 0.00056 0.00055
F9 0.00038 -0.00110 0.00064
Tl1 0.00008 -0.00140 -0.00253
Tl2 -0.00050 0.00018 -0.00055
Tl3 0.00005 -0.00093 0.00094
Tl4 -0.00061 0.00220 -0.00051
Tl5 -0.00212 -0.00221 0.00201
K1 0.00051 -0.00212 0.00090
K2 0.00108 0.00046 0.00239
K3 -0.00046 -0.00092 -0.00018
K4 0.00050 -0.00128 0.00033
K5 -0.00012 0.00039 0.00002

Rb4 moved by 0.00527 0.00657 -0.01242; energy -218873.534502
Rb1 -0.00052 -0.00028 0.00012
Rb2 0.00116 0.00026 -0.00133
Rb3 -0.00038 0.00041 -0.00011
Rb4 -0.01106 -0.00983 0.02784
Rb5 0.00088 0.00094 -0.00173
Rb6 0.00027 0.00057 -0.00057
Cs1 0.00186 -0.00102 0.00148
Cs2 -0.00019 -0.00051 -0.00041
Cs3 -0.00101 0.00206 -0.00177
Cs4 0.00123 -0.00139 -0.00054
Cs5 -0.00021 -0.00065 -0.00053
Cl1 -0.00009 0.00077 0.00040
Cl2 -0.00040 0.00013 -0.00069
Cl3 0.00355 0.00177 -0.00701
Cl4 0.00250 0.00443 -0.00055
Cl5 -0.00022 -0.00077 0.00097
Cl6 0.00040 0.00002 0.00026
Cl7 -0.00023 0.00001 0.00004
Cl8 0.00014 -0.00011 0.00004
Cl9 -0.00047 -0.00051 -0.00007
Cl10 -0.00041 -0.00039 -0.00028
Cl11 -0.00081 0.00195 -0.00252
Cl12 -0.00050 -0.00065 -0.00335
Cl13 0.00447 -0.00025 -0.01037
Cl14 -0.00042 -0.00017 0.00066
Cl15 -0.00020 -0.00077 -0.00023
Cl16 -0.00196 0.00283 0.00254
Cl17 -0.00119 -0.00070 0.00038
Cl18 -0.00053 0.00176 -0.00088
Au1 0.00052 -0.00007 0.00220
Au2 0.00079 -0.00033 0.00129
Au3 0.00032 0.00007 0.00020
Au4 0.00042 -0.00011 -0.00095
Au5 0.00024 0.00108 -0.00062
Au6 -0.00094 -0.00035 0.00027
F1 -0.00117 0.00087 0.00159
F2 -0.00024 -0.00143 -0.00014
F3 0.00037 -0.00185 0.00080
F4 -0.00007 -0.00085 0.00075
F5 0.00093 -0.00024 0.00038
F6 0.00038 0.00033 -0.00036
F7 -0.00137 0.00036 0.00112
F8 0.00029 0.00043 0.00201
F9 -0.00046 0.00008 0.00022
Tl1 0.00118 -0.00114 -0.00162
Tl2 -0.00062 0.00116 -0.00050
Tl3 0.00109 -0.00052 -0.00205
Tl4 0.00015 -0.00157 -0.00181
Tl5 0.00227 0.00204 -0.00098
K1 -0.00079 0.00158 -0.00012
K2 -0.00077 0.00090 -0.00161
K3 -0.00023 -0.00182 -0.00088
K4 0.00202 0.00086 -0.00093
K5 0.00002 0.00067 -0.00007

Rb5 moved by 0.01500 -0.00001 0.00000; energy -218873.534581
Rb1 -0.00088 -0.00023 -0.00006
Rb2 0.00259 0.00059 0.00008
Rb3 -0.00007 -0.00020 0.00011
Rb4 0.00003 -0.00048 0.00008
Rb5 -0.02192 -0.00614 0.00353
Rb6 0.00025 0.00030 -0.00190
Cs1 0.00041 0.00081 0.00028
Cs2 -0.00001 0.00064 -0.00055
Cs3 0.00314 0.00221 0.00187
Cs4 0.00109 -0.00021 -0.00032
Cs5 -0.00094 -0.00104 -0.00039
Cl1 0.00028 0.00047 0.00087
Cl2 -0.00012 0.00007 -0.00019
Cl3 -0.00146 -0.00045 0.00008
Cl4 0.00009 -0.00022 0.00073
Cl5 -0.00050 -0.00087 0.00043
Cl6 0.00038 0.00066 0.00024
Cl7 0.00464 0.00088 -0.00235
Cl8 0.00014 -0.00035 -0.00022
Cl9 -0.00031 -0.00104 0.00015
Cl10 0.00013 0.00047 -0.00006
Cl11 0.00043 0.00032 0.00008
Cl12 0.00258 -0.00137 -0.00026
Cl13 -0.00015 0.00062 0.00006
Cl14 -0.00035 0.00021 0.00087
Cl15 0.00179 0.00432 -0.00162
Cl16 0.00225 0.00273 -0.00120
Cl17 0.00169 -0.00063 -0.00055
Cl18 -0.00033 0.00087 -0.00049
Au1 -0.00087 0.00014 0.00115
Au2 0.00091 0.00044 -0.00004
Au3 0.00053 -0.00208 -0.00018
Au4 -0.00008 -0.00031 -0.00047
Au5 0.00118 0.00229 0.00035
Au6 -0.00211 0.00003 0.00009
F1 -0.00145 0.00039 0.00072
F2 0.00009 -0.00097 0.00042
F3 0.00149 -0.00077 0.00039
F4 -0.00083 0.00004 -0.00002
F5 0.00311 0.00262 -0.00053
F6 0.00049 0.00063 -0.00014
F7 -0.00161 -0.00021 0.00047
F8 0.00002 0.00117 0.00151
F9 -0.00053 -0.00043 0.00031
Tl1 0.00056 -0.00142 -0.00280
Tl2 -0.00152 0.00021 -0.00092
Tl3 0.00126 -0.00064 -0.00064
Tl4 0.00050 0.00018 -0.00108
Tl5 0.00184 -0.00058 0.00092
K1 -0.00040 -0.00017 0.00242
K2 -0.00023 -0.00153 0.00098
K3 -0.00007 -0.00113 -0.00071
K4 0.00282 -0.00119 -0.00141
K5 0.00005 0.00040 -0.00015

Rb5 moved by -0.01500 0.00001 0.00000; energy -218873.534547
Rb1 0.00010 0.00016 -0.00024
Rb2 -0.00074 -0.00029 -0.00008
Rb3 -0.00025 -0.00047 -0.00070
Rb4 -0.00038 -0.00037 -0.00060
Rb5 0.02416 0.00771 -0.00626
Rb6 0.00046 0.00014 0.00057
Cs1 -0.00023 -0.00006 0.00124
Cs2 -0.00016 -0.00141 0.00069
Cs3 -0.00373 -0.00220 -0.00157
Cs4 0.00024 -0.00014 -0.00016
Cs5 0.00062 -0.00064 -0.00044
Cl1 0.00014 0.00067 0.00033
Cl2 -0.00007 -0.00008 0.00028
Cl3 0.00070 -0.00055 0.00002
Cl4 0.00005 -0.00032 0.00069
Cl5 -0.00009 -0.00043 0.00130
Cl6 0.00030 -0.00092 -0.00014
Cl7 -0.00475 -0.00056 0.00129
Cl8 0.00030 0.00043 0.00007
Cl9 -0.00098 -0.00078 0.00022
Cl10 0.00037 0.00040 0.00035
Cl11 -0.00054 0.00016 0.00015
Cl12 -0.00133 -0.00011 -0.00042
Cl13 0.00045 0.00033 0.00046
Cl14 0.00024 0.00026 0.00007
Cl15 -0.00212 -0.00605 0.00079
Cl16 -0.00566 0.00275 0.00664
Cl17 -0.00433 0.00090 -0.00098
Cl18 -0.00120 0.00087 0.00011
Au1 0.00086 -0.00006 0.00007
Au2 0.00096 0.00034 -0.00007
Au3 0.00019 0.00226 0.00061
Au4 -0.00031 -0.00068 -0.00050
Au5 -0.00066 -0.00017 -0.00126
Au6 0.00064 0.00009 0.00051
F1 0.00059 0.00105 -0.00065
F2 -0.00003 -0.00144 -0.00053
F3 -0.00135 -0.00164 0.00088
F4 0.00099 0.00061 0.00018
F5 -0.00228 -0.00255 0.00015
F6 -0.00002 0.00106 -0.00037
F7 -0.00029 0.00007 0.00007
F8 0.00075 -0.00018 0.00105
F9 0.00045 -0.00059 0.00056
Tl1 0.00069 -0.00113 -0.00135
Tl2 0.00041 0.00116 -0.00012
Tl3 -0.00012 -0.00082 -0.00048
Tl4 -0.00095 0.00046 -0.00125
Tl5 -0.00167 0.00042 0.00010
K1 0.00013 -0.00036 -0.00163
K2 0.00056 0.00288 -0.00022
K3 -0.00061 -0.00161 -0.00035
K4 -0.00031 0.00077 0.00083
K5 -0.00016 0.00067 0.00009

Rb5 moved by -0.00006 0.01500 0.00002; energy -218873.534359
Rb1 -0.00097 0.00152 -0.00067
Rb2 0.00109 -0.00053 -0.00006
Rb3 0.00000 -0.00015 0.00040
Rb4 -0.00040 -0.00044 -0.00061
Rb5 -0.00576 -0.05132 -0.00715
Rb6 0.00037 -0.00052 -0.00085
Cs1 0.00059 0.00028 -0.00009
Cs2 0.00206 0.00219 -0.00191
Cs3 0.00244 -0.00047 0.00122
Cs4 0.00078 0.00038 0.00005
Cs5 -0.00126 0.00218 0.00288
Cl1 0.00027 -0.00029 0.00074
Cl2 -0.00037 0.00000 0.00062
Cl3 -0.00046 0.00010 0.00008
Cl4 0.00004 -0.00046 0.00046
Cl5 -0.00082 -0.00057 -0.00003
Cl6 0.00062 -0.00072 -0.00009
Cl7 -0.00045 0.00142 -0.00023
Cl8 -0.00031 -0.00100 -0.00043
Cl9 -0.00044 -0.00201 0.00036
Cl10 0.00027 0.00041 0.00024
Cl11 0.00005 0.00004 0.00171
Cl12 -0.00018 0.00033 -0.00002
Cl13 0.00053 0.00027 0.00064
Cl14 0.00005 0.00032 0.00011
Cl15 0.00404 0.01056 -0.00352
Cl16 -0.00182 0.00308 0.00267
Cl17 -0.00115 0.00221 -0.00051
Cl18 -0.00079 0.00099 -0.00057
Au1 0.00077 0.00019 -0.00013
Au2 0.00095 0.00048 -0.00015
Au3 -0.00044 0.00039 0.00066
Au4 -0.00018 -0.00060 -0.00050
Au5 0.00219 0.00210 0.00179
Au6 -0.00047 -0.00030 0.00053
F1 -0.00116 0.00068 0.00032
F2 0.00041 -0.00098 -0.00089
F3 0.00012 0.00101 0.00642
F4 -0.00006 -0.00015 -0.00015
F5 0.00341 0.02542 -0.00126
F6 -0.00005 0.00135 -0.00107
F7 -0.00162 -0.00038 0.00045
F8 0.00137 -0.00058 0.00092
F9 0.00003 -0.00083 0.00060
Tl1 0.00036 -0.00117 -0.00142
Tl2 -0.00081 0.00226 0.00211
Tl3 0.00069 -0.00026 -0.00060
Tl4 -0.00031 0.00060 -0.00149
Tl5 -0.00013 -0.00026 -0.00009
K1 -0.00006 -0.00164 0.00005
K2 -0.00310 0.00445 -0.00164
K3 -0.00002 -0.00013 -0.00075
K4 0.00036 -0.00035 0.00039
K5 -0.00026 0.00091 0.00041

Rb5 moved by 0.00006 -0.01500 -0.00002; energy -218873.534344
Rb1 0.00021 -0.00160 0.00038
Rb2 0.00077 0.00085 0.00007
Rb3 -0.00031 -0.00052 -0.00098
Rb4 0.00005 -0.00042 0.00009
Rb5 0.00799 0.05137 0.00446
Rb6 0.00034 0.00096 -0.00047
Cs1 -0.00041 0.00047 0.00160
Cs2 -0.00219 -0.00292 0.00202
Cs3 -0.00306 0.00041 -0.00095
Cs4 0.00056 -0.00073 -0.00053
Cs5 0.00091 -0.00381 -0.00365
Cl1 0.00016 0.00143 0.00045
Cl2 0.00017 -0.00001 -0.00053
Cl3 -0.00031 -0.00111 0.00003
Cl4 0.00009 -0.00009 0.00096
Cl5 0.00023 -0.00074 0.00176
Cl6 0.00005 0.00044 0.00019
Cl7 -0.00003 -0.00107 -0.00065
Cl8 0.00073 0.00107 0.00027
Cl9 -0.00085 0.00019 0.00002
Cl10 0.00022 0.00046 0.00004
Cl11 -0.00015 0.00044 -0.00146
Cl12 0.00141 -0.00180 -0.00068
Cl13 -0.00023 0.00069 -0.00011
Cl14 -0.00016 0.00015 0.00082
Cl15 -0.00473 -0.01291 0.00282
Cl16 -0.00151 0.00240 0.00259
Cl17 -0.00112 -0.00204 -0.00089
Cl18 -0.00074 0.00075 0.00020
Au1 -0.00078 -0.00010 0.00135
Au2 0.00092 0.00029 0.00003
Au3 0.00115 -0.00018 -0.00023
Au4 -0.00020 -0.00040 -0.00048
Au5 -0.00169 0.00002 -0.00272
Au6 -0.00102 0.00042 0.00008
F1 0.00030 0.00077 -0.00024
F2 -0.00034 -0.00142 0.00078
F3 0.00002 -0.00339 -0.00535
F4 0.00023 0.00080 0.00031
F5 -0.00222 -0.02324 0.00083
F6 0.00053 0.00034 0.00055
F7 -0.00027 0.00024 0.00008
F8 -0.00058 0.00157 0.00164
F9 -0.00011 -0.00020 0.00026
Tl1 0.00089 -0.00138 -0.00274
Tl2 -0.00031 -0.00088 -0.00317
Tl3 0.00046 -0.00121 -0.00051
Tl4 -0.00014 0.00005 -0.00084
Tl5 0.00031 0.00009 0.00111
K1 -0.00022 0.00110 0.00076
K2 0.00335 -0.00306 0.00237
K3 -0.00067 -0.00261 -0.00031
K4 0.00215 -0.00009 -0.00099
K5 0.00016 0.00016 -0.00046

Rb5 moved by -0.00527 -0.00657 0.01242; energy -218873.534353
Rb1 0.00013 -0.00112 -0.00025
Rb2 0.00024 0.00042 -0.00024
Rb3 0.00007 -0.00012 -0.00032
Rb4 0.00048 -0.00063 0.00033
Rb5 0.01642 0.02105 -0.04148
Rb6 -0.00113 0.00019 0.00196
Cs1 -0.00083 -0.00046 0.00167
Cs2 -0.00155 -0.00255 0.00098
Cs3 -0.00112 0.00018 -0.00166
Cs4 0.00051 -0.00012 0.00024
Cs5 0.00039 -0.00064 -0.00162
Cl1 0.00042 0.00099 0.00009
Cl2 0.00042 0.00046 -0.00100
Cl3 0.00001 -0.00062 0.00031
Cl4 0.00006 -0.00045 0.00030
Cl5 -0.00024 -0.00095 0.00140
Cl6 0.00031 -0.00065 0.00000
Cl7 -0.00310 -0.00086 0.00139
Cl8 0.00029 0.00043 0.00030
Cl9 -0.00085 -0.00041 0.00038
Cl10 0.00000 0.00070 -0.00012
Cl11 -0.00029 0.00137 -0.00170
Cl12 0.00097 -0.00120 -0.00005
Cl13 -0.00009 0.00080 -0.00006
Cl14 0.00016 0.00002 0.00022
Cl15 -0.00335 -0.00982 0.00240
Cl16 -0.00749 0.00271 0.00919
Cl17 -0.00165 -0.00074 0.00089
Cl18 -0.00163 0.00046 -0.00046
Au1 -0.00051 -0.00042 0.00168
Au2 0.00103 0.00038 0.00015
Au3 0.00048 0.00175 0.00025
Au4 -0.00027 -0.00062 -0.00050
Au5 -0.00057 0.00124 -0.00245
Au6 0.00127 0.00098 0.00224
F1 0.00025 0.00096 0.00005
F2 0.00028 -0.00199 -0.00029
F3 -0.00096 -0.00126 0.02009
F4 0.00037 0.00025 0.00018
F5 -0.00198 -0.01224 0.00273
F6 0.00014 0.00024 -0.00108
F7 -0.00069 -0.00012 0.00041
F8 0.00021 0.00057 0.00168
F9 0.00016 -0.00027 0.00030
Tl1 -0.00024 -0.00045 -0.00058
Tl2 -0.00036 0.00562 0.00100
Tl3 0.00033 -0.00091 -0.00073
Tl4 -0.00029 0.00016 -0.00132
Tl5 -0.00011 -0.00034 0.00106
K1 0.00214 0.00003 0.00260
K2 0.00233 -0.00141 0.00035
K3 -0.00059 -0.00193 -0.00058
K4 0.00024 0.00068 -0.00056
K5 -0.00019 0.00067 0.00020

Rb5 moved by 0.00527 0.00657 -0.01242; energy -218873.534406
Rb1 -0.00090 0.00104 -0.00005
Rb2 0.00162 -0.00011 0.00024
Rb3 -0.00039 -0.00055 -0.00027
Rb4 -0.00083 -0.00023 -0.00085
Rb5 -0.01397 -0.01928 0.03936
Rb6 0.00186 0.00024 -0.00332
Cs1 0.00100 0.00120 -0.00015
Cs2 0.00139 0.00180 -0.00083
Cs3 0.00047 -0.00023 0.00192
Cs4 0.00082 -0.00023 -0.00072
Cs5 -0.00071 -0.00104 0.00078
Cl1 0.00000 0.00016 0.00111
Cl2 -0.00063 -0.00047 0.00108
Cl3 -0.00076 -0.00040 -0.00020
Cl4 0.00008 -0.00009 0.00112
Cl5 -0.00034 -0.00036 0.00033
Cl6 0.00036 0.00037 0.00009
Cl7 0.00278 0.00118 -0.00234
Cl8 0.00014 -0.00035 -0.00046
Cl9 -0.00043 -0.00141 -0.00001
Cl10 0.00050 0.00018 0.00040
Cl11 0.00019 -0.00091 0.00195
Cl12 0.00027 -0.00028 -0.00065
Cl13 0.00039 0.00015 0.00058
Cl14 -0.00027 0.00045 0.00071
Cl15 0.00286 0.00781 -0.00323
Cl16 0.00384 0.00281 -0.00345
Cl17 -0.00060 0.00090 -0.00229
Cl18 0.00009 0.00127 0.00008
Au1 0.00050 0.00050 -0.00046
Au2 0.00083 0.00040 -0.00026
Au3 0.00022 -0.00154 0.00020
Au4 -0.00012 -0.00037 -0.00047
Au5 0.00110 0.00091 0.00153
Au6 -0.00272 -0.00083 -0.00157
F1 -0.00111 0.00049 0.00002
F2 -0.00021 -0.00043 0.00019
F3 0.00107 -0.00155 -0.02003
F4 -0.00019 0.00041 -0.00001
F5 0.00288 0.01288 -0.00302
F6 0.00033 0.00146 0.00057
F7 -0.00120 -0.00002 0.00013
F8 0.00057 0.00043 0.00088
F9 -0.00024 -0.00075 0.00057
Tl1 0.00149 -0.00209 -0.00357
Tl2 -0.00075 -0.00429 -0.00206
Tl3 0.00081 -0.00055 -0.00038
Tl4 -0.00017 0.00048 -0.00101
Tl5 0.00030 0.00018 -0.00003
K1 -0.00245 -0.00057 -0.00182
K2 -0.00203 0.00275 0.00043
K3 -0.00010 -0.00081 -0.00049
K4 0.00228 -0.00111 -0.00005
K5 0.00009 0.00040 -0.00026

Rb6 moved by 0.01500 -0.00001 0.00000; energy -218873.534563
Rb1 -0.00016 0.00003 -0.00074
Rb2 0.00152 -0.00012 0.00053
Rb3 0.00118 -0.00008 0.00032
Rb4 0.00078 -0.00065 0.00013
Rb5 0.00101 0.00075 -0.00316
Rb6 -0.02345 -0.00346 0.00689
Cs1 -0.00160 -0.00031 0.00193
Cs2 -0.00128 -0.00049 -0.00008
Cs3 -0.00028 0.00011 0.00036
Cs4 0.00094 -0.00029 0.00006
Cs5 -0.00020 -0.00137 -0.00119
Cl1 0.00223 0.00037 -0.00205
Cl2 0.00073 0.00144 -0.00001
Cl3 -0.00056 -0.00044 -0.00023
Cl4 0.00007 -0.00044 0.00043
Cl5 -0.00107 -0.00085 0.00070
Cl6 0.00061 -0.00001 0.00022
Cl7 0.00179 -0.00015 0.00337
Cl8 0.00000 0.00011 0.00006
Cl9 -0.00059 -0.00100 0.00065
Cl10 -0.00108 0.00002 0.00021
Cl11 0.00276 -0.00074 -0.00023
Cl12 0.00036 -0.00088 -0.00008
Cl13 -0.00093 -0.00056 0.00029
Cl14 0.00137 -0.00095 0.00026
Cl15 -0.00008 -0.00102 0.00001
Cl16 -0.00137 0.00268 0.00282
Cl17 -0.00250 0.00040 -0.00064
Cl18 -0.00099 0.00088 -0.00017
Au1 0.00062 0.00021 -0.00012
Au2 0.00101 0.00040 -0.00021
Au3 0.00004 -0.00070 0.00029
Au4 0.00164 -0.00001 -0.00086
Au5 0.00033 0.00124 -0.00053
Au6 -0.00081 0.00022 0.00018
F1 -0.00022 0.00000 -0.00078
F2 0.00069 -0.00130 -0.00005
F3 0.00789 -0.00169 -0.00515
F4 -0.00011 0.00026 -0.00039
F5 0.00062 0.00054 0.00066
F6 0.00103 -0.00268 0.00009
F7 -0.00118 -0.00011 0.00012
F8 0.00046 0.00059 0.00125
F9 -0.00036 -0.00022 -0.00116
Tl1 -0.00031 -0.00129 -0.00184
Tl2 -0.00089 0.01054 -0.00344
Tl3 0.00082 -0.00051 -0.00008
Tl4 0.00042 0.00006 -0.00075
Tl5 0.00189 0.00121 0.00188
K1 0.00702 -0.00023 -0.00061
K2 0.00075 0.00029 -0.00033
K3 -0.00059 -0.00122 -0.00074
K4 0.00122 -0.00018 -0.00021
K5 -0.00117 0.00161 0.00211

Rb6 moved by -0.01500 0.00001 0.00000; energy -218873.534549
Rb1 -0.00061 -0.00010 0.00043
Rb2 0.00033 0.00043 -0.00051
Rb3 -0.00150 -0.00060 -0.00091
Rb4 -0.00113 -0.00020 -0.00066
Rb5 0.00123 0.00072 0.00052
Rb6 0.02471 0.00420 -0.00865
Cs1 0.00180 0.00104 -0.00040
Cs2 0.00111 -0.00028 0.00021
Cs3 -0.00035 -0.00015 -0.00009
Cs4 0.00040 -0.00006 -0.00054
Cs5 -0.00013 -0.00029 0.00037
Cl1 -0.00179 0.00077 0.00316
Cl2 -0.00089 -0.00136 0.00008
Cl3 -0.00021 -0.00056 0.00034
Cl4 0.00007 -0.00010 0.00099
Cl5 0.00048 -0.00045 0.00102
Cl6 0.00006 -0.00026 -0.00013
Cl7 -0.00226 0.00047 -0.00418
Cl8 0.00044 -0.00003 -0.00021
Cl9 -0.00069 -0.00082 -0.00028
Cl10 0.00158 0.00085 0.00008
Cl11 -0.00301 0.00139 0.00049
Cl12 0.00085 -0.00056 -0.00066
Cl13 0.00122 0.00150 0.00024
Cl14 -0.00138 0.00131 0.00067
Cl15 -0.00028 -0.00064 -0.00085
Cl16 -0.00200 0.00279 0.00247
Cl17 0.00025 -0.00023 -0.00076
Cl18 -0.00054 0.00086 -0.00021
Au1 -0.00063 -0.00013 0.00136
Au2 0.00086 0.00037 0.00010
Au3 0.00066 0.00091 0.00015
Au4 -0.00199 -0.00100 -0.00012
Au5 0.00021 0.00091 -0.00037
Au6 -0.00066 -0.00009 0.00044
F1 -0.00063 0.00144 0.00084
F2 -0.00063 -0.00112 -0.00005
F3 -0.00810 -0.00094 0.00669
F4 0.00027 0.00040 0.00056
F5 0.00024 -0.00039 -0.00104
F6 -0.00076 0.00426 -0.00065
F7 -0.00071 -0.00003 0.00041
F8 0.00031 0.00040 0.00131
F9 0.00027 -0.00081 0.00202
Tl1 0.00157 -0.00126 -0.00232
Tl2 -0.00018 -0.00927 0.00241
Tl3 0.00033 -0.00095 -0.00103
Tl4 -0.00087 0.00058 -0.00157
Tl5 -0.00171 -0.00134 -0.00084
K1 -0.00742 -0.00030 0.00142
K2 -0.00045 0.00107 0.00109
K3 -0.00009 -0.00152 -0.00033
K4 0.00130 -0.00025 -0.00039
K5 0.00109 -0.00054 -0.00216

Rb6 moved by -0.00006 0.01500 0.00002; energy -218873.534557
Rb1 -0.00034 -0.00013 -0.00039
Rb2 0.00071 -0.00017 -0.00044
Rb3 0.00033 -0.00014 0.00027
Rb4 -0.00051 0.00010 -0.00055
Rb5 0.00120 -0.00001 -0.00171
Rb6 -0.00326 -0.02422 0.00674
Cs1 -0.00072 0.00204 -0.00333
Cs2 0.00008 0.00132 0.00214
Cs3 -0.00023 -0.00007 0.00028
Cs4 0.00057 0.00054 -0.00022
Cs5 -0.00055 -0.00050 0.00036
Cl1 -0.00032 0.00187 0.00180
Cl2 0.00035 0.00342 0.00053
Cl3 -0.00002 -0.00079 0.00056
Cl4 -0.00013 -0.00087 0.00036
Cl5 -0.00060 -0.00070 0.00096
Cl6 0.00057 -0.00064 0.00029
Cl7 -0.00083 0.00100 -0.00200
Cl8 0.00015 -0.00012 -0.00057
Cl9 -0.00054 -0.00140 0.00037
Cl10 0.00052 0.00121 0.00003
Cl11 -0.00160 0.00340 0.00028
Cl12 0.00027 -0.00083 0.00034
Cl13 0.00020 0.00006 -0.00004
Cl14 -0.00104 0.00280 0.00042
Cl15 -0.00026 -0.00084 0.00032
Cl16 -0.00167 0.00223 0.00259
Cl17 -0.00136 0.00056 -0.00095
Cl18 -0.00091 0.00048 -0.00033
Au1 0.00102 0.00015 -0.00096
Au2 0.00091 0.00042 -0.00010
Au3 0.00026 0.00049 -0.00045
Au4 -0.00123 -0.00168 0.00014
Au5 -0.00007 0.00115 -0.00055
Au6 -0.00054 0.00034 0.00032
F1 -0.00097 0.00063 -0.00050
F2 0.00029 -0.00259 -0.00031
F3 0.00366 0.00162 -0.00297
F4 -0.00009 0.00017 -0.00046
F5 0.00077 0.00022 -0.00121
F6 -0.00057 0.00145 0.00027
F7 -0.00114 -0.00022 0.00062
F8 0.00049 0.00031 0.00069
F9 0.00031 0.00040 0.00069
Tl1 0.00028 0.00021 -0.00209
Tl2 0.00359 0.00996 -0.00451
Tl3 0.00079 -0.00054 0.00000
Tl4 -0.00053 0.00028 -0.00161
Tl5 0.00125 -0.00061 0.00125
K1 0.00008 -0.00252 0.00028
K2 -0.00029 0.00101 0.00110
K3 -0.00028 -0.00139 -0.00064
K4 0.00125 0.00012 -0.00001
K5 0.00071 0.00101 0.00285

Rb6 moved by 0.00006 -0.01500 -0.00002; energy -218873.534551
Rb1 -0.00043 0.00005 0.00010
Rb2 0.00115 0.00049 0.00045
Rb3 -0.00065 -0.00053 -0.00085
Rb4 0.00016 -0.00095 0.00003
Rb5 0.00104 0.00147 -0.00095
Rb6 0.00423 0.02452 -0.00816
Cs1 0.00088 -0.00127 0.00478
Cs2 -0.00024 -0.00207 -0.00197
Cs3 -0.00040 0.00004 -0.00002
Cs4 0.00076 -0.00089 -0.00026
Cs5 0.00022 -0.00116 -0.00118
Cl1 0.00073 -0.00070 -0.00057
Cl2 -0.00041 -0.00321 -0.00048
Cl3 -0.00074 -0.00022 -0.00044
Cl4 0.00027 0.00032 0.00106
Cl5 0.00001 -0.00061 0.00077
Cl6 0.00011 0.00036 -0.00020
Cl7 0.00035 -0.00064 0.00110
Cl8 0.00028 0.00020 0.00041
Cl9 -0.00074 -0.00042 0.00000
Cl10 -0.00002 -0.00033 0.00026
Cl11 0.00130 -0.00272 -0.00003
Cl12 0.00093 -0.00061 -0.00108
Cl13 0.00010 0.00090 0.00056
Cl14 0.00107 -0.00247 0.00051
Cl15 -0.00011 -0.00083 -0.00116
Cl16 -0.00170 0.00325 0.00270
Cl17 -0.00089 -0.00039 -0.00044
Cl18 -0.00062 0.00125 -0.00005
Au1 -0.00102 -0.00006 0.00218
Au2 0.00096 0.00035 -0.00001
Au3 0.00044 -0.00028 0.00090
Au4 0.00084 0.00069 -0.00112
Au5 0.00060 0.00100 -0.00036
Au6 -0.00093 -0.00022 0.00029
F1 0.00011 0.00082 0.00057
F2 -0.00023 0.00019 0.00022
F3 -0.00362 -0.00404 0.00417
F4 0.00026 0.00049 0.00063
F5 0.00010 -0.00006 0.00082
F6 0.00092 0.00015 -0.00081
F7 -0.00075 0.00008 -0.00008
F8 0.00029 0.00068 0.00187
F9 -0.00040 -0.00142 0.00016
Tl1 0.00098 -0.00275 -0.00206
Tl2 -0.00483 -0.00876 0.00354
Tl3 0.00035 -0.00092 -0.00111
Tl4 0.00007 0.00036 -0.00072
Tl5 -0.00107 0.00045 -0.00023
K1 -0.00034 0.00198 0.00050
K2 0.00060 0.00034 -0.00034
K3 -0.00041 -0.00136 -0.00043
K4 0.00127 -0.00055 -0.00059
K5 -0.00082 0.00007 -0.00292

Rb6 moved by -0.00527 -0.00657 0.01242; energy -218873.534403
Rb1 -0.00120 -0.00026 0.00090
Rb2 0.00134 0.00009 0.00012
Rb3 -0.00056 -0.00021 -0.00076
Rb4 -0.00039 -0.00070 -0.00044
Rb5 0.00009 0.00089 0.00163
Rb6 0.01722 0.01874 -0.03567
Cs1 0.00218 -0.00376 0.00440
Cs2 0.00042 0.00020 -0.00040
Cs3 -0.00013 0.00037 0.00076
Cs4 0.00071 -0.00050 -0.00047
Cs5 -0.00061 0.00012 0.00033
Cl1 -0.00228 0.00051 0.00806
Cl2 -0.00033 -0.00166 0.00057
Cl3 -0.00104 0.00007 -0.00057
Cl4 0.00022 0.00018 0.00131
Cl5 0.00029 -0.00056 0.00111
Cl6 0.00012 0.00070 -0.00015
Cl7 0.00211 -0.00051 0.00656
Cl8 0.00040 -0.00011 -0.00030
Cl9 -0.00054 -0.00065 -0.00040
Cl10 0.00081 0.00034 0.00036
Cl11 -0.00064 -0.00067 0.00192
Cl12 0.00099 -0.00038 -0.00116
Cl13 0.00045 0.00060 0.00040
Cl14 -0.00008 -0.00090 0.00147
Cl15 -0.00003 -0.00044 -0.00156
Cl16 -0.00157 0.00317 0.00252
Cl17 -0.00028 -0.00033 -0.00079
Cl18 -0.00049 0.00104 -0.00014
Au1 -0.00092 -0.00029 0.00182
Au2 0.00093 0.00037 -0.00005
Au3 0.00027 -0.00178 0.00040
Au4 -0.00097 0.00017 -0.00093
Au5 0.00040 0.00087 -0.00028
Au6 -0.00091 -0.00019 0.00033
F1 -0.00095 0.00038 0.00030
F2 -0.00020 -0.00178 0.00050
F3 -0.00921 -0.00177 0.01163
F4 -0.00020 0.00005 0.00009
F5 0.00074 -0.00102 -0.00117
F6 -0.00024 0.00064 0.00267
F7 -0.00086 0.00031 -0.00034
F8 0.00019 0.00009 0.00076
F9 -0.00203 -0.00052 -0.00103
Tl1 0.00128 -0.00160 -0.00301
Tl2 -0.00400 -0.01166 -0.00047
Tl3 0.00082 -0.00053 -0.00044
Tl4 0.00077 -0.00013 -0.00022
Tl5 -0.00051 0.00032 -0.00081
K1 -0.00413 0.00070 -0.00079
K2 -0.00021 0.00103 0.00056
K3 -0.00010 -0.00150 0.00073
K4 0.00138 -0.00008 -0.00020
K5 0.00147 0.00256 0.00029

Rb6 moved by 0.00527 0.00657 -0.01242; energy -218873.534431
Rb1 0.00043 0.00019 -0.00120
Rb2 0.00052 0.00023 -0.00012
Rb3 0.00024 -0.00046 0.00018
Rb4 0.00004 -0.00016 -0.00008
Rb5 0.00213 0.00058 -0.00424
Rb6 -0.01595 -0.01777 0.03384
Cs1 -0.00204 0.00458 -0.00295
Cs2 -0.00059 -0.00097 0.00052
Cs3 -0.00050 -0.00041 -0.00050
Cs4 0.00062 0.00015 -0.00001
Cs5 0.00028 -0.00178 -0.00115
Cl1 0.00292 0.00057 -0.00743
Cl2 0.00021 0.00178 -0.00050
Cl3 0.00028 -0.00109 0.00068
Cl4 -0.00008 -0.00072 0.00012
Cl5 -0.00087 -0.00075 0.00062
Cl6 0.00055 -0.00097 0.00024
Cl7 -0.00244 0.00080 -0.00714
Cl8 0.00003 0.00019 0.00014
Cl9 -0.00074 -0.00117 0.00077
Cl10 -0.00031 0.00054 -0.00007
Cl11 0.00054 0.00114 -0.00168
Cl12 0.00021 -0.00106 0.00041
Cl13 -0.00015 0.00036 0.00012
Cl14 -0.00003 0.00138 -0.00053
Cl15 -0.00033 -0.00122 0.00072
Cl16 -0.00179 0.00230 0.00277
Cl17 -0.00196 0.00049 -0.00060
Cl18 -0.00105 0.00069 -0.00024
Au1 0.00091 0.00038 -0.00059
Au2 0.00094 0.00040 -0.00006
Au3 0.00044 0.00197 0.00006
Au4 0.00058 -0.00117 -0.00003
Au5 0.00013 0.00128 -0.00063
Au6 -0.00056 0.00032 0.00028
F1 0.00010 0.00106 -0.00023
F2 0.00026 -0.00064 -0.00060
F3 0.00850 -0.00099 -0.00971
F4 0.00037 0.00061 0.00007
F5 0.00012 0.00117 0.00079
F6 0.00067 0.00101 -0.00315
F7 -0.00103 -0.00045 0.00087
F8 0.00058 0.00091 0.00180
F9 0.00195 -0.00050 0.00189
Tl1 -0.00002 -0.00094 -0.00114
Tl2 0.00282 0.01279 -0.00062
Tl3 0.00032 -0.00094 -0.00068
Tl4 -0.00122 0.00077 -0.00211
Tl5 0.00068 -0.00048 0.00183
K1 0.00383 -0.00122 0.00155
K2 0.00052 0.00032 0.00019
K3 -0.00059 -0.00125 -0.00180
K4 0.00114 -0.00034 -0.00040
K5 -0.00158 -0.00149 -0.00032

Cs1 moved by 0.01500 -0.00001 0.00000; energy -218873.534499
Rb1 0.00123 -0.00059 -0.00077
Rb2 0.00071 -0.00008 0.00135
Rb3 0.00021 -0.00006 -0.00054
Rb4 0.00318 -0.00160 -0.00159
Rb5 0.00144 0.00124 -0.00203
Rb6 -0.00135 -0.00058 0.00073
Cs1 -0.03176 0.00289 -0.00316
Cs2 -0.00046 -0.00039 0.00030
Cs3 0.00038 -0.00038 0.00016
Cs4 0.00070 0.00001 0.00045
Cs5 0.00003 -0.00106 -0.00079
Cl1 0.00502 -0.00522 0.00038
Cl2 0.00259 0.00047 0.00305
Cl3 0.00659 -0.00580 0.00409
Cl4 0.00026 0.00019 0.00123
Cl5 -0.00001 -0.00072 0.00125
Cl6 -0.00006 -0.00026 -0.00050
Cl7 -0.00043 0.00029 -0.00063
Cl8 -0.00036 -0.00017 -0.00001
Cl9 -0.00063 -0.00076 0.00059
Cl10 -0.00068 0.00023 0.00032
Cl11 0.00261 0.00033 -0.00246
Cl12 -0.00066 -0.00088 0.00018
Cl13 -0.00040 0.00033 0.00020
Cl14 -0.00016 0.00032 0.00023
Cl15 0.00258 -0.00103 -0.00216
Cl16 0.00097 0.00813 0.00126
Cl17 -0.00103 0.00011 -0.00081
Cl18 -0.00148 0.00065 -0.00032
Au1 0.00236 0.00035 0.00003
Au2 0.00092 0.00045 -0.00048
Au3 0.00031 0.00005 0.00021
Au4 0.00021 -0.00039 -0.00044
Au5 -0.00060 0.00108 -0.00154
Au6 0.00021 0.00065 0.00048
F1 -0.00055 0.00030 -0.00057
F2 0.00055 -0.00149 0.00006
F3 0.00020 -0.00143 0.00084
F4 0.00009 0.00039 0.00015
F5 0.00031 -0.00007 0.00024
F6 0.00061 0.00011 0.00030
F7 -0.00013 -0.00046 -0.00156
F8 0.00087 0.00058 0.00146
F9 0.00288 0.00298 0.00065
Tl1 -0.00012 -0.00083 -0.00155
Tl2 -0.00054 0.00074 -0.00094
Tl3 0.00067 -0.00022 -0.00028
Tl4 0.00469 0.00160 0.00304
Tl5 0.00074 -0.00022 0.00148
K1 0.00030 0.00050 -0.00036
K2 0.00026 0.00059 -0.00011
K3 -0.00240 -0.00142 -0.00060
K4 0.00034 -0.00074 -0.00036
K5 -0.00118 0.00132 -0.00019

Cs1 moved by -0.01500 0.00001 0.00000; energy -218873.534496
Rb1 -0.00200 0.00051 0.00047
Rb2 0.00115 0.00040 -0.00133
Rb3 -0.00052 -0.00061 -0.00004
Rb4 -0.00355 0.00076 0.00108
Rb5 0.00080 0.00023 -0.00062
Rb6 0.00205 0.00104 -0.00208
Cs1 0.03197 -0.00218 0.00488
Cs2 0.00029 -0.00038 -0.00016
Cs3 -0.00102 0.00034 0.00010
Cs4 0.00063 -0.00036 -0.00093
Cs5 -0.00037 -0.00061 -0.00003
Cl1 -0.00447 0.00614 0.00080
Cl2 -0.00265 -0.00045 -0.00280
Cl3 -0.00762 0.00508 -0.00421
Cl4 -0.00013 -0.00074 0.00019
Cl5 -0.00057 -0.00059 0.00048
Cl6 0.00074 -0.00001 0.00060
Cl7 -0.00005 0.00005 -0.00026
Cl8 0.00080 0.00026 -0.00014
Cl9 -0.00065 -0.00106 -0.00022
Cl10 0.00118 0.00065 -0.00004
Cl11 -0.00274 0.00015 0.00281
Cl12 0.00186 -0.00057 -0.00092
Cl13 0.00070 0.00063 0.00032
Cl14 0.00006 0.00016 0.00071
Cl15 -0.00288 -0.00064 0.00121
Cl16 -0.00428 -0.00251 0.00401
Cl17 -0.00122 0.00006 -0.00058
Cl18 -0.00005 0.00108 -0.00006
Au1 -0.00229 -0.00025 0.00121
Au2 0.00095 0.00033 0.00037
Au3 0.00039 0.00015 0.00023
Au4 -0.00060 -0.00060 -0.00054
Au5 0.00114 0.00107 0.00063
Au6 -0.00169 -0.00052 0.00013
F1 -0.00030 0.00114 0.00064
F2 -0.00049 -0.00093 -0.00017
F3 -0.00007 -0.00099 0.00028
F4 0.00008 0.00027 0.00001
F5 0.00055 0.00022 -0.00062
F6 -0.00014 0.00158 -0.00080
F7 -0.00178 0.00032 0.00210
F8 -0.00010 0.00041 0.00110
F9 -0.00304 -0.00420 0.00013
Tl1 0.00137 -0.00172 -0.00260
Tl2 -0.00057 0.00060 -0.00011
Tl3 0.00048 -0.00124 -0.00084
Tl4 -0.00518 -0.00099 -0.00542
Tl5 -0.00057 0.00007 -0.00045
K1 -0.00058 -0.00103 0.00115
K2 0.00005 0.00076 0.00087
K3 0.00171 -0.00130 -0.00045
K4 0.00218 0.00031 -0.00023
K5 0.00108 -0.00024 0.00014

Cs1 moved by -0.00006 0.01500 0.00002; energy -218873.534454
Rb1 -0.00103 -0.00034 0.00026
Rb2 0.00070 -0.00047 -0.00085
Rb3 0.00022 0.00047 -0.00041
Rb4 -0.00147 -0.00093 0.00062
Rb5 0.00156 0.00064 -0.00219
Rb6 -0.00030 0.00188 -0.00508
Cs1 0.00263 -0.03800 0.00235
Cs2 -0.00002 -0.00036 0.00042
Cs3 -0.00048 0.00068 -0.00024
Cs4 0.00072 0.00003 0.00043
Cs5 -0.00046 0.00059 -0.00014
Cl1 -0.00456 0.00929 0.00110
Cl2 0.00033 0.00094 0.00041
Cl3 -0.00531 0.00527 -0.00282
Cl4 0.00031 -0.00097 -0.00020
Cl5 -0.00033 -0.00078 0.00089
Cl6 0.00023 -0.00033 -0.00047
Cl7 -0.00010 0.00022 -0.00002
Cl8 0.00014 -0.00034 -0.00018
Cl9 -0.00052 -0.00090 -0.00048
Cl10 0.00015 0.00064 0.00032
Cl11 -0.00006 0.00162 -0.00002
Cl12 0.00041 -0.00017 -0.00012
Cl13 0.00031 0.00047 -0.00019
Cl14 -0.00004 -0.00042 0.00081
Cl15 -0.00037 -0.00032 -0.00031
Cl16 0.00247 0.01150 -0.00030
Cl17 -0.00117 -0.00012 0.00009
Cl18 -0.00136 0.00054 -0.00052
Au1 0.00046 -0.00028 0.00072
Au2 0.00113 0.00015 0.00070
Au3 0.00035 0.00008 0.00019
Au4 -0.00053 -0.00026 -0.00087
Au5 0.00034 0.00118 -0.00038
Au6 0.00114 0.00038 0.00117
F1 -0.00072 0.00002 -0.00015
F2 0.00033 -0.00299 0.00037
F3 -0.00020 -0.00166 0.00121
F4 0.00002 -0.00074 0.00010
F5 0.00043 -0.00031 -0.00020
F6 -0.00024 -0.00074 0.00118
F7 -0.00139 0.00063 -0.00112
F8 0.00039 -0.00085 0.00084
F9 -0.00010 0.00766 0.00026
Tl1 0.00054 0.00056 -0.00103
Tl2 -0.00071 0.00175 -0.00108
Tl3 0.00100 0.00025 -0.00023
Tl4 0.00478 -0.00266 0.00189
Tl5 0.00001 -0.00016 0.00054
K1 0.00036 -0.00037 -0.00050
K2 0.00011 0.00100 0.00051
K3 -0.00112 0.00069 0.00363
K4 0.00089 0.00212 -0.00094
K5 0.00012 0.00424 0.00002

Cs1 moved by 0.00006 -0.01500 -0.00002; energy -218873.534440
Rb1 0.00026 0.00028 -0.00056
Rb2 0.00116 0.00078 0.00086
Rb3 -0.00055 -0.00115 -0.00017
Rb4 0.00113 0.00006 -0.00114
Rb5 0.00068 0.00083 -0.00046
Rb6 0.00103 -0.00144 0.00381
Cs1 -0.00262 0.03919 -0.00036
Cs2 -0.00015 -0.00040 -0.00029
Cs3 -0.00015 -0.00072 0.00050
Cs4 0.00061 -0.00038 -0.00092
Cs5 0.00013 -0.00227 -0.00069
Cl1 0.00535 -0.00860 0.00006
Cl2 -0.00051 -0.00095 -0.00033
Cl3 0.00434 -0.00617 0.00279
Cl4 -0.00017 0.00043 0.00161
Cl5 -0.00026 -0.00052 0.00083
Cl6 0.00045 0.00005 0.00056
Cl7 -0.00037 0.00013 -0.00087
Cl8 0.00029 0.00042 0.00003
Cl9 -0.00077 -0.00092 0.00086
Cl10 0.00034 0.00023 -0.00003
Cl11 -0.00004 -0.00114 0.00025
Cl12 0.00079 -0.00127 -0.00063
Cl13 -0.00001 0.00048 0.00072
Cl14 -0.00007 0.00089 0.00013
Cl15 -0.00001 -0.00134 -0.00051
Cl16 -0.00552 -0.00560 0.00551
Cl17 -0.00108 0.00029 -0.00147
Cl18 -0.00017 0.00119 0.00015
Au1 -0.00049 0.00036 0.00052
Au2 0.00074 0.00063 -0.00080
Au3 0.00035 0.00013 0.00026
Au4 0.00014 -0.00074 -0.00010
Au5 0.00020 0.00097 -0.00051
Au6 -0.00261 -0.00024 -0.00056
F1 -0.00014 0.00143 0.00023
F2 -0.00027 0.00058 -0.00048
F3 0.00034 -0.00076 -0.00010
F4 0.00016 0.00140 0.00007
F5 0.00043 0.00046 -0.00017
F6 0.00072 0.00245 -0.00170
F7 -0.00050 -0.00079 0.00166
F8 0.00038 0.00185 0.00173
F9 -0.00027 -0.00918 0.00040
Tl1 0.00073 -0.00310 -0.00311
Tl2 -0.00041 -0.00042 0.00005
Tl3 0.00014 -0.00171 -0.00090
Tl4 -0.00527 0.00334 -0.00424
Tl5 0.00015 0.00001 0.00047
K1 -0.00065 -0.00015 0.00129
K2 0.00021 0.00035 0.00024
K3 0.00044 -0.00344 -0.00475
K4 0.00163 -0.00253 0.00033
K5 -0.00022 -0.00323 -0.00007

Cs1 moved by -0.00527 -0.00657 0.01242; energy -218873.534538
Rb1 -0.00089 0.00055 -0.00040
Rb2 0.00173 -0.00011 0.00113
Rb3 -0.00047 -0.00078 -0.00028
Rb4 -0.00183 0.00087 -0.00099
Rb5 0.00042 -0.00010 -0.00032
Rb6 0.00224 -0.00362 0.00313
Cs1 0.00682 0.01737 -0.02045
Cs2 0.00034 -0.00003 0.00103
Cs3 -0.00022 -0.00041 0.00038
Cs4 0.00079 0.00006 -0.00022
Cs5 -0.00018 -0.00128 -0.00040
Cl1 0.00033 -0.00060 0.00149
Cl2 0.00034 -0.00028 0.00219
Cl3 0.00292 -0.00403 0.00281
Cl4 0.00000 -0.00053 0.00092
Cl5 -0.00049 -0.00049 0.00013
Cl6 0.00039 -0.00012 0.00016
Cl7 -0.00038 0.00040 -0.00087
Cl8 0.00025 0.00001 -0.00018
Cl9 -0.00049 -0.00135 -0.00011
Cl10 0.00069 0.00059 0.00016
Cl11 -0.00331 -0.00056 0.00712
Cl12 0.00091 -0.00091 0.00001
Cl13 0.00047 0.00031 0.00012
Cl14 -0.00017 0.00061 0.00034
Cl15 -0.00329 -0.00074 0.00224
Cl16 -0.00495 -0.00455 0.00480
Cl17 -0.00113 0.00084 -0.00176
Cl18 -0.00021 0.00097 0.00001
Au1 -0.00013 0.00031 -0.00046
Au2 0.00089 0.00058 0.00001
Au3 0.00032 -0.00001 0.00024
Au4 -0.00023 -0.00067 -0.00029
Au5 0.00116 0.00096 0.00100
Au6 -0.00218 -0.00017 -0.00020
F1 -0.00054 0.00088 -0.00022
F2 -0.00013 -0.00050 0.00022
F3 0.00050 -0.00004 -0.00054
F4 0.00004 0.00079 0.00019
F5 0.00054 0.00054 -0.00084
F6 0.00045 0.00273 -0.00114
F7 -0.00235 -0.00097 0.00006
F8 0.00038 0.00061 0.00131
F9 -0.00034 -0.00302 0.00243
Tl1 0.00093 -0.00161 -0.00306
Tl2 -0.00067 -0.00042 0.00046
Tl3 0.00059 -0.00089 -0.00052
Tl4 -0.00057 0.00194 -0.00332
Tl5 0.00033 -0.00031 0.00085
K1 -0.00123 -0.00153 0.00154
K2 -0.00029 0.00075 0.00129
K3 0.00010 0.00072 -0.00052
K4 0.00163 -0.00161 -0.00013
K5 0.00015 -0.00111 -0.00060

Cs1 moved by 0.00527 0.00657 -0.01242; energy -218873.534526
Rb1 0.00012 -0.00063 0.00010
Rb2 0.00012 0.00042 -0.00113
Rb3 0.00015 0.00011 -0.00030
Rb4 0.00148 -0.00172 0.00045
Rb5 0.00183 0.00157 -0.00232
Rb6 -0.00147 0.00398 -0.00440
Cs1 -0.00672 -0.01690 0.02162
Cs2 -0.00050 -0.00073 -0.00088
Cs3 -0.00041 0.00037 -0.00011
Cs4 0.00054 -0.00041 -0.00026
Cs5 -0.00015 -0.00039 -0.00042
Cl1 0.00008 0.00178 -0.00030
Cl2 -0.00052 0.00028 -0.00209
Cl3 -0.00375 0.00305 -0.00269
Cl4 0.00013 -0.00001 0.00051
Cl5 -0.00010 -0.00081 0.00160
Cl6 0.00028 -0.00015 -0.00007
Cl7 -0.00010 -0.00004 -0.00002
Cl8 0.00018 0.00006 0.00003
Cl9 -0.00080 -0.00047 0.00047
Cl10 -0.00019 0.00029 0.00013
Cl11 0.00298 0.00106 -0.00640
Cl12 0.00029 -0.00053 -0.00075
Cl13 -0.00017 0.00064 0.00040
Cl14 0.00007 -0.00014 0.00060
Cl15 0.00311 -0.00095 -0.00331
Cl16 0.00175 0.01030 0.00050
Cl17 -0.00111 -0.00068 0.00037
Cl18 -0.00132 0.00077 -0.00038
Au1 0.00011 -0.00023 0.00169
Au2 0.00098 0.00019 -0.00012
Au3 0.00039 0.00021 0.00020
Au4 -0.00016 -0.00033 -0.00069
Au5 -0.00063 0.00119 -0.00192
Au6 0.00071 0.00031 0.00081
F1 -0.00032 0.00056 0.00028
F2 0.00020 -0.00191 -0.00033
F3 -0.00037 -0.00237 0.00165
F4 0.00013 -0.00013 -0.00002
F5 0.00032 -0.00039 0.00045
F6 0.00003 -0.00102 0.00064
F7 0.00046 0.00084 0.00046
F8 0.00040 0.00038 0.00125
F9 0.00022 0.00197 -0.00161
Tl1 0.00032 -0.00094 -0.00109
Tl2 -0.00044 0.00175 -0.00151
Tl3 0.00055 -0.00056 -0.00059
Tl4 0.00016 -0.00130 0.00103
Tl5 -0.00016 0.00016 0.00016
K1 0.00092 0.00099 -0.00075
K2 0.00059 0.00061 -0.00052
K3 -0.00080 -0.00346 -0.00051
K4 0.00088 0.00119 -0.00047
K5 -0.00025 0.00219 0.00053

Cs2 moved by 0.01500 -0.00001 0.00000; energy -218873.534467
Rb1 -0.00102 -0.00034 -0.00065
Rb2 0.00126 -0.00003 0.00004
Rb3 0.00002 -0.00040 0.00038
Rb4 0.00069 -0.00049 0.00020
Rb5 0.00120 0.00285 -0.00194
Rb6 -0.00083 0.00038 -0.00047
Cs1 -0.00028 0.00044 0.00114
Cs2 -0.03586 -0.00017 0.00457
Cs3 -0.00156 -0.00175 0.00248
Cs4 0.00155 0.00087 -0.00068
Cs5 0.00059 -0.00147 -0.00307
Cl1 0.00026 0.00086 0.00090
Cl2 0.00148 -0.00072 -0.00276
Cl3 -0.00066 -0.00047 -0.00027
Cl4 0.00016 0.00009 -0.00009
Cl5 -0.00065 -0.00062 0.00071
Cl6 0.00068 -0.00007 0.00014
Cl7 0.00007 0.00053 -0.00038
Cl8 0.00203 0.00051 0.00140
Cl9 0.00404 -0.00425 -0.00217
Cl10 -0.00005 0.00047 0.00032
Cl11 0.00311 0.00134 0.00149
Cl12 0.00051 -0.00082 -0.00016
Cl13 -0.00190 0.00013 0.00050
Cl14 0.00011 0.00031 0.00062
Cl15 -0.00025 -0.00076 -0.00025
Cl16 -0.00156 0.00258 0.00296
Cl17 -0.00274 -0.00013 -0.00105
Cl18 -0.00073 0.00082 -0.00020
Au1 0.00061 0.00012 0.00000
Au2 0.00161 -0.00029 0.00171
Au3 0.00062 0.00017 0.00010
Au4 -0.00024 -0.00053 -0.00049
Au5 0.00048 0.00096 -0.00037
Au6 -0.00090 0.00019 0.00019
F1 0.00408 -0.00230 0.00214
F2 -0.00017 -0.00148 0.00029
F3 0.00018 -0.00196 0.00038
F4 -0.00013 0.00113 -0.00158
F5 0.00811 0.00452 -0.00492
F6 0.00008 0.00067 -0.00062
F7 -0.00135 -0.00047 0.00017
F8 -0.00223 0.00105 0.00163
F9 -0.00048 -0.00090 -0.00003
Tl1 -0.00004 -0.00105 -0.00231
Tl2 -0.00054 0.00054 -0.00056
Tl3 0.00549 0.00137 0.00355
Tl4 -0.00010 0.00075 -0.00089
Tl5 0.00417 -0.00249 -0.00207
K1 0.00064 0.00034 0.00067
K2 0.00727 0.00122 -0.00026
K3 0.00082 -0.00132 -0.00084
K4 0.00196 -0.00045 -0.00008
K5 0.00038 0.00054 0.00043

Cs2 moved by -0.01500 0.00001 0.00000; energy -218873.534469
Rb1 0.00026 0.00026 0.00035
Rb2 0.00060 0.00033 -0.00003
Rb3 -0.00035 -0.00027 -0.00097
Rb4 -0.00104 -0.00036 -0.00073
Rb5 0.00105 -0.00139 -0.00070
Rb6 0.00155 0.00007 -0.00085
Cs1 0.00046 0.00031 0.00037
Cs2 0.03579 -0.00015 -0.00486
Cs3 0.00090 0.00172 -0.00221
Cs4 -0.00021 -0.00121 0.00019
Cs5 -0.00092 -0.00019 0.00226
Cl1 0.00016 0.00028 0.00029
Cl2 -0.00164 0.00069 0.00275
Cl3 -0.00010 -0.00053 0.00038
Cl4 -0.00003 -0.00063 0.00151
Cl5 0.00006 -0.00069 0.00101
Cl6 -0.00001 -0.00019 -0.00005
Cl7 -0.00054 -0.00017 -0.00051
Cl8 -0.00160 -0.00043 -0.00155
Cl9 -0.00555 0.00266 0.00262
Cl10 0.00054 0.00041 -0.00002
Cl11 -0.00336 -0.00095 -0.00142
Cl12 0.00069 -0.00062 -0.00059
Cl13 0.00219 0.00082 0.00003
Cl14 -0.00021 0.00016 0.00032
Cl15 -0.00012 -0.00090 -0.00059
Cl16 -0.00181 0.00290 0.00233
Cl17 0.00049 0.00032 -0.00035
Cl18 -0.00080 0.00092 -0.00018
Au1 -0.00063 -0.00005 0.00123
Au2 0.00024 0.00108 -0.00182
Au3 0.00009 0.00002 0.00035
Au4 -0.00014 -0.00047 -0.00048
Au5 0.00005 0.00118 -0.00053
Au6 -0.00057 -0.00007 0.00043
F1 -0.00445 0.00347 -0.00188
F2 0.00023 -0.00092 -0.00041
F3 -0.00005 -0.00045 0.00074
F4 0.00031 -0.00047 0.00172
F5 -0.00748 -0.00467 0.00490
F6 0.00039 0.00102 0.00011
F7 -0.00054 0.00033 0.00037
F8 0.00300 -0.00006 0.00091
F9 0.00040 -0.00014 0.00089
Tl1 0.00131 -0.00153 -0.00182
Tl2 -0.00057 0.00078 -0.00048
Tl3 -0.00427 -0.00278 -0.00459
Tl4 -0.00038 -0.00010 -0.00143
Tl5 -0.00395 0.00228 0.00305
K1 -0.00093 -0.00087 0.00011
K2 -0.00706 0.00012 0.00103
K3 -0.00150 -0.00141 -0.00023
K4 0.00056 0.00002 -0.00051
K5 -0.00049 0.00053 -0.00047

Cs2 moved by -0.00006 0.01500 0.00002; energy -218873.534572
Rb1 -0.00067 0.00078 0.00100
Rb2 0.00088 0.00072 0.00005
Rb3 -0.00018 -0.00034 -0.00024
Rb4 -0.00016 -0.00074 -0.00026
Rb5 0.00214 0.00327 -0.00215
Rb6 0.00026 0.00192 0.00089
Cs1 0.00009 0.00039 0.00119
Cs2 0.00018 -0.02154 0.00067
Cs3 -0.00185 0.00094 -0.00303
Cs4 0.00145 0.00010 -0.00064
Cs5 0.00023 -0.00188 -0.00135
Cl1 0.00039 0.00055 0.00015
Cl2 -0.00095 0.00047 0.00157
Cl3 -0.00025 -0.00093 0.00016
Cl4 0.00023 -0.00038 0.00124
Cl5 -0.00022 -0.00095 0.00090
Cl6 0.00070 0.00083 0.00016
Cl7 -0.00010 -0.00258 -0.00042
Cl8 0.00054 0.00174 0.00252
Cl9 -0.00482 0.00267 0.00219
Cl10 0.00025 0.00028 -0.00013
Cl11 0.00117 0.00204 0.00109
Cl12 0.00061 -0.00098 -0.00041
Cl13 0.00022 0.00146 0.00035
Cl14 -0.00015 -0.00018 0.00056
Cl15 -0.00017 -0.00123 -0.00059
Cl16 -0.00184 0.00292 0.00315
Cl17 -0.00133 -0.00023 -0.00056
Cl18 -0.00083 0.00096 0.00020
Au1 -0.00010 0.00023 0.00089
Au2 0.00037 0.00094 -0.00143
Au3 0.00060 0.00285 0.00032
Au4 -0.00012 -0.00044 -0.00055
Au5 0.00026 0.00125 -0.00043
Au6 -0.00087 -0.00001 0.00036
F1 -0.00234 0.00391 -0.00082
F2 0.00014 -0.00205 0.00119
F3 -0.00024 -0.00343 -0.00010
F4 0.00033 0.00111 0.00002
F5 0.00521 0.00712 -0.00486
F6 0.00024 0.00015 -0.00010
F7 -0.00104 -0.00030 0.00009
F8 -0.00006 0.00100 0.00130
F9 -0.00032 -0.00046 0.00015
Tl1 0.00066 -0.00039 -0.00401
Tl2 -0.00076 0.00247 -0.00048
Tl3 0.00095 -0.00277 -0.00084
Tl4 0.00023 0.00049 -0.00076
Tl5 -0.00169 0.00016 0.00160
K1 0.00020 0.00032 0.00071
K2 0.00189 -0.00119 0.00040
K3 -0.00062 -0.00128 -0.00018
K4 0.00126 -0.00040 -0.00075
K5 0.00002 0.00068 0.00003

Cs2 moved by 0.00006 -0.01500 -0.00002; energy -218873.534585
Rb1 -0.00010 -0.00084 -0.00129
Rb2 0.00098 -0.00040 -0.00004
Rb3 -0.00014 -0.00033 -0.00035
Rb4 -0.00019 -0.00012 -0.00026
Rb5 0.00008 -0.00182 -0.00048
Rb6 0.00046 -0.00148 -0.00224
Cs1 0.00009 0.00036 0.00033
Cs2 -0.00005 0.02055 -0.00087
Cs3 0.00123 -0.00096 0.00331
Cs4 -0.00011 -0.00045 0.00015
Cs5 -0.00055 0.00021 0.00052
Cl1 0.00003 0.00060 0.00105
Cl2 0.00077 -0.00046 -0.00150
Cl3 -0.00052 -0.00008 -0.00005
Cl4 -0.00009 -0.00017 0.00019
Cl5 -0.00037 -0.00036 0.00083
Cl6 0.00001 -0.00088 -0.00004
Cl7 -0.00037 0.00294 -0.00046
Cl8 -0.00011 -0.00168 -0.00266
Cl9 0.00337 -0.00438 -0.00177
Cl10 0.00025 0.00059 0.00042
Cl11 -0.00131 -0.00156 -0.00089
Cl12 0.00060 -0.00046 -0.00035
Cl13 0.00008 -0.00050 0.00017
Cl14 0.00004 0.00065 0.00039
Cl15 -0.00019 -0.00044 -0.00025
Cl16 -0.00153 0.00256 0.00215
Cl17 -0.00091 0.00040 -0.00083
Cl18 -0.00070 0.00078 -0.00058
Au1 0.00008 -0.00016 0.00035
Au2 0.00147 -0.00015 0.00130
Au3 0.00011 -0.00264 0.00013
Au4 -0.00026 -0.00055 -0.00042
Au5 0.00027 0.00089 -0.00048
Au6 -0.00061 0.00014 0.00026
F1 0.00162 -0.00248 0.00093
F2 -0.00007 -0.00037 -0.00128
F3 0.00038 0.00102 0.00122
F4 -0.00016 -0.00046 0.00015
F5 -0.00461 -0.00708 0.00475
F6 0.00024 0.00154 -0.00040
F7 -0.00086 0.00016 0.00045
F8 0.00084 -0.00001 0.00127
F9 0.00023 -0.00056 0.00071
Tl1 0.00060 -0.00215 -0.00017
Tl2 -0.00036 -0.00113 -0.00058
Tl3 0.00017 0.00129 -0.00029
Tl4 -0.00068 0.00015 -0.00155
Tl5 0.00186 -0.00030 -0.00058
K1 -0.00049 -0.00085 0.00007
K2 -0.00157 0.00255 0.00036
K3 -0.00007 -0.00146 -0.00088
K4 0.00126 -0.00003 0.00015
K5 -0.00012 0.00039 -0.00009

Cs2 moved by -0.00527 -0.00657 0.01242; energy -218873.534467
Rb1 -0.00055 0.00105 0.00004
Rb2 0.00093 -0.00001 -0.00015
Rb3 0.00021 -0.00031 0.00056
Rb4 -0.00013 -0.00059 0.00004
Rb5 0.00012 -0.00278 -0.00091
Rb6 0.00070 0.00113 -0.00102
Cs1 0.00041 0.00064 0.00162
Cs2 0.01676 0.00988 -0.03168
Cs3 0.00254 -0.00274 0.00291
Cs4 -0.00030 -0.00101 -0.00027
Cs5 -0.00270 0.00022 0.00364
Cl1 0.00042 -0.00019 0.00007
Cl2 -0.00183 0.00100 0.00411
Cl3 -0.00075 0.00000 -0.00025
Cl4 -0.00029 -0.00009 0.00072
Cl5 -0.00027 -0.00049 0.00083
Cl6 0.00012 -0.00017 0.00015
Cl7 -0.00041 0.00143 -0.00017
Cl8 0.00007 0.00074 0.00591
Cl9 -0.00193 -0.00022 0.00164
Cl10 0.00034 0.00018 -0.00007
Cl11 -0.00074 -0.00024 0.00126
Cl12 0.00098 -0.00043 -0.00117
Cl13 0.00090 0.00029 0.00084
Cl14 0.00009 0.00044 0.00029
Cl15 -0.00003 -0.00066 -0.00044
Cl16 -0.00161 0.00299 0.00181
Cl17 -0.00009 0.00038 -0.00014
Cl18 -0.00047 0.00119 -0.00072
Au1 -0.00102 -0.00019 0.00215
Au2 0.00124 0.00013 -0.00058
Au3 0.00008 -0.00112 0.00061
Au4 -0.00022 -0.00052 -0.00044
Au5 0.00020 0.00100 -0.00053
Au6 -0.00071 -0.00020 0.00022
F1 0.00057 -0.00033 0.00254
F2 0.00006 0.00035 -0.00243
F3 0.00005 -0.00015 0.00154
F4 -0.00072 -0.00023 0.00028
F5 -0.00927 -0.00887 0.01129
F6 0.00004 0.00085 -0.00048
F7 -0.00092 0.00005 0.00066
F8 0.00131 0.00008 0.00100
F9 -0.00007 -0.00078 0.00033
Tl1 0.00113 -0.00307 0.00056
Tl2 -0.00046 -0.00012 -0.00064
Tl3 0.00152 -0.00029 -0.00216
Tl4 -0.00008 0.00054 -0.00136
Tl5 -0.00125 0.00095 -0.00058
K1 -0.00020 -0.00016 0.00002
K2 -0.00434 0.00136 -0.00134
K3 -0.00053 -0.00105 -0.00054
K4 0.00121 -0.00042 0.00011
K5 -0.00011 0.00062 0.00029

Cs2 moved by 0.00527 0.00657 -0.01242; energy -218873.534465
Rb1 -0.00022 -0.00113 -0.00035
Rb2 0.00093 0.00032 0.00016
Rb3 -0.00053 -0.00036 -0.00115
Rb4 -0.00022 -0.00027 -0.00056
Rb5 0.00210 0.00420 -0.00174
Rb6 0.00001 -0.00068 -0.00030
Cs1 -0.00024 0.00011 -0.00011
Cs2 -0.01625 -0.00994 0.03102
Cs3 -0.00312 0.00269 -0.00262
Cs4 0.00163 0.00067 -0.00021
Cs5 0.00233 -0.00186 -0.00440
Cl1 0.00000 0.00133 0.00112
Cl2 0.00178 -0.00109 -0.00428
Cl3 -0.00001 -0.00100 0.00036
Cl4 0.00043 -0.00046 0.00070
Cl5 -0.00032 -0.00082 0.00090
Cl6 0.00056 -0.00006 -0.00006
Cl7 -0.00006 -0.00108 -0.00072
Cl8 0.00042 -0.00058 -0.00586
Cl9 0.00066 -0.00160 -0.00129
Cl10 0.00016 0.00070 0.00036
Cl11 0.00064 0.00072 -0.00102
Cl12 0.00022 -0.00100 0.00043
Cl13 -0.00060 0.00066 -0.00032
Cl14 -0.00020 0.00003 0.00065
Cl15 -0.00033 -0.00100 -0.00040
Cl16 -0.00176 0.00249 0.00348
Cl17 -0.00214 -0.00021 -0.00125
Cl18 -0.00107 0.00055 0.00034
Au1 0.00100 0.00026 -0.00093
Au2 0.00062 0.00064 0.00048
Au3 0.00063 0.00132 -0.00017
Au4 -0.00016 -0.00047 -0.00054
Au5 0.00033 0.00114 -0.00038
Au6 -0.00076 0.00033 0.00040
F1 -0.00140 0.00178 -0.00248
F2 0.00002 -0.00277 0.00233
F3 0.00008 -0.00226 -0.00041
F4 0.00089 0.00087 -0.00010
F5 0.00929 0.00830 -0.01085
F6 0.00043 0.00084 -0.00002
F7 -0.00098 -0.00018 -0.00013
F8 -0.00052 0.00090 0.00157
F9 -0.00001 -0.00024 0.00054
Tl1 0.00012 0.00055 -0.00473
Tl2 -0.00065 0.00145 -0.00041
Tl3 -0.00041 -0.00118 0.00101
Tl4 -0.00038 0.00010 -0.00096
Tl5 0.00140 -0.00109 0.00163
K1 -0.00009 -0.00037 0.00076
K2 0.00460 0.00002 0.00207
K3 -0.00015 -0.00170 -0.00053
K4 0.00130 -0.00001 -0.00071
K5 0.00000 0.00045 -0.00035

Cs3 moved by 0.01500 -0.00001 0.00000; energy -218873.534554
Rb1 -0.00044 -0.00001 -0.00009
Rb2 0.00122 -0.00083 -0.00104
Rb3 -0.00171 0.00066 0.00122
Rb4 -0.00096 -0.00055 0.00016
Rb5 0.00453 0.00347 0.00061
Rb6 0.00039 0.00031 -0.00038
Cs1 0.00079 0.00021 0.00108
Cs2 -0.00130 -0.00193 0.00215
Cs3 -0.02414 -0.00771 0.00730
Cs4 0.00059 -0.00005 -0.00102
Cs5 0.00232 -0.00255 -0.00163
Cl1 -0.00019 0.00082 0.00068
Cl2 -0.00013 -0.00029 0.00046
Cl3 0.00375 -0.00313 0.00061
Cl4 -0.00025 -0.00016 -0.00044
Cl5 -0.00037 -0.00058 0.00082
Cl6 0.00041 -0.00017 0.00014
Cl7 -0.00022 0.00070 0.00037
Cl8 0.00226 -0.00083 -0.00024
Cl9 -0.00083 -0.00072 -0.00024
Cl10 0.00038 0.00039 0.00036
Cl11 -0.00032 0.00031 -0.00030
Cl12 0.00097 -0.00059 -0.00019
Cl13 -0.00016 0.00023 0.00070
Cl14 0.00002 0.00040 0.00057
Cl15 -0.00050 -0.00109 -0.00053
Cl16 -0.00273 0.00256 0.00280
Cl17 -0.00251 0.00028 -0.00018
Cl18 -0.00023 0.00072 -0.00382
Au1 0.00040 0.00011 0.00020
Au2 0.00089 0.00029 0.00067
Au3 0.00062 0.00032 0.00026
Au4 -0.00029 -0.00057 -0.00046
Au5 0.00041 0.00107 -0.00026
Au6 0.00090 0.00081 -0.00017
F1 0.00314 0.00314 -0.00392
F2 -0.00111 -0.00111 -0.00067
F3 -0.00002 -0.00178 -0.00031
F4 0.00676 0.00256 0.00264
F5 -0.00255 0.00184 -0.00221
F6 0.00007 0.00079 -0.00077
F7 -0.00100 -0.00013 0.00047
F8 -0.00121 0.00008 0.00142
F9 -0.00015 -0.00095 0.00028
Tl1 0.00154 -0.00170 -0.00205
Tl2 -0.00045 0.00095 -0.00009
Tl3 0.00195 0.00515 -0.00340
Tl4 -0.00081 -0.00001 -0.00120
Tl5 0.00091 -0.00052 -0.00207
K1 0.00012 -0.00026 0.00049
K2 0.00139 0.00040 0.00069
K3 0.00021 -0.00113 -0.00053
K4 0.00677 -0.00032 0.00049
K5 0.00088 0.00117 0.00058

Cs3 moved by -0.01500 0.00001 0.00000; energy -218873.534565
Rb1 -0.00033 -0.00006 -0.00021
Rb2 0.00064 0.00114 0.00105
Rb3 0.00137 -0.00134 -0.00181
Rb4 0.00061 -0.00029 -0.00069
Rb5 -0.00234 -0.00206 -0.00330
Rb6 0.00033 0.00013 -0.00094
Cs1 -0.00061 0.00054 0.00043
Cs2 0.00116 0.00117 -0.00201
Cs3 0.02305 0.00743 -0.00712
Cs4 0.00074 -0.00030 0.00054
Cs5 -0.00267 0.00091 0.00083
Cl1 0.00061 0.00032 0.00052
Cl2 -0.00007 0.00029 -0.00038
Cl3 -0.00436 0.00191 -0.00045
Cl4 0.00039 -0.00038 0.00186
Cl5 -0.00022 -0.00072 0.00091
Cl6 0.00026 -0.00011 -0.00005
Cl7 -0.00024 -0.00034 -0.00122
Cl8 -0.00182 0.00090 0.00008
Cl9 -0.00046 -0.00110 0.00061
Cl10 0.00012 0.00049 -0.00007
Cl11 0.00022 0.00017 0.00054
Cl12 0.00022 -0.00086 -0.00055
Cl13 0.00046 0.00072 -0.00018
Cl14 -0.00013 0.00007 0.00037
Cl15 0.00014 -0.00057 -0.00031
Cl16 -0.00064 0.00293 0.00248
Cl17 0.00026 -0.00011 -0.00120
Cl18 -0.00129 0.00102 0.00348
Au1 -0.00040 -0.00003 0.00102
Au2 0.00098 0.00048 -0.00078
Au3 0.00009 -0.00010 0.00018
Au4 -0.00010 -0.00043 -0.00051
Au5 0.00012 0.00107 -0.00064
Au6 -0.00241 -0.00070 0.00083
F1 -0.00396 -0.00159 0.00382
F2 0.00117 -0.00130 0.00055
F3 0.00015 -0.00063 0.00144
F4 -0.00623 -0.00154 -0.00231
F5 0.00335 -0.00168 0.00182
F6 0.00041 0.00091 0.00027
F7 -0.00089 -0.00001 0.00006
F8 0.00199 0.00090 0.00115
F9 0.00007 -0.00008 0.00059
Tl1 -0.00029 -0.00085 -0.00209
Tl2 -0.00066 0.00037 -0.00096
Tl3 -0.00082 -0.00656 0.00225
Tl4 0.00034 0.00066 -0.00112
Tl5 -0.00074 0.00036 0.00309
K1 -0.00041 -0.00028 0.00029
K2 -0.00109 0.00096 0.00007
K3 -0.00089 -0.00161 -0.00053
K4 -0.00418 -0.00011 -0.00108
K5 -0.00098 -0.00009 -0.00063

Cs3 moved by -0.00006 0.01500 0.00002; energy -218873.534470
Rb1 -0.00074 0.00153 -0.00006
Rb2 -0.00018 0.00103 0.00132
Rb3 0.00056 0.00160 0.00418
Rb4 -0.00036 0.00035 -0.00243
Rb5 0.00332 0.00031 -0.00038
Rb6 0.00049 0.00016 -0.00017
Cs1 -0.00027 0.00108 0.00050
Cs2 -0.00182 0.00056 -0.00346
Cs3 -0.00800 -0.03558 -0.00210
Cs4 0.00062 0.00029 -0.00064
Cs5 -0.00192 -0.00082 0.00049
Cl1 0.00030 -0.00008 0.00030
Cl2 -0.00054 -0.00005 0.00097
Cl3 -0.00267 0.00204 -0.00038
Cl4 0.00006 -0.00002 0.00087
Cl5 -0.00031 -0.00066 0.00037
Cl6 0.00032 -0.00134 -0.00001
Cl7 0.00053 0.00415 0.00585
Cl8 -0.00102 0.00743 0.00016
Cl9 -0.00050 -0.00127 0.00054
Cl10 0.00031 -0.00011 0.00008
Cl11 0.00019 0.00031 0.00073
Cl12 0.00017 0.00038 0.00046
Cl13 -0.00014 0.00076 0.00131
Cl14 0.00017 0.00031 0.00007
Cl15 -0.00033 -0.00110 -0.00062
Cl16 -0.00188 0.00304 0.00280
Cl17 -0.00110 0.00068 -0.00097
Cl18 -0.00081 0.00115 0.00051
Au1 0.00099 0.00005 -0.00077
Au2 0.00093 0.00056 -0.00032
Au3 0.00046 0.00183 0.00056
Au4 -0.00024 -0.00070 -0.00049
Au5 0.00043 0.00109 -0.00021
Au6 -0.00039 -0.00020 -0.00009
F1 0.00149 0.00513 -0.00348
F2 -0.00008 -0.00056 -0.00073
F3 -0.00040 -0.00149 -0.00010
F4 0.00286 0.00428 0.00194
F5 0.00181 0.00223 0.00037
F6 -0.00042 0.00080 -0.00127
F7 -0.00081 -0.00100 0.00019
F8 -0.00076 0.00063 0.00127
F9 0.00027 -0.00165 0.00044
Tl1 0.00087 -0.00165 -0.00199
Tl2 -0.00018 0.00075 0.00022
Tl3 0.00573 0.00457 -0.00417
Tl4 -0.00056 0.00247 -0.00115
Tl5 0.00082 -0.00149 -0.00118
K1 0.00003 -0.00018 0.00069
K2 0.00007 0.00042 -0.00004
K3 -0.00004 -0.00057 -0.00050
K4 0.00198 -0.00256 -0.00021
K5 0.00072 0.00113 0.00070

Cs3 moved by 0.00006 -0.01500 -0.00002; energy -218873.534473
Rb1 -0.00003 -0.00160 -0.00024
Rb2 0.00205 -0.00072 -0.00132
Rb3 -0.00087 -0.00227 -0.00472
Rb4 0.00001 -0.00120 0.00192
Rb5 -0.00108 0.00119 -0.00226
Rb6 0.00023 0.00027 -0.00116
Cs1 0.00046 -0.00033 0.00101
Cs2 0.00164 -0.00134 0.00358
Cs3 0.00698 0.03508 0.00267
Cs4 0.00071 -0.00064 0.00015
Cs5 0.00158 -0.00086 -0.00131
Cl1 0.00012 0.00122 0.00089
Cl2 0.00034 0.00005 -0.00089
Cl3 0.00211 -0.00325 0.00053
Cl4 0.00008 -0.00052 0.00056
Cl5 -0.00028 -0.00065 0.00136
Cl6 0.00036 0.00106 0.00010
Cl7 -0.00103 -0.00393 -0.00699
Cl8 0.00134 -0.00675 -0.00030
Cl9 -0.00079 -0.00055 -0.00017
Cl10 0.00019 0.00099 0.00020
Cl11 -0.00029 0.00017 -0.00050
Cl12 0.00098 -0.00195 -0.00117
Cl13 0.00044 0.00019 -0.00078
Cl14 -0.00028 0.00016 0.00087
Cl15 -0.00003 -0.00057 -0.00022
Cl16 -0.00149 0.00243 0.00249
Cl17 -0.00115 -0.00052 -0.00043
Cl18 -0.00072 0.00057 -0.00093
Au1 -0.00101 0.00003 0.00201
Au2 0.00094 0.00021 0.00021
Au3 0.00025 -0.00162 -0.00013
Au4 -0.00015 -0.00030 -0.00048
Au5 0.00010 0.00106 -0.00070
Au6 -0.00107 0.00034 0.00071
F1 -0.00224 -0.00365 0.00338
F2 0.00015 -0.00184 0.00062
F3 0.00053 -0.00093 0.00121
F4 -0.00242 -0.00342 -0.00168
F5 -0.00099 -0.00204 -0.00077
F6 0.00089 0.00090 0.00076
F7 -0.00108 0.00086 0.00035
F8 0.00152 0.00037 0.00129
F9 -0.00036 0.00063 0.00042
Tl1 0.00039 -0.00091 -0.00216
Tl2 -0.00093 0.00058 -0.00126
Tl3 -0.00451 -0.00599 0.00301
Tl4 0.00010 -0.00182 -0.00118
Tl5 -0.00066 0.00133 0.00222
K1 -0.00032 -0.00035 0.00010
K2 0.00025 0.00093 0.00080
K3 -0.00064 -0.00217 -0.00057
K4 0.00052 0.00213 -0.00039
K5 -0.00082 -0.00007 -0.00075

Cs3 moved by -0.00527 -0.00657 0.01242; energy -218873.534418
Rb1 -0.00014 -0.00084 -0.00043
Rb2 0.00053 0.00103 -0.00017
Rb3 0.00080 0.00132 -0.00089
Rb4 0.00059 -0.00220 0.00184
Rb5 0.00038 0.00087 -0.00314
Rb6 0.00048 0.00033 -0.00021
Cs1 0.00003 -0.00018 0.00085
Cs2 0.00301 -0.00286 0.00307
Cs3 0.01712 0.01592 -0.03580
Cs4 0.00043 -0.00045 0.00111
Cs5 -0.00066 0.00007 -0.00108
Cl1 0.00036 0.00074 0.00060
Cl2 0.00031 0.00050 -0.00139
Cl3 -0.00020 -0.00105 0.00125
Cl4 -0.00043 -0.00031 -0.00035
Cl5 -0.00031 -0.00080 0.00070
Cl6 0.00032 -0.00016 -0.00013
Cl7 0.00028 0.00308 0.00448
Cl8 -0.00014 -0.00276 0.00115
Cl9 -0.00082 -0.00057 -0.00016
Cl10 0.00037 0.00064 -0.00022
Cl11 -0.00043 0.00036 -0.00057
Cl12 0.00068 -0.00111 -0.00035
Cl13 0.00090 0.00139 -0.00087
Cl14 -0.00002 -0.00015 0.00027
Cl15 -0.00008 -0.00069 -0.00023
Cl16 -0.00068 0.00296 0.00276
Cl17 -0.00024 -0.00043 -0.00058
Cl18 -0.00330 0.00142 0.01072
Au1 -0.00085 -0.00017 0.00192
Au2 0.00086 0.00018 0.00072
Au3 0.00034 0.00088 0.00036
Au4 -0.00017 -0.00048 -0.00056
Au5 0.00027 0.00108 -0.00051
Au6 -0.00360 -0.00123 0.00042
F1 -0.00444 -0.00414 0.00972
F2 0.00038 -0.00168 0.00040
F3 -0.00014 -0.00160 0.00063
F4 -0.00252 -0.00207 0.00152
F5 -0.00071 -0.00098 0.00149
F6 0.00011 0.00073 -0.00018
F7 -0.00098 0.00029 0.00027
F8 0.00175 0.00043 0.00170
F9 -0.00004 0.00022 0.00073
Tl1 0.00009 -0.00077 -0.00152
Tl2 -0.00046 0.00100 -0.00036
Tl3 -0.00426 -0.00791 -0.00079
Tl4 0.00010 -0.00078 -0.00147
Tl5 -0.00272 0.00096 0.00539
K1 -0.00031 -0.00008 0.00055
K2 -0.00002 0.00064 0.00048
K3 -0.00083 -0.00192 -0.00062
K4 -0.00047 0.00093 -0.00180
K5 -0.00049 0.00041 -0.00071

Cs3 moved by 0.00527 0.00657 -0.01242; energy -218873.534408
Rb1 -0.00063 0.00076 0.00013
Rb2 0.00132 -0.00072 0.00019
Rb3 -0.00112 -0.00201 0.00028
Rb4 -0.00093 0.00133 -0.00235
Rb5 0.00188 0.00062 0.00049
Rb6 0.00024 0.00010 -0.00112
Cs1 0.00015 0.00093 0.00066
Cs2 -0.00324 0.00213 -0.00295
Cs3 -0.01805 -0.01653 0.03646
Cs4 0.00090 0.00011 -0.00158
Cs5 0.00034 -0.00174 0.00025
Cl1 0.00007 0.00041 0.00059
Cl2 -0.00051 -0.00051 0.00148
Cl3 -0.00055 0.00002 -0.00115
Cl4 0.00056 -0.00024 0.00177
Cl5 -0.00028 -0.00050 0.00103
Cl6 0.00036 -0.00012 0.00023
Cl7 -0.00078 -0.00282 -0.00540
Cl8 0.00056 0.00289 -0.00129
Cl9 -0.00046 -0.00126 0.00053
Cl10 0.00012 0.00024 0.00051
Cl11 0.00033 0.00012 0.00080
Cl12 0.00049 -0.00042 -0.00036
Cl13 -0.00060 -0.00045 0.00139
Cl14 -0.00008 0.00062 0.00066
Cl15 -0.00028 -0.00098 -0.00061
Cl16 -0.00267 0.00252 0.00254
Cl17 -0.00202 0.00061 -0.00082
Cl18 0.00157 0.00036 -0.01052
Au1 0.00084 0.00025 -0.00069
Au2 0.00100 0.00059 -0.00083
Au3 0.00037 -0.00066 0.00007
Au4 -0.00022 -0.00051 -0.00041
Au5 0.00026 0.00106 -0.00039
Au6 0.00205 0.00133 0.00024
F1 0.00411 0.00609 -0.01062
F2 -0.00031 -0.00074 -0.00050
F3 0.00027 -0.00081 0.00048
F4 0.00277 0.00281 -0.00132
F5 0.00154 0.00115 -0.00190
F6 0.00037 0.00097 -0.00033
F7 -0.00091 -0.00044 0.00027
F8 -0.00098 0.00057 0.00085
F9 -0.00005 -0.00124 0.00013
Tl1 0.00117 -0.00178 -0.00263
Tl2 -0.00066 0.00033 -0.00067
Tl3 0.00548 0.00657 -0.00027
Tl4 -0.00057 0.00144 -0.00085
Tl5 0.00294 -0.00114 -0.00444
K1 0.00002 -0.00045 0.00024
K2 0.00034 0.00071 0.00029
K3 0.00015 -0.00082 -0.00045
K4 0.00297 -0.00136 0.00121
K5 0.00038 0.00065 0.00066

Cs4 moved by 0.01500 -0.00001 0.00000; energy -218873.534554
Rb1 0.00009 -0.00004 -0.00052
Rb2 -0.00040 0.00054 0.00020
Rb3 -0.00001 -0.00004 -0.00097
Rb4 0.00025 -0.00100 -0.00106
Rb5 0.00154 0.00085 -0.00127
Rb6 0.00063 0.00013 -0.00055
Cs1 0.00012 0.00043 0.00095
Cs2 0.00080 0.00039 -0.00030
Cs3 -0.00039 -0.00006 -0.00021
Cs4 -0.02493 0.00137 0.00481
Cs5 -0.00020 -0.00089 -0.00015
Cl1 0.00003 0.00069 0.00026
Cl2 0.00013 -0.00049 -0.00022
Cl3 -0.00028 -0.00036 0.00014
Cl4 -0.00108 -0.00033 0.00089
Cl5 0.00392 0.00444 -0.00092
Cl6 0.01003 0.00008 -0.00498
Cl7 -0.00013 0.00105 -0.00046
Cl8 0.00048 -0.00020 0.00025
Cl9 -0.00141 -0.00080 -0.00003
Cl10 0.00057 0.00059 0.00022
Cl11 -0.00047 0.00031 0.00008
Cl12 0.00061 -0.00066 -0.00020
Cl13 0.00406 -0.00484 -0.00020
Cl14 0.00156 -0.00066 0.00100
Cl15 -0.00072 -0.00088 -0.00094
Cl16 -0.00132 0.00267 0.00221
Cl17 -0.00104 -0.00007 -0.00087
Cl18 0.00143 0.00119 -0.00563
Au1 -0.00010 0.00002 0.00073
Au2 0.00074 0.00032 0.00007
Au3 0.00063 -0.00209 0.00005
Au4 -0.00094 -0.00101 -0.00032
Au5 0.00113 0.00116 0.00090
Au6 -0.00156 -0.00030 0.00049
F1 0.00003 0.00061 0.00006
F2 -0.00022 -0.00022 -0.00133
F3 -0.00049 -0.00123 0.00058
F4 -0.00005 0.00026 0.00037
F5 0.00002 -0.00004 -0.00006
F6 -0.00013 0.00103 -0.00043
F7 0.00242 0.00210 0.00450
F8 0.00070 0.00076 0.00088
F9 0.00060 -0.00080 0.00029
Tl1 0.00347 -0.00215 0.00089
Tl2 0.00048 0.00033 -0.00025
Tl3 -0.00046 -0.00049 -0.00072
Tl4 -0.00175 0.00032 -0.00140
Tl5 -0.00099 -0.00088 0.00061
K1 0.00013 0.00004 0.00020
K2 0.00070 0.00033 0.00067
K3 0.00036 -0.00171 0.00163
K4 0.00135 -0.00017 -0.00010
K5 0.00008 0.00039 0.00010

Cs4 moved by -0.01500 0.00001 0.00000; energy -218873.534531
Rb1 -0.00086 -0.00003 0.00023
Rb2 0.00226 -0.00026 -0.00020
Rb3 -0.00032 -0.00063 0.00038
Rb4 -0.00060 0.00014 0.00054
Rb5 0.00069 0.00062 -0.00137
Rb6 0.00009 0.00032 -0.00079
Cs1 0.00006 0.00032 0.00056
Cs2 -0.00096 -0.00117 0.00045
Cs3 -0.00024 0.00003 0.00048
Cs4 0.02678 -0.00193 -0.00543
Cs5 -0.00013 -0.00078 -0.00067
Cl1 0.00039 0.00046 0.00093
Cl2 -0.00033 0.00049 0.00030
Cl3 -0.00048 -0.00065 -0.00002
Cl4 0.00121 -0.00021 0.00053
Cl5 -0.00433 -0.00550 0.00259
Cl6 -0.00985 -0.00029 0.00537
Cl7 -0.00035 -0.00071 -0.00043
Cl8 -0.00006 0.00028 -0.00041
Cl9 0.00012 -0.00102 0.00039
Cl10 -0.00008 0.00028 0.00006
Cl11 0.00037 0.00017 0.00016
Cl12 0.00060 -0.00078 -0.00055
Cl13 -0.00374 0.00561 0.00072
Cl14 -0.00167 0.00116 -0.00007
Cl15 0.00036 -0.00079 0.00010
Cl16 -0.00205 0.00281 0.00309
Cl17 -0.00120 0.00023 -0.00052
Cl18 -0.00301 0.00055 0.00518
Au1 0.00009 0.00006 0.00050
Au2 0.00112 0.00046 -0.00017
Au3 0.00005 0.00233 0.00040
Au4 0.00056 0.00002 -0.00065
Au5 -0.00059 0.00100 -0.00180
Au6 0.00010 0.00043 0.00014
F1 -0.00090 0.00083 0.00001
F2 0.00029 -0.00220 0.00124
F3 0.00063 -0.00119 0.00053
F4 0.00022 0.00039 -0.00018
F5 0.00085 0.00020 -0.00033
F6 0.00061 0.00066 -0.00007
F7 -0.00438 -0.00221 -0.00391
F8 0.00008 0.00023 0.00169
F9 -0.00069 -0.00022 0.00058
Tl1 -0.00229 -0.00039 -0.00512
Tl2 -0.00159 0.00102 -0.00081
Tl3 0.00161 -0.00094 -0.00043
Tl4 0.00133 0.00031 -0.00095
Tl5 0.00117 0.00074 0.00041
K1 -0.00042 -0.00057 0.00059
K2 -0.00040 0.00102 0.00009
K3 -0.00106 -0.00103 -0.00269
K4 0.00117 -0.00026 -0.00051
K5 -0.00018 0.00067 -0.00016

Cs4 moved by -0.00006 0.01500 0.00002; energy -218873.534512
Rb1 -0.00043 -0.00019 -0.00002
Rb2 0.00125 0.00465 0.00219
Rb3 0.00014 -0.00054 -0.00138
Rb4 -0.00107 -0.00010 0.00100
Rb5 0.00109 0.00129 -0.00097
Rb6 0.00024 0.00093 -0.00073
Cs1 0.00028 0.00058 0.00122
Cs2 0.00095 -0.00010 -0.00035
Cs3 -0.00019 0.00045 0.00010
Cs4 0.00211 -0.02965 -0.00446
Cs5 -0.00017 -0.00111 -0.00098
Cl1 0.00040 0.00042 0.00084
Cl2 -0.00039 -0.00079 -0.00067
Cl3 -0.00023 -0.00086 -0.00067
Cl4 0.00018 0.00003 0.00082
Cl5 0.00415 0.00492 -0.00092
Cl6 -0.00073 0.00043 0.00070
Cl7 -0.00004 -0.00048 -0.00060
Cl8 -0.00055 0.00036 0.00058
Cl9 -0.00050 -0.00049 0.00023
Cl10 0.00001 -0.00021 0.00015
Cl11 0.00016 -0.00014 -0.00012
Cl12 0.00077 -0.00082 -0.00083
Cl13 -0.00635 0.00981 0.00069
Cl14 -0.00177 0.00274 -0.00083
Cl15 -0.00051 -0.00074 -0.00110
Cl16 -0.00184 0.00275 0.00262
Cl17 -0.00106 -0.00106 -0.00058
Cl18 -0.00061 0.00071 -0.00068
Au1 -0.00038 -0.00001 0.00103
Au2 0.00089 0.00025 -0.00004
Au3 -0.00018 0.00041 0.00077
Au4 0.00061 0.00058 -0.00106
Au5 0.00123 0.00105 0.00095
Au6 -0.00060 0.00010 0.00082
F1 -0.00065 -0.00037 0.00023
F2 0.00012 -0.00078 -0.00008
F3 -0.00006 -0.00149 0.00067
F4 -0.00005 -0.00085 0.00189
F5 0.00036 -0.00029 0.00013
F6 0.00010 0.00060 0.00017
F7 0.00173 0.00447 0.00571
F8 0.00118 0.00047 0.00201
F9 -0.00037 0.00014 0.00030
Tl1 0.00063 -0.00230 -0.00213
Tl2 -0.00034 0.00058 -0.00095
Tl3 0.00114 0.00242 -0.00566
Tl4 -0.00120 -0.00035 0.00099
Tl5 0.00079 0.00329 0.00056
K1 -0.00006 0.00058 0.00040
K2 -0.00070 0.00112 -0.00007
K3 -0.00038 -0.00282 -0.00082
K4 0.00114 0.00018 -0.00046
K5 -0.00022 0.00028 -0.00065

Cs4 moved by 0.00006 -0.01500 -0.00002; energy -218873.534516
Rb1 -0.00034 0.00011 -0.00028
Rb2 0.00062 -0.00429 -0.00214
Rb3 -0.00046 -0.00013 0.00080
Rb4 0.00072 -0.00075 -0.00153
Rb5 0.00115 0.00018 -0.00167
Rb6 0.00047 -0.00050 -0.00061
Cs1 -0.00010 0.00017 0.00028
Cs2 -0.00112 -0.00066 0.00050
Cs3 -0.00044 -0.00048 0.00017
Cs4 -0.00137 0.02954 0.00377
Cs5 -0.00016 -0.00056 0.00016
Cl1 0.00003 0.00073 0.00036
Cl2 0.00020 0.00079 0.00076
Cl3 -0.00053 -0.00014 0.00078
Cl4 -0.00005 -0.00058 0.00060
Cl5 -0.00448 -0.00601 0.00259
Cl6 0.00143 -0.00070 -0.00061
Cl7 -0.00043 0.00083 -0.00029
Cl8 0.00099 -0.00028 -0.00073
Cl9 -0.00079 -0.00133 0.00014
Cl10 0.00048 0.00109 0.00014
Cl11 -0.00026 0.00061 0.00036
Cl12 0.00043 -0.00063 0.00009
Cl13 0.00702 -0.00946 -0.00018
Cl14 0.00156 -0.00209 0.00166
Cl15 0.00015 -0.00092 0.00026
Cl16 -0.00152 0.00272 0.00267
Cl17 -0.00119 0.00123 -0.00081
Cl18 -0.00095 0.00101 0.00038
Au1 0.00037 0.00010 0.00019
Au2 0.00098 0.00053 -0.00007
Au3 0.00087 -0.00021 -0.00032
Au4 -0.00100 -0.00157 0.00008
Au5 -0.00070 0.00109 -0.00185
Au6 -0.00087 0.00004 -0.00020
F1 -0.00021 0.00182 -0.00018
F2 -0.00006 -0.00162 -0.00003
F3 0.00020 -0.00092 0.00044
F4 0.00022 0.00150 -0.00172
F5 0.00050 0.00045 -0.00052
F6 0.00037 0.00110 -0.00068
F7 -0.00357 -0.00461 -0.00496
F8 -0.00040 0.00052 0.00055
F9 0.00029 -0.00117 0.00057
Tl1 0.00064 -0.00026 -0.00201
Tl2 -0.00077 0.00075 -0.00010
Tl3 0.00001 -0.00392 0.00464
Tl4 0.00075 0.00099 -0.00334
Tl5 -0.00062 -0.00348 0.00047
K1 -0.00022 -0.00112 0.00038
K2 0.00102 0.00023 0.00084
K3 -0.00032 0.00009 -0.00025
K4 0.00138 -0.00061 -0.00014
K5 0.00012 0.00079 0.00060

Cs4 moved by -0.00527 -0.00657 0.01242; energy -218873.534445
Rb1 -0.00096 0.00016 0.00042
Rb2 0.00150 0.00103 -0.00142
Rb3 -0.00104 -0.00102 0.00110
Rb4 -0.00078 0.00054 -0.00011
Rb5 0.00092 0.00069 -0.00091
Rb6 0.00056 -0.00004 -0.00080
Cs1 0.00057 0.00083 0.00104
Cs2 -0.00121 -0.00111 0.00003
Cs3 -0.00099 -0.00053 0.00116
Cs4 0.01315 0.00870 -0.03620
Cs5 0.00009 -0.00123 0.00038
Cl1 -0.00020 0.00068 0.00013
Cl2 -0.00025 -0.00003 0.00065
Cl3 -0.00050 -0.00124 -0.00023
Cl4 0.00043 -0.00033 0.00078
Cl5 -0.00420 -0.00551 0.00326
Cl6 -0.00667 -0.00050 0.00404
Cl7 -0.00026 -0.00032 -0.00027
Cl8 0.00133 0.00044 -0.00116
Cl9 -0.00052 -0.00107 0.00061
Cl10 0.00065 0.00089 -0.00015
Cl11 0.00005 0.00028 0.00030
Cl12 0.00099 -0.00134 -0.00085
Cl13 0.00138 -0.00209 0.00117
Cl14 0.00077 -0.00121 0.00186
Cl15 -0.00005 -0.00113 0.00011
Cl16 -0.00247 0.00236 0.00249
Cl17 -0.00137 0.00043 -0.00061
Cl18 -0.00673 0.00034 0.01326
Au1 0.00003 0.00017 0.00043
Au2 0.00085 0.00057 -0.00056
Au3 0.00046 0.00182 -0.00004
Au4 -0.00073 -0.00125 0.00011
Au5 -0.00021 0.00155 -0.00206
Au6 0.00112 0.00153 0.00161
F1 0.00001 0.00281 0.00092
F2 -0.00025 -0.00107 -0.00029
F3 0.00032 -0.00106 0.00061
F4 0.00040 0.00219 -0.00278
F5 0.00071 0.00043 -0.00078
F6 0.00059 0.00082 -0.00034
F7 0.00085 0.00135 0.00653
F8 -0.00110 0.00114 0.00068
F9 -0.00068 -0.00044 -0.00058
Tl1 0.00165 -0.00113 -0.00265
Tl2 -0.00112 0.00081 -0.00096
Tl3 0.00018 -0.00684 0.00538
Tl4 -0.00179 0.00130 0.00264
Tl5 0.00041 -0.00114 -0.00034
K1 -0.00037 -0.00074 0.00043
K2 0.00049 0.00040 0.00031
K3 0.00195 -0.00135 0.00069
K4 0.00175 -0.00078 0.00011
K5 0.00032 0.00027 0.00081

Cs4 moved by 0.00527 0.00657 -0.01242; energy -218873.534454
Rb1 0.00019 -0.00023 -0.00073
Rb2 0.00036 -0.00074 0.00143
Rb3 0.00074 0.00035 -0.00169
Rb4 0.00043 -0.00140 -0.00040
Rb5 0.00132 0.00078 -0.00173
Rb6 0.00015 0.00048 -0.00053
Cs1 -0.00039 -0.00008 0.00047
Cs2 0.00104 0.00034 0.00011
Cs3 0.00036 0.00050 -0.00090
Cs4 -0.01205 -0.00934 0.03605
Cs5 -0.00043 -0.00043 -0.00120
Cl1 0.00063 0.00047 0.00107
Cl2 0.00005 0.00002 -0.00057
Cl3 -0.00026 0.00023 0.00034
Cl4 -0.00031 -0.00021 0.00064
Cl5 0.00381 0.00441 -0.00155
Cl6 0.00707 0.00029 -0.00385
Cl7 -0.00021 0.00067 -0.00062
Cl8 -0.00090 -0.00036 0.00100
Cl9 -0.00076 -0.00075 -0.00023
Cl10 -0.00015 -0.00001 0.00044
Cl11 -0.00015 0.00019 -0.00007
Cl12 0.00021 -0.00010 0.00010
Cl13 -0.00108 0.00304 -0.00066
Cl14 -0.00093 0.00176 -0.00096
Cl15 -0.00032 -0.00054 -0.00096
Cl16 -0.00088 0.00312 0.00281
Cl17 -0.00087 -0.00027 -0.00078
Cl18 0.00544 0.00135 -0.01437
Au1 -0.00005 -0.00008 0.00080
Au2 0.00102 0.00020 0.00046
Au3 0.00024 -0.00162 0.00048
Au4 0.00034 0.00026 -0.00108
Au5 0.00075 0.00059 0.00116
Au6 -0.00261 -0.00142 -0.00102
F1 -0.00087 -0.00135 -0.00085
F2 0.00032 -0.00133 0.00018
F3 -0.00019 -0.00135 0.00051
F4 -0.00023 -0.00155 0.00297
F5 0.00016 -0.00028 0.00040
F6 -0.00012 0.00088 -0.00017
F7 -0.00265 -0.00134 -0.00578
F8 0.00188 -0.00014 0.00188
F9 0.00060 -0.00058 0.00145
Tl1 -0.00039 -0.00143 -0.00148
Tl2 0.00001 0.00053 -0.00009
Tl3 0.00099 0.00524 -0.00633
Tl4 0.00134 -0.00064 -0.00494
Tl5 -0.00022 0.00100 0.00136
K1 0.00009 0.00021 0.00036
K2 -0.00019 0.00095 0.00044
K3 -0.00263 -0.00139 -0.00176
K4 0.00077 0.00036 -0.00071
K5 -0.00042 0.00080 -0.00087

Cs5 moved by 0.01500 -0.00001 0.00000; energy -218873.534495
Rb1 -0.00117 0.00222 -0.00030
Rb2 0.00113 0.00015 0.00006
Rb3 0.00204 -0.00024 0.00078
Rb4 0.00009 -0.00048 -0.00012
Rb5 0.00034 -0.00035 -0.00156
Rb6 0.00033 -0.00016 -0.00141
Cs1 0.00029 0.00008 0.00067
Cs2 0.00066 0.00001 -0.00244
Cs3 0.00218 -0.00177 -0.00034
Cs4 0.00063 -0.00018 0.00005
Cs5 -0.03189 0.00153 0.01089
Cl1 0.00254 -0.00313 -0.00065
Cl2 -0.00001 0.00001 0.00019
Cl3 -0.00101 -0.00061 -0.00007
Cl4 -0.00039 -0.00035 0.00091
Cl5 -0.00047 -0.00064 0.00062
Cl6 0.00038 -0.00035 0.00041
Cl7 -0.00024 0.00044 -0.00022
Cl8 0.00561 0.00179 -0.00155
Cl9 -0.00017 -0.00100 0.00038
Cl10 0.00021 0.00020 -0.00023
Cl11 0.00008 0.00028 0.00033
Cl12 0.00070 -0.00072 -0.00051
Cl13 -0.00017 0.00037 0.00001
Cl14 0.00075 0.00043 0.00081
Cl15 0.00002 -0.00070 -0.00050
Cl16 -0.00068 0.00237 0.00281
Cl17 -0.00127 -0.00040 -0.00141
Cl18 0.00003 0.00186 -0.00055
Au1 -0.00017 0.00000 0.00073
Au2 0.00110 0.00040 -0.00029
Au3 0.00030 0.00007 0.00028
Au4 -0.00033 -0.00040 -0.00017
Au5 0.00034 0.00107 -0.00032
Au6 -0.00233 -0.00253 0.00049
F1 -0.00124 0.00029 0.00023
F2 0.00831 -0.00094 -0.00130
F3 0.00009 -0.00079 0.00095
F4 -0.00245 0.00040 -0.00027
F5 0.00338 -0.00083 -0.00208
F6 -0.00066 0.00085 0.00074
F7 -0.00150 0.00017 0.00029
F8 0.00010 0.00112 -0.00053
F9 -0.00128 0.00059 0.00008
Tl1 0.00006 0.00214 -0.00656
Tl2 -0.00055 0.00056 -0.00119
Tl3 0.00445 -0.00084 -0.00031
Tl4 0.00085 0.00030 -0.00115
Tl5 0.00044 0.00003 0.00059
K1 0.00004 -0.00034 0.00049
K2 -0.00133 0.00142 0.00309
K3 0.00058 -0.00346 0.00058
K4 0.00494 0.00285 0.00068
K5 0.00632 -0.00276 -0.00209

Cs5 moved by -0.01500 0.00001 0.00000; energy -218873.534498
Rb1 0.00038 -0.00229 0.00000
Rb2 0.00073 0.00016 -0.00006
Rb3 -0.00235 -0.00043 -0.00134
Rb4 -0.00044 -0.00038 -0.00040
Rb5 0.00190 0.00183 -0.00107
Rb6 0.00039 0.00060 0.00008
Cs1 -0.00011 0.00067 0.00084
Cs2 -0.00084 -0.00078 0.00257
Cs3 -0.00280 0.00171 0.00060
Cs4 0.00070 -0.00017 -0.00054
Cs5 0.03202 -0.00323 -0.01180
Cl1 -0.00210 0.00432 0.00186
Cl2 -0.00018 -0.00002 -0.00010
Cl3 0.00024 -0.00039 0.00017
Cl4 0.00053 -0.00019 0.00050
Cl5 -0.00011 -0.00067 0.00111
Cl6 0.00029 0.00007 -0.00031
Cl7 -0.00023 -0.00009 -0.00066
Cl8 -0.00472 -0.00154 0.00124
Cl9 -0.00111 -0.00081 -0.00003
Cl10 0.00029 0.00068 0.00052
Cl11 -0.00019 0.00020 -0.00009
Cl12 0.00050 -0.00072 -0.00024
Cl13 0.00046 0.00059 0.00051
Cl14 -0.00086 0.00004 0.00014
Cl15 -0.00039 -0.00097 -0.00034
Cl16 -0.00269 0.00310 0.00250
Cl17 -0.00098 0.00057 0.00002
Cl18 -0.00154 -0.00012 0.00018
Au1 0.00016 0.00009 0.00050
Au2 0.00077 0.00037 0.00020
Au3 0.00040 0.00014 0.00016
Au4 -0.00006 -0.00060 -0.00080
Au5 0.00019 0.00108 -0.00058
Au6 0.00082 0.00267 0.00011
F1 0.00038 0.00116 -0.00015
F2 -0.00873 -0.00169 0.00156
F3 0.00005 -0.00164 0.00016
F4 0.00263 0.00026 0.00044
F5 -0.00252 0.00097 0.00166
F6 0.00113 0.00085 -0.00127
F7 -0.00039 -0.00031 0.00025
F8 0.00036 -0.00008 0.00295
F9 0.00119 -0.00163 0.00079
Tl1 0.00121 -0.00471 0.00244
Tl2 -0.00056 0.00077 0.00014
Tl3 -0.00332 -0.00061 -0.00082
Tl4 -0.00131 0.00034 -0.00118
Tl5 -0.00027 -0.00018 0.00042
K1 -0.00033 -0.00019 0.00030
K2 0.00167 -0.00007 -0.00232
K3 -0.00126 0.00074 -0.00165
K4 -0.00245 -0.00333 -0.00130
K5 -0.00653 0.00390 0.00208

Cs5 moved by -0.00006 0.01500 0.00002; energy -218873.534438
Rb1 0.00158 0.00345 -0.00112
Rb2 0.00101 0.00042 0.00027
Rb3 -0.00008 -0.00100 -0.00020
Rb4 -0.00036 -0.00008 -0.00038
Rb5 0.00093 0.00373 0.00041
Rb6 -0.00018 0.00055 0.00043
Cs1 -0.00014 0.00181 0.00088
Cs2 -0.00073 -0.00144 0.00051
Cs3 -0.00205 0.00001 0.00050
Cs4 0.00062 -0.00045 -0.00089
Cs5 0.00240 -0.03895 -0.00540
Cl1 -0.00449 0.01323 0.00412
Cl2 -0.00022 -0.00056 0.00015
Cl3 -0.00039 -0.00117 0.00006
Cl4 -0.00011 -0.00034 0.00125
Cl5 -0.00035 -0.00055 0.00081
Cl6 0.00019 -0.00016 0.00045
Cl7 -0.00010 -0.00017 -0.00077
Cl8 0.00255 0.00191 -0.00050
Cl9 -0.00053 -0.00083 0.00162
Cl10 -0.00015 -0.00003 -0.00015
Cl11 -0.00001 0.00011 -0.00024
Cl12 0.00084 -0.00163 -0.00059
Cl13 0.00000 0.00039 0.00044
Cl14 -0.00001 0.00112 -0.00003
Cl15 -0.00015 -0.00149 -0.00015
Cl16 -0.00074 0.00290 0.00399
Cl17 -0.00187 -0.00028 -0.00155
Cl18 -0.00116 0.00081 -0.00018
Au1 -0.00012 0.00064 0.00046
Au2 0.00070 0.00066 -0.00101
Au3 0.00034 0.00033 0.00031
Au4 0.00060 -0.00026 0.00036
Au5 0.00018 0.00112 -0.00050
Au6 -0.00367 0.00819 -0.00403
F1 0.00001 0.00109 -0.00022
F2 0.00334 0.00149 -0.00130
F3 0.00020 -0.00149 -0.00026
F4 0.00004 0.00130 0.00013
F5 -0.00111 0.00548 0.00513
F6 0.00045 0.00106 -0.00078
F7 -0.00074 -0.00026 0.00065
F8 0.00049 0.00341 0.00163
F9 0.00084 -0.00096 0.00058
Tl1 0.00172 -0.00085 -0.00484
Tl2 -0.00058 0.00061 -0.00029
Tl3 0.00057 -0.00128 -0.00078
Tl4 -0.00040 0.00072 -0.00139
Tl5 0.00015 0.00018 0.00088
K1 0.00002 -0.00010 0.00087
K2 0.00135 -0.00107 0.00175
K3 -0.00206 -0.00019 -0.00188
K4 0.00382 -0.00024 0.00012
K5 -0.00242 -0.00086 0.00064

Cs5 moved by 0.00006 -0.01500 -0.00002; energy -218873.534465
Rb1 -0.00231 -0.00348 0.00081
Rb2 0.00085 -0.00011 -0.00026
Rb3 -0.00025 0.00033 -0.00039
Rb4 0.00001 -0.00077 -0.00014
Rb5 0.00131 -0.00228 -0.00308
Rb6 0.00090 -0.00011 -0.00176
Cs1 0.00032 -0.00105 0.00063
Cs2 0.00056 0.00067 -0.00036
Cs3 0.00142 -0.00003 -0.00024
Cs4 0.00072 0.00010 0.00041
Cs5 -0.00259 0.03700 0.00436
Cl1 0.00464 -0.01141 -0.00267
Cl2 0.00002 0.00055 -0.00007
Cl3 -0.00037 0.00016 0.00005
Cl4 0.00024 -0.00021 0.00017
Cl5 -0.00024 -0.00075 0.00092
Cl6 0.00048 -0.00011 -0.00035
Cl7 -0.00038 0.00052 -0.00012
Cl8 -0.00209 -0.00184 0.00033
Cl9 -0.00075 -0.00098 -0.00126
Cl10 0.00064 0.00091 0.00043
Cl11 -0.00009 0.00036 0.00047
Cl12 0.00036 0.00019 -0.00016
Cl13 0.00030 0.00056 0.00008
Cl14 -0.00010 -0.00064 0.00097
Cl15 -0.00021 -0.00018 -0.00068
Cl16 -0.00270 0.00248 0.00129
Cl17 -0.00038 0.00045 0.00016
Cl18 -0.00033 0.00092 -0.00017
Au1 0.00010 -0.00056 0.00077
Au2 0.00117 0.00012 0.00090
Au3 0.00036 -0.00012 0.00013
Au4 -0.00097 -0.00073 -0.00132
Au5 0.00035 0.00102 -0.00041
Au6 0.00230 -0.00836 0.00485
F1 -0.00087 0.00035 0.00029
F2 -0.00333 -0.00390 0.00124
F3 -0.00006 -0.00093 0.00138
F4 0.00013 -0.00064 0.00004
F5 0.00206 -0.00541 -0.00580
F6 0.00002 0.00064 0.00027
F7 -0.00115 0.00013 -0.00012
F8 0.00026 -0.00241 0.00093
F9 -0.00091 -0.00006 0.00029
Tl1 -0.00048 -0.00168 0.00069
Tl2 -0.00053 0.00072 -0.00077
Tl3 0.00057 -0.00018 -0.00033
Tl4 -0.00005 -0.00008 -0.00093
Tl5 0.00003 -0.00033 0.00014
K1 -0.00030 -0.00043 -0.00008
K2 -0.00103 0.00244 -0.00095
K3 0.00136 -0.00255 0.00080
K4 -0.00131 -0.00017 -0.00072
K5 0.00232 0.00189 -0.00070

Cs5 moved by -0.00527 -0.00657 0.01242; energy -218873.534476
Rb1 -0.00090 -0.00312 -0.00065
Rb2 0.00101 0.00022 0.00028
Rb3 -0.00057 -0.00012 -0.00119
Rb4 0.00005 -0.00061 -0.00007
Rb5 0.00150 0.00251 -0.00176
Rb6 -0.00004 0.00085 -0.00009
Cs1 -0.00019 0.00008 0.00073
Cs2 -0.00226 -0.00084 0.00343
Cs3 -0.00146 0.00133 -0.00057
Cs4 0.00092 -0.00052 0.00058
Cs5 0.01954 0.01131 -0.02786
Cl1 0.00049 -0.00155 0.00095
Cl2 0.00004 0.00027 -0.00047
Cl3 -0.00003 -0.00036 0.00020
Cl4 0.00063 -0.00005 -0.00014
Cl5 -0.00044 -0.00063 0.00066
Cl6 0.00050 0.00026 -0.00051
Cl7 -0.00013 -0.00012 -0.00070
Cl8 -0.00341 -0.00131 0.00193
Cl9 -0.00107 -0.00006 -0.00198
Cl10 -0.00010 0.00022 0.00053
Cl11 -0.00005 0.00005 -0.00073
Cl12 0.00032 -0.00021 0.00009
Cl13 -0.00032 0.00045 -0.00024
Cl14 -0.00079 -0.00062 0.00054
Cl15 -0.00035 -0.00062 -0.00041
Cl16 -0.00281 0.00267 0.00261
Cl17 -0.00165 -0.00033 -0.00055
Cl18 -0.00068 0.00106 0.00037
Au1 0.00013 -0.00032 0.00063
Au2 0.00120 0.00021 0.00170
Au3 0.00035 -0.00002 0.00035
Au4 0.00083 0.00064 -0.00074
Au5 0.00043 0.00103 -0.00029
Au6 0.00161 -0.00650 0.00320
F1 0.00031 0.00027 -0.00040
F2 -0.00804 -0.00243 0.00319
F3 0.00012 -0.00180 0.00017
F4 0.00123 -0.00006 0.00084
F5 -0.00268 0.00286 0.00824
F6 0.00067 0.00074 -0.00083
F7 -0.00097 0.00006 -0.00007
F8 -0.00019 -0.00063 0.00421
F9 0.00029 -0.00084 0.00091
Tl1 -0.00074 -0.00550 0.00400
Tl2 -0.00062 0.00079 0.00012
Tl3 -0.00054 -0.00044 -0.00053
Tl4 -0.00061 0.00002 -0.00120
Tl5 0.00008 0.00033 0.00111
K1 -0.00007 0.00002 0.00064
K2 0.00323 0.00153 0.00384
K3 0.00072 -0.00228 -0.00081
K4 -0.00093 -0.00100 -0.00231
K5 -0.00351 0.00316 -0.00097

Cs5 moved by 0.00527 0.00657 -0.01242; energy -218873.534476
Rb1 0.00013 0.00306 0.00037
Rb2 0.00085 0.00009 -0.00027
Rb3 0.00025 -0.00055 0.00060
Rb4 -0.00040 -0.00024 -0.00045
Rb5 0.00074 -0.00104 -0.00088
Rb6 0.00076 -0.00040 -0.00125
Cs1 0.00038 0.00067 0.00078
Cs2 0.00212 0.00008 -0.00331
Cs3 0.00082 -0.00136 0.00084
Cs4 0.00042 0.00017 -0.00105
Cs5 -0.01961 -0.01230 0.02697
Cl1 -0.00006 0.00267 0.00026
Cl2 -0.00024 -0.00027 0.00056
Cl3 -0.00073 -0.00065 -0.00009
Cl4 -0.00048 -0.00050 0.00156
Cl5 -0.00014 -0.00067 0.00107
Cl6 0.00017 -0.00054 0.00060
Cl7 -0.00034 0.00047 -0.00019
Cl8 0.00411 0.00146 -0.00214
Cl9 -0.00022 -0.00175 0.00232
Cl10 0.00060 0.00066 -0.00024
Cl11 -0.00005 0.00043 0.00097
Cl12 0.00089 -0.00123 -0.00084
Cl13 0.00063 0.00051 0.00076
Cl14 0.00067 0.00109 0.00046
Cl15 -0.00001 -0.00104 -0.00044
Cl16 -0.00059 0.00277 0.00269
Cl17 -0.00060 0.00049 -0.00085
Cl18 -0.00082 0.00067 -0.00073
Au1 -0.00015 0.00039 0.00060
Au2 0.00067 0.00056 -0.00181
Au3 0.00035 0.00023 0.00009
Au4 -0.00121 -0.00162 -0.00025
Au5 0.00010 0.00112 -0.00061
Au6 -0.00301 0.00645 -0.00253
F1 -0.00117 0.00118 0.00047
F2 0.00750 -0.00018 -0.00297
F3 0.00002 -0.00062 0.00095
F4 -0.00106 0.00072 -0.00067
F5 0.00367 -0.00300 -0.00896
F6 -0.00019 0.00095 0.00033
F7 -0.00092 -0.00019 0.00060
F8 0.00091 0.00162 -0.00167
F9 -0.00038 -0.00018 -0.00004
Tl1 0.00196 0.00288 -0.00805
Tl2 -0.00050 0.00056 -0.00117
Tl3 0.00169 -0.00101 -0.00058
Tl4 0.00016 0.00061 -0.00113
Tl5 0.00010 -0.00049 -0.00009
K1 -0.00022 -0.00055 0.00014
K2 -0.00296 -0.00019 -0.00308
K3 -0.00141 -0.00048 -0.00024
K4 0.00344 0.00058 0.00168
K5 0.00341 -0.00206 0.00088

Cl1 moved by 0.01500 -0.00001 0.00000; energy -218873.534470
Rb1 0.01028 0.00317 -0.00657
Rb2 0.00087 0.00033 -0.00071
Rb3 -0.00159 -0.00022 -0.00004
Rb4 -0.00089 -0.00048 -0.00023
Rb5 0.00119 0.00079 -0.00101
Rb6 0.00237 -0.00030 -0.00318
Cs1 0.00478 -0.00445 0.00031
Cs2 -0.00003 -0.00020 0.00044
Cs3 -0.00072 0.00007 0.00018
Cs4 0.00049 0.00001 -0.00072
Cs5 0.00214 -0.00542 -0.00152
Cl1 -0.03567 0.00408 0.00761
Cl2 -0.00099 0.00017 0.00066
Cl3 0.00051 -0.00101 0.00062
Cl4 0.00010 -0.00022 0.00051
Cl5 0.00016 -0.00085 0.00124
Cl6 0.00065 0.00000 -0.00033
Cl7 -0.00041 0.00044 -0.00067
Cl8 0.00147 -0.00063 -0.00057
Cl9 -0.00098 -0.00082 -0.00019
Cl10 0.00252 0.00145 0.00041
Cl11 0.00052 -0.00015 -0.00063
Cl12 0.00090 -0.00013 -0.00044
Cl13 0.00041 0.00079 0.00047
Cl14 -0.00137 -0.00191 0.00226
Cl15 -0.00091 -0.00090 -0.00042
Cl16 -0.00249 0.00243 0.00251
Cl17 -0.00099 0.00012 -0.00049
Cl18 -0.00064 0.00090 -0.00017
Au1 0.00038 -0.00039 0.00018
Au2 0.00089 0.00029 0.00023
Au3 0.00039 -0.00018 0.00014
Au4 0.00011 0.00020 -0.00085
Au5 0.00019 0.00110 -0.00060
Au6 -0.00043 -0.00015 0.00057
F1 -0.00041 0.00144 0.00071
F2 -0.00112 0.00022 -0.00056
F3 0.00055 -0.00077 -0.00004
F4 0.00124 0.00094 0.00074
F5 0.00058 -0.00021 -0.00101
F6 0.00144 0.00181 -0.00213
F7 -0.00013 -0.00058 0.00079
F8 0.00014 0.00191 0.00264
F9 0.00733 -0.00238 0.00331
Tl1 0.00116 -0.00152 -0.00155
Tl2 -0.00036 -0.00035 0.00045
Tl3 -0.00062 -0.00114 -0.00125
Tl4 -0.00307 0.00136 -0.00217
Tl5 0.00016 -0.00065 -0.00023
K1 -0.00124 -0.00026 0.00046
K2 0.00037 0.00059 0.00045
K3 0.00247 -0.00116 0.00078
K4 0.00145 -0.00068 -0.00051
K5 0.00687 0.00358 0.00012

Cl1 moved by -0.01500 0.00001 0.00000; energy -218873.534463
Rb1 -0.01052 -0.00305 0.00587
Rb2 0.00099 -0.00002 0.00072
Rb3 0.00128 -0.00044 -0.00054
Rb4 0.00053 -0.00038 -0.00029
Rb5 0.00105 0.00068 -0.00163
Rb6 -0.00165 0.00074 0.00194
Cs1 -0.00471 0.00543 0.00121
Cs2 -0.00013 -0.00056 -0.00030
Cs3 0.00009 -0.00010 0.00008
Cs4 0.00084 -0.00036 0.00024
Cs5 -0.00250 0.00370 0.00067
Cl1 0.03621 -0.00295 -0.00595
Cl2 0.00078 -0.00018 -0.00057
Cl3 -0.00127 0.00000 -0.00051
Cl4 0.00004 -0.00032 0.00091
Cl5 -0.00074 -0.00045 0.00050
Cl6 0.00003 -0.00027 0.00041
Cl7 -0.00006 -0.00009 -0.00022
Cl8 -0.00105 0.00070 0.00042
Cl9 -0.00031 -0.00100 0.00057
Cl10 -0.00198 -0.00055 -0.00012
Cl11 -0.00062 0.00062 0.00087
Cl12 0.00030 -0.00130 -0.00030
Cl13 -0.00011 0.00017 0.00006
Cl14 0.00124 0.00236 -0.00131
Cl15 0.00056 -0.00078 -0.00039
Cl16 -0.00088 0.00305 0.00279
Cl17 -0.00125 0.00004 -0.00090
Cl18 -0.00089 0.00084 -0.00021
Au1 -0.00039 0.00047 0.00103
Au2 0.00097 0.00049 -0.00034
Au3 0.00031 0.00039 0.00031
Au4 -0.00046 -0.00120 -0.00009
Au5 0.00033 0.00104 -0.00031
Au6 -0.00104 0.00027 0.00004
F1 -0.00045 0.00001 -0.00064
F2 0.00120 -0.00262 0.00046
F3 -0.00041 -0.00164 0.00116
F4 -0.00108 -0.00029 -0.00058
F5 0.00028 0.00037 0.00063
F6 -0.00096 -0.00011 0.00163
F7 -0.00176 0.00044 -0.00026
F8 0.00066 -0.00091 -0.00008
F9 -0.00753 0.00138 -0.00249
Tl1 0.00010 -0.00103 -0.00260
Tl2 -0.00075 0.00168 -0.00150
Tl3 0.00176 -0.00031 0.00014
Tl4 0.00261 -0.00073 -0.00014
Tl5 0.00002 0.00050 0.00125
K1 0.00095 -0.00027 0.00032
K2 -0.00007 0.00077 0.00031
K3 -0.00323 -0.00157 -0.00200
K4 0.00106 0.00025 -0.00009
K5 -0.00738 -0.00286 -0.00018

Cl1 moved by -0.00006 0.01500 0.00002; energy -218873.534485
Rb1 0.00219 0.00191 -0.00190
Rb2 0.00112 0.00013 0.00051
Rb3 -0.00041 -0.00036 0.00003
Rb4 -0.00004 -0.00067 -0.00057
Rb5 0.00102 -0.00013 -0.00131
Rb6 0.00015 0.00150 -0.00010
Cs1 -0.00579 0.00954 0.00165
Cs2 0.00021 -0.00040 -0.00074
Cs3 -0.00007 -0.00067 0.00010
Cs4 0.00078 -0.00033 -0.00015
Cs5 -0.00376 0.01115 0.00187
Cl1 0.00400 -0.03404 -0.00026
Cl2 0.00019 0.00107 0.00178
Cl3 -0.00137 0.00039 -0.00083
Cl4 0.00017 -0.00010 0.00075
Cl5 -0.00069 -0.00068 0.00022
Cl6 0.00039 -0.00022 -0.00027
Cl7 -0.00020 0.00011 -0.00050
Cl8 -0.00043 -0.00053 0.00024
Cl9 -0.00059 -0.00118 0.00057
Cl10 -0.00007 -0.00018 0.00028
Cl11 -0.00052 0.00022 0.00117
Cl12 0.00093 -0.00033 -0.00061
Cl13 0.00021 0.00055 0.00072
Cl14 -0.00063 0.00144 -0.00166
Cl15 -0.00055 0.00025 -0.00360
Cl16 -0.00139 0.00368 0.00262
Cl17 -0.00100 0.00040 -0.00055
Cl18 -0.00069 0.00138 -0.00025
Au1 -0.00032 -0.00043 0.00051
Au2 0.00087 0.00041 -0.00025
Au3 0.00028 0.00013 0.00042
Au4 -0.00003 -0.00010 -0.00064
Au5 0.00119 0.00159 0.00050
Au6 -0.00088 -0.00051 0.00010
F1 -0.00035 0.00100 0.00032
F2 0.00055 0.00128 -0.00161
F3 0.00000 -0.00144 0.00050
F4 0.00080 0.00084 0.00066
F5 -0.00032 0.00114 0.00219
F6 0.00064 0.00067 -0.00150
F7 -0.00097 -0.00038 -0.00004
F8 0.00194 0.00118 0.00323
F9 -0.00088 -0.00258 0.00005
Tl1 0.00069 -0.00272 -0.00098
Tl2 -0.00070 0.00062 0.00034
Tl3 0.00001 -0.00071 -0.00125
Tl4 0.00008 0.00077 -0.00083
Tl5 -0.00029 0.00017 -0.00001
K1 0.00000 -0.00005 0.00050
K2 0.00006 0.00042 -0.00066
K3 -0.00055 0.00087 -0.00061
K4 0.00082 -0.00141 -0.00051
K5 0.00422 0.00533 0.00035

Cl1 moved by 0.00006 -0.01500 -0.00002; energy -218873.534466
Rb1 -0.00295 -0.00201 0.00160
Rb2 0.00075 0.00018 -0.00049
Rb3 0.00009 -0.00032 -0.00061
Rb4 -0.00031 -0.00018 0.00005
Rb5 0.00122 0.00160 -0.00132
Rb6 0.00057 -0.00107 -0.00126
Cs1 0.00560 -0.00834 -0.00010
Cs2 -0.00037 -0.00036 0.00088
Cs3 -0.00057 0.00063 0.00017
Cs4 0.00055 -0.00002 -0.00033
Cs5 0.00370 -0.01350 -0.00291
Cl1 -0.00328 0.03557 0.00169
Cl2 -0.00039 -0.00106 -0.00166
Cl3 0.00060 -0.00140 0.00092
Cl4 -0.00004 -0.00044 0.00067
Cl5 0.00010 -0.00063 0.00150
Cl6 0.00028 -0.00006 0.00037
Cl7 -0.00028 0.00024 -0.00039
Cl8 0.00086 0.00062 -0.00040
Cl9 -0.00070 -0.00064 -0.00019
Cl10 0.00055 0.00105 0.00000
Cl11 0.00041 0.00025 -0.00093
Cl12 0.00028 -0.00112 -0.00015
Cl13 0.00009 0.00040 -0.00020
Cl14 0.00054 -0.00097 0.00262
Cl15 0.00019 -0.00190 0.00271
Cl16 -0.00198 0.00179 0.00268
Cl17 -0.00124 -0.00023 -0.00085
Cl18 -0.00083 0.00037 -0.00012
Au1 0.00031 0.00051 0.00071
Au2 0.00100 0.00036 0.00014
Au3 0.00043 0.00007 0.00002
Au4 -0.00035 -0.00090 -0.00032
Au5 -0.00065 0.00056 -0.00140
Au6 -0.00060 0.00063 0.00052
F1 -0.00051 0.00045 -0.00025
F2 -0.00049 -0.00369 0.00151
F3 0.00015 -0.00097 0.00061
F4 -0.00063 -0.00018 -0.00050
F5 0.00119 -0.00099 -0.00261
F6 -0.00016 0.00104 0.00099
F7 -0.00091 0.00023 0.00058
F8 -0.00117 -0.00017 -0.00068
F9 0.00084 0.00153 0.00082
Tl1 0.00057 0.00017 -0.00318
Tl2 -0.00041 0.00072 -0.00139
Tl3 0.00113 -0.00076 0.00014
Tl4 -0.00054 -0.00012 -0.00150
Tl5 0.00046 -0.00031 0.00103
K1 -0.00029 -0.00048 0.00029
K2 0.00025 0.00093 0.00143
K3 -0.00014 -0.00360 -0.00045
K4 0.00170 0.00098 -0.00008
K5 -0.00459 -0.00442 -0.00041

Cl1 moved by -0.00527 -0.00657 0.01242; energy -218873.534494
Rb1 -0.00951 -0.00338 0.00655
Rb2 0.00059 0.00037 -0.00040
Rb3 0.00032 -0.00010 -0.00008
Rb4 0.00000 -0.00052 -0.00006
Rb5 0.00136 0.00121 -0.00178
Rb6 -0.00252 0.00085 0.00760
Cs1 0.00074 -0.00139 0.00158
Cs2 0.00002 -0.00081 -0.00032
Cs3 -0.00022 -0.00001 0.00003
Cs4 0.00040 0.00003 -0.00059
Cs5 -0.00040 -0.00179 0.00032
Cl1 0.01683 0.01374 -0.02483
Cl2 0.00051 0.00059 -0.00055
Cl3 -0.00042 -0.00070 0.00012
Cl4 -0.00003 -0.00049 0.00101
Cl5 0.00019 -0.00073 0.00178
Cl6 0.00004 -0.00047 0.00066
Cl7 -0.00010 -0.00021 0.00024
Cl8 -0.00040 0.00085 -0.00015
Cl9 -0.00062 -0.00096 0.00147
Cl10 0.00066 0.00098 -0.00042
Cl11 -0.00057 0.00112 0.00012
Cl12 0.00038 -0.00130 -0.00064
Cl13 0.00032 0.00080 0.00027
Cl14 0.00097 -0.00216 0.00286
Cl15 0.00047 -0.00310 0.00353
Cl16 -0.00153 0.00258 0.00250
Cl17 -0.00097 -0.00009 -0.00048
Cl18 -0.00086 0.00065 -0.00027
Au1 -0.00029 0.00018 0.00137
Au2 0.00073 0.00068 -0.00084
Au3 0.00047 0.00070 0.00001
Au4 -0.00060 -0.00065 -0.00034
Au5 -0.00082 0.00046 -0.00180
Au6 -0.00072 0.00034 0.00029
F1 -0.00050 0.00101 0.00033
F2 0.00031 -0.00299 0.00014
F3 -0.00112 -0.00243 0.00182
F4 -0.00058 -0.00003 -0.00073
F5 0.00043 0.00002 -0.00036
F6 -0.00096 -0.00035 0.00109
F7 -0.00025 -0.00045 0.00066
F8 0.00094 0.00126 0.00041
F9 -0.00080 0.00071 -0.00152
Tl1 0.00067 -0.00031 -0.00261
Tl2 -0.00031 0.00232 -0.00191
Tl3 0.00071 -0.00110 -0.00022
Tl4 0.00019 0.00003 -0.00079
Tl5 -0.00012 -0.00052 0.00024
K1 0.00040 -0.00028 -0.00002
K2 0.00015 0.00029 0.00016
K3 -0.00019 -0.00200 0.00304
K4 0.00125 0.00016 -0.00002
K5 -0.00463 -0.00260 0.00149

Cl1 moved by 0.00527 0.00657 -0.01242; energy -218873.534489
Rb1 0.00933 0.00345 -0.00717
Rb2 0.00127 -0.00007 0.00041
Rb3 -0.00063 -0.00058 -0.00051
Rb4 -0.00035 -0.00033 -0.00046
Rb5 0.00088 0.00025 -0.00087
Rb6 0.00303 -0.00033 -0.00838
Cs1 -0.00055 0.00210 -0.00007
Cs2 -0.00019 0.00005 0.00046
Cs3 -0.00041 -0.00003 0.00023
Cs4 0.00093 -0.00038 0.00011
Cs5 0.00005 0.00018 -0.00113
Cl1 -0.01658 -0.01275 0.02598
Cl2 -0.00071 -0.00060 0.00062
Cl3 -0.00033 -0.00031 -0.00001
Cl4 0.00017 -0.00005 0.00041
Cl5 -0.00079 -0.00058 -0.00006
Cl6 0.00064 0.00019 -0.00057
Cl7 -0.00037 0.00055 -0.00112
Cl8 0.00083 -0.00078 0.00000
Cl9 -0.00067 -0.00086 -0.00110
Cl10 -0.00018 -0.00010 0.00070
Cl11 0.00046 -0.00064 0.00011
Cl12 0.00082 -0.00014 -0.00010
Cl13 -0.00002 0.00015 0.00025
Cl14 -0.00105 0.00260 -0.00189
Cl15 -0.00084 0.00151 -0.00446
Cl16 -0.00184 0.00289 0.00279
Cl17 -0.00128 0.00027 -0.00091
Cl18 -0.00068 0.00109 -0.00011
Au1 0.00028 -0.00010 -0.00015
Au2 0.00114 0.00009 0.00073
Au3 0.00023 -0.00050 0.00043
Au4 0.00022 -0.00035 -0.00063
Au5 0.00137 0.00169 0.00091
Au6 -0.00075 -0.00021 0.00032
F1 -0.00035 0.00044 -0.00026
F2 -0.00024 0.00058 -0.00026
F3 0.00124 0.00000 -0.00070
F4 0.00075 0.00069 0.00089
F5 0.00043 0.00014 -0.00001
F6 0.00143 0.00204 -0.00160
F7 -0.00164 0.00031 -0.00012
F8 -0.00015 -0.00026 0.00217
F9 0.00076 -0.00174 0.00239
Tl1 0.00058 -0.00223 -0.00154
Tl2 -0.00080 -0.00097 0.00086
Tl3 0.00043 -0.00036 -0.00089
Tl4 -0.00066 0.00062 -0.00154
Tl5 0.00030 0.00037 0.00079
K1 -0.00068 -0.00025 0.00081
K2 0.00016 0.00106 0.00060
K3 -0.00059 -0.00075 -0.00425
K4 0.00127 -0.00059 -0.00058
K5 0.00435 0.00354 -0.00158

Cl2 moved by 0.01500 -0.00001 0.00000; energy -218873.534121
Rb1 -0.00017 0.00053 0.00024
Rb2 0.00101 0.00088 -0.00032
Rb3 -0.00043 -0.00034 -0.00029
Rb4 -0.00148 -0.00043 -0.00045
Rb5 0.00109 0.00046 -0.00085
Rb6 0.00115 0.00057 -0.00043
Cs1 0.00265 0.00079 0.00254
Cs2 0.00146 -0.00122 -0.00186
Cs3 -0.00034 -0.00046 0.00038
Cs4 0.00090 -0.00047 -0.00048
Cs5 -0.00008 -0.00096 -0.00028
Cl1 -0.00066 0.00086 0.00112
Cl2 -0.08226 -0.01133 0.07292
Cl3 0.00032 -0.00100 0.00050
Cl4 0.00026 -0.00032 0.00079
Cl5 -0.00011 -0.00073 0.00089
Cl6 0.00030 -0.00040 -0.00005
Cl7 -0.00046 0.00027 -0.00073
Cl8 -0.00002 -0.00011 -0.00063
Cl9 -0.00037 -0.00110 0.00014
Cl10 0.00089 -0.00043 0.00004
Cl11 0.00262 0.00043 -0.00040
Cl12 0.00109 0.00123 -0.00930
Cl13 0.00167 0.00108 0.00128
Cl14 -0.00049 0.00014 0.00047
Cl15 -0.00035 -0.00093 -0.00031
Cl16 -0.00310 0.00286 0.00240
Cl17 0.00113 -0.00057 0.00067
Cl18 -0.00044 0.00136 -0.00016
Au1 0.06825 0.01049 -0.06679
Au2 0.00086 0.00045 -0.00010
Au3 0.00025 0.00019 0.00018
Au4 0.00019 -0.00026 -0.00046
Au5 0.00016 0.00113 -0.00054
Au6 -0.00024 0.00139 0.00002
F1 -0.00216 0.00196 0.00039
F2 0.00010 -0.00148 0.00079
F3 0.00057 -0.00091 -0.00006
F4 0.00016 0.00041 0.00022
F5 0.00113 0.00078 -0.00100
F6 0.00070 0.00124 -0.00024
F7 -0.00073 -0.00016 0.00040
F8 0.00047 0.00069 0.00147
F9 0.00076 0.00006 0.00101
Tl1 0.00072 -0.00043 -0.00305
Tl2 -0.00063 0.00035 -0.00032
Tl3 0.00079 -0.00096 -0.00089
Tl4 -0.00097 0.00048 -0.00141
Tl5 0.00491 -0.00458 0.00311
K1 -0.00108 -0.00039 0.00067
K2 -0.00068 0.00050 0.00056
K3 -0.00042 -0.00156 -0.00084
K4 0.00127 -0.00033 -0.00073
K5 -0.00016 0.00028 -0.00028

Cl2 moved by -0.01500 0.00001 0.00000; energy -218873.534135
Rb1 -0.00059 -0.00062 -0.00056
Rb2 0.00085 -0.00056 0.00033
Rb3 0.00011 -0.00034 -0.00030
Rb4 0.00115 -0.00043 -0.00007
Rb5 0.00114 0.00101 -0.00181
Rb6 -0.00047 -0.00019 -0.00089
Cs1 -0.00260 -0.00006 -0.00118
Cs2 -0.00166 0.00049 0.00208
Cs3 -0.00029 0.00043 -0.00012
Cs4 0.00044 0.00012 0.00000
Cs5 -0.00025 -0.00071 -0.00055
Cl1 0.00110 0.00029 0.00008
Cl2 0.08005 0.01087 -0.06916
Cl3 -0.00109 0.00000 -0.00039
Cl4 -0.00013 -0.00022 0.00063
Cl5 -0.00048 -0.00058 0.00083
Cl6 0.00037 0.00012 0.00014
Cl7 -0.00001 0.00008 -0.00015
Cl8 0.00045 0.00020 0.00048
Cl9 -0.00092 -0.00071 0.00023
Cl10 -0.00040 0.00131 0.00025
Cl11 -0.00279 0.00004 0.00065
Cl12 0.00016 -0.00263 0.00827
Cl13 -0.00134 -0.00013 -0.00075
Cl14 0.00039 0.00033 0.00046
Cl15 -0.00001 -0.00074 -0.00053
Cl16 -0.00024 0.00261 0.00290
Cl17 -0.00336 0.00073 -0.00205
Cl18 -0.00110 0.00037 -0.00021
Au1 -0.06625 -0.00980 0.06446
Au2 0.00101 0.00032 -0.00001
Au3 0.00045 0.00002 0.00027
Au4 -0.00058 -0.00074 -0.00051
Au5 0.00037 0.00102 -0.00036
Au6 -0.00125 -0.00125 0.00060
F1 0.00130 -0.00051 -0.00033
F2 -0.00003 -0.00093 -0.00090
F3 -0.00044 -0.00151 0.00118
F4 0.00001 0.00025 -0.00006
F5 -0.00027 -0.00064 0.00063
F6 -0.00024 0.00045 -0.00026
F7 -0.00117 0.00002 0.00013
F8 0.00030 0.00031 0.00109
F9 -0.00085 -0.00109 -0.00015
Tl1 0.00053 -0.00212 -0.00109
Tl2 -0.00049 0.00099 -0.00074
Tl3 0.00035 -0.00050 -0.00022
Tl4 0.00052 0.00016 -0.00091
Tl5 -0.00460 0.00428 -0.00192
K1 0.00079 -0.00013 0.00012
K2 0.00099 0.00085 0.00019
K3 -0.00027 -0.00117 -0.00022
K4 0.00125 -0.00010 0.00012
K5 0.00006 0.00079 0.00023

Cl2 moved by -0.00006 0.01500 0.00002; energy -218873.534607
Rb1 -0.00018 0.00011 -0.00045
Rb2 0.00084 -0.00049 0.00025
Rb3 -0.00017 -0.00066 -0.00037
Rb4 -0.00047 -0.00014 -0.00040
Rb5 0.00119 0.00074 -0.00073
Rb6 0.00168 0.00344 -0.00038
Cs1 0.00055 0.00132 0.00111
Cs2 -0.00079 0.00008 0.00128
Cs3 -0.00061 -0.00006 0.00059
Cs4 0.00017 -0.00097 -0.00089
Cs5 -0.00015 -0.00139 -0.00037
Cl1 0.00039 0.00164 0.00194
Cl2 -0.01060 -0.01727 0.01566
Cl3 -0.00025 -0.00061 -0.00013
Cl4 -0.00018 -0.00026 0.00082
Cl5 -0.00033 -0.00043 0.00084
Cl6 0.00032 0.00012 0.00023
Cl7 -0.00014 0.00046 -0.00064
Cl8 0.00028 0.00011 -0.00004
Cl9 -0.00068 -0.00093 0.00028
Cl10 0.00011 0.00045 0.00035
Cl11 0.00017 -0.00023 0.00011
Cl12 0.00196 -0.00692 -0.00226
Cl13 0.00066 -0.00110 0.00108
Cl14 0.00009 0.00083 0.00040
Cl15 -0.00025 -0.00086 -0.00046
Cl16 -0.00273 0.00354 0.00126
Cl17 -0.00312 0.00076 -0.00226
Cl18 -0.00020 0.00128 -0.00015
Au1 0.01073 0.01375 -0.01104
Au2 0.00092 0.00043 -0.00021
Au3 0.00032 -0.00032 0.00023
Au4 -0.00016 -0.00072 -0.00042
Au5 0.00026 0.00099 -0.00036
Au6 -0.00062 0.00166 -0.00023
F1 0.00051 -0.00035 -0.00068
F2 -0.00031 -0.00015 -0.00129
F3 0.00035 -0.00044 0.00017
F4 0.00006 0.00039 0.00004
F5 0.00026 -0.00003 -0.00033
F6 0.00048 0.00140 -0.00029
F7 -0.00085 0.00014 0.00040
F8 0.00036 0.00057 0.00119
F9 0.00020 -0.00064 0.00061
Tl1 0.00149 -0.00254 -0.00130
Tl2 -0.00057 -0.00022 -0.00038
Tl3 0.00059 -0.00039 -0.00047
Tl4 -0.00045 0.00039 -0.00127
Tl5 -0.00252 0.00456 -0.00121
K1 0.00006 -0.00045 0.00027
K2 0.00037 0.00097 0.00049
K3 -0.00044 -0.00136 -0.00073
K4 0.00154 -0.00028 0.00025
K5 -0.00012 0.00010 -0.00013

Cl2 moved by 0.00006 -0.01500 -0.00002; energy -218873.534605
Rb1 -0.00059 -0.00019 0.00015
Rb2 0.00102 0.00080 -0.00024
Rb3 -0.00015 -0.00002 -0.00021
Rb4 0.00013 -0.00071 -0.00012
Rb5 0.00104 0.00073 -0.00192
Rb6 -0.00111 -0.00320 -0.00092
Cs1 -0.00036 -0.00057 0.00041
Cs2 0.00063 -0.00086 -0.00115
Cs3 -0.00002 0.00003 -0.00032
Cs4 0.00116 0.00061 0.00041
Cs5 -0.00018 -0.00028 -0.00044
Cl1 0.00003 -0.00050 -0.00077
Cl2 0.01087 0.01774 -0.01612
Cl3 -0.00052 -0.00040 0.00024
Cl4 0.00031 -0.00028 0.00060
Cl5 -0.00025 -0.00087 0.00089
Cl6 0.00036 -0.00039 -0.00013
Cl7 -0.00033 -0.00011 -0.00025
Cl8 0.00015 -0.00003 -0.00012
Cl9 -0.00061 -0.00089 0.00009
Cl10 0.00038 0.00044 -0.00007
Cl11 -0.00028 0.00071 0.00013
Cl12 -0.00075 0.00544 0.00149
Cl13 -0.00036 0.00206 -0.00057
Cl14 -0.00019 -0.00036 0.00054
Cl15 -0.00011 -0.00080 -0.00038
Cl16 -0.00062 0.00194 0.00401
Cl17 0.00088 -0.00060 0.00087
Cl18 -0.00134 0.00045 -0.00022
Au1 -0.01117 -0.01388 0.01279
Au2 0.00095 0.00034 0.00010
Au3 0.00039 0.00052 0.00021
Au4 -0.00023 -0.00028 -0.00055
Au5 0.00027 0.00116 -0.00055
Au6 -0.00085 -0.00153 0.00083
F1 -0.00137 0.00180 0.00075
F2 0.00038 -0.00225 0.00117
F3 -0.00022 -0.00198 0.00095
F4 0.00011 0.00026 0.00012
F5 0.00061 0.00018 -0.00005
F6 -0.00001 0.00030 -0.00022
F7 -0.00104 -0.00028 0.00015
F8 0.00041 0.00042 0.00137
F9 -0.00029 -0.00037 0.00026
Tl1 -0.00024 0.00000 -0.00283
Tl2 -0.00054 0.00156 -0.00067
Tl3 0.00055 -0.00107 -0.00065
Tl4 0.00000 0.00025 -0.00106
Tl5 0.00277 -0.00473 0.00230
K1 -0.00034 -0.00009 0.00052
K2 -0.00006 0.00038 0.00027
K3 -0.00025 -0.00138 -0.00033
K4 0.00098 -0.00015 -0.00085
K5 0.00001 0.00097 0.00007

Cl2 moved by -0.00527 -0.00657 0.01242; energy -218873.533656
Rb1 -0.00031 -0.00118 -0.00080
Rb2 0.00104 0.00092 -0.00045
Rb3 0.00003 -0.00010 -0.00031
Rb4 0.00095 -0.00062 0.00078
Rb5 0.00090 0.00131 -0.00263
Rb6 -0.00061 -0.00100 -0.00011
Cs1 0.00136 0.00012 0.00328
Cs2 -0.00267 0.00102 0.00424
Cs3 0.00017 0.00093 -0.00105
Cs4 0.00058 -0.00031 0.00034
Cs5 -0.00008 -0.00046 -0.00089
Cl1 0.00096 0.00144 0.00021
Cl2 0.08890 0.02467 -0.12177
Cl3 -0.00082 -0.00067 0.00040
Cl4 0.00007 -0.00027 0.00043
Cl5 -0.00028 -0.00081 0.00088
Cl6 0.00034 0.00005 0.00008
Cl7 -0.00037 -0.00035 0.00000
Cl8 0.00020 0.00032 0.00076
Cl9 -0.00094 -0.00050 0.00025
Cl10 -0.00032 0.00145 -0.00054
Cl11 -0.00216 0.00033 -0.00034
Cl12 -0.00755 -0.00095 0.00732
Cl13 0.00017 0.00198 -0.00090
Cl14 0.00003 -0.00016 0.00034
Cl15 0.00006 -0.00079 0.00006
Cl16 0.00085 0.00071 0.00472
Cl17 0.00106 -0.00083 0.00130
Cl18 -0.00177 -0.00006 -0.00047
Au1 -0.07933 -0.01822 0.10136
Au2 0.00099 0.00028 0.00022
Au3 0.00043 0.00040 0.00030
Au4 -0.00040 -0.00056 -0.00034
Au5 0.00016 0.00118 -0.00078
Au6 -0.00115 -0.00251 0.00116
F1 0.00000 0.00110 0.00175
F2 0.00032 -0.00158 -0.00021
F3 -0.00028 -0.00204 0.00113
F4 0.00007 0.00003 0.00044
F5 -0.00030 -0.00086 0.00128
F6 -0.00011 0.00028 -0.00042
F7 -0.00119 -0.00016 0.00065
F8 0.00061 0.00052 0.00167
F9 -0.00022 -0.00005 0.00030
Tl1 -0.00018 -0.00092 -0.00092
Tl2 -0.00049 0.00142 -0.00069
Tl3 0.00010 -0.00134 -0.00146
Tl4 0.00033 -0.00010 -0.00142
Tl5 0.00033 -0.00282 0.00171
K1 -0.00012 0.00022 0.00071
K2 0.00033 0.00040 -0.00005
K3 -0.00038 -0.00159 -0.00074
K4 0.00089 0.00013 -0.00091
K5 -0.00017 0.00067 0.00009

Cl2 moved by 0.00527 0.00657 -0.01242; energy -218873.533610
Rb1 -0.00045 0.00109 0.00048
Rb2 0.00082 -0.00060 0.00045
Rb3 -0.00034 -0.00057 -0.00028
Rb4 -0.00128 -0.00023 -0.00130
Rb5 0.00134 0.00017 -0.00002
Rb6 0.00126 0.00134 -0.00121
Cs1 -0.00123 0.00062 -0.00177
Cs2 0.00237 -0.00169 -0.00387
Cs3 -0.00080 -0.00096 0.00129
Cs4 0.00075 -0.00003 -0.00081
Cs5 -0.00024 -0.00121 0.00006
Cl1 -0.00053 -0.00028 0.00099
Cl2 -0.09558 -0.02546 0.12910
Cl3 0.00007 -0.00034 -0.00028
Cl4 0.00006 -0.00027 0.00099
Cl5 -0.00031 -0.00050 0.00084
Cl6 0.00033 -0.00032 0.00001
Cl7 -0.00010 0.00069 -0.00089
Cl8 0.00023 -0.00023 -0.00090
Cl9 -0.00036 -0.00131 0.00013
Cl10 0.00081 -0.00056 0.00081
Cl11 0.00202 0.00015 0.00056
Cl12 0.00913 -0.00048 -0.00845
Cl13 0.00012 -0.00101 0.00141
Cl14 -0.00013 0.00063 0.00059
Cl15 -0.00042 -0.00088 -0.00089
Cl16 -0.00422 0.00479 0.00054
Cl17 -0.00328 0.00099 -0.00268
Cl18 0.00023 0.00179 0.00009
Au1 0.08565 0.01903 -0.10722
Au2 0.00088 0.00050 -0.00032
Au3 0.00027 -0.00018 0.00014
Au4 0.00001 -0.00044 -0.00063
Au5 0.00037 0.00097 -0.00012
Au6 -0.00031 0.00270 -0.00056
F1 -0.00082 0.00034 -0.00164
F2 -0.00025 -0.00084 0.00011
F3 0.00041 -0.00039 -0.00001
F4 0.00010 0.00063 -0.00027
F5 0.00115 0.00100 -0.00164
F6 0.00058 0.00141 -0.00009
F7 -0.00071 0.00002 -0.00011
F8 0.00017 0.00047 0.00090
F9 0.00015 -0.00097 0.00056
Tl1 0.00142 -0.00162 -0.00323
Tl2 -0.00062 -0.00007 -0.00036
Tl3 0.00103 -0.00013 0.00033
Tl4 -0.00079 0.00074 -0.00091
Tl5 -0.00016 0.00265 -0.00067
K1 -0.00016 -0.00074 0.00009
K2 -0.00001 0.00095 0.00081
K3 -0.00031 -0.00115 -0.00033
K4 0.00163 -0.00055 0.00030
K5 0.00007 0.00040 -0.00015

Cl3 moved by 0.01500 -0.00001 0.00000; energy -218873.534562
Rb1 -0.00108 -0.00019 -0.00014
Rb2 0.00226 -0.00002 -0.00138
Rb3 0.00008 -0.00024 0.00015
Rb4 0.00286 0.00002 -0.00321
Rb5 0.00004 0.00065 -0.00135
Rb6 0.00018 0.00059 -0.00135
Cs1 0.00732 -0.00456 0.00536
Cs2 -0.00036 -0.00025 -0.00043
Cs3 0.00367 -0.00231 0.00079
Cs4 0.00077 -0.00003 -0.00027
Cs5 -0.00079 -0.00084 -0.00026
Cl1 0.00110 -0.00041 0.00040
Cl2 0.00061 0.00013 -0.00012
Cl3 -0.02294 0.00596 0.00100
Cl4 -0.00024 -0.00013 0.00096
Cl5 -0.00036 -0.00071 0.00069
Cl6 0.00056 -0.00003 0.00048
Cl7 0.00006 0.00027 0.00048
Cl8 0.00046 -0.00031 -0.00008
Cl9 -0.00049 -0.00097 0.00021
Cl10 0.00041 0.00064 -0.00010
Cl11 -0.00064 0.00039 0.00066
Cl12 0.00377 0.00007 -0.00205
Cl13 0.00033 0.00063 -0.00026
Cl14 -0.00002 0.00024 0.00054
Cl15 0.00027 -0.00098 -0.00076
Cl16 0.00005 0.00321 0.00353
Cl17 -0.00075 0.00080 -0.00233
Cl18 -0.00002 0.00082 -0.00032
Au1 -0.00052 0.00010 0.00214
Au2 0.00080 0.00045 -0.00013
Au3 0.00025 -0.00022 -0.00001
Au4 -0.00040 -0.00056 -0.00046
Au5 0.00041 0.00121 -0.00017
Au6 -0.00208 -0.00006 -0.00039
F1 -0.00097 0.00056 0.00080
F2 0.00032 -0.00096 0.00055
F3 0.00038 -0.00124 0.00063
F4 -0.00113 0.00045 -0.00016
F5 0.00128 0.00001 -0.00001
F6 0.00013 0.00067 -0.00020
F7 -0.00239 -0.00121 0.00055
F8 0.00017 0.00115 0.00097
F9 -0.00252 -0.00110 -0.00078
Tl1 0.00039 -0.00148 -0.00289
Tl2 -0.00083 0.00073 -0.00064
Tl3 0.00124 -0.00086 -0.00044
Tl4 0.00446 0.00096 -0.00110
Tl5 0.00060 -0.00048 0.00048
K1 -0.00013 -0.00021 0.00071
K2 0.00000 0.00037 0.00048
K3 -0.00016 -0.00089 -0.00025
K4 0.00340 -0.00024 -0.00054
K5 0.00023 0.00042 -0.00002

Cl3 moved by -0.01500 0.00001 0.00000; energy -218873.534573
Rb1 0.00030 0.00012 -0.00015
Rb2 -0.00041 0.00034 0.00143
Rb3 -0.00040 -0.00043 -0.00073
Rb4 -0.00325 -0.00090 0.00282
Rb5 0.00220 0.00081 -0.00128
Rb6 0.00053 -0.00014 0.00001
Cs1 -0.00689 0.00505 -0.00364
Cs2 0.00020 -0.00052 0.00057
Cs3 -0.00444 0.00245 -0.00057
Cs4 0.00057 -0.00033 -0.00022
Cs5 0.00046 -0.00083 -0.00056
Cl1 -0.00067 0.00155 0.00079
Cl2 -0.00081 -0.00014 0.00022
Cl3 0.02217 -0.00692 -0.00123
Cl4 0.00037 -0.00042 0.00045
Cl5 -0.00023 -0.00060 0.00104
Cl6 0.00012 -0.00025 -0.00038
Cl7 -0.00054 0.00008 -0.00138
Cl8 -0.00003 0.00040 -0.00008
Cl9 -0.00079 -0.00085 0.00016
Cl10 0.00010 0.00023 0.00038
Cl11 0.00053 0.00008 -0.00042
Cl12 -0.00266 -0.00154 0.00134
Cl13 -0.00003 0.00032 0.00079
Cl14 -0.00008 0.00023 0.00040
Cl15 -0.00064 -0.00069 -0.00009
Cl16 -0.00340 0.00228 0.00177
Cl17 -0.00149 -0.00063 0.00092
Cl18 -0.00151 0.00092 -0.00005
Au1 0.00051 -0.00003 -0.00093
Au2 0.00107 0.00032 0.00002
Au3 0.00045 0.00042 0.00045
Au4 0.00001 -0.00043 -0.00051
Au5 0.00012 0.00094 -0.00073
Au6 0.00060 0.00018 0.00100
F1 0.00012 0.00089 -0.00073
F2 -0.00026 -0.00145 -0.00065
F3 -0.00024 -0.00118 0.00048
F4 0.00130 0.00020 0.00033
F5 -0.00041 0.00014 -0.00038
F6 0.00034 0.00103 -0.00031
F7 0.00049 0.00108 -0.00001
F8 0.00060 -0.00016 0.00159
F9 0.00242 0.00008 0.00164
Tl1 0.00087 -0.00107 -0.00127
Tl2 -0.00028 0.00061 -0.00042
Tl3 -0.00010 -0.00060 -0.00068
Tl4 -0.00491 -0.00037 -0.00123
Tl5 -0.00042 0.00033 0.00053
K1 -0.00016 -0.00032 0.00008
K2 0.00031 0.00099 0.00028
K3 -0.00053 -0.00185 -0.00081
K4 -0.00083 -0.00009 -0.00006
K5 -0.00033 0.00065 -0.00003

Cl3 moved by -0.00006 0.01500 0.00002; energy -218873.534595
Rb1 -0.00140 -0.00011 -0.00011
Rb2 0.00053 0.00264 0.00335
Rb3 0.00003 -0.00155 -0.00057
Rb4 0.00063 0.00120 -0.00173
Rb5 0.00118 0.00134 -0.00111
Rb6 0.00042 -0.00007 -0.00009
Cs1 -0.00526 0.00604 -0.00276
Cs2 -0.00005 -0.00081 0.00046
Cs3 -0.00295 0.00273 -0.00022
Cs4 0.00081 -0.00053 -0.00125
Cs5 -0.00028 -0.00150 -0.00064
Cl1 -0.00030 0.00147 0.00062
Cl2 -0.00060 -0.00011 -0.00042
Cl3 0.00607 -0.01841 0.00199
Cl4 0.00040 -0.00015 0.00321
Cl5 -0.00038 -0.00061 0.00108
Cl6 0.00118 -0.00017 0.00152
Cl7 -0.00039 -0.00071 -0.00089
Cl8 0.00077 0.00258 0.00000
Cl9 -0.00058 -0.00093 0.00079
Cl10 0.00070 0.00073 -0.00040
Cl11 0.00015 0.00001 -0.00075
Cl12 0.00120 -0.00132 -0.00063
Cl13 0.00010 0.00069 0.00018
Cl14 0.00009 0.00045 0.00046
Cl15 -0.00034 -0.00101 -0.00005
Cl16 -0.00118 0.00246 0.00313
Cl17 -0.00040 -0.00009 -0.00238
Cl18 -0.00116 0.00076 0.00035
Au1 0.00001 -0.00002 0.00066
Au2 0.00079 0.00100 -0.00112
Au3 0.00036 0.00097 -0.00002
Au4 -0.00040 -0.00078 -0.00036
Au5 0.00027 0.00120 -0.00071
Au6 -0.00080 0.00020 0.00028
F1 0.00028 0.00227 -0.00095
F2 0.00076 -0.00073 0.00108
F3 0.00002 -0.00113 0.00038
F4 -0.00016 0.00369 -0.00066
F5 -0.00009 0.00048 -0.00060
F6 0.00028 0.00118 -0.00035
F7 -0.00264 0.00033 0.00314
F8 0.00036 0.00214 0.00084
F9 -0.00239 0.00081 -0.00053
Tl1 0.00004 -0.00116 -0.00308
Tl2 -0.00053 0.00046 -0.00083
Tl3 0.00054 -0.00337 0.00031
Tl4 0.00244 0.00029 -0.00216
Tl5 0.00017 -0.00027 0.00167
K1 -0.00026 -0.00031 0.00095
K2 -0.00002 0.00036 0.00075
K3 0.00059 -0.00239 -0.00106
K4 0.00135 0.00085 -0.00068
K5 0.00006 -0.00104 -0.00013

Cl3 moved by 0.00006 -0.01500 -0.00002; energy -218873.534611
Rb1 0.00064 0.00003 -0.00020
Rb2 0.00133 -0.00231 -0.00334
Rb3 -0.00035 0.00088 -0.00003
Rb4 -0.00099 -0.00204 0.00122
Rb5 0.00106 0.00014 -0.00153
Rb6 0.00030 0.00050 -0.00125
Cs1 0.00566 -0.00540 0.00439
Cs2 -0.00011 0.00005 -0.00031
Cs3 0.00212 -0.00257 0.00043
Cs4 0.00052 0.00018 0.00078
Cs5 -0.00005 -0.00017 -0.00018
Cl1 0.00072 -0.00032 0.00058
Cl2 0.00041 0.00010 0.00050
Cl3 -0.00695 0.01725 -0.00190
Cl4 -0.00026 -0.00039 -0.00177
Cl5 -0.00021 -0.00069 0.00065
Cl6 -0.00052 -0.00009 -0.00145
Cl7 -0.00007 0.00106 0.00001
Cl8 -0.00036 -0.00251 -0.00015
Cl9 -0.00071 -0.00089 -0.00042
Cl10 -0.00020 0.00015 0.00070
Cl11 -0.00026 0.00047 0.00098
Cl12 0.00002 -0.00012 -0.00013
Cl13 0.00021 0.00026 0.00033
Cl14 -0.00020 0.00002 0.00048
Cl15 -0.00002 -0.00065 -0.00079
Cl16 -0.00219 0.00301 0.00215
Cl17 -0.00184 0.00025 0.00100
Cl18 -0.00038 0.00098 -0.00073
Au1 -0.00003 0.00010 0.00057
Au2 0.00108 -0.00023 0.00101
Au3 0.00035 -0.00078 0.00046
Au4 0.00001 -0.00021 -0.00061
Au5 0.00027 0.00094 -0.00019
Au6 -0.00067 -0.00007 0.00034
F1 -0.00114 -0.00084 0.00101
F2 -0.00069 -0.00169 -0.00117
F3 0.00011 -0.00129 0.00073
F4 0.00032 -0.00302 0.00083
F5 0.00095 -0.00033 0.00021
F6 0.00019 0.00051 -0.00015
F7 0.00077 -0.00045 -0.00263
F8 0.00042 -0.00114 0.00172
F9 0.00234 -0.00183 0.00141
Tl1 0.00122 -0.00137 -0.00107
Tl2 -0.00059 0.00088 -0.00023
Tl3 0.00060 0.00192 -0.00141
Tl4 -0.00300 0.00010 -0.00019
Tl5 0.00000 0.00012 -0.00064
K1 -0.00003 -0.00022 -0.00016
K2 0.00033 0.00100 0.00001
K3 -0.00128 -0.00035 -0.00001
K4 0.00134 -0.00101 0.00006
K5 -0.00017 0.00211 0.00007

Cl3 moved by -0.00527 -0.00657 0.01242; energy -218873.534525
Rb1 0.00003 0.00012 -0.00001
Rb2 -0.00056 0.00077 0.01092
Rb3 -0.00018 -0.00011 -0.00025
Rb4 -0.00421 -0.00198 0.00713
Rb5 0.00150 0.00052 -0.00113
Rb6 0.00016 0.00063 -0.00118
Cs1 0.00345 -0.00276 0.00372
Cs2 -0.00026 -0.00016 -0.00030
Cs3 -0.00020 -0.00071 0.00122
Cs4 0.00064 -0.00067 -0.00036
Cs5 0.00000 -0.00054 -0.00026
Cl1 0.00059 -0.00019 0.00054
Cl2 0.00024 -0.00016 0.00072
Cl3 0.00573 0.00675 -0.02850
Cl4 0.00038 0.00065 0.00165
Cl5 -0.00086 -0.00028 0.00132
Cl6 -0.00005 0.00009 -0.00065
Cl7 0.00056 0.00051 0.00009
Cl8 0.00005 -0.00093 -0.00011
Cl9 -0.00069 -0.00094 0.00034
Cl10 -0.00013 0.00002 0.00052
Cl11 0.00041 -0.00029 0.00136
Cl12 -0.00136 -0.00093 -0.00013
Cl13 -0.00076 -0.00022 0.00161
Cl14 -0.00002 0.00020 0.00082
Cl15 -0.00040 -0.00059 -0.00079
Cl16 -0.00231 0.00289 0.00209
Cl17 -0.00267 -0.00109 0.00158
Cl18 -0.00104 0.00121 -0.00043
Au1 0.00010 0.00005 0.00001
Au2 0.00095 0.00050 -0.00046
Au3 0.00028 -0.00075 0.00030
Au4 0.00005 -0.00019 -0.00069
Au5 0.00049 0.00081 -0.00026
Au6 -0.00020 0.00007 0.00045
F1 -0.00042 -0.00039 0.00041
F2 -0.00031 -0.00130 -0.00096
F3 -0.00003 -0.00100 0.00097
F4 0.00053 -0.00118 0.00003
F5 0.00044 -0.00027 -0.00002
F6 0.00020 0.00065 -0.00003
F7 0.00061 0.00192 -0.00130
F8 0.00031 -0.00055 0.00151
F9 0.00068 -0.00116 0.00043
Tl1 0.00045 -0.00165 -0.00169
Tl2 -0.00043 0.00040 -0.00087
Tl3 0.00051 0.00065 -0.00093
Tl4 -0.00285 -0.00055 0.00142
Tl5 -0.00010 0.00127 -0.00087
K1 0.00022 0.00010 -0.00042
K2 0.00049 0.00127 -0.00014
K3 -0.00050 -0.00129 -0.00017
K4 0.00062 -0.00047 0.00156
K5 -0.00012 0.00126 0.00015

Cl3 moved by 0.00527 0.00657 -0.01242; energy -218873.534514
Rb1 -0.00080 -0.00019 -0.00029
Rb2 0.00247 -0.00062 -0.01150
Rb3 -0.00014 -0.00056 -0.00033
Rb4 0.00354 0.00107 -0.00709
Rb5 0.00074 0.00095 -0.00152
Rb6 0.00056 -0.00019 -0.00015
Cs1 -0.00319 0.00348 -0.00222
Cs2 0.00010 -0.00061 0.00043
Cs3 -0.00044 0.00068 -0.00096
Cs4 0.00070 0.00032 -0.00012
Cs5 -0.00034 -0.00113 -0.00056
Cl1 -0.00017 0.00134 0.00066
Cl2 -0.00044 0.00015 -0.00064
Cl3 -0.00635 -0.00761 0.02864
Cl4 -0.00025 -0.00118 -0.00023
Cl5 0.00028 -0.00103 0.00041
Cl6 0.00072 -0.00036 0.00074
Cl7 -0.00103 -0.00016 -0.00098
Cl8 0.00038 0.00100 -0.00005
Cl9 -0.00060 -0.00087 0.00003
Cl10 0.00063 0.00086 -0.00024
Cl11 -0.00050 0.00076 -0.00112
Cl12 0.00254 -0.00051 -0.00063
Cl13 0.00105 0.00117 -0.00107
Cl14 -0.00009 0.00027 0.00012
Cl15 0.00004 -0.00107 -0.00004
Cl16 -0.00106 0.00259 0.00320
Cl17 0.00045 0.00127 -0.00300
Cl18 -0.00050 0.00053 0.00005
Au1 -0.00012 0.00003 0.00122
Au2 0.00092 0.00027 0.00035
Au3 0.00043 0.00096 0.00014
Au4 -0.00043 -0.00080 -0.00028
Au5 0.00003 0.00134 -0.00065
Au6 -0.00127 0.00005 0.00017
F1 -0.00044 0.00184 -0.00034
F2 0.00037 -0.00112 0.00086
F3 0.00016 -0.00142 0.00015
F4 -0.00037 0.00183 0.00014
F5 0.00043 0.00042 -0.00036
F6 0.00027 0.00105 -0.00048
F7 -0.00249 -0.00206 0.00185
F8 0.00046 0.00154 0.00106
F9 -0.00077 0.00014 0.00043
Tl1 0.00081 -0.00089 -0.00246
Tl2 -0.00068 0.00094 -0.00018
Tl3 0.00064 -0.00211 -0.00020
Tl4 0.00239 0.00114 -0.00375
Tl5 0.00029 -0.00142 0.00190
K1 -0.00052 -0.00063 0.00121
K2 -0.00019 0.00008 0.00090
K3 -0.00018 -0.00146 -0.00089
K4 0.00198 0.00017 -0.00217
K5 0.00002 -0.00019 -0.00021

Cl4 moved by 0.01500 -0.00001 0.00000; energy -218873.534563
Rb1 -0.00041 0.00003 -0.00020
Rb2 0.00076 0.00010 -0.00004
Rb3 0.00043 -0.00069 -0.00046
Rb4 0.00243 0.00352 0.00009
Rb5 0.00114 0.00071 -0.00133
Rb6 0.00036 0.00002 -0.00059
Cs1 0.00029 0.00062 0.00089
Cs2 0.00002 -0.00022 -0.00024
Cs3 -0.00064 -0.00003 -0.00061
Cs4 -0.00049 -0.00006 -0.00023
Cs5 -0.00062 -0.00102 -0.00002
Cl1 0.00024 0.00068 0.00054
Cl2 0.00009 -0.00025 0.00000
Cl3 -0.00068 -0.00018 0.00048
Cl4 -0.02327 -0.00412 -0.01438
Cl5 0.00002 -0.00139 0.00008
Cl6 0.00032 -0.00011 0.00077
Cl7 -0.00011 0.00044 -0.00036
Cl8 0.00039 -0.00005 0.00018
Cl9 -0.00722 -0.00090 0.00137
Cl10 0.00057 0.00053 0.00002
Cl11 -0.00052 0.00031 -0.00001
Cl12 0.00094 -0.00085 -0.00026
Cl13 0.00069 0.00088 -0.00014
Cl14 0.00072 0.00103 0.00026
Cl15 -0.00031 -0.00084 -0.00049
Cl16 -0.00123 0.00270 0.00211
Cl17 -0.00120 0.00007 -0.00076
Cl18 0.00379 0.00187 0.00087
Au1 -0.00019 0.00014 0.00076
Au2 0.01349 -0.00373 0.01328
Au3 0.00043 -0.00010 0.00025
Au4 -0.00060 -0.00072 -0.00016
Au5 0.00046 0.00095 -0.00013
Au6 -0.00139 -0.00113 -0.00077
F1 -0.00037 0.00071 0.00013
F2 0.00177 0.00113 -0.00289
F3 -0.00033 0.00015 0.00085
F4 -0.00013 0.00002 0.00076
F5 0.00046 0.00014 -0.00026
F6 -0.00044 0.00092 -0.00078
F7 -0.00094 -0.00002 0.00036
F8 0.00017 0.00047 0.00108
F9 -0.00012 -0.00055 0.00043
Tl1 0.00696 -0.00145 -0.00022
Tl2 0.00133 0.00194 0.00087
Tl3 0.00064 -0.00058 -0.00073
Tl4 -0.00029 0.00027 -0.00133
Tl5 -0.00017 -0.00033 0.00047
K1 0.00013 -0.00028 0.00055
K2 0.00026 0.00055 0.00063
K3 -0.00028 -0.00140 -0.00038
K4 0.00219 -0.00016 -0.00051
K5 0.00048 0.00027 0.00018

Cl4 moved by -0.01500 0.00001 0.00000; energy -218873.534561
Rb1 -0.00035 -0.00010 -0.00010
Rb2 0.00110 0.00021 0.00005
Rb3 -0.00077 0.00007 -0.00014
Rb4 -0.00285 -0.00455 -0.00064
Rb5 0.00110 0.00076 -0.00129
Rb6 0.00036 0.00042 -0.00074
Cs1 -0.00010 0.00013 0.00062
Cs2 -0.00017 -0.00054 0.00038
Cs3 0.00000 -0.00001 0.00088
Cs4 0.00181 -0.00029 -0.00027
Cs5 0.00029 -0.00066 -0.00079
Cl1 0.00018 0.00047 0.00065
Cl2 -0.00029 0.00024 0.00009
Cl3 -0.00007 -0.00083 -0.00037
Cl4 0.02337 0.00347 0.01662
Cl5 -0.00061 0.00009 0.00166
Cl6 0.00035 -0.00015 -0.00066
Cl7 -0.00036 -0.00009 -0.00053
Cl8 0.00004 0.00013 -0.00034
Cl9 0.00592 -0.00092 -0.00102
Cl10 -0.00007 0.00034 0.00027
Cl11 0.00041 0.00018 0.00025
Cl12 0.00027 -0.00060 -0.00048
Cl13 -0.00038 0.00007 0.00067
Cl14 -0.00081 -0.00055 0.00068
Cl15 -0.00006 -0.00082 -0.00036
Cl16 -0.00216 0.00276 0.00316
Cl17 -0.00105 0.00010 -0.00064
Cl18 -0.00545 -0.00014 -0.00128
Au1 0.00018 -0.00006 0.00046
Au2 -0.01182 0.00467 -0.01416
Au3 0.00027 0.00030 0.00018
Au4 0.00021 -0.00028 -0.00081
Au5 0.00006 0.00119 -0.00078
Au6 -0.00008 0.00128 0.00140
F1 -0.00049 0.00074 -0.00006
F2 -0.00169 -0.00348 0.00272
F3 0.00048 -0.00259 0.00025
F4 0.00030 0.00065 -0.00060
F5 0.00040 0.00002 -0.00013
F6 0.00092 0.00076 0.00028
F7 -0.00094 -0.00011 0.00018
F8 0.00061 0.00052 0.00148
F9 0.00004 -0.00048 0.00044
Tl1 -0.00523 -0.00111 -0.00382
Tl2 -0.00247 -0.00058 -0.00189
Tl3 0.00050 -0.00088 -0.00038
Tl4 -0.00016 0.00038 -0.00099
Tl5 0.00035 0.00018 0.00055
K1 -0.00043 -0.00025 0.00024
K2 0.00004 0.00079 0.00014
K3 -0.00042 -0.00133 -0.00068
K4 0.00033 -0.00027 -0.00011
K5 -0.00058 0.00080 -0.00024

Cl4 moved by -0.00006 0.01500 0.00002; energy -218873.534541
Rb1 -0.00020 0.00002 -0.00007
Rb2 0.00094 0.00002 -0.00020
Rb3 -0.00086 0.00167 -0.00016
Rb4 0.00408 0.00744 0.00026
Rb5 0.00117 0.00055 -0.00162
Rb6 0.00019 -0.00038 -0.00051
Cs1 0.00055 -0.00032 0.00027
Cs2 0.00028 -0.00049 0.00039
Cs3 -0.00020 0.00024 0.00028
Cs4 0.00061 0.00013 -0.00017
Cs5 -0.00024 -0.00090 -0.00021
Cl1 0.00026 0.00075 0.00045
Cl2 -0.00015 0.00001 0.00003
Cl3 -0.00024 -0.00038 0.00129
Cl4 -0.00346 -0.02584 0.02573
Cl5 -0.00073 -0.00026 0.00158
Cl6 0.00054 -0.00066 0.00022
Cl7 -0.00007 0.00042 -0.00036
Cl8 0.00003 0.00011 -0.00048
Cl9 -0.00089 -0.00634 -0.00513
Cl10 0.00026 0.00084 0.00012
Cl11 -0.00039 0.00166 -0.00029
Cl12 0.00082 -0.00074 -0.00010
Cl13 0.00076 0.00076 -0.00021
Cl14 -0.00002 0.00021 0.00042
Cl15 -0.00014 -0.00099 -0.00004
Cl16 -0.00182 0.00260 0.00263
Cl17 -0.00117 0.00027 -0.00070
Cl18 -0.00092 0.00049 -0.00023
Au1 -0.00002 0.00005 0.00062
Au2 -0.00168 0.01591 -0.02187
Au3 0.00058 0.00024 0.00034
Au4 -0.00023 -0.00060 -0.00041
Au5 0.00007 0.00129 -0.00094
Au6 -0.00057 0.00016 0.00042
F1 -0.00045 0.00073 -0.00012
F2 0.00256 -0.00121 -0.00054
F3 -0.00050 0.00105 0.00105
F4 0.00012 0.00043 -0.00082
F5 0.00037 0.00021 -0.00038
F6 0.00056 0.00208 0.00009
F7 -0.00104 -0.00017 0.00045
F8 0.00056 0.00056 0.00096
F9 0.00007 -0.00021 0.00035
Tl1 -0.00030 0.00012 -0.00261
Tl2 0.00081 0.00164 -0.00045
Tl3 0.00047 -0.00084 -0.00009
Tl4 -0.00027 0.00012 -0.00136
Tl5 -0.00008 -0.00044 0.00064
K1 0.00004 -0.00106 0.00036
K2 0.00005 0.00037 0.00081
K3 -0.00063 -0.00126 -0.00041
K4 0.00110 0.00010 -0.00006
K5 -0.00054 -0.00012 0.00077

Cl4 moved by 0.00006 -0.01500 -0.00002; energy -218873.534550
Rb1 -0.00057 -0.00009 -0.00022
Rb2 0.00092 0.00029 0.00021
Rb3 0.00045 -0.00221 -0.00047
Rb4 -0.00475 -0.00871 -0.00083
Rb5 0.00107 0.00092 -0.00103
Rb6 0.00052 0.00081 -0.00082
Cs1 -0.00038 0.00108 0.00124
Cs2 -0.00044 -0.00028 -0.00025
Cs3 -0.00042 -0.00027 -0.00001
Cs4 0.00072 -0.00048 -0.00030
Cs5 -0.00009 -0.00077 -0.00061
Cl1 0.00016 0.00040 0.00075
Cl2 -0.00005 -0.00001 0.00006
Cl3 -0.00052 -0.00062 -0.00118
Cl4 0.00403 0.02509 -0.02377
Cl5 0.00013 -0.00104 0.00016
Cl6 0.00014 0.00037 -0.00013
Cl7 -0.00040 -0.00007 -0.00052
Cl8 0.00040 -0.00003 0.00032
Cl9 -0.00038 0.00454 0.00552
Cl10 0.00023 0.00004 0.00016
Cl11 0.00029 -0.00119 0.00054
Cl12 0.00038 -0.00070 -0.00064
Cl13 -0.00046 0.00020 0.00074
Cl14 -0.00009 0.00025 0.00052
Cl15 -0.00022 -0.00067 -0.00079
Cl16 -0.00154 0.00288 0.00267
Cl17 -0.00107 -0.00010 -0.00069
Cl18 -0.00061 0.00125 -0.00015
Au1 0.00001 0.00003 0.00060
Au2 0.00351 -0.01472 0.02124
Au3 0.00012 -0.00003 0.00010
Au4 -0.00015 -0.00040 -0.00057
Au5 0.00046 0.00085 0.00003
Au6 -0.00091 -0.00004 0.00019
F1 -0.00041 0.00072 0.00019
F2 -0.00246 -0.00122 0.00044
F3 0.00063 -0.00345 0.00006
F4 0.00005 0.00024 0.00098
F5 0.00049 -0.00005 -0.00001
F6 -0.00007 -0.00036 -0.00058
F7 -0.00085 0.00003 0.00008
F8 0.00022 0.00043 0.00160
F9 -0.00015 -0.00081 0.00051
Tl1 0.00152 -0.00266 -0.00156
Tl2 -0.00192 -0.00030 -0.00059
Tl3 0.00067 -0.00062 -0.00102
Tl4 -0.00019 0.00052 -0.00096
Tl5 0.00025 0.00028 0.00038
K1 -0.00033 0.00053 0.00042
K2 0.00026 0.00098 -0.00005
K3 -0.00006 -0.00148 -0.00065
K4 0.00140 -0.00053 -0.00053
K5 0.00043 0.00118 -0.00082

Cl4 moved by -0.00527 -0.00657 0.01242; energy -218873.533739
Rb1 -0.00091 -0.00036 -0.00080
Rb2 0.00105 0.00004 -0.00033
Rb3 -0.00063 -0.00005 0.00016
Rb4 -0.00341 -0.00604 0.00016
Rb5 0.00110 0.00062 -0.00170
Rb6 0.00020 0.00026 -0.00042
Cs1 0.00025 -0.00015 0.00091
Cs2 -0.00093 0.00004 0.00000
Cs3 -0.00120 0.00000 -0.00106
Cs4 0.00124 -0.00025 -0.00009
Cs5 0.00020 -0.00030 -0.00118
Cl1 0.00001 0.00049 0.00093
Cl2 -0.00008 0.00017 -0.00014
Cl3 -0.00012 0.00137 0.00148
Cl4 -0.00355 0.03337 -0.14675
Cl5 -0.00067 -0.00001 0.00077
Cl6 0.00054 -0.00019 -0.00032
Cl7 -0.00013 0.00036 -0.00027
Cl8 0.00071 -0.00027 0.00044
Cl9 0.00308 -0.00067 0.01287
Cl10 0.00028 0.00026 0.00011
Cl11 0.00021 -0.00089 -0.00026
Cl12 0.00054 -0.00048 -0.00039
Cl13 -0.00080 -0.00018 0.00045
Cl14 -0.00011 0.00006 0.00041
Cl15 -0.00026 -0.00052 -0.00034
Cl16 -0.00212 0.00285 0.00273
Cl17 -0.00136 0.00010 -0.00028
Cl18 -0.00111 0.00093 -0.00050
Au1 0.00004 -0.00001 0.00069
Au2 0.00451 -0.02962 0.13129
Au3 0.00040 -0.00003 0.00028
Au4 -0.00012 -0.00052 -0.00059
Au5 0.00041 0.00134 -0.00006
Au6 -0.00047 0.00006 0.00022
F1 -0.00034 0.00070 0.00051
F2 -0.00476 -0.00284 0.00055
F3 -0.00031 -0.00033 0.00105
F4 0.00037 -0.00148 0.00284
F5 0.00065 -0.00030 0.00027
F6 -0.00062 0.00023 -0.00184
F7 -0.00122 0.00001 0.00040
F8 -0.00026 -0.00013 0.00206
F9 -0.00015 -0.00073 0.00063
Tl1 0.00337 -0.00162 0.00011
Tl2 0.00211 0.00254 0.00088
Tl3 0.00066 -0.00016 -0.00169
Tl4 -0.00030 0.00009 -0.00132
Tl5 0.00034 0.00018 0.00036
K1 0.00000 -0.00005 0.00063
K2 0.00059 0.00163 -0.00004
K3 0.00063 -0.00153 -0.00117
K4 0.00200 0.00000 -0.00205
K5 0.00049 0.00203 -0.00062

Cl4 moved by 0.00527 0.00657 -0.01242; energy -218873.533754
Rb1 0.00014 0.00028 0.00050
Rb2 0.00081 0.00028 0.00034
Rb3 0.00031 -0.00062 -0.00076
Rb4 0.00298 0.00507 -0.00077
Rb5 0.00113 0.00085 -0.00094
Rb6 0.00052 0.00018 -0.00092
Cs1 -0.00007 0.00091 0.00060
Cs2 0.00078 -0.00080 0.00015
Cs3 0.00058 -0.00003 0.00134
Cs4 0.00009 -0.00010 -0.00039
Cs5 -0.00053 -0.00137 0.00036
Cl1 0.00041 0.00066 0.00027
Cl2 -0.00012 -0.00018 0.00023
Cl3 -0.00064 -0.00241 -0.00139
Cl4 0.00237 -0.03284 0.13961
Cl5 0.00008 -0.00129 0.00096
Cl6 0.00013 -0.00008 0.00040
Cl7 -0.00034 -0.00001 -0.00062
Cl8 -0.00028 0.00035 -0.00060
Cl9 -0.00422 -0.00119 -0.01201
Cl10 0.00022 0.00062 0.00018
Cl11 -0.00032 0.00137 0.00050
Cl12 0.00066 -0.00096 -0.00035
Cl13 0.00111 0.00114 0.00007
Cl14 0.00000 0.00041 0.00054
Cl15 -0.00010 -0.00115 -0.00050
Cl16 -0.00123 0.00263 0.00257
Cl17 -0.00088 0.00007 -0.00112
Cl18 -0.00041 0.00081 0.00013
Au1 -0.00005 0.00010 0.00054
Au2 -0.00149 0.02936 -0.12307
Au3 0.00030 0.00024 0.00016
Au4 -0.00027 -0.00048 -0.00039
Au5 0.00012 0.00082 -0.00083
Au6 -0.00101 0.00006 0.00040
F1 -0.00051 0.00074 -0.00045
F2 0.00497 0.00048 -0.00067
F3 0.00045 -0.00211 0.00006
F4 -0.00022 0.00220 -0.00276
F5 0.00021 0.00045 -0.00066
F6 0.00111 0.00147 0.00137
F7 -0.00067 -0.00015 0.00013
F8 0.00104 0.00113 0.00049
F9 0.00007 -0.00029 0.00023
Tl1 -0.00216 -0.00091 -0.00435
Tl2 -0.00324 -0.00116 -0.00197
Tl3 0.00048 -0.00131 0.00060
Tl4 -0.00016 0.00055 -0.00100
Tl5 -0.00017 -0.00033 0.00067
K1 -0.00029 -0.00048 0.00016
K2 -0.00028 -0.00028 0.00081
K3 -0.00132 -0.00122 0.00011
K4 0.00052 -0.00043 0.00145
K5 -0.00060 -0.00100 0.00057

Cl5 moved by 0.01500 -0.00001 0.00000; energy -218873.534213
Rb1 -0.00091 0.00029 -0.00062
Rb2 0.00463 -0.00187 -0.00375
Rb3 0.00048 0.00002 -0.00418
Rb4 0.00013 -0.00034 -0.00018
Rb5 0.00092 0.00021 -0.00162
Rb6 -0.00041 -0.00009 -0.00046
Cs1 0.00037 0.00034 0.00062
Cs2 -0.00044 -0.00031 -0.00001
Cs3 -0.00039 -0.00004 0.00008
Cs4 0.00472 0.00405 -0.00102
Cs5 -0.00035 -0.00089 -0.00070
Cl1 0.00066 0.00018 0.00117
Cl2 0.00009 -0.00004 0.00012
Cl3 -0.00044 -0.00059 -0.00070
Cl4 0.00039 -0.00071 0.00016
Cl5 -0.06959 0.00047 -0.06749
Cl6 0.00108 -0.00070 0.00017
Cl7 0.00025 0.00033 -0.00039
Cl8 0.00031 0.00000 0.00004
Cl9 -0.00047 -0.00131 0.00051
Cl10 -0.00029 -0.00038 0.00063
Cl11 -0.00004 0.00034 0.00007
Cl12 0.00070 -0.00070 -0.00021
Cl13 -0.00031 0.00074 0.00026
Cl14 0.00242 0.00068 0.00072
Cl15 -0.00193 -0.00207 0.00640
Cl16 -0.00142 0.00280 0.00260
Cl17 -0.00190 0.00035 -0.00072
Cl18 -0.00008 0.00152 0.00054
Au1 0.00000 0.00014 0.00057
Au2 0.00193 -0.00073 -0.00045
Au3 0.00054 0.00020 0.00061
Au4 0.00054 -0.00120 0.00012
Au5 0.05147 -0.00337 0.07301
Au6 -0.00122 -0.00005 0.00017
F1 -0.00020 0.00065 -0.00010
F2 0.00025 -0.00116 -0.00029
F3 0.00054 -0.00031 0.00074
F4 -0.00012 0.00059 -0.00007
F5 0.00049 0.00022 -0.00005
F6 0.00133 0.00197 -0.00199
F7 -0.00121 0.00031 -0.00115
F8 0.00020 0.00044 0.00120
F9 -0.00025 -0.00048 0.00021
Tl1 -0.00006 -0.00122 -0.00169
Tl2 0.00357 0.00024 -0.00309
Tl3 0.00060 -0.00088 -0.00030
Tl4 -0.00052 0.00023 -0.00073
Tl5 0.00000 0.00026 0.00072
K1 0.00203 0.00195 0.00023
K2 0.00039 0.00076 0.00032
K3 0.00026 -0.00114 -0.00044
K4 0.00137 -0.00019 -0.00011
K5 -0.00009 0.00052 0.00046

Cl5 moved by -0.01500 0.00001 0.00000; energy -218873.534225
Rb1 0.00014 -0.00037 0.00032
Rb2 -0.00289 0.00228 0.00395
Rb3 -0.00087 -0.00071 0.00367
Rb4 -0.00049 -0.00051 -0.00034
Rb5 0.00133 0.00126 -0.00102
Rb6 0.00114 0.00053 -0.00088
Cs1 -0.00019 0.00041 0.00089
Cs2 0.00028 -0.00045 0.00015
Cs3 -0.00024 0.00000 0.00019
Cs4 -0.00353 -0.00460 0.00058
Cs5 0.00002 -0.00078 -0.00012
Cl1 -0.00024 0.00097 0.00002
Cl2 -0.00029 0.00004 -0.00004
Cl3 -0.00032 -0.00042 0.00082
Cl4 -0.00025 0.00015 0.00126
Cl5 0.06843 -0.00146 0.06602
Cl6 -0.00040 0.00042 -0.00007
Cl7 -0.00073 0.00003 -0.00049
Cl8 0.00012 0.00008 -0.00020
Cl9 -0.00081 -0.00050 -0.00014
Cl10 0.00081 0.00128 -0.00035
Cl11 -0.00007 0.00013 0.00016
Cl12 0.00050 -0.00075 -0.00054
Cl13 0.00061 0.00021 0.00026
Cl14 -0.00260 -0.00021 0.00021
Cl15 0.00152 0.00040 -0.00704
Cl16 -0.00194 0.00268 0.00270
Cl17 -0.00034 -0.00020 -0.00068
Cl18 -0.00146 0.00021 -0.00093
Au1 -0.00001 -0.00006 0.00065
Au2 -0.00005 0.00148 0.00034
Au3 0.00016 0.00000 -0.00018
Au4 -0.00094 0.00023 -0.00111
Au5 -0.05013 0.00523 -0.07111
Au6 -0.00025 0.00018 0.00045
F1 -0.00065 0.00079 0.00017
F2 -0.00019 -0.00125 0.00019
F3 -0.00042 -0.00211 0.00038
F4 0.00028 0.00007 0.00025
F5 0.00038 -0.00007 -0.00033
F6 -0.00081 -0.00024 0.00145
F7 -0.00067 -0.00045 0.00169
F8 0.00058 0.00055 0.00136
F9 0.00017 -0.00055 0.00065
Tl1 0.00132 -0.00132 -0.00247
Tl2 -0.00453 0.00110 0.00199
Tl3 0.00055 -0.00058 -0.00082
Tl4 0.00006 0.00041 -0.00159
Tl5 0.00017 -0.00041 0.00030
K1 -0.00231 -0.00239 0.00054
K2 -0.00008 0.00060 0.00044
K3 -0.00095 -0.00161 -0.00061
K4 0.00115 -0.00024 -0.00049
K5 -0.00001 0.00054 -0.00052

Cl5 moved by -0.00006 0.01500 0.00002; energy -218873.534572
Rb1 -0.00030 -0.00011 0.00021
Rb2 -0.00139 0.00218 0.00271
Rb3 0.00014 -0.00072 -0.00165
Rb4 -0.00018 -0.00088 -0.00035
Rb5 0.00090 0.00082 -0.00173
Rb6 0.00016 0.00018 -0.00066
Cs1 0.00002 0.00025 0.00085
Cs2 -0.00005 -0.00068 0.00012
Cs3 -0.00025 -0.00002 -0.00002
Cs4 0.00551 0.00520 -0.00119
Cs5 -0.00015 -0.00073 -0.00033
Cl1 0.00001 0.00055 0.00041
Cl2 -0.00017 0.00022 -0.00006
Cl3 -0.00044 -0.00047 0.00051
Cl4 -0.00067 0.00011 0.00136
Cl5 0.00111 -0.02139 0.01277
Cl6 0.00057 -0.00047 -0.00019
Cl7 -0.00036 0.00006 -0.00039
Cl8 0.00023 0.00004 -0.00029
Cl9 -0.00085 -0.00060 -0.00021
Cl10 0.00019 0.00108 -0.00053
Cl11 0.00033 0.00111 0.00008
Cl12 0.00052 -0.00063 -0.00041
Cl13 0.00019 0.00135 0.00022
Cl14 -0.00083 -0.00041 0.00060
Cl15 -0.00078 -0.00749 -0.00071
Cl16 -0.00154 0.00280 0.00276
Cl17 -0.00123 0.00129 0.00037
Cl18 -0.00016 0.00122 0.00034
Au1 0.00002 -0.00005 0.00066
Au2 0.00021 0.00123 0.00030
Au3 0.00034 0.00043 0.00013
Au4 -0.00068 0.00004 -0.00120
Au5 -0.00469 0.01369 -0.01164
Au6 -0.00107 -0.00013 0.00040
F1 -0.00058 0.00107 0.00036
F2 0.00003 -0.00155 0.00025
F3 0.00104 -0.00201 0.00067
F4 0.00020 0.00034 -0.00023
F5 0.00055 0.00021 -0.00016
F6 0.00191 0.00026 -0.00071
F7 -0.00018 -0.00047 -0.00096
F8 0.00035 0.00070 0.00123
F9 -0.00005 -0.00044 0.00017
Tl1 0.00081 -0.00094 -0.00238
Tl2 -0.00165 0.00226 -0.00060
Tl3 0.00049 -0.00107 -0.00036
Tl4 -0.00044 0.00038 -0.00072
Tl5 0.00049 -0.00103 0.00043
K1 0.00155 0.00431 -0.00007
K2 0.00003 0.00013 0.00035
K3 -0.00035 -0.00155 0.00000
K4 0.00131 -0.00031 -0.00070
K5 -0.00014 0.00068 0.00017

Cl5 moved by 0.00006 -0.01500 -0.00002; energy -218873.534593
Rb1 -0.00046 0.00004 -0.00051
Rb2 0.00321 -0.00188 -0.00265
Rb3 -0.00048 0.00002 0.00114
Rb4 -0.00017 0.00003 -0.00016
Rb5 0.00134 0.00065 -0.00091
Rb6 0.00055 0.00026 -0.00067
Cs1 0.00016 0.00051 0.00066
Cs2 -0.00012 -0.00008 0.00002
Cs3 -0.00038 -0.00001 0.00029
Cs4 -0.00441 -0.00574 0.00076
Cs5 -0.00018 -0.00093 -0.00050
Cl1 0.00041 0.00060 0.00078
Cl2 -0.00003 -0.00022 0.00014
Cl3 -0.00032 -0.00054 -0.00040
Cl4 0.00082 -0.00066 0.00003
Cl5 -0.00114 0.01974 -0.01040
Cl6 0.00010 0.00020 0.00029
Cl7 -0.00011 0.00028 -0.00049
Cl8 0.00020 0.00004 0.00014
Cl9 -0.00043 -0.00121 0.00059
Cl10 0.00030 -0.00019 0.00081
Cl11 -0.00042 -0.00063 0.00016
Cl12 0.00068 -0.00081 -0.00034
Cl13 0.00011 -0.00040 0.00030
Cl14 0.00072 0.00088 0.00034
Cl15 0.00040 0.00586 -0.00010
Cl16 -0.00183 0.00268 0.00254
Cl17 -0.00101 -0.00110 -0.00174
Cl18 -0.00138 0.00051 -0.00073
Au1 -0.00003 0.00014 0.00056
Au2 0.00166 -0.00047 -0.00040
Au3 0.00036 -0.00022 0.00031
Au4 0.00028 -0.00103 0.00021
Au5 0.00480 -0.01135 0.00993
Au6 -0.00041 0.00025 0.00022
F1 -0.00027 0.00038 -0.00028
F2 0.00003 -0.00086 -0.00035
F3 -0.00090 -0.00042 0.00045
F4 -0.00003 0.00031 0.00039
F5 0.00032 -0.00006 -0.00023
F6 -0.00143 0.00143 0.00021
F7 -0.00170 0.00034 0.00150
F8 0.00042 0.00029 0.00133
F9 -0.00003 -0.00058 0.00069
Tl1 0.00044 -0.00161 -0.00178
Tl2 0.00051 -0.00090 -0.00044
Tl3 0.00066 -0.00039 -0.00076
Tl4 -0.00001 0.00026 -0.00161
Tl5 -0.00030 0.00087 0.00059
K1 -0.00165 -0.00451 0.00082
K2 0.00027 0.00122 0.00041
K3 -0.00034 -0.00120 -0.00106
K4 0.00120 -0.00012 0.00010
K5 0.00004 0.00038 -0.00022

Cl5 moved by -0.00527 -0.00657 0.01242; energy -218873.534064
Rb1 -0.00092 0.00057 -0.00065
Rb2 -0.00370 0.00265 0.00538
Rb3 -0.00363 -0.00218 0.01500
Rb4 -0.00019 -0.00033 -0.00035
Rb5 0.00093 0.00014 -0.00104
Rb6 0.00058 0.00042 -0.00052
Cs1 0.00034 0.00047 0.00018
Cs2 -0.00009 -0.00025 0.00001
Cs3 -0.00035 -0.00041 -0.00017
Cs4 -0.00451 -0.00566 0.00149
Cs5 -0.00031 -0.00090 -0.00066
Cl1 0.00044 0.00019 0.00124
Cl2 -0.00011 -0.00011 0.00008
Cl3 -0.00048 -0.00031 0.00061
Cl4 -0.00037 0.00029 0.00055
Cl5 -0.03286 0.01739 -0.11443
Cl6 0.00009 0.00009 0.00006
Cl7 -0.00046 0.00028 -0.00060
Cl8 0.00054 -0.00024 0.00077
Cl9 -0.00038 -0.00131 0.00015
Cl10 0.00036 -0.00060 0.00082
Cl11 -0.00038 -0.00038 0.00015
Cl12 0.00078 -0.00061 -0.00001
Cl13 0.00022 0.00001 0.00024
Cl14 0.00106 0.00082 0.00008
Cl15 0.00951 0.00100 0.00588
Cl16 -0.00150 0.00291 0.00283
Cl17 -0.00109 0.00073 -0.00116
Cl18 -0.00011 0.00152 0.00009
Au1 0.00002 0.00018 0.00049
Au2 0.00145 -0.00026 -0.00002
Au3 0.00025 -0.00004 0.00028
Au4 0.00000 -0.00103 -0.00011
Au5 0.03935 -0.01023 0.07993
Au6 -0.00116 -0.00003 0.00019
F1 -0.00038 0.00055 -0.00010
F2 -0.00011 -0.00087 -0.00019
F3 -0.00016 -0.00071 -0.00020
F4 -0.00060 0.00067 0.00151
F5 0.00049 0.00023 -0.00011
F6 -0.00347 0.00058 0.00031
F7 -0.00308 -0.00094 0.00256
F8 0.00032 0.00033 0.00152
F9 -0.00008 -0.00095 0.00101
Tl1 0.00078 -0.00159 -0.00180
Tl2 0.00106 -0.00058 0.00143
Tl3 0.00085 -0.00030 -0.00125
Tl4 0.00044 0.00064 -0.00222
Tl5 0.00004 0.00025 0.00087
K1 -0.00119 -0.00252 0.00166
K2 0.00012 0.00084 0.00046
K3 -0.00023 -0.00052 -0.00118
K4 0.00137 -0.00045 -0.00046
K5 0.00051 0.00060 -0.00060

Cl5 moved by 0.00527 0.00657 -0.01242; energy -218873.534033
Rb1 0.00016 -0.00064 0.00036
Rb2 0.00538 -0.00219 -0.00520
Rb3 0.00345 0.00154 -0.01644
Rb4 -0.00016 -0.00053 -0.00017
Rb5 0.00131 0.00134 -0.00159
Rb6 0.00014 0.00002 -0.00082
Cs1 -0.00016 0.00028 0.00134
Cs2 -0.00007 -0.00052 0.00014
Cs3 -0.00028 0.00038 0.00044
Cs4 0.00564 0.00511 -0.00197
Cs5 -0.00002 -0.00076 -0.00016
Cl1 -0.00002 0.00096 -0.00006
Cl2 -0.00009 0.00010 0.00001
Cl3 -0.00028 -0.00070 -0.00050
Cl4 0.00051 -0.00084 0.00088
Cl5 0.02998 -0.01901 0.11450
Cl6 0.00058 -0.00036 0.00003
Cl7 -0.00001 0.00007 -0.00029
Cl8 -0.00011 0.00032 -0.00094
Cl9 -0.00091 -0.00051 0.00022
Cl10 0.00014 0.00151 -0.00055
Cl11 0.00028 0.00087 0.00009
Cl12 0.00043 -0.00083 -0.00074
Cl13 0.00008 0.00094 0.00029
Cl14 -0.00117 -0.00036 0.00088
Cl15 -0.00970 -0.00260 -0.00656
Cl16 -0.00186 0.00257 0.00247
Cl17 -0.00115 -0.00058 -0.00024
Cl18 -0.00143 0.00021 -0.00046
Au1 -0.00004 -0.00010 0.00074
Au2 0.00041 0.00104 -0.00009
Au3 0.00045 0.00025 0.00016
Au4 -0.00039 0.00004 -0.00086
Au5 -0.03658 0.01248 -0.07861
Au6 -0.00031 0.00016 0.00043
F1 -0.00048 0.00089 0.00017
F2 0.00017 -0.00154 0.00010
F3 0.00028 -0.00172 0.00133
F4 0.00078 -0.00002 -0.00137
F5 0.00037 -0.00008 -0.00027
F6 0.00404 0.00113 -0.00083
F7 0.00118 0.00080 -0.00200
F8 0.00046 0.00066 0.00104
F9 0.00000 -0.00007 -0.00015
Tl1 0.00048 -0.00096 -0.00236
Tl2 -0.00221 0.00194 -0.00251
Tl3 0.00028 -0.00116 0.00014
Tl4 -0.00089 0.00000 -0.00010
Tl5 0.00013 -0.00041 0.00015
K1 0.00097 0.00214 -0.00089
K2 0.00019 0.00051 0.00030
K3 -0.00046 -0.00224 0.00013
K4 0.00114 0.00002 -0.00014
K5 -0.00062 0.00047 0.00054

Cl6 moved by 0.01500 -0.00001 0.00000; energy -218873.534537
Rb1 0.00153 -0.00019 -0.00306
Rb2 0.00059 -0.00041 0.00010
Rb3 -0.00039 -0.00031 -0.00058
Rb4 -0.00029 -0.00059 -0.00046
Rb5 0.00115 0.00102 -0.00118
Rb6 0.00064 0.00045 -0.00068
Cs1 -0.00031 0.00026 0.00059
Cs2 0.00027 -0.00003 0.00013
Cs3 -0.00024 -0.00004 0.00013
Cs4 0.01085 -0.00125 -0.00502
Cs5 -0.00012 -0.00098 -0.00027
Cl1 0.00052 0.00063 0.00039
Cl2 -0.00013 -0.00002 0.00002
Cl3 -0.00016 0.00035 0.00013
Cl4 0.00005 -0.00007 0.00106
Cl5 0.00045 -0.00041 0.00100
Cl6 -0.02693 -0.01040 0.00614
Cl7 -0.00668 0.00265 -0.00016
Cl8 -0.00025 0.00011 -0.00007
Cl9 0.00450 0.00181 -0.00016
Cl10 0.00009 0.00034 0.00017
Cl11 -0.00002 0.00030 0.00027
Cl12 0.00042 -0.00077 -0.00050
Cl13 0.00045 -0.00020 0.00024
Cl14 -0.00005 0.00052 0.00015
Cl15 0.00013 -0.00089 -0.00044
Cl16 -0.00174 0.00281 0.00279
Cl17 -0.00091 0.00007 -0.00073
Cl18 -0.00079 0.00085 -0.00079
Au1 -0.00004 0.00004 0.00062
Au2 0.00101 0.00045 -0.00045
Au3 0.01183 0.00628 -0.00183
Au4 -0.00026 -0.00055 -0.00047
Au5 -0.00019 0.00115 -0.00085
Au6 -0.00063 0.00018 0.00042
F1 -0.00065 0.00040 -0.00018
F2 0.00006 -0.00135 0.00027
F3 -0.00006 -0.00221 -0.00001
F4 0.00007 0.00002 0.00070
F5 0.00029 0.00015 -0.00022
F6 0.00097 -0.00066 0.00153
F7 0.00029 0.00040 0.00082
F8 0.00091 0.00051 0.00129
F9 0.00167 -0.00174 0.00093
Tl1 0.00114 -0.00133 -0.00215
Tl2 0.00095 0.00170 0.00092
Tl3 0.00073 -0.00004 -0.00099
Tl4 -0.00005 0.00115 0.00043
Tl5 0.00015 0.00018 0.00058
K1 -0.00045 0.00000 0.00036
K2 -0.00008 0.00040 0.00037
K3 -0.00123 -0.00119 -0.00044
K4 0.00111 -0.00025 -0.00043
K5 -0.00016 0.00072 -0.00046

Cl6 moved by -0.01500 0.00001 0.00000; energy -218873.534528
Rb1 -0.00232 0.00012 0.00286
Rb2 0.00128 0.00071 -0.00009
Rb3 0.00007 -0.00037 0.00000
Rb4 -0.00007 -0.00027 -0.00006
Rb5 0.00108 0.00045 -0.00146
Rb6 0.00008 -0.00001 -0.00065
Cs1 0.00049 0.00049 0.00092
Cs2 -0.00042 -0.00073 0.00001
Cs3 -0.00039 0.00000 0.00014
Cs4 -0.00903 0.00083 0.00425
Cs5 -0.00021 -0.00069 -0.00055
Cl1 -0.00010 0.00052 0.00080
Cl2 -0.00006 0.00002 0.00006
Cl3 -0.00060 -0.00135 -0.00002
Cl4 0.00009 -0.00047 0.00037
Cl5 -0.00103 -0.00089 0.00073
Cl6 0.02741 0.01120 -0.00592
Cl7 0.00622 -0.00230 -0.00072
Cl8 0.00068 -0.00002 -0.00009
Cl9 -0.00596 -0.00374 0.00056
Cl10 0.00040 0.00054 0.00012
Cl11 -0.00008 0.00017 -0.00003
Cl12 0.00079 -0.00067 -0.00025
Cl13 -0.00016 0.00114 0.00028
Cl14 -0.00007 -0.00005 0.00080
Cl15 -0.00049 -0.00077 -0.00040
Cl16 -0.00162 0.00267 0.00251
Cl17 -0.00133 0.00010 -0.00067
Cl18 -0.00075 0.00089 0.00040
Au1 0.00003 0.00004 0.00061
Au2 0.00083 0.00032 0.00033
Au3 -0.01128 -0.00703 0.00227
Au4 -0.00012 -0.00044 -0.00050
Au5 0.00073 0.00099 -0.00006
Au6 -0.00084 -0.00005 0.00020
F1 -0.00020 0.00104 0.00026
F2 0.00000 -0.00107 -0.00036
F3 0.00019 -0.00020 0.00113
F4 0.00009 0.00063 -0.00053
F5 0.00058 0.00000 -0.00016
F6 -0.00051 0.00236 -0.00205
F7 -0.00216 -0.00053 -0.00027
F8 -0.00014 0.00048 0.00127
F9 -0.00175 0.00071 -0.00007
Tl1 0.00012 -0.00120 -0.00201
Tl2 -0.00208 -0.00034 -0.00199
Tl3 0.00042 -0.00143 -0.00013
Tl4 -0.00038 -0.00049 -0.00272
Tl5 0.00003 -0.00033 0.00044
K1 0.00016 -0.00053 0.00042
K2 0.00039 0.00095 0.00039
K3 0.00054 -0.00155 -0.00063
K4 0.00140 -0.00018 -0.00017
K5 0.00005 0.00034 0.00041

Cl6 moved by -0.00006 0.01500 0.00002; energy -218873.533345
Rb1 -0.00109 0.00101 0.00129
Rb2 -0.00002 0.00040 -0.00011
Rb3 0.00016 -0.00015 0.00039
Rb4 -0.00015 -0.00055 -0.00050
Rb5 0.00191 0.00017 -0.00190
Rb6 0.00049 -0.00027 0.00013
Cs1 -0.00003 0.00019 0.00063
Cs2 -0.00003 0.00038 0.00046
Cs3 -0.00035 -0.00121 -0.00055
Cs4 0.00079 0.00039 -0.00030
Cs5 -0.00037 -0.00086 -0.00004
Cl1 0.00034 0.00050 0.00022
Cl2 -0.00035 0.00025 0.00028
Cl3 -0.00027 -0.00055 0.00034
Cl4 0.00009 -0.00078 0.00038
Cl5 -0.00085 -0.00099 0.00072
Cl6 -0.01071 -0.18763 0.00229
Cl7 0.00038 0.01516 -0.00135
Cl8 0.00006 0.00229 -0.00311
Cl9 0.00267 -0.00042 0.00039
Cl10 0.00027 0.00051 0.00006
Cl11 0.00016 0.00067 0.00049
Cl12 0.00029 -0.00076 0.00027
Cl13 0.00026 0.00141 0.00055
Cl14 0.00092 0.00070 -0.00104
Cl15 -0.00038 -0.00105 -0.00029
Cl16 -0.00179 0.00299 0.00305
Cl17 -0.00101 0.00042 -0.00057
Cl18 -0.00086 0.00091 0.00013
Au1 0.00035 0.00014 0.00039
Au2 0.00089 0.00047 -0.00045
Au3 0.01022 0.16665 0.00227
Au4 -0.00041 -0.00091 -0.00067
Au5 0.00045 0.00116 -0.00017
Au6 -0.00078 -0.00004 0.00030
F1 -0.00046 0.00221 0.00041
F2 0.00046 -0.00257 0.00104
F3 -0.00021 -0.00111 0.00061
F4 0.00018 0.00108 -0.00083
F5 0.00081 0.00115 -0.00066
F6 -0.00047 0.00248 -0.00225
F7 -0.00091 -0.00093 -0.00026
F8 -0.00008 0.00064 0.00096
F9 0.00122 -0.00125 0.00058
Tl1 0.00005 0.00028 -0.00335
Tl2 -0.00389 0.00055 -0.00291
Tl3 0.00127 -0.00194 0.00005
Tl4 0.00040 0.00106 0.00157
Tl5 -0.00022 -0.00127 0.00041
K1 0.00013 -0.00062 0.00036
K2 -0.00005 0.00023 0.00025
K3 -0.00046 -0.00088 -0.00019
K4 0.00119 -0.00056 -0.00042
K5 -0.00016 0.00092 0.00059

Cl6 moved by 0.00006 -0.01500 -0.00002; energy -218873.533413
Rb1 0.00033 -0.00113 -0.00162
Rb2 0.00191 -0.00006 0.00012
Rb3 -0.00048 -0.00052 -0.00099
Rb4 -0.00020 -0.00031 -0.00002
Rb5 0.00033 0.00132 -0.00074
Rb6 0.00023 0.00073 -0.00146
Cs1 0.00021 0.00057 0.00089
Cs2 -0.00015 -0.00132 -0.00035
Cs3 -0.00029 0.00119 0.00080
Cs4 0.00049 -0.00076 -0.00015
Cs5 0.00005 -0.00081 -0.00079
Cl1 0.00008 0.00065 0.00098
Cl2 0.00016 -0.00026 -0.00021
Cl3 -0.00049 -0.00047 -0.00024
Cl4 0.00005 0.00025 0.00104
Cl5 0.00027 -0.00031 0.00101
Cl6 0.01091 0.17466 -0.00208
Cl7 -0.00074 -0.01415 0.00046
Cl8 0.00038 -0.00226 0.00304
Cl9 -0.00400 -0.00138 -0.00002
Cl10 0.00022 0.00037 0.00023
Cl11 -0.00027 -0.00020 -0.00027
Cl12 0.00092 -0.00068 -0.00103
Cl13 0.00004 -0.00045 -0.00004
Cl14 -0.00102 -0.00023 0.00197
Cl15 0.00002 -0.00062 -0.00055
Cl16 -0.00157 0.00249 0.00224
Cl17 -0.00123 -0.00026 -0.00082
Cl18 -0.00067 0.00082 -0.00051
Au1 -0.00037 -0.00006 0.00085
Au2 0.00098 0.00031 0.00035
Au3 -0.00900 -0.15412 -0.00196
Au4 0.00003 -0.00007 -0.00030
Au5 0.00009 0.00099 -0.00074
Au6 -0.00069 0.00016 0.00032
F1 -0.00037 -0.00077 -0.00034
F2 -0.00040 0.00017 -0.00116
F3 0.00036 -0.00134 0.00051
F4 -0.00001 -0.00043 0.00101
F5 0.00003 -0.00102 0.00030
F6 0.00095 -0.00080 0.00177
F7 -0.00099 0.00081 0.00080
F8 0.00087 0.00035 0.00161
F9 -0.00133 0.00025 0.00028
Tl1 0.00122 -0.00285 -0.00078
Tl2 0.00268 0.00081 0.00178
Tl3 -0.00015 0.00049 -0.00118
Tl4 -0.00083 -0.00046 -0.00389
Tl5 0.00038 0.00113 0.00062
K1 -0.00043 0.00010 0.00043
K2 0.00036 0.00113 0.00051
K3 -0.00022 -0.00188 -0.00087
K4 0.00133 0.00014 -0.00018
K5 0.00006 0.00014 -0.00066

Cl6 moved by -0.00527 -0.00657 0.01242; energy -218873.534269
Rb1 -0.00294 -0.00019 0.00580
Rb2 0.00126 0.00019 0.00045
Rb3 -0.00037 -0.00016 -0.00090
Rb4 -0.00013 -0.00068 -0.00048
Rb5 0.00091 0.00077 -0.00115
Rb6 0.00035 0.00056 -0.00104
Cs1 -0.00017 0.00007 0.00057
Cs2 -0.00015 -0.00081 0.00005
Cs3 -0.00025 0.00047 0.00026
Cs4 -0.00705 0.00043 0.00379
Cs5 0.00021 -0.00044 -0.00088
Cl1 -0.00026 0.00032 0.00119
Cl2 -0.00005 0.00004 0.00002
Cl3 -0.00015 0.00045 0.00000
Cl4 0.00065 0.00003 0.00070
Cl5 -0.00021 -0.00079 0.00083
Cl6 0.01979 0.08386 -0.02253
Cl7 0.00215 -0.00603 -0.00564
Cl8 0.00043 -0.00260 0.00214
Cl9 -0.00440 -0.00221 -0.00061
Cl10 0.00005 0.00015 0.00055
Cl11 -0.00013 0.00013 0.00004
Cl12 0.00050 -0.00029 -0.00027
Cl13 0.00004 0.00079 0.00005
Cl14 -0.00097 -0.00068 0.00160
Cl15 -0.00039 -0.00061 -0.00078
Cl16 -0.00188 0.00310 0.00332
Cl17 -0.00113 -0.00006 -0.00074
Cl18 -0.00082 0.00090 0.00013
Au1 0.00007 -0.00003 0.00052
Au2 0.00098 0.00024 0.00081
Au3 -0.00979 -0.07391 0.00922
Au4 0.00029 0.00012 -0.00049
Au5 0.00047 0.00101 -0.00028
Au6 -0.00076 -0.00010 0.00032
F1 -0.00040 0.00005 -0.00019
F2 0.00017 -0.00253 0.00128
F3 0.00007 -0.00176 0.00029
F4 0.00018 -0.00005 0.00050
F5 0.00024 -0.00045 0.00004
F6 0.00065 -0.00029 0.00108
F7 -0.00057 -0.00001 -0.00122
F8 0.00059 0.00025 0.00151
F9 0.00122 -0.00160 0.00095
Tl1 0.00063 -0.00002 -0.00167
Tl2 0.00192 0.00093 0.00131
Tl3 0.00001 -0.00010 -0.00048
Tl4 -0.00152 0.00116 0.00006
Tl5 0.00005 0.00018 0.00059
K1 -0.00031 0.00001 0.00031
K2 0.00031 0.00095 0.00048
K3 -0.00027 -0.00150 -0.00038
K4 0.00106 -0.00011 -0.00054
K5 -0.00015 0.00087 -0.00051

Cl6 moved by 0.00527 0.00657 -0.01242; energy -218873.534271
Rb1 0.00196 0.00015 -0.00570
Rb2 0.00061 0.00012 -0.00044
Rb3 0.00004 -0.00052 0.00031
Rb4 -0.00022 -0.00017 -0.00004
Rb5 0.00132 0.00070 -0.00149
Rb6 0.00037 -0.00011 -0.00030
Cs1 0.00035 0.00068 0.00094
Cs2 -0.00002 0.00002 0.00009
Cs3 -0.00038 -0.00050 0.00001
Cs4 0.00866 -0.00085 -0.00435
Cs5 -0.00054 -0.00123 0.00005
Cl1 0.00068 0.00082 0.00002
Cl2 -0.00014 -0.00005 0.00007
Cl3 -0.00061 -0.00145 0.00011
Cl4 -0.00052 -0.00057 0.00072
Cl5 -0.00038 -0.00052 0.00090
Cl6 -0.01881 -0.08598 0.02159
Cl7 -0.00263 0.00652 0.00485
Cl8 0.00001 0.00261 -0.00223
Cl9 0.00304 0.00038 0.00096
Cl10 0.00045 0.00073 -0.00026
Cl11 0.00003 0.00034 0.00020
Cl12 0.00071 -0.00115 -0.00048
Cl13 0.00026 0.00016 0.00047
Cl14 0.00087 0.00116 -0.00066
Cl15 0.00003 -0.00106 -0.00006
Cl16 -0.00148 0.00238 0.00197
Cl17 -0.00111 0.00023 -0.00066
Cl18 -0.00071 0.00084 -0.00050
Au1 -0.00008 0.00011 0.00071
Au2 0.00089 0.00054 -0.00092
Au3 0.01025 0.07596 -0.00813
Au4 -0.00067 -0.00111 -0.00049
Au5 0.00006 0.00113 -0.00062
Au6 -0.00072 0.00022 0.00030
F1 -0.00045 0.00140 0.00026
F2 -0.00010 0.00013 -0.00138
F3 0.00007 -0.00066 0.00083
F4 -0.00001 0.00070 -0.00033
F5 0.00063 0.00060 -0.00042
F6 -0.00017 0.00197 -0.00157
F7 -0.00133 -0.00013 0.00175
F8 0.00019 0.00074 0.00105
F9 -0.00131 0.00057 -0.00009
Tl1 0.00061 -0.00257 -0.00254
Tl2 -0.00307 0.00043 -0.00238
Tl3 0.00112 -0.00136 -0.00063
Tl4 0.00107 -0.00050 -0.00238
Tl5 0.00013 -0.00033 0.00043
K1 0.00002 -0.00054 0.00047
K2 0.00000 0.00041 0.00028
K3 -0.00042 -0.00124 -0.00069
K4 0.00146 -0.00031 -0.00006
K5 0.00005 0.00020 0.00045

Cl7 moved by 0.01500 -0.00001 0.00000; energy -218873.534472
Rb1 -0.00030 -0.00024 0.00004
Rb2 0.01180 -0.00370 0.00082
Rb3 -0.00035 -0.00033 -0.00040
Rb4 -0.00021 -0.00047 -0.00030
Rb5 0.00564 0.00056 -0.00290
Rb6 0.00239 -0.00036 0.00261
Cs1 -0.00010 0.00051 0.00058
Cs2 0.00022 -0.00024 0.00006
Cs3 -0.00031 0.00075 0.00116
Cs4 0.00078 0.00002 -0.00012
Cs5 -0.00017 -0.00069 -0.00021
Cl1 0.00004 0.00061 0.00071
Cl2 -0.00033 0.00009 -0.00017
Cl3 -0.00008 -0.00066 0.00107
Cl4 0.00019 -0.00011 0.00098
Cl5 0.00020 -0.00078 0.00073
Cl6 -0.00609 0.00038 0.00048
Cl7 -0.03513 -0.01355 -0.00574
Cl8 0.00011 0.00010 -0.00017
Cl9 -0.00065 -0.00083 0.00010
Cl10 0.00036 0.00044 -0.00001
Cl11 0.00012 0.00003 0.00025
Cl12 0.00075 -0.00061 -0.00092
Cl13 0.00089 0.00189 0.00031
Cl14 -0.00015 -0.00048 -0.00060
Cl15 0.00009 -0.00064 -0.00040
Cl16 -0.00158 0.00275 0.00240
Cl17 0.00000 0.00025 -0.00042
Cl18 -0.00086 0.00081 -0.00018
Au1 -0.00024 -0.00001 0.00073
Au2 0.00093 0.00048 -0.00011
Au3 0.01522 0.01712 -0.00079
Au4 -0.00027 -0.00056 -0.00029
Au5 0.00003 0.00102 -0.00077
Au6 -0.00062 0.00012 0.00040
F1 -0.00066 0.00123 0.00037
F2 0.00000 -0.00124 0.00007
F3 0.00646 0.00036 0.00373
F4 0.00007 0.00033 0.00021
F5 0.00044 -0.00073 -0.00032
F6 0.00055 0.00066 0.00035
F7 -0.00093 -0.00097 0.00058
F8 0.00049 0.00053 0.00137
F9 0.00009 -0.00058 0.00060
Tl1 0.00080 -0.00126 -0.00225
Tl2 -0.00012 -0.00011 -0.00043
Tl3 0.00058 -0.00091 -0.00079
Tl4 -0.00001 0.00065 -0.00145
Tl5 0.00072 -0.00107 -0.00012
K1 -0.00093 -0.00004 0.00022
K2 -0.00024 0.00078 0.00030
K3 -0.00055 -0.00136 -0.00059
K4 0.00102 -0.00038 -0.00051
K5 -0.00007 0.00050 -0.00027

Cl7 moved by -0.01500 0.00001 0.00000; energy -218873.534481
Rb1 -0.00047 0.00016 -0.00034
Rb2 -0.00931 0.00373 -0.00076
Rb3 0.00003 -0.00034 -0.00019
Rb4 -0.00014 -0.00039 -0.00022
Rb5 -0.00375 0.00094 0.00042
Rb6 -0.00166 0.00081 -0.00400
Cs1 0.00028 0.00024 0.00093
Cs2 -0.00038 -0.00052 0.00008
Cs3 -0.00034 -0.00082 -0.00096
Cs4 0.00056 -0.00037 -0.00036
Cs5 -0.00016 -0.00098 -0.00061
Cl1 0.00039 0.00053 0.00048
Cl2 0.00013 -0.00010 0.00025
Cl3 -0.00068 -0.00035 -0.00094
Cl4 -0.00006 -0.00043 0.00045
Cl5 -0.00078 -0.00053 0.00099
Cl6 0.00681 -0.00067 -0.00038
Cl7 0.03425 0.01348 0.00485
Cl8 0.00032 -0.00002 0.00001
Cl9 -0.00063 -0.00098 0.00027
Cl10 0.00013 0.00044 0.00030
Cl11 -0.00022 0.00045 -0.00001
Cl12 0.00046 -0.00083 0.00017
Cl13 -0.00059 -0.00092 0.00021
Cl14 0.00003 0.00095 0.00155
Cl15 -0.00045 -0.00103 -0.00044
Cl16 -0.00178 0.00273 0.00290
Cl17 -0.00225 -0.00007 -0.00097
Cl18 -0.00067 0.00093 -0.00019
Au1 0.00022 0.00009 0.00050
Au2 0.00094 0.00030 0.00000
Au3 -0.01426 -0.01621 0.00123
Au4 -0.00011 -0.00043 -0.00068
Au5 0.00050 0.00113 -0.00013
Au6 -0.00085 0.00001 0.00022
F1 -0.00018 0.00024 -0.00029
F2 0.00006 -0.00117 -0.00016
F3 -0.00653 -0.00281 -0.00271
F4 0.00009 0.00032 -0.00004
F5 0.00044 0.00088 -0.00007
F6 -0.00007 0.00103 -0.00085
F7 -0.00097 0.00082 -0.00003
F8 0.00029 0.00046 0.00119
F9 -0.00018 -0.00044 0.00026
Tl1 0.00045 -0.00129 -0.00192
Tl2 -0.00101 0.00146 -0.00062
Tl3 0.00056 -0.00055 -0.00033
Tl4 -0.00043 0.00000 -0.00088
Tl5 -0.00052 0.00094 0.00112
K1 0.00064 -0.00049 0.00057
K2 0.00054 0.00057 0.00046
K3 -0.00014 -0.00138 -0.00048
K4 0.00150 -0.00005 -0.00009
K5 -0.00003 0.00057 0.00021

Cl7 moved by -0.00006 0.01500 0.00002; energy -218873.533458
Rb1 -0.00086 -0.00023 0.00083
Rb2 -0.00439 0.00272 -0.00035
Rb3 -0.00032 -0.00064 -0.00080
Rb4 -0.00032 -0.00046 -0.00013
Rb5 0.00183 0.00200 -0.00158
Rb6 0.00005 0.00105 -0.00114
Cs1 0.00021 0.00042 0.00110
Cs2 0.00027 -0.00315 0.00028
Cs3 0.00022 0.00407 0.00615
Cs4 0.00154 -0.00084 -0.00081
Cs5 0.00010 -0.00118 -0.00085
Cl1 0.00048 0.00051 0.00022
Cl2 0.00000 0.00028 -0.00040
Cl3 -0.00029 -0.00139 0.00003
Cl4 0.00033 -0.00002 0.00118
Cl5 -0.00014 -0.00076 0.00100
Cl6 0.00282 0.01420 0.00126
Cl7 -0.01298 -0.16869 -0.00853
Cl8 0.00003 0.00124 -0.00036
Cl9 -0.00027 -0.00052 0.00016
Cl10 0.00020 0.00009 -0.00025
Cl11 -0.00033 0.00056 -0.00014
Cl12 0.00103 -0.00093 -0.00126
Cl13 0.00094 0.00256 0.00034
Cl14 -0.00169 0.00007 0.00384
Cl15 -0.00004 -0.00102 -0.00058
Cl16 -0.00180 0.00284 0.00302
Cl17 -0.00086 -0.00051 -0.00037
Cl18 -0.00114 0.00083 0.00044
Au1 -0.00046 -0.00010 0.00088
Au2 0.00086 0.00050 -0.00035
Au3 0.01412 0.14631 -0.00199
Au4 0.00014 0.00019 -0.00038
Au5 0.00024 0.00116 -0.00056
Au6 -0.00070 0.00007 0.00041
F1 0.00127 0.00387 0.00038
F2 0.00008 -0.00145 0.00057
F3 0.00006 -0.00385 0.00040
F4 0.00080 0.00117 0.00021
F5 -0.00063 0.00114 0.00025
F6 0.00038 -0.00052 0.00067
F7 -0.00127 0.00009 0.00016
F8 0.00046 0.00072 0.00140
F9 -0.00090 0.00001 0.00010
Tl1 0.00072 -0.00139 -0.00316
Tl2 -0.00020 0.00322 -0.00031
Tl3 0.00019 -0.00215 -0.00095
Tl4 0.00086 0.00021 -0.00049
Tl5 -0.00116 -0.00136 0.00087
K1 -0.00018 0.00021 0.00061
K2 0.00020 0.00027 0.00034
K3 -0.00036 -0.00163 -0.00046
K4 0.00094 -0.00025 -0.00068
K5 -0.00005 0.00051 -0.00022

Cl7 moved by 0.00006 -0.01500 -0.00002; energy -218873.533392
Rb1 0.00009 0.00015 -0.00112
Rb2 0.00636 -0.00236 0.00037
Rb3 -0.00001 -0.00004 0.00021
Rb4 -0.00004 -0.00039 -0.00039
Rb5 0.00043 -0.00050 -0.00107
Rb6 0.00068 -0.00060 -0.00016
Cs1 -0.00003 0.00033 0.00042
Cs2 -0.00042 0.00236 -0.00013
Cs3 -0.00083 -0.00401 -0.00570
Cs4 -0.00021 0.00047 0.00033
Cs5 -0.00042 -0.00049 0.00002
Cl1 -0.00005 0.00064 0.00098
Cl2 -0.00019 -0.00029 0.00047
Cl3 -0.00047 0.00037 0.00007
Cl4 -0.00020 -0.00052 0.00025
Cl5 -0.00044 -0.00054 0.00073
Cl6 -0.00220 -0.01513 -0.00117
Cl7 0.01407 0.18117 0.00753
Cl8 0.00040 -0.00115 0.00022
Cl9 -0.00102 -0.00129 0.00021
Cl10 0.00030 0.00078 0.00053
Cl11 0.00022 -0.00008 0.00037
Cl12 0.00018 -0.00052 0.00051
Cl13 -0.00063 -0.00158 0.00018
Cl14 0.00158 0.00040 -0.00292
Cl15 -0.00032 -0.00064 -0.00027
Cl16 -0.00157 0.00264 0.00228
Cl17 -0.00138 0.00066 -0.00102
Cl18 -0.00040 0.00090 -0.00080
Au1 0.00044 0.00018 0.00035
Au2 0.00101 0.00027 0.00024
Au3 -0.01510 -0.15774 0.00232
Au4 -0.00051 -0.00118 -0.00060
Au5 0.00029 0.00098 -0.00035
Au6 -0.00077 0.00005 0.00021
F1 -0.00206 -0.00232 -0.00030
F2 -0.00002 -0.00096 -0.00066
F3 0.00011 0.00141 0.00073
F4 -0.00062 -0.00050 -0.00004
F5 0.00146 -0.00097 -0.00062
F6 0.00010 0.00220 -0.00116
F7 -0.00063 -0.00022 0.00037
F8 0.00032 0.00028 0.00116
F9 0.00080 -0.00102 0.00076
Tl1 0.00054 -0.00117 -0.00100
Tl2 -0.00097 -0.00189 -0.00079
Tl3 0.00094 0.00067 -0.00018
Tl4 -0.00129 0.00041 -0.00182
Tl5 0.00131 0.00119 0.00017
K1 -0.00011 -0.00073 0.00018
K2 0.00011 0.00109 0.00043
K3 -0.00033 -0.00111 -0.00061
K4 0.00157 -0.00018 0.00008
K5 -0.00005 0.00056 0.00015

Cl7 moved by -0.00527 -0.00657 0.01242; energy -218873.534320
Rb1 -0.00005 0.00036 -0.00078
Rb2 0.00003 0.00017 0.00029
Rb3 -0.00008 -0.00051 -0.00044
Rb4 -0.00016 -0.00027 -0.00074
Rb5 -0.00243 0.00044 0.00071
Rb6 0.00283 -0.00119 0.00574
Cs1 -0.00005 0.00066 0.00037
Cs2 -0.00028 0.00079 0.00029
Cs3 0.00012 0.00327 0.00518
Cs4 0.00024 -0.00009 0.00007
Cs5 -0.00009 -0.00100 -0.00061
Cl1 -0.00003 0.00054 0.00129
Cl2 -0.00030 -0.00033 0.00056
Cl3 0.00024 -0.00043 0.00038
Cl4 -0.00002 -0.00037 0.00065
Cl5 -0.00049 -0.00052 0.00074
Cl6 0.00177 -0.00756 -0.00623
Cl7 0.01365 0.07581 -0.02087
Cl8 0.00023 -0.00002 -0.00001
Cl9 -0.00082 -0.00107 0.00017
Cl10 0.00008 0.00035 0.00055
Cl11 0.00021 -0.00017 0.00017
Cl12 -0.00022 -0.00085 0.00116
Cl13 -0.00076 -0.00165 0.00022
Cl14 -0.00042 0.00187 0.00157
Cl15 -0.00044 -0.00092 -0.00048
Cl16 -0.00174 0.00272 0.00276
Cl17 -0.00187 0.00041 -0.00134
Cl18 -0.00074 0.00094 -0.00015
Au1 0.00079 0.00012 0.00000
Au2 0.00099 0.00039 0.00002
Au3 -0.01160 -0.07182 0.01216
Au4 0.00007 -0.00038 -0.00078
Au5 0.00043 0.00103 -0.00018
Au6 -0.00075 0.00001 0.00023
F1 -0.00071 -0.00073 -0.00086
F2 0.00007 -0.00087 -0.00025
F3 0.00018 -0.00004 -0.00067
F4 0.00032 0.00055 0.00003
F5 0.00061 0.00033 -0.00051
F6 0.00041 0.00178 -0.00069
F7 -0.00066 0.00015 0.00005
F8 0.00042 0.00047 0.00121
F9 0.00062 -0.00087 0.00077
Tl1 0.00052 -0.00154 -0.00167
Tl2 -0.00066 -0.00064 -0.00023
Tl3 0.00054 -0.00026 -0.00004
Tl4 -0.00110 0.00057 -0.00142
Tl5 0.00013 0.00136 0.00139
K1 -0.00007 -0.00052 0.00044
K2 0.00036 0.00075 0.00059
K3 -0.00036 -0.00124 -0.00057
K4 0.00124 -0.00031 -0.00010
K5 -0.00020 0.00037 -0.00019

Cl7 moved by 0.00527 0.00657 -0.01242; energy -218873.534331
Rb1 -0.00072 -0.00043 0.00049
Rb2 0.00179 0.00017 -0.00028
Rb3 -0.00024 -0.00016 -0.00015
Rb4 -0.00020 -0.00059 0.00022
Rb5 0.00450 0.00107 -0.00331
Rb6 -0.00227 0.00168 -0.00737
Cs1 0.00023 0.00009 0.00115
Cs2 0.00013 -0.00156 -0.00015
Cs3 -0.00073 -0.00326 -0.00494
Cs4 0.00110 -0.00027 -0.00056
Cs5 -0.00024 -0.00067 -0.00021
Cl1 0.00046 0.00061 -0.00011
Cl2 0.00010 0.00032 -0.00048
Cl3 -0.00100 -0.00058 -0.00027
Cl4 0.00016 -0.00017 0.00077
Cl5 -0.00010 -0.00078 0.00099
Cl6 -0.00105 0.00714 0.00623
Cl7 -0.01386 -0.07355 0.02100
Cl8 0.00020 0.00010 -0.00015
Cl9 -0.00046 -0.00074 0.00020
Cl10 0.00042 0.00052 -0.00026
Cl11 -0.00032 0.00065 0.00007
Cl12 0.00142 -0.00060 -0.00189
Cl13 0.00108 0.00265 0.00031
Cl14 0.00032 -0.00144 -0.00065
Cl15 0.00009 -0.00074 -0.00037
Cl16 -0.00163 0.00276 0.00254
Cl17 -0.00037 -0.00025 -0.00005
Cl18 -0.00079 0.00080 -0.00023
Au1 -0.00080 -0.00004 0.00123
Au2 0.00088 0.00038 -0.00013
Au3 0.01223 0.07009 -0.01238
Au4 -0.00045 -0.00061 -0.00019
Au5 0.00010 0.00111 -0.00072
Au6 -0.00072 0.00011 0.00039
F1 -0.00012 0.00222 0.00095
F2 -0.00001 -0.00154 0.00015
F3 -0.00001 -0.00238 0.00180
F4 -0.00016 0.00010 0.00014
F5 0.00026 -0.00018 0.00013
F6 0.00006 -0.00010 0.00020
F7 -0.00124 -0.00028 0.00048
F8 0.00036 0.00052 0.00135
F9 -0.00072 -0.00015 0.00009
Tl1 0.00073 -0.00100 -0.00249
Tl2 -0.00045 0.00200 -0.00084
Tl3 0.00060 -0.00121 -0.00109
Tl4 0.00066 0.00006 -0.00090
Tl5 0.00007 -0.00151 -0.00039
K1 -0.00023 0.00000 0.00034
K2 -0.00005 0.00061 0.00017
K3 -0.00032 -0.00151 -0.00049
K4 0.00128 -0.00012 -0.00050
K5 0.00010 0.00070 0.00013

Cl8 moved by 0.01500 -0.00001 0.00000; energy -218873.534498
Rb1 0.00468 -0.00753 -0.00070
Rb2 0.00089 0.00003 0.00035
Rb3 0.00474 -0.00229 0.00618
Rb4 -0.00014 -0.00048 -0.00019
Rb5 0.00104 0.00022 -0.00153
Rb6 0.00014 0.00016 -0.00058
Cs1 -0.00049 0.00030 0.00051
Cs2 0.00173 -0.00005 0.00080
Cs3 0.00172 -0.00120 -0.00005
Cs4 0.00094 -0.00095 0.00082
Cs5 0.00477 0.00142 -0.00146
Cl1 0.00148 -0.00006 0.00005
Cl2 -0.00034 0.00006 -0.00005
Cl3 -0.00014 0.00006 0.00026
Cl4 0.00024 -0.00046 0.00128
Cl5 -0.00020 -0.00063 0.00131
Cl6 -0.00013 -0.00031 0.00002
Cl7 -0.00034 -0.00001 -0.00057
Cl8 -0.03199 0.01180 -0.00538
Cl9 -0.00008 -0.00122 0.00154
Cl10 -0.00042 0.00017 -0.00021
Cl11 0.00032 0.00031 0.00038
Cl12 0.00011 -0.00122 -0.00042
Cl13 0.00099 -0.00046 -0.00210
Cl14 -0.00009 0.00029 0.00005
Cl15 0.00039 -0.00094 -0.00001
Cl16 -0.00143 0.00296 0.00261
Cl17 -0.00068 -0.00014 -0.00074
Cl18 -0.00115 0.00102 -0.00053
Au1 -0.00002 0.00009 0.00066
Au2 0.00110 0.00048 -0.00099
Au3 0.00014 0.00034 0.00028
Au4 0.00008 -0.00036 -0.00037
Au5 -0.00001 0.00106 -0.00081
Au6 -0.00062 -0.00004 0.00033
F1 -0.00196 -0.00213 -0.00225
F2 0.00196 -0.00063 -0.00098
F3 0.00016 -0.00112 0.00072
F4 0.00474 -0.00364 0.00253
F5 0.00155 0.00236 0.00173
F6 0.00092 0.00092 0.00052
F7 -0.00057 0.00074 -0.00017
F8 0.00665 -0.00078 0.00379
F9 0.00053 0.00036 0.00093
Tl1 0.00040 -0.00152 -0.00169
Tl2 -0.00085 0.00092 -0.00090
Tl3 0.00510 0.00249 -0.00321
Tl4 0.00005 -0.00093 -0.00095
Tl5 0.00010 0.00123 0.00188
K1 -0.00022 -0.00039 0.00024
K2 -0.00157 0.00083 0.00000
K3 -0.00221 -0.00226 -0.00093
K4 -0.00011 0.00067 -0.00086
K5 -0.00188 0.00051 -0.00115

Cl8 moved by -0.01500 0.00001 0.00000; energy -218873.534492
Rb1 -0.00552 0.00774 0.00041
Rb2 0.00097 0.00028 -0.00034
Rb3 -0.00501 0.00157 -0.00655
Rb4 -0.00021 -0.00037 -0.00033
Rb5 0.00120 0.00125 -0.00111
Rb6 0.00058 0.00028 -0.00076
Cs1 0.00067 0.00045 0.00099
Cs2 -0.00189 -0.00071 -0.00066
Cs3 -0.00236 0.00115 0.00031
Cs4 0.00040 0.00059 -0.00130
Cs5 -0.00556 -0.00327 0.00077
Cl1 -0.00104 0.00122 0.00115
Cl2 0.00014 -0.00006 0.00013
Cl3 -0.00063 -0.00107 -0.00015
Cl4 -0.00011 -0.00009 0.00013
Cl5 -0.00039 -0.00067 0.00042
Cl6 0.00080 0.00002 0.00008
Cl7 -0.00013 0.00036 -0.00031
Cl8 0.03230 -0.01162 0.00508
Cl9 -0.00120 -0.00060 -0.00118
Cl10 0.00093 0.00070 0.00048
Cl11 -0.00042 0.00016 -0.00014
Cl12 0.00109 -0.00022 -0.00032
Cl13 -0.00068 0.00139 0.00259
Cl14 -0.00002 0.00018 0.00089
Cl15 -0.00074 -0.00073 -0.00083
Cl16 -0.00193 0.00251 0.00269
Cl17 -0.00156 0.00030 -0.00066
Cl18 -0.00037 0.00072 0.00014
Au1 0.00000 0.00000 0.00057
Au2 0.00076 0.00029 0.00089
Au3 0.00057 -0.00013 0.00016
Au4 -0.00047 -0.00064 -0.00060
Au5 0.00055 0.00108 -0.00009
Au6 -0.00086 0.00016 0.00028
F1 0.00106 0.00355 0.00231
F2 -0.00191 -0.00180 0.00091
F3 -0.00002 -0.00129 0.00040
F4 -0.00448 0.00420 -0.00231
F5 -0.00066 -0.00222 -0.00213
F6 -0.00046 0.00077 -0.00102
F7 -0.00133 -0.00086 0.00072
F8 -0.00583 0.00176 -0.00120
F9 -0.00062 -0.00137 -0.00006
Tl1 0.00085 -0.00102 -0.00248
Tl2 -0.00027 0.00042 -0.00016
Tl3 -0.00348 -0.00393 0.00184
Tl4 -0.00047 0.00158 -0.00138
Tl5 0.00008 -0.00136 -0.00085
K1 -0.00007 -0.00014 0.00055
K2 0.00186 0.00053 0.00078
K3 0.00152 -0.00050 -0.00014
K4 0.00264 -0.00108 0.00026
K5 0.00178 0.00055 0.00107

Cl8 moved by -0.00006 0.01500 0.00002; energy -218873.534486
Rb1 -0.00846 0.01482 0.00081
Rb2 0.00085 -0.00043 0.00013
Rb3 -0.00163 0.00126 -0.00244
Rb4 -0.00013 -0.00094 -0.00034
Rb5 0.00073 -0.00030 -0.00156
Rb6 0.00043 0.00006 -0.00090
Cs1 -0.00012 -0.00001 0.00043
Cs2 0.00038 0.00134 0.00196
Cs3 -0.00112 0.00679 0.00010
Cs4 0.00043 0.00015 0.00031
Cs5 0.00146 0.00104 -0.00037
Cl1 -0.00046 0.00000 0.00100
Cl2 -0.00025 0.00007 0.00035
Cl3 -0.00072 0.00204 0.00009
Cl4 -0.00002 -0.00020 0.00034
Cl5 -0.00034 -0.00065 0.00050
Cl6 0.00040 0.00215 -0.00189
Cl7 -0.00018 0.00137 0.00014
Cl8 0.01226 -0.03349 -0.00038
Cl9 -0.00073 -0.00113 -0.00034
Cl10 0.00011 0.00101 0.00183
Cl11 0.00024 0.00043 0.00057
Cl12 0.00063 0.00048 -0.00009
Cl13 0.00018 0.00050 0.00030
Cl14 -0.00016 0.00002 0.00040
Cl15 -0.00071 -0.00047 -0.00094
Cl16 -0.00156 0.00296 0.00251
Cl17 -0.00104 0.00034 -0.00053
Cl18 -0.00030 0.00141 -0.00086
Au1 0.00025 0.00007 0.00045
Au2 0.00089 0.00028 0.00035
Au3 0.00024 -0.00116 -0.00010
Au4 0.00023 -0.00008 -0.00082
Au5 0.00036 0.00107 -0.00007
Au6 -0.00106 -0.00040 0.00010
F1 -0.00278 0.00067 0.00194
F2 0.00033 -0.00089 -0.00074
F3 0.00012 -0.00092 0.00074
F4 -0.00404 0.00023 -0.00008
F5 0.00271 0.00118 0.00116
F6 -0.00021 0.00075 -0.00069
F7 0.00030 -0.00068 -0.00132
F8 0.00072 0.00018 0.00155
F9 0.00105 -0.00160 0.00076
Tl1 0.00058 -0.00135 -0.00146
Tl2 -0.00039 0.00032 -0.00016
Tl3 0.00258 0.00172 -0.00168
Tl4 -0.00332 0.00010 -0.00030
Tl5 0.00062 -0.00056 -0.00044
K1 -0.00033 -0.00028 0.00015
K2 -0.00027 0.00090 0.00004
K3 -0.00032 -0.00085 -0.00038
K4 0.00163 -0.00055 -0.00029
K5 -0.00005 0.00128 0.00014

Cl8 moved by 0.00006 -0.01500 -0.00002; energy -218873.534486
Rb1 0.00717 -0.01414 -0.00105
Rb2 0.00100 0.00074 -0.00012
Rb3 0.00130 -0.00190 0.00184
Rb4 -0.00022 0.00008 -0.00019
Rb5 0.00151 0.00177 -0.00108
Rb6 0.00029 0.00038 -0.00043
Cs1 0.00030 0.00076 0.00108
Cs2 -0.00055 -0.00209 -0.00185
Cs3 0.00061 -0.00740 0.00016
Cs4 0.00091 -0.00049 -0.00079
Cs5 -0.00183 -0.00270 -0.00043
Cl1 0.00088 0.00114 0.00019
Cl2 0.00005 -0.00007 -0.00026
Cl3 -0.00002 -0.00304 0.00003
Cl4 0.00016 -0.00034 0.00109
Cl5 -0.00025 -0.00065 0.00122
Cl6 0.00027 -0.00240 0.00193
Cl7 -0.00030 -0.00102 -0.00103
Cl8 -0.01137 0.03327 0.00025
Cl9 -0.00056 -0.00070 0.00072
Cl10 0.00039 -0.00013 -0.00153
Cl11 -0.00034 0.00004 -0.00033
Cl12 0.00056 -0.00191 -0.00064
Cl13 0.00012 0.00046 0.00024
Cl14 0.00006 0.00045 0.00054
Cl15 0.00034 -0.00119 0.00009
Cl16 -0.00180 0.00252 0.00278
Cl17 -0.00121 -0.00016 -0.00086
Cl18 -0.00124 0.00033 0.00049
Au1 -0.00026 0.00001 0.00077
Au2 0.00098 0.00049 -0.00046
Au3 0.00047 0.00137 0.00053
Au4 -0.00061 -0.00092 -0.00015
Au5 0.00017 0.00108 -0.00082
Au6 -0.00041 0.00052 0.00052
F1 0.00194 0.00080 -0.00189
F2 -0.00026 -0.00152 0.00063
F3 0.00001 -0.00149 0.00037
F4 0.00425 0.00045 0.00025
F5 -0.00187 -0.00102 -0.00155
F6 0.00067 0.00095 0.00017
F7 -0.00218 0.00052 0.00184
F8 0.00003 0.00083 0.00100
F9 -0.00112 0.00055 0.00010
Tl1 0.00068 -0.00120 -0.00269
Tl2 -0.00072 0.00102 -0.00089
Tl3 -0.00145 -0.00321 0.00058
Tl4 0.00284 0.00059 -0.00202
Tl5 -0.00044 0.00040 0.00146
K1 0.00004 -0.00026 0.00064
K2 0.00058 0.00045 0.00072
K3 -0.00036 -0.00187 -0.00068
K4 0.00088 0.00010 -0.00031
K5 -0.00005 -0.00021 -0.00019

Cl8 moved by -0.00527 -0.00657 0.01242; energy -218873.534549
Rb1 0.00090 -0.00306 0.00038
Rb2 0.00108 0.00042 -0.00035
Rb3 0.00381 -0.00263 0.00868
Rb4 -0.00038 -0.00021 -0.00046
Rb5 0.00120 0.00108 -0.00096
Rb6 0.00052 -0.00009 -0.00098
Cs1 0.00044 0.00048 0.00085
Cs2 0.00026 0.00084 0.00641
Cs3 -0.00078 -0.00255 0.00146
Cs4 0.00095 0.00050 -0.00153
Cs5 -0.00399 -0.00287 0.00135
Cl1 -0.00034 0.00132 0.00050
Cl2 -0.00041 -0.00003 0.00059
Cl3 -0.00032 -0.00175 -0.00003
Cl4 0.00026 -0.00057 0.00111
Cl5 -0.00021 -0.00084 0.00167
Cl6 0.00048 -0.00358 0.00171
Cl7 -0.00030 -0.00052 -0.00074
Cl8 0.00194 0.01039 -0.02374
Cl9 -0.00046 -0.00109 0.00039
Cl10 0.00044 0.00173 0.00101
Cl11 0.00041 0.00057 0.00062
Cl12 0.00075 -0.00102 -0.00052
Cl13 -0.00022 0.00123 0.00193
Cl14 -0.00047 -0.00006 0.00109
Cl15 -0.00017 -0.00096 -0.00032
Cl16 -0.00199 0.00248 0.00270
Cl17 -0.00130 0.00030 -0.00068
Cl18 -0.00116 -0.00008 0.00041
Au1 0.00014 0.00003 0.00043
Au2 0.00092 0.00049 -0.00054
Au3 0.00051 0.00138 0.00065
Au4 -0.00004 -0.00046 -0.00062
Au5 0.00005 0.00113 -0.00077
Au6 -0.00030 0.00053 0.00059
F1 -0.00018 0.00336 0.00112
F2 -0.00099 -0.00200 0.00107
F3 0.00018 -0.00127 0.00062
F4 0.00231 0.00154 -0.00322
F5 0.00033 -0.00021 -0.00256
F6 0.00164 0.00105 0.00075
F7 -0.00136 -0.00061 0.00080
F8 -0.00451 0.00179 -0.00116
F9 -0.00057 -0.00029 -0.00045
Tl1 0.00077 -0.00076 -0.00313
Tl2 -0.00097 0.00123 -0.00125
Tl3 -0.00275 -0.00446 0.00453
Tl4 0.00070 0.00092 -0.00056
Tl5 0.00038 -0.00136 -0.00067
K1 -0.00040 -0.00065 -0.00005
K2 0.00075 0.00029 0.00067
K3 0.00066 -0.00070 -0.00010
K4 0.00166 -0.00058 0.00028
K5 0.00017 0.00021 0.00100

Cl8 moved by 0.00527 0.00657 -0.01242; energy -218873.534554
Rb1 -0.00166 0.00294 -0.00066
Rb2 0.00078 -0.00011 0.00036
Rb3 -0.00388 0.00190 -0.00893
Rb4 0.00003 -0.00064 -0.00006
Rb5 0.00104 0.00038 -0.00168
Rb6 0.00020 0.00053 -0.00035
Cs1 -0.00026 0.00027 0.00066
Cs2 -0.00049 -0.00171 -0.00648
Cs3 0.00017 0.00246 -0.00121
Cs4 0.00038 -0.00085 0.00105
Cs5 0.00341 0.00112 -0.00213
Cl1 0.00078 -0.00016 0.00069
Cl2 0.00021 0.00002 -0.00051
Cl3 -0.00045 0.00074 0.00014
Cl4 -0.00012 0.00002 0.00031
Cl5 -0.00038 -0.00047 0.00006
Cl6 0.00019 0.00339 -0.00167
Cl7 -0.00017 0.00088 -0.00015
Cl8 -0.00173 -0.01008 0.02357
Cl9 -0.00082 -0.00073 -0.00001
Cl10 0.00006 -0.00084 -0.00074
Cl11 -0.00052 -0.00010 -0.00038
Cl12 0.00045 -0.00043 -0.00023
Cl13 0.00052 -0.00028 -0.00142
Cl14 0.00036 0.00053 -0.00015
Cl15 -0.00019 -0.00071 -0.00051
Cl16 -0.00137 0.00300 0.00259
Cl17 -0.00094 -0.00013 -0.00071
Cl18 -0.00037 0.00181 -0.00079
Au1 -0.00016 0.00005 0.00080
Au2 0.00095 0.00028 0.00043
Au3 0.00018 -0.00118 -0.00022
Au4 -0.00035 -0.00054 -0.00036
Au5 0.00048 0.00101 -0.00014
Au6 -0.00116 -0.00040 0.00002
F1 -0.00070 -0.00191 -0.00104
F2 0.00105 -0.00042 -0.00116
F3 -0.00005 -0.00115 0.00050
F4 -0.00220 -0.00087 0.00339
F5 0.00056 0.00038 0.00218
F6 -0.00116 0.00066 -0.00125
F7 -0.00054 0.00047 -0.00025
F8 0.00531 -0.00080 0.00373
F9 0.00048 -0.00073 0.00131
Tl1 0.00048 -0.00178 -0.00103
Tl2 -0.00015 0.00011 0.00019
Tl3 0.00416 0.00299 -0.00576
Tl4 -0.00113 -0.00025 -0.00177
Tl5 -0.00020 0.00120 0.00169
K1 0.00011 0.00011 0.00084
K2 -0.00045 0.00107 0.00010
K3 -0.00135 -0.00205 -0.00097
K4 0.00086 0.00016 -0.00088
K5 -0.00026 0.00086 -0.00106

Cl9 moved by 0.01500 -0.00001 0.00000; energy -218873.534471
Rb1 0.00067 0.00044 0.00054
Rb2 0.00054 0.00018 0.00002
Rb3 -0.00029 -0.00030 -0.00049
Rb4 -0.00021 -0.00054 -0.00054
Rb5 0.00145 0.00094 -0.00132
Rb6 0.00041 0.00032 -0.00047
Cs1 0.00010 0.00050 0.00101
Cs2 0.00482 -0.00457 -0.00166
Cs3 -0.00050 0.00013 -0.00009
Cs4 -0.00010 -0.00003 -0.00034
Cs5 0.00031 -0.00072 -0.00067
Cl1 -0.00012 0.00063 0.00052
Cl2 0.00018 -0.00004 -0.00021
Cl3 -0.00023 -0.00044 0.00010
Cl4 -0.00649 -0.00056 0.00218
Cl5 -0.00012 -0.00086 0.00115
Cl6 0.00566 0.00328 -0.00047
Cl7 -0.00025 0.00055 -0.00047
Cl8 0.00078 -0.00004 0.00034
Cl9 -0.03476 0.00127 -0.00952
Cl10 0.00030 0.00043 0.00028
Cl11 -0.00049 0.00021 -0.00003
Cl12 0.00061 -0.00064 -0.00034
Cl13 0.00109 0.00126 0.00061
Cl14 0.00007 0.00031 0.00039
Cl15 -0.00070 -0.00162 -0.00113
Cl16 -0.00177 0.00270 0.00254
Cl17 -0.00086 0.00023 -0.00069
Cl18 -0.00075 0.00087 -0.00012
Au1 -0.00008 -0.00001 0.00067
Au2 0.01552 -0.00267 0.01606
Au3 0.00075 -0.00088 0.00019
Au4 -0.00021 -0.00054 -0.00050
Au5 0.00060 0.00020 -0.00035
Au6 -0.00071 0.00004 0.00033
F1 0.00065 0.00071 0.00032
F2 -0.00029 -0.00106 -0.00038
F3 -0.00027 -0.00121 0.00066
F4 0.00036 0.00036 0.00009
F5 -0.00033 -0.00057 0.00017
F6 0.00013 0.00099 -0.00049
F7 -0.00005 -0.00042 0.00030
F8 0.00106 0.00138 0.00022
F9 0.00098 -0.00088 -0.00017
Tl1 0.00083 -0.00145 -0.00152
Tl2 0.00002 0.00053 -0.00046
Tl3 -0.00050 -0.00104 -0.00055
Tl4 -0.00112 0.00049 -0.00125
Tl5 -0.00055 -0.00026 0.00063
K1 -0.00003 -0.00019 0.00022
K2 0.00330 0.00670 0.00100
K3 0.00950 -0.00418 -0.00636
K4 0.00123 -0.00032 -0.00029
K5 -0.00010 0.00045 0.00032

Cl9 moved by -0.01500 0.00001 0.00000; energy -218873.534492
Rb1 -0.00143 -0.00049 -0.00079
Rb2 0.00132 0.00013 -0.00001
Rb3 -0.00004 -0.00037 -0.00009
Rb4 -0.00014 -0.00032 0.00002
Rb5 0.00079 0.00053 -0.00132
Rb6 0.00031 0.00012 -0.00086
Cs1 0.00008 0.00025 0.00049
Cs2 -0.00477 0.00359 0.00172
Cs3 -0.00013 -0.00016 0.00035
Cs4 0.00143 -0.00032 -0.00013
Cs5 -0.00063 -0.00094 -0.00016
Cl1 0.00055 0.00052 0.00068
Cl2 -0.00038 0.00003 0.00029
Cl3 -0.00053 -0.00057 0.00001
Cl4 0.00665 0.00000 -0.00077
Cl5 -0.00046 -0.00044 0.00058
Cl6 -0.00479 -0.00343 0.00054
Cl7 -0.00023 -0.00019 -0.00042
Cl8 -0.00035 0.00012 -0.00049
Cl9 0.03320 -0.00290 0.00880
Cl10 0.00020 0.00044 0.00001
Cl11 0.00038 0.00027 0.00027
Cl12 0.00059 -0.00080 -0.00040
Cl13 -0.00079 -0.00032 -0.00010
Cl14 -0.00018 0.00016 0.00055
Cl15 0.00035 -0.00005 0.00029
Cl16 -0.00160 0.00278 0.00276
Cl17 -0.00138 -0.00006 -0.00070
Cl18 -0.00079 0.00087 -0.00025
Au1 0.00007 0.00009 0.00055
Au2 -0.01339 0.00333 -0.01541
Au3 -0.00003 0.00107 0.00025
Au4 -0.00017 -0.00045 -0.00047
Au5 -0.00007 0.00194 -0.00056
Au6 -0.00077 0.00008 0.00028
F1 -0.00150 0.00074 -0.00024
F2 0.00035 -0.00135 0.00028
F3 0.00040 -0.00122 0.00045
F4 -0.00019 0.00029 0.00009
F5 0.00118 0.00072 -0.00056
F6 0.00034 0.00070 -0.00001
F7 -0.00184 0.00029 0.00024
F8 -0.00027 -0.00039 0.00235
F9 -0.00107 -0.00014 0.00104
Tl1 0.00043 -0.00109 -0.00263
Tl2 -0.00114 0.00081 -0.00059
Tl3 0.00164 -0.00042 -0.00058
Tl4 0.00067 0.00015 -0.00107
Tl5 0.00072 0.00011 0.00039
K1 -0.00027 -0.00034 0.00056
K2 -0.00298 -0.00545 -0.00024
K3 -0.01064 0.00161 0.00568
K4 0.00128 -0.00010 -0.00032
K5 -0.00001 0.00062 -0.00038

Cl9 moved by -0.00006 0.01500 0.00002; energy -218873.534421
Rb1 0.00033 0.00135 0.00077
Rb2 0.00119 -0.00017 -0.00005
Rb3 -0.00005 -0.00036 0.00017
Rb4 -0.00017 -0.00021 -0.00062
Rb5 0.00099 -0.00036 -0.00135
Rb6 0.00027 -0.00027 -0.00065
Cs1 0.00024 0.00039 0.00029
Cs2 -0.00347 0.00310 0.00129
Cs3 -0.00013 -0.00037 0.00044
Cs4 0.00078 0.00024 -0.00017
Cs5 -0.00026 -0.00076 0.00061
Cl1 0.00031 0.00030 0.00043
Cl2 -0.00029 -0.00002 0.00044
Cl3 -0.00044 -0.00052 -0.00002
Cl4 0.00010 -0.00574 -0.00185
Cl5 -0.00070 -0.00035 0.00036
Cl6 0.00310 0.00033 -0.00009
Cl7 -0.00016 0.00055 -0.00041
Cl8 -0.00009 -0.00018 -0.00054
Cl9 0.00162 -0.04092 0.02583
Cl10 0.00025 0.00052 0.00018
Cl11 -0.00011 0.00073 0.00107
Cl12 0.00059 -0.00072 -0.00021
Cl13 0.00071 0.00040 0.00065
Cl14 0.00002 0.00034 0.00034
Cl15 -0.00082 0.00295 0.00227
Cl16 -0.00161 0.00283 0.00263
Cl17 -0.00075 0.00154 -0.00072
Cl18 -0.00082 0.00083 -0.00028
Au1 0.00015 0.00012 0.00040
Au2 -0.00249 0.01651 -0.02928
Au3 0.00021 -0.00028 0.00020
Au4 -0.00021 -0.00058 -0.00043
Au5 -0.00051 0.00285 -0.00047
Au6 -0.00073 0.00009 0.00026
F1 -0.00121 0.00102 -0.00023
F2 0.00023 -0.00106 -0.00048
F3 0.00002 0.00011 0.00086
F4 0.00014 0.00042 -0.00019
F5 -0.00021 0.00170 -0.00120
F6 -0.00017 0.00153 -0.00109
F7 -0.00130 -0.00023 0.00042
F8 0.00170 0.00049 0.00005
F9 -0.00011 -0.00061 0.00061
Tl1 0.00025 -0.00106 -0.00182
Tl2 0.00041 0.00111 -0.00078
Tl3 0.00045 -0.00052 -0.00032
Tl4 -0.00019 0.00048 -0.00137
Tl5 0.00008 -0.00052 0.00027
K1 -0.00007 -0.00100 0.00038
K2 0.00575 0.01395 0.00150
K3 -0.00368 -0.00006 0.00135
K4 0.00106 -0.00056 0.00012
K5 -0.00020 0.00067 0.00039

Cl9 moved by 0.00006 -0.01500 -0.00002; energy -218873.534442
Rb1 -0.00108 -0.00143 -0.00103
Rb2 0.00068 0.00049 0.00006
Rb3 -0.00027 -0.00031 -0.00075
Rb4 -0.00019 -0.00065 0.00010
Rb5 0.00125 0.00183 -0.00129
Rb6 0.00045 0.00071 -0.00068
Cs1 -0.00006 0.00036 0.00122
Cs2 0.00348 -0.00396 -0.00119
Cs3 -0.00050 0.00034 -0.00018
Cs4 0.00055 -0.00059 -0.00031
Cs5 -0.00007 -0.00091 -0.00142
Cl1 0.00012 0.00085 0.00076
Cl2 0.00010 0.00002 -0.00036
Cl3 -0.00032 -0.00049 0.00013
Cl4 0.00003 0.00514 0.00324
Cl5 0.00011 -0.00096 0.00136
Cl6 -0.00240 -0.00062 0.00018
Cl7 -0.00031 -0.00021 -0.00048
Cl8 0.00053 0.00025 0.00039
Cl9 -0.00270 0.04033 -0.02570
Cl10 0.00025 0.00036 0.00011
Cl11 0.00000 -0.00025 -0.00084
Cl12 0.00061 -0.00073 -0.00053
Cl13 -0.00041 0.00056 -0.00013
Cl14 -0.00012 0.00013 0.00060
Cl15 0.00044 -0.00448 -0.00301
Cl16 -0.00175 0.00265 0.00267
Cl17 -0.00151 -0.00138 -0.00068
Cl18 -0.00071 0.00091 -0.00010
Au1 -0.00017 -0.00004 0.00082
Au2 0.00439 -0.01613 0.02945
Au3 0.00049 0.00049 0.00025
Au4 -0.00018 -0.00041 -0.00054
Au5 0.00100 -0.00066 -0.00046
Au6 -0.00075 0.00003 0.00035
F1 0.00036 0.00042 0.00031
F2 -0.00017 -0.00136 0.00038
F3 0.00012 -0.00254 0.00025
F4 0.00003 0.00024 0.00036
F5 0.00108 -0.00156 0.00082
F6 0.00064 0.00017 0.00059
F7 -0.00059 0.00009 0.00012
F8 -0.00094 0.00050 0.00251
F9 0.00003 -0.00042 0.00025
Tl1 0.00101 -0.00148 -0.00234
Tl2 -0.00153 0.00025 -0.00028
Tl3 0.00069 -0.00094 -0.00080
Tl4 -0.00026 0.00016 -0.00096
Tl5 0.00009 0.00037 0.00075
K1 -0.00022 0.00047 0.00041
K2 -0.00585 -0.01339 -0.00081
K3 0.00300 -0.00273 -0.00241
K4 0.00146 0.00013 -0.00073
K5 0.00010 0.00040 -0.00045

Cl9 moved by -0.00527 -0.00657 0.01242; energy -218873.533722
Rb1 -0.00114 -0.00103 -0.00036
Rb2 0.00092 0.00020 0.00008
Rb3 -0.00072 0.00033 -0.00098
Rb4 -0.00082 -0.00123 -0.00042
Rb5 0.00103 0.00128 -0.00104
Rb6 0.00077 0.00055 -0.00109
Cs1 0.00036 -0.00023 0.00042
Cs2 -0.00225 0.00114 0.00163
Cs3 -0.00069 0.00038 -0.00027
Cs4 0.00071 -0.00037 0.00013
Cs5 -0.00012 0.00029 -0.00221
Cl1 -0.00003 0.00099 0.00203
Cl2 -0.00015 0.00010 0.00005
Cl3 -0.00039 -0.00002 0.00050
Cl4 0.00329 -0.00220 0.01159
Cl5 0.00009 -0.00104 0.00088
Cl6 -0.00298 -0.00135 -0.00054
Cl7 -0.00033 -0.00015 -0.00051
Cl8 0.00129 -0.00027 0.00043
Cl9 0.00380 0.03691 -0.14178
Cl10 0.00040 0.00038 0.00038
Cl11 -0.00010 0.00106 -0.00008
Cl12 0.00070 -0.00038 -0.00026
Cl13 0.00030 0.00086 -0.00041
Cl14 -0.00027 -0.00006 0.00075
Cl15 -0.00039 0.00001 -0.00136
Cl16 -0.00176 0.00283 0.00300
Cl17 -0.00145 -0.00083 -0.00080
Cl18 -0.00041 0.00094 -0.00001
Au1 0.00001 -0.00002 0.00058
Au2 0.00887 -0.02526 0.12413
Au3 0.00036 0.00046 0.00025
Au4 -0.00023 -0.00031 -0.00067
Au5 0.00121 -0.00057 -0.00010
Au6 -0.00095 -0.00015 0.00033
F1 -0.00058 0.00025 -0.00020
F2 -0.00071 -0.00208 0.00129
F3 0.00058 -0.00313 -0.00036
F4 -0.00001 -0.00043 0.00118
F5 0.00148 -0.00175 -0.00019
F6 0.00076 -0.00015 0.00100
F7 -0.00156 0.00060 -0.00029
F8 -0.00247 -0.00133 0.00296
F9 -0.00111 -0.00012 0.00121
Tl1 0.00204 -0.00120 -0.00285
Tl2 -0.00252 0.00044 0.00088
Tl3 0.00130 -0.00022 -0.00060
Tl4 0.00028 -0.00018 -0.00104
Tl5 0.00018 0.00007 0.00067
K1 -0.00048 0.00013 0.00047
K2 -0.00248 -0.00531 0.00067
K3 -0.00606 -0.00024 0.00346
K4 0.00185 0.00040 -0.00131
K5 0.00059 0.00106 -0.00125

Cl9 moved by 0.00527 0.00657 -0.01242; energy -218873.533663
Rb1 0.00036 0.00094 0.00006
Rb2 0.00094 0.00011 -0.00007
Rb3 0.00040 -0.00100 0.00039
Rb4 0.00046 0.00037 -0.00011
Rb5 0.00121 0.00019 -0.00159
Rb6 -0.00005 -0.00011 -0.00025
Cs1 -0.00018 0.00097 0.00108
Cs2 0.00206 -0.00191 -0.00145
Cs3 0.00005 -0.00041 0.00054
Cs4 0.00062 0.00002 -0.00061
Cs5 -0.00021 -0.00195 0.00140
Cl1 0.00045 0.00017 -0.00080
Cl2 -0.00005 -0.00010 0.00004
Cl3 -0.00038 -0.00099 -0.00039
Cl4 -0.00328 0.00168 -0.01065
Cl5 -0.00068 -0.00026 0.00084
Cl6 0.00371 0.00110 0.00064
Cl7 -0.00014 0.00050 -0.00038
Cl8 -0.00084 0.00035 -0.00059
Cl9 -0.00311 -0.04017 0.15084
Cl10 0.00009 0.00050 -0.00009
Cl11 -0.00001 -0.00057 0.00032
Cl12 0.00050 -0.00106 -0.00048
Cl13 0.00001 0.00010 0.00092
Cl14 0.00017 0.00052 0.00019
Cl15 0.00003 -0.00168 0.00051
Cl16 -0.00160 0.00265 0.00230
Cl17 -0.00080 0.00099 -0.00060
Cl18 -0.00113 0.00079 -0.00037
Au1 -0.00002 0.00011 0.00064
Au2 -0.00856 0.02747 -0.13256
Au3 0.00034 -0.00025 0.00019
Au4 -0.00016 -0.00068 -0.00030
Au5 -0.00068 0.00272 -0.00079
Au6 -0.00052 0.00027 0.00029
F1 -0.00028 0.00119 0.00027
F2 0.00077 -0.00034 -0.00137
F3 -0.00044 0.00070 0.00147
F4 0.00018 0.00109 -0.00101
F5 -0.00060 0.00187 -0.00021
F6 -0.00029 0.00184 -0.00149
F7 -0.00034 -0.00073 0.00081
F8 0.00318 0.00228 -0.00037
F9 0.00102 -0.00090 -0.00034
Tl1 -0.00077 -0.00133 -0.00134
Tl2 0.00142 0.00098 -0.00196
Tl3 -0.00015 -0.00123 -0.00050
Tl4 -0.00073 0.00081 -0.00128
Tl5 0.00000 -0.00022 0.00036
K1 0.00019 -0.00066 0.00031
K2 0.00273 0.00651 0.00005
K3 0.00514 -0.00241 -0.00440
K4 0.00067 -0.00082 0.00071
K5 -0.00068 0.00000 0.00118

Cl10 moved by 0.01500 -0.00001 0.00000; energy -218873.534077
Rb1 0.00193 0.00003 0.00229
Rb2 0.00116 -0.00012 0.00060
Rb3 0.00085 -0.00062 -0.00013
Rb4 -0.00003 -0.00210 -0.00030
Rb5 0.00100 0.00076 -0.00166
Rb6 -0.00098 0.00049 -0.00041
Cs1 -0.00085 0.00028 0.00084
Cs2 -0.00038 -0.00038 0.00005
Cs3 -0.00019 0.00004 0.00037
Cs4 0.00099 -0.00041 0.00026
Cs5 -0.00021 -0.00123 -0.00106
Cl1 0.00246 0.00027 0.00190
Cl2 0.00054 -0.00013 -0.00043
Cl3 -0.00022 -0.00005 -0.00010
Cl4 0.00039 -0.00026 0.00089
Cl5 -0.00085 -0.00071 0.00073
Cl6 0.00018 -0.00011 -0.00026
Cl7 -0.00012 0.00013 -0.00063
Cl8 -0.00046 -0.00010 -0.00020
Cl9 -0.00059 -0.00091 0.00040
Cl10 -0.08775 -0.06081 0.02890
Cl11 0.00102 0.00096 0.00054
Cl12 -0.00029 -0.00104 0.00039
Cl13 -0.00077 -0.00020 0.00069
Cl14 0.00330 0.00873 -0.00450
Cl15 -0.00001 -0.00091 -0.00027
Cl16 -0.00132 0.00267 0.00291
Cl17 -0.00195 0.00037 -0.00037
Cl18 -0.00119 0.00081 -0.00019
Au1 0.00064 -0.00067 0.00032
Au2 0.00098 0.00043 -0.00026
Au3 0.00026 0.00001 0.00030
Au4 0.07360 0.05867 -0.03012
Au5 0.00013 0.00116 -0.00059
Au6 -0.00072 0.00024 0.00023
F1 0.00030 -0.00043 -0.00146
F2 0.00044 -0.00119 0.00011
F3 0.00130 -0.00204 0.00119
F4 0.00033 0.00015 -0.00052
F5 0.00043 0.00016 0.00010
F6 0.00188 -0.00050 0.00032
F7 0.00042 -0.00019 -0.00125
F8 0.00060 0.00053 0.00136
F9 0.00091 -0.00055 -0.00009
Tl1 0.00000 -0.00151 -0.00211
Tl2 -0.00124 0.00163 -0.00112
Tl3 0.00071 -0.00031 0.00000
Tl4 -0.00119 0.00027 0.00008
Tl5 0.00118 -0.00043 -0.00121
K1 0.00394 -0.00070 0.00418
K2 0.00021 0.00046 0.00001
K3 -0.00080 -0.00120 -0.00065
K4 0.00107 -0.00024 -0.00033
K5 -0.00103 0.00082 0.00022

Cl10 moved by -0.01500 0.00001 0.00000; energy -218873.534055
Rb1 -0.00272 -0.00009 -0.00269
Rb2 0.00070 0.00042 -0.00058
Rb3 -0.00114 -0.00010 -0.00047
Rb4 -0.00031 0.00123 -0.00023
Rb5 0.00124 0.00071 -0.00098
Rb6 0.00168 -0.00005 -0.00092
Cs1 0.00101 0.00047 0.00067
Cs2 0.00021 -0.00038 0.00008
Cs3 -0.00045 -0.00008 -0.00010
Cs4 0.00034 0.00006 -0.00074
Cs5 -0.00013 -0.00045 0.00024
Cl1 -0.00203 0.00088 -0.00070
Cl2 -0.00075 0.00012 0.00053
Cl3 -0.00053 -0.00095 0.00021
Cl4 -0.00026 -0.00028 0.00053
Cl5 0.00025 -0.00060 0.00099
Cl6 0.00049 -0.00016 0.00034
Cl7 -0.00035 0.00023 -0.00026
Cl8 0.00089 0.00018 0.00006
Cl9 -0.00070 -0.00091 -0.00002
Cl10 0.09115 0.06569 -0.03094
Cl11 -0.00111 -0.00048 -0.00029
Cl12 0.00150 -0.00040 -0.00114
Cl13 0.00106 0.00113 -0.00016
Cl14 -0.00349 -0.00854 0.00558
Cl15 -0.00035 -0.00075 -0.00057
Cl16 -0.00205 0.00281 0.00238
Cl17 -0.00030 -0.00020 -0.00102
Cl18 -0.00035 0.00093 -0.00019
Au1 -0.00065 0.00077 0.00090
Au2 0.00089 0.00034 0.00015
Au3 0.00044 0.00019 0.00014
Au4 -0.07702 -0.06331 0.03116
Au5 0.00040 0.00098 -0.00031
Au6 -0.00075 -0.00012 0.00039
F1 -0.00114 0.00187 0.00151
F2 -0.00037 -0.00122 -0.00021
F3 -0.00115 -0.00038 -0.00007
F4 -0.00016 0.00050 0.00068
F5 0.00043 -0.00001 -0.00048
F6 -0.00139 0.00218 -0.00082
F7 -0.00229 0.00005 0.00176
F8 0.00018 0.00046 0.00120
F9 -0.00098 -0.00047 0.00094
Tl1 0.00125 -0.00104 -0.00204
Tl2 0.00012 -0.00028 0.00006
Tl3 0.00043 -0.00115 -0.00111
Tl4 0.00072 0.00037 -0.00238
Tl5 -0.00099 0.00031 0.00226
K1 -0.00404 0.00012 -0.00316
K2 0.00009 0.00089 0.00075
K3 0.00011 -0.00154 -0.00042
K4 0.00145 -0.00019 -0.00027
K5 0.00092 0.00025 -0.00027

Cl10 moved by -0.00006 0.01500 0.00002; energy -218873.534167
Rb1 -0.00002 0.00091 0.00005
Rb2 0.00094 0.00026 0.00074
Rb3 -0.00137 0.00347 -0.00006
Rb4 -0.00084 -0.00178 -0.00027
Rb5 0.00116 0.00071 -0.00101
Rb6 -0.00006 0.00099 -0.00055
Cs1 -0.00012 0.00059 0.00096
Cs2 -0.00005 -0.00054 -0.00031
Cs3 -0.00037 -0.00057 0.00006
Cs4 0.00082 -0.00083 0.00003
Cs5 -0.00041 -0.00131 -0.00103
Cl1 0.00122 -0.00004 0.00135
Cl2 -0.00098 0.00000 0.00090
Cl3 -0.00017 -0.00022 -0.00021
Cl4 0.00016 0.00013 0.00075
Cl5 -0.00112 -0.00002 -0.00043
Cl6 0.00024 -0.00007 -0.00031
Cl7 -0.00024 -0.00017 -0.00073
Cl8 -0.00005 0.00060 0.00166
Cl9 -0.00065 -0.00083 0.00015
Cl10 -0.06100 -0.07631 0.03406
Cl11 0.00055 0.00028 0.00057
Cl12 0.00069 0.00114 -0.00256
Cl13 -0.00033 0.00050 0.00094
Cl14 0.01047 0.00288 -0.00474
Cl15 -0.00033 -0.00090 -0.00084
Cl16 -0.00226 0.00323 0.00250
Cl17 -0.00101 -0.00010 -0.00063
Cl18 -0.00048 0.00158 -0.00004
Au1 -0.00036 0.00053 0.00091
Au2 0.00093 0.00038 -0.00005
Au3 0.00022 0.00012 0.00045
Au4 0.05512 0.06617 -0.02798
Au5 0.00060 0.00127 0.00015
Au6 -0.00077 -0.00061 0.00033
F1 -0.00066 0.00124 0.00062
F2 0.00014 -0.00077 0.00007
F3 0.00013 -0.00148 0.00041
F4 -0.00031 0.00056 0.00103
F5 0.00046 0.00026 0.00004
F6 -0.00022 0.00053 -0.00054
F7 0.00021 -0.00006 -0.00097
F8 0.00041 0.00056 0.00149
F9 0.00050 -0.00104 0.00050
Tl1 0.00057 -0.00201 -0.00231
Tl2 -0.00059 0.00064 -0.00022
Tl3 0.00086 -0.00072 -0.00117
Tl4 -0.00131 0.00080 -0.00038
Tl5 0.00059 -0.00041 -0.00073
K1 -0.00171 0.00103 -0.00140
K2 0.00005 0.00056 0.00006
K3 -0.00058 -0.00128 -0.00056
K4 0.00132 -0.00051 -0.00042
K5 0.00000 0.00069 -0.00031

Cl10 moved by 0.00006 -0.01500 -0.00002; energy -218873.534143
Rb1 -0.00073 -0.00096 -0.00033
Rb2 0.00093 0.00005 -0.00071
Rb3 0.00120 -0.00444 -0.00057
Rb4 0.00049 0.00094 -0.00026
Rb5 0.00108 0.00076 -0.00163
Rb6 0.00076 -0.00055 -0.00078
Cs1 0.00029 0.00017 0.00055
Cs2 -0.00011 -0.00022 0.00045
Cs3 -0.00026 0.00053 0.00021
Cs4 0.00051 0.00047 -0.00051
Cs5 0.00007 -0.00037 0.00020
Cl1 -0.00077 0.00118 -0.00014
Cl2 0.00076 0.00000 -0.00079
Cl3 -0.00058 -0.00079 0.00031
Cl4 -0.00002 -0.00067 0.00068
Cl5 0.00053 -0.00128 0.00215
Cl6 0.00043 -0.00020 0.00040
Cl7 -0.00023 0.00052 -0.00016
Cl8 0.00047 -0.00053 -0.00182
Cl9 -0.00064 -0.00099 0.00022
Cl10 0.06486 0.07937 -0.03540
Cl11 -0.00064 0.00019 -0.00032
Cl12 0.00051 -0.00252 0.00175
Cl13 0.00061 0.00045 -0.00040
Cl14 -0.01082 -0.00250 0.00581
Cl15 -0.00003 -0.00076 -0.00001
Cl16 -0.00111 0.00225 0.00279
Cl17 -0.00123 0.00027 -0.00077
Cl18 -0.00106 0.00017 -0.00033
Au1 0.00033 -0.00042 0.00032
Au2 0.00094 0.00040 -0.00007
Au3 0.00048 0.00009 -0.00001
Au4 -0.05875 -0.06911 0.02861
Au5 -0.00007 0.00088 -0.00104
Au6 -0.00070 0.00072 0.00029
F1 -0.00019 0.00020 -0.00056
F2 -0.00007 -0.00164 -0.00017
F3 0.00000 -0.00094 0.00070
F4 0.00049 0.00010 -0.00087
F5 0.00041 -0.00010 -0.00042
F6 0.00069 0.00117 0.00003
F7 -0.00209 -0.00008 0.00150
F8 0.00036 0.00043 0.00107
F9 -0.00058 0.00001 0.00037
Tl1 0.00068 -0.00054 -0.00184
Tl2 -0.00052 0.00069 -0.00083
Tl3 0.00029 -0.00073 0.00005
Tl4 0.00084 -0.00015 -0.00193
Tl5 -0.00041 0.00027 0.00174
K1 0.00141 -0.00152 0.00216
K2 0.00025 0.00080 0.00070
K3 -0.00011 -0.00146 -0.00050
K4 0.00120 0.00008 -0.00018
K5 -0.00010 0.00037 0.00025

Cl10 moved by -0.00527 -0.00657 0.01242; energy -218873.533846
Rb1 -0.00027 -0.00039 0.00180
Rb2 0.00099 0.00074 -0.00106
Rb3 0.00021 -0.00199 0.00035
Rb4 0.00014 0.00108 0.00038
Rb5 0.00098 0.00082 -0.00162
Rb6 0.00105 -0.00031 -0.00062
Cs1 0.00065 0.00046 0.00079
Cs2 0.00015 -0.00054 -0.00003
Cs3 -0.00016 0.00015 -0.00024
Cs4 0.00055 0.00020 -0.00079
Cs5 -0.00036 -0.00074 0.00020
Cl1 -0.00079 0.00106 -0.00059
Cl2 -0.00003 0.00021 -0.00078
Cl3 -0.00072 -0.00124 0.00028
Cl4 -0.00019 -0.00046 0.00054
Cl5 0.00067 -0.00147 0.00203
Cl6 0.00045 -0.00024 0.00068
Cl7 -0.00040 0.00002 -0.00008
Cl8 0.00028 0.00122 0.00070
Cl9 -0.00055 -0.00092 0.00043
Cl10 0.08696 0.08816 -0.06089
Cl11 -0.00056 0.00020 -0.00051
Cl12 0.00103 -0.00237 0.00075
Cl13 0.00112 0.00169 -0.00027
Cl14 -0.01016 -0.00763 0.00118
Cl15 0.00009 -0.00092 0.00003
Cl16 -0.00142 0.00248 0.00264
Cl17 -0.00055 -0.00010 -0.00035
Cl18 -0.00075 0.00051 -0.00034
Au1 -0.00022 0.00015 0.00070
Au2 0.00090 0.00041 -0.00006
Au3 0.00045 0.00042 0.00009
Au4 -0.08098 -0.08008 0.04734
Au5 0.00002 0.00090 -0.00107
Au6 -0.00079 0.00043 0.00030
F1 -0.00182 0.00281 0.00286
F2 -0.00021 -0.00142 -0.00036
F3 0.00025 -0.00130 0.00072
F4 -0.00001 0.00041 0.00007
F5 0.00058 0.00009 -0.00022
F6 -0.00002 0.00120 -0.00076
F7 -0.00301 -0.00001 0.00261
F8 0.00027 0.00060 0.00128
F9 -0.00107 -0.00003 0.00049
Tl1 0.00100 -0.00064 -0.00183
Tl2 -0.00040 0.00071 -0.00050
Tl3 0.00060 -0.00157 -0.00123
Tl4 0.00170 -0.00002 -0.00233
Tl5 -0.00066 -0.00021 0.00286
K1 0.00333 -0.00159 0.00493
K2 -0.00006 0.00058 0.00042
K3 0.00000 -0.00158 -0.00064
K4 0.00134 -0.00011 -0.00043
K5 0.00043 0.00016 0.00012

Cl10 moved by 0.00527 0.00657 -0.01242; energy -218873.533878
Rb1 -0.00055 0.00033 -0.00220
Rb2 0.00087 -0.00044 0.00108
Rb3 -0.00051 0.00132 -0.00095
Rb4 -0.00049 -0.00195 -0.00091
Rb5 0.00126 0.00065 -0.00102
Rb6 -0.00035 0.00075 -0.00071
Cs1 -0.00048 0.00029 0.00072
Cs2 -0.00031 -0.00022 0.00017
Cs3 -0.00047 -0.00019 0.00050
Cs4 0.00078 -0.00055 0.00032
Cs5 0.00002 -0.00094 -0.00104
Cl1 0.00123 0.00008 0.00180
Cl2 -0.00017 -0.00023 0.00086
Cl3 -0.00003 0.00024 -0.00017
Cl4 0.00033 -0.00007 0.00088
Cl5 -0.00125 0.00016 -0.00031
Cl6 0.00022 -0.00003 -0.00060
Cl7 -0.00006 0.00033 -0.00082
Cl8 0.00014 -0.00116 -0.00085
Cl9 -0.00074 -0.00090 -0.00006
Cl10 -0.08090 -0.08245 0.05942
Cl11 0.00046 0.00028 0.00075
Cl12 0.00015 0.00097 -0.00152
Cl13 -0.00082 -0.00075 0.00080
Cl14 0.00974 0.00779 -0.00022
Cl15 -0.00045 -0.00074 -0.00088
Cl16 -0.00195 0.00299 0.00266
Cl17 -0.00170 0.00027 -0.00105
Cl18 -0.00078 0.00124 -0.00004
Au1 0.00022 -0.00008 0.00052
Au2 0.00097 0.00036 -0.00005
Au3 0.00025 -0.00022 0.00035
Au4 0.07530 0.07448 -0.04651
Au5 0.00051 0.00125 0.00018
Au6 -0.00068 -0.00031 0.00031
F1 0.00097 -0.00137 -0.00279
F2 0.00027 -0.00099 0.00025
F3 -0.00012 -0.00111 0.00039
F4 0.00017 0.00025 0.00011
F5 0.00028 0.00006 -0.00016
F6 0.00049 0.00050 0.00025
F7 0.00117 -0.00013 -0.00213
F8 0.00051 0.00039 0.00128
F9 0.00101 -0.00101 0.00037
Tl1 0.00026 -0.00190 -0.00232
Tl2 -0.00071 0.00062 -0.00055
Tl3 0.00054 0.00012 0.00012
Tl4 -0.00218 0.00068 0.00001
Tl5 0.00081 0.00012 -0.00177
K1 -0.00351 0.00107 -0.00412
K2 0.00037 0.00078 0.00034
K3 -0.00069 -0.00116 -0.00042
K4 0.00117 -0.00032 -0.00017
K5 -0.00054 0.00091 -0.00018

Cl11 moved by 0.01500 -0.00001 0.00000; energy -218873.534559
Rb1 -0.00057 -0.00007 -0.00025
Rb2 0.00067 -0.00004 0.00008
Rb3 -0.00018 -0.00056 -0.00060
Rb4 0.00462 -0.00236 0.00161
Rb5 0.00160 0.00083 -0.00135
Rb6 0.00332 -0.00131 -0.00093
Cs1 0.00278 0.00038 -0.00196
Cs2 0.00322 0.00091 0.00135
Cs3 -0.00058 0.00022 -0.00032
Cs4 0.00025 0.00003 -0.00019
Cs5 -0.00003 -0.00079 -0.00033
Cl1 0.00078 0.00011 -0.00003
Cl2 0.00263 0.00023 -0.00123
Cl3 -0.00097 -0.00031 0.00046
Cl4 -0.00040 -0.00062 0.00065
Cl5 -0.00028 -0.00028 0.00067
Cl6 0.00037 0.00008 0.00008
Cl7 -0.00007 -0.00010 -0.00019
Cl8 0.00058 0.00033 0.00079
Cl9 -0.00108 -0.00097 -0.00009
Cl10 0.00131 0.00104 0.00030
Cl11 -0.02358 -0.00112 0.00095
Cl12 0.00124 -0.00057 -0.00041
Cl13 0.00284 -0.00006 -0.00068
Cl14 0.00056 0.00018 0.00035
Cl15 -0.00010 -0.00083 -0.00087
Cl16 -0.00150 0.00297 0.00257
Cl17 -0.00040 0.00059 -0.00151
Cl18 -0.00028 0.00066 -0.00001
Au1 -0.00051 -0.00007 0.00197
Au2 0.00110 0.00049 0.00021
Au3 0.00045 0.00020 0.00027
Au4 -0.00079 -0.00091 -0.00013
Au5 0.00047 0.00102 -0.00010
Au6 -0.00110 -0.00009 0.00017
F1 0.00080 0.00035 -0.00009
F2 -0.00021 -0.00106 -0.00044
F3 -0.00142 -0.00190 0.00064
F4 0.00015 0.00035 0.00008
F5 -0.00091 -0.00014 0.00048
F6 -0.00094 0.00109 -0.00005
F7 -0.00112 -0.00008 0.00020
F8 0.00075 0.00008 0.00054
F9 -0.00072 -0.00087 0.00031
Tl1 0.00089 -0.00189 -0.00174
Tl2 -0.00021 0.00102 -0.00034
Tl3 -0.00015 -0.00085 -0.00035
Tl4 0.00007 0.00020 -0.00143
Tl5 -0.00212 -0.00040 0.00055
K1 0.00516 0.00462 -0.00012
K2 0.00237 0.00076 0.00028
K3 -0.00027 -0.00106 -0.00012
K4 0.00130 -0.00020 0.00004
K5 0.00022 0.00079 0.00019

Cl11 moved by -0.01500 0.00001 0.00000; energy -218873.534561
Rb1 -0.00020 0.00000 -0.00005
Rb2 0.00119 0.00035 -0.00007
Rb3 -0.00014 -0.00012 0.00002
Rb4 -0.00522 0.00169 -0.00233
Rb5 0.00064 0.00063 -0.00128
Rb6 -0.00246 0.00158 -0.00042
Cs1 -0.00257 0.00038 0.00337
Cs2 -0.00325 -0.00159 -0.00106
Cs3 -0.00005 -0.00025 0.00058
Cs4 0.00109 -0.00038 -0.00030
Cs5 -0.00030 -0.00088 -0.00049
Cl1 -0.00036 0.00104 0.00122
Cl2 -0.00278 -0.00023 0.00128
Cl3 0.00021 -0.00070 -0.00035
Cl4 0.00054 0.00007 0.00077
Cl5 -0.00031 -0.00103 0.00106
Cl6 0.00030 -0.00035 0.00002
Cl7 -0.00041 0.00045 -0.00069
Cl8 -0.00015 -0.00025 -0.00095
Cl9 -0.00020 -0.00086 0.00045
Cl10 -0.00081 -0.00016 -0.00001
Cl11 0.02353 0.00168 -0.00064
Cl12 -0.00004 -0.00087 -0.00035
Cl13 -0.00256 0.00103 0.00122
Cl14 -0.00067 0.00029 0.00059
Cl15 -0.00027 -0.00084 0.00003
Cl16 -0.00187 0.00251 0.00273
Cl17 -0.00184 -0.00043 0.00012
Cl18 -0.00125 0.00108 -0.00037
Au1 0.00050 0.00015 -0.00073
Au2 0.00076 0.00028 -0.00032
Au3 0.00025 0.00001 0.00017
Au4 0.00041 -0.00008 -0.00085
Au5 0.00006 0.00113 -0.00080
Au6 -0.00037 0.00021 0.00045
F1 -0.00166 0.00110 0.00016
F2 0.00027 -0.00135 0.00034
F3 0.00155 -0.00049 0.00047
F4 0.00002 0.00030 0.00009
F5 0.00176 0.00029 -0.00088
F6 0.00141 0.00062 -0.00045
F7 -0.00077 -0.00006 0.00033
F8 0.00003 0.00091 0.00202
F9 0.00064 -0.00015 0.00057
Tl1 0.00037 -0.00065 -0.00242
Tl2 -0.00090 0.00032 -0.00071
Tl3 0.00129 -0.00061 -0.00077
Tl4 -0.00053 0.00045 -0.00090
Tl5 0.00230 0.00025 0.00046
K1 -0.00553 -0.00538 0.00094
K2 -0.00211 0.00062 0.00056
K3 -0.00041 -0.00168 -0.00094
K4 0.00122 -0.00022 -0.00064
K5 -0.00032 0.00027 -0.00025

Cl11 moved by -0.00006 0.01500 0.00002; energy -218873.534566
Rb1 -0.00045 -0.00012 -0.00051
Rb2 0.00084 0.00004 0.00022
Rb3 -0.00033 -0.00120 -0.00078
Rb4 -0.00264 0.00254 -0.00184
Rb5 0.00119 0.00053 -0.00002
Rb6 -0.00062 0.00318 -0.00060
Cs1 0.00016 0.00176 0.00058
Cs2 0.00107 0.00142 0.00095
Cs3 -0.00025 0.00005 0.00034
Cs4 0.00074 -0.00055 -0.00036
Cs5 -0.00013 -0.00096 -0.00069
Cl1 -0.00018 0.00057 0.00149
Cl2 0.00008 -0.00048 0.00000
Cl3 -0.00022 -0.00074 -0.00064
Cl4 0.00013 0.00116 0.00012
Cl5 -0.00019 0.00021 0.00062
Cl6 0.00040 0.00030 0.00018
Cl7 -0.00044 0.00050 -0.00086
Cl8 0.00029 0.00023 0.00046
Cl9 -0.00067 -0.00042 0.00143
Cl10 0.00097 0.00049 0.00042
Cl11 -0.00122 -0.02278 0.00174
Cl12 0.00038 -0.00085 -0.00069
Cl13 -0.00096 -0.00015 0.00065
Cl14 -0.00019 0.00084 0.00038
Cl15 -0.00022 -0.00064 -0.00049
Cl16 -0.00168 0.00263 0.00244
Cl17 -0.00039 -0.00020 -0.00165
Cl18 -0.00095 0.00105 -0.00023
Au1 0.00000 -0.00002 0.00059
Au2 0.00103 -0.00022 -0.00038
Au3 0.00033 -0.00041 0.00026
Au4 -0.00032 -0.00068 -0.00027
Au5 0.00040 0.00079 -0.00023
Au6 -0.00062 0.00014 0.00032
F1 0.00014 0.00028 -0.00011
F2 -0.00003 -0.00058 -0.00053
F3 -0.00085 0.00373 -0.00072
F4 0.00009 0.00051 0.00016
F5 0.00021 -0.00090 -0.00032
F6 -0.00032 0.00382 -0.00027
F7 -0.00100 0.00007 0.00040
F8 0.00020 0.00058 0.00169
F9 0.00006 -0.00060 0.00152
Tl1 0.00000 -0.00230 -0.00157
Tl2 0.00018 -0.00319 -0.00028
Tl3 0.00050 -0.00076 -0.00081
Tl4 -0.00051 0.00061 -0.00163
Tl5 -0.00012 0.00093 0.00069
K1 0.00498 0.00939 -0.00038
K2 -0.00003 0.00253 0.00078
K3 -0.00007 -0.00160 -0.00095
K4 0.00114 -0.00023 0.00009
K5 0.00010 -0.00029 -0.00075

Cl11 moved by 0.00006 -0.01500 -0.00002; energy -218873.534555
Rb1 -0.00032 0.00005 0.00020
Rb2 0.00102 0.00027 -0.00022
Rb3 0.00001 0.00053 0.00020
Rb4 0.00219 -0.00336 0.00125
Rb5 0.00104 0.00093 -0.00262
Rb6 0.00153 -0.00295 -0.00075
Cs1 0.00001 -0.00101 0.00096
Cs2 -0.00120 -0.00218 -0.00077
Cs3 -0.00038 -0.00009 -0.00008
Cs4 0.00060 0.00020 -0.00012
Cs5 -0.00020 -0.00071 -0.00012
Cl1 0.00060 0.00059 -0.00029
Cl2 -0.00029 0.00047 0.00010
Cl3 -0.00054 -0.00027 0.00075
Cl4 0.00000 -0.00168 0.00128
Cl5 -0.00040 -0.00152 0.00111
Cl6 0.00027 -0.00058 -0.00008
Cl7 -0.00003 -0.00015 -0.00002
Cl8 0.00014 -0.00016 -0.00062
Cl9 -0.00062 -0.00140 -0.00103
Cl10 -0.00047 0.00040 -0.00014
Cl11 0.00144 0.02405 -0.00158
Cl12 0.00083 -0.00060 -0.00006
Cl13 0.00126 0.00109 -0.00014
Cl14 0.00009 -0.00037 0.00056
Cl15 -0.00014 -0.00102 -0.00035
Cl16 -0.00169 0.00284 0.00285
Cl17 -0.00185 0.00038 0.00025
Cl18 -0.00059 0.00069 -0.00014
Au1 -0.00001 0.00010 0.00063
Au2 0.00084 0.00100 0.00027
Au3 0.00038 0.00061 0.00018
Au4 -0.00007 -0.00031 -0.00070
Au5 0.00013 0.00135 -0.00068
Au6 -0.00085 -0.00002 0.00029
F1 -0.00100 0.00117 0.00017
F2 0.00010 -0.00184 0.00042
F3 0.00098 -0.00617 0.00185
F4 0.00008 0.00015 0.00000
F5 0.00065 0.00105 -0.00008
F6 0.00079 -0.00213 -0.00024
F7 -0.00090 -0.00021 0.00014
F8 0.00058 0.00041 0.00087
F9 -0.00014 -0.00041 -0.00066
Tl1 0.00125 -0.00025 -0.00258
Tl2 -0.00129 0.00453 -0.00079
Tl3 0.00064 -0.00070 -0.00030
Tl4 0.00006 0.00003 -0.00070
Tl5 0.00030 -0.00109 0.00033
K1 -0.00569 -0.01054 0.00125
K2 0.00032 -0.00117 0.00000
K3 -0.00061 -0.00115 -0.00012
K4 0.00138 -0.00020 -0.00068
K5 -0.00020 0.00135 0.00070

Cl11 moved by -0.00527 -0.00657 0.01242; energy -218873.534548
Rb1 -0.00028 -0.00029 -0.00030
Rb2 0.00114 0.00052 -0.00048
Rb3 -0.00018 -0.00004 -0.00007
Rb4 0.00126 -0.00225 0.00262
Rb5 0.00088 0.00211 -0.00303
Rb6 -0.00049 -0.00048 0.00113
Cs1 -0.00296 -0.00036 0.00732
Cs2 -0.00051 -0.00079 0.00136
Cs3 -0.00060 0.00037 -0.00037
Cs4 0.00075 -0.00028 -0.00014
Cs5 -0.00006 -0.00109 -0.00124
Cl1 -0.00044 0.00160 0.00063
Cl2 -0.00157 0.00011 -0.00013
Cl3 0.00020 -0.00119 0.00127
Cl4 0.00009 -0.00111 0.00038
Cl5 -0.00038 -0.00120 0.00104
Cl6 0.00042 -0.00009 0.00012
Cl7 -0.00010 -0.00008 -0.00037
Cl8 0.00026 0.00022 0.00016
Cl9 -0.00060 -0.00031 -0.00009
Cl10 -0.00009 0.00058 -0.00032
Cl11 0.00959 0.01251 -0.01974
Cl12 0.00076 -0.00074 0.00003
Cl13 -0.00112 0.00119 -0.00023
Cl14 -0.00014 0.00014 0.00043
Cl15 -0.00053 -0.00093 0.00056
Cl16 -0.00214 0.00225 0.00280
Cl17 -0.00271 -0.00080 0.00035
Cl18 -0.00080 0.00063 -0.00024
Au1 0.00009 0.00007 0.00021
Au2 0.00094 0.00038 0.00070
Au3 0.00039 0.00027 0.00023
Au4 -0.00005 -0.00048 -0.00048
Au5 0.00001 0.00127 -0.00088
Au6 -0.00054 0.00011 0.00045
F1 -0.00026 0.00079 0.00035
F2 0.00006 -0.00154 0.00035
F3 0.00122 -0.00517 0.00075
F4 0.00007 0.00017 0.00033
F5 0.00156 0.00027 0.00224
F6 0.00091 0.00012 -0.00097
F7 -0.00106 -0.00003 0.00082
F8 -0.00041 0.00120 0.00250
F9 0.00073 0.00068 0.00126
Tl1 0.00082 -0.00035 -0.00204
Tl2 -0.00085 0.00251 -0.00024
Tl3 0.00074 -0.00095 -0.00092
Tl4 -0.00089 0.00003 -0.00201
Tl5 0.00125 -0.00020 0.00101
K1 -0.00493 -0.00730 0.00272
K2 -0.00074 -0.00027 0.00250
K3 -0.00015 -0.00209 -0.00116
K4 0.00151 0.00020 -0.00106
K5 -0.00008 0.00015 -0.00008

Cl11 moved by 0.00527 0.00657 -0.01242; energy -218873.534547
Rb1 -0.00049 0.00022 0.00000
Rb2 0.00072 -0.00021 0.00049
Rb3 -0.00014 -0.00063 -0.00051
Rb4 -0.00168 0.00142 -0.00316
Rb5 0.00135 -0.00063 0.00038
Rb6 0.00121 0.00093 -0.00246
Cs1 0.00336 0.00109 -0.00627
Cs2 0.00035 0.00003 -0.00121
Cs3 -0.00003 -0.00041 0.00063
Cs4 0.00059 -0.00007 -0.00034
Cs5 -0.00028 -0.00058 0.00042
Cl1 0.00087 -0.00046 0.00057
Cl2 0.00137 -0.00012 0.00022
Cl3 -0.00097 0.00018 -0.00116
Cl4 0.00004 0.00057 0.00105
Cl5 -0.00021 -0.00011 0.00069
Cl6 0.00025 -0.00018 -0.00003
Cl7 -0.00037 0.00043 -0.00052
Cl8 0.00017 -0.00015 -0.00032
Cl9 -0.00068 -0.00151 0.00046
Cl10 0.00059 0.00030 0.00060
Cl11 -0.00952 -0.01177 0.02022
Cl12 0.00045 -0.00070 -0.00077
Cl13 0.00142 -0.00024 0.00075
Cl14 0.00003 0.00034 0.00051
Cl15 0.00017 -0.00073 -0.00141
Cl16 -0.00122 0.00323 0.00250
Cl17 0.00046 0.00097 -0.00174
Cl18 -0.00073 0.00111 -0.00013
Au1 -0.00010 0.00001 0.00102
Au2 0.00093 0.00039 -0.00081
Au3 0.00031 -0.00007 0.00021
Au4 -0.00034 -0.00051 -0.00049
Au5 0.00052 0.00088 -0.00002
Au6 -0.00094 0.00001 0.00016
F1 -0.00061 0.00066 -0.00028
F2 0.00001 -0.00087 -0.00045
F3 -0.00107 0.00274 0.00036
F4 0.00009 0.00049 -0.00016
F5 -0.00068 -0.00011 -0.00262
F6 -0.00043 0.00159 0.00047
F7 -0.00084 -0.00011 -0.00028
F8 0.00117 -0.00020 0.00007
F9 -0.00082 -0.00171 -0.00039
Tl1 0.00044 -0.00220 -0.00212
Tl2 -0.00026 -0.00117 -0.00081
Tl3 0.00041 -0.00051 -0.00019
Tl4 0.00044 0.00062 -0.00032
Tl5 -0.00107 0.00005 0.00001
K1 0.00444 0.00643 -0.00194
K2 0.00092 0.00168 -0.00148
K3 -0.00054 -0.00065 0.00010
K4 0.00101 -0.00064 0.00046
K5 -0.00003 0.00091 0.00002

Cl12 moved by 0.01500 -0.00001 0.00000; energy -218873.534162
Rb1 0.00131 0.00388 0.00068
Rb2 0.00055 0.00003 0.00050
Rb3 -0.00006 -0.00025 -0.00051
Rb4 0.00369 0.00032 0.00314
Rb5 0.00306 -0.00004 -0.00052
Rb6 0.00011 -0.00011 -0.00047
Cs1 -0.00118 0.00018 0.00048
Cs2 -0.00017 -0.00037 0.00049
Cs3 0.00006 -0.00042 0.00019
Cs4 0.00067 -0.00001 0.00033
Cs5 -0.00007 -0.00059 -0.00058
Cl1 0.00052 0.00090 0.00063
Cl2 0.00033 0.00134 -0.00897
Cl3 0.00288 0.00011 -0.00063
Cl4 0.00041 -0.00005 0.00089
Cl5 -0.00019 -0.00073 0.00107
Cl6 0.00015 -0.00045 -0.00032
Cl7 -0.00009 0.00061 -0.00115
Cl8 -0.00028 0.00007 -0.00008
Cl9 -0.00063 -0.00092 0.00030
Cl10 -0.00065 0.00053 0.00034
Cl11 0.00059 0.00001 0.00046
Cl12 -0.07699 -0.01534 0.06594
Cl13 -0.00022 0.00035 0.00044
Cl14 -0.00010 0.00015 0.00027
Cl15 0.00100 -0.00048 0.00109
Cl16 0.00123 0.00151 0.00319
Cl17 -0.00098 0.00015 -0.00075
Cl18 -0.00224 0.00029 -0.00042
Au1 0.06224 0.01521 -0.06177
Au2 0.00097 0.00040 -0.00022
Au3 0.00037 0.00010 0.00032
Au4 0.00013 -0.00053 -0.00051
Au5 0.00019 0.00127 -0.00105
Au6 0.00120 -0.00444 -0.00128
F1 -0.00043 0.00068 -0.00064
F2 0.00037 -0.00155 -0.00001
F3 -0.00009 -0.00114 0.00077
F4 0.00036 0.00047 0.00025
F5 0.00020 -0.00003 -0.00012
F6 0.00031 0.00086 -0.00020
F7 0.00049 0.00005 -0.00125
F8 0.00069 0.00041 0.00139
F9 0.00163 -0.00116 0.00139
Tl1 -0.00011 -0.00093 -0.00143
Tl2 -0.00035 0.00060 -0.00052
Tl3 0.00052 -0.00053 -0.00045
Tl4 -0.00137 0.00006 -0.00116
Tl5 0.00063 -0.00022 0.00111
K1 -0.00016 -0.00014 0.00021
K2 0.00005 0.00075 0.00022
K3 -0.00085 -0.00133 -0.00051
K4 0.00063 -0.00025 -0.00045
K5 -0.00034 0.00074 -0.00013

Cl12 moved by -0.01500 0.00001 0.00000; energy -218873.534136
Rb1 -0.00203 -0.00396 -0.00099
Rb2 0.00131 0.00028 -0.00048
Rb3 -0.00026 -0.00042 -0.00008
Rb4 -0.00390 -0.00113 -0.00347
Rb5 -0.00085 0.00155 -0.00218
Rb6 0.00060 0.00055 -0.00086
Cs1 0.00134 0.00057 0.00102
Cs2 0.00001 -0.00039 -0.00035
Cs3 -0.00069 0.00039 0.00007
Cs4 0.00066 -0.00034 -0.00080
Cs5 -0.00027 -0.00108 -0.00024
Cl1 -0.00009 0.00025 0.00057
Cl2 -0.00060 -0.00140 0.00933
Cl3 -0.00354 -0.00109 0.00072
Cl4 -0.00027 -0.00049 0.00053
Cl5 -0.00040 -0.00057 0.00065
Cl6 0.00052 0.00018 0.00041
Cl7 -0.00038 -0.00025 0.00025
Cl8 0.00070 0.00001 -0.00007
Cl9 -0.00065 -0.00090 0.00007
Cl10 0.00113 0.00036 -0.00006
Cl11 -0.00069 0.00046 -0.00022
Cl12 0.07972 0.01446 -0.07034
Cl13 0.00051 0.00060 0.00008
Cl14 -0.00001 0.00032 0.00067
Cl15 -0.00140 -0.00120 -0.00196
Cl16 -0.00461 0.00398 0.00211
Cl17 -0.00126 0.00002 -0.00064
Cl18 0.00069 0.00144 0.00004
Au1 -0.06393 -0.01576 0.06629
Au2 0.00090 0.00037 0.00011
Au3 0.00033 0.00010 0.00012
Au4 -0.00052 -0.00047 -0.00046
Au5 0.00033 0.00087 0.00015
Au6 -0.00266 0.00461 0.00191
F1 -0.00042 0.00076 0.00071
F2 -0.00030 -0.00087 -0.00009
F3 0.00022 -0.00128 0.00034
F4 -0.00019 0.00019 -0.00008
F5 0.00066 0.00018 -0.00026
F6 0.00016 0.00084 -0.00030
F7 -0.00236 -0.00018 0.00176
F8 0.00009 0.00058 0.00117
F9 -0.00168 0.00012 -0.00051
Tl1 0.00135 -0.00161 -0.00272
Tl2 -0.00076 0.00074 -0.00053
Tl3 0.00062 -0.00092 -0.00066
Tl4 0.00091 0.00056 -0.00118
Tl5 -0.00046 0.00007 -0.00007
K1 -0.00013 -0.00040 0.00058
K2 0.00026 0.00060 0.00054
K3 0.00016 -0.00141 -0.00056
K4 0.00188 -0.00018 -0.00015
K5 0.00024 0.00033 0.00007

Cl12 moved by -0.00006 0.01500 0.00002; energy -218873.534479
Rb1 0.00302 0.01186 0.00260
Rb2 0.00089 0.00040 0.00009
Rb3 -0.00020 -0.00101 -0.00030
Rb4 0.00062 0.00033 0.00038
Rb5 0.00047 0.00181 -0.00160
Rb6 0.00020 0.00011 -0.00038
Cs1 -0.00006 0.00092 0.00075
Cs2 -0.00018 -0.00064 0.00024
Cs3 -0.00015 0.00121 0.00037
Cs4 0.00073 -0.00027 -0.00102
Cs5 -0.00017 -0.00175 -0.00027
Cl1 0.00079 0.00097 0.00035
Cl2 0.00181 -0.00616 -0.00264
Cl3 0.00041 -0.00111 -0.00017
Cl4 -0.00006 -0.00029 0.00093
Cl5 -0.00027 -0.00056 0.00106
Cl6 0.00029 -0.00017 0.00053
Cl7 -0.00013 -0.00003 -0.00066
Cl8 -0.00028 0.00123 -0.00001
Cl9 -0.00056 -0.00090 0.00063
Cl10 -0.00007 0.00226 -0.00103
Cl11 0.00010 0.00012 0.00009
Cl12 -0.01399 -0.03358 0.01071
Cl13 0.00001 0.00029 0.00034
Cl14 0.00023 0.00068 0.00041
Cl15 0.00034 -0.00100 0.00026
Cl16 -0.00344 0.00260 0.00268
Cl17 -0.00142 0.00010 -0.00100
Cl18 0.00027 0.00293 0.00148
Au1 0.01124 0.01521 -0.01280
Au2 0.00088 0.00052 -0.00039
Au3 0.00038 0.00045 0.00011
Au4 -0.00086 -0.00089 -0.00027
Au5 0.00027 0.00118 -0.00080
Au6 -0.00287 0.00365 0.00168
F1 -0.00002 0.00105 -0.00062
F2 -0.00013 -0.00078 -0.00012
F3 0.00003 -0.00129 0.00011
F4 0.00034 0.00098 0.00002
F5 0.00038 0.00074 -0.00052
F6 0.00019 0.00101 -0.00038
F7 -0.00185 -0.00017 0.00155
F8 0.00029 0.00078 0.00122
F9 -0.00083 -0.00006 -0.00013
Tl1 0.00142 -0.00159 -0.00278
Tl2 -0.00054 0.00062 -0.00053
Tl3 0.00061 -0.00122 -0.00044
Tl4 0.00036 0.00125 -0.00120
Tl5 0.00020 -0.00003 0.00111
K1 0.00010 -0.00031 0.00071
K2 0.00023 0.00052 0.00048
K3 -0.00032 -0.00154 -0.00069
K4 0.00136 -0.00047 -0.00014
K5 -0.00004 0.00012 0.00002

Cl12 moved by 0.00006 -0.01500 -0.00002; energy -218873.534500
Rb1 -0.00403 -0.01267 -0.00311
Rb2 0.00097 -0.00009 -0.00008
Rb3 -0.00013 0.00034 -0.00028
Rb4 -0.00098 -0.00119 -0.00092
Rb5 0.00174 -0.00033 -0.00108
Rb6 0.00051 0.00033 -0.00095
Cs1 0.00024 -0.00017 0.00076
Cs2 0.00001 -0.00012 -0.00008
Cs3 -0.00042 -0.00112 -0.00014
Cs4 0.00060 -0.00008 0.00053
Cs5 -0.00016 0.00008 -0.00055
Cl1 -0.00037 0.00018 0.00085
Cl2 -0.00202 0.00619 0.00274
Cl3 -0.00116 0.00009 0.00028
Cl4 0.00019 -0.00025 0.00049
Cl5 -0.00032 -0.00074 0.00067
Cl6 0.00038 -0.00010 -0.00043
Cl7 -0.00034 0.00039 -0.00024
Cl8 0.00072 -0.00116 -0.00014
Cl9 -0.00073 -0.00091 -0.00026
Cl10 0.00056 -0.00140 0.00134
Cl11 -0.00020 0.00036 0.00014
Cl12 0.01511 0.03240 -0.01082
Cl13 0.00029 0.00066 0.00018
Cl14 -0.00034 -0.00021 0.00053
Cl15 -0.00069 -0.00066 -0.00109
Cl16 0.00006 0.00286 0.00263
Cl17 -0.00083 0.00007 -0.00039
Cl18 -0.00178 -0.00113 -0.00180
Au1 -0.01092 -0.01486 0.01358
Au2 0.00099 0.00026 0.00028
Au3 0.00032 -0.00024 0.00033
Au4 0.00047 -0.00010 -0.00070
Au5 0.00026 0.00097 -0.00011
Au6 0.00134 -0.00348 -0.00103
F1 -0.00083 0.00040 0.00068
F2 0.00020 -0.00163 0.00001
F3 0.00010 -0.00112 0.00100
F4 -0.00017 -0.00032 0.00015
F5 0.00049 -0.00058 0.00013
F6 0.00028 0.00069 -0.00013
F7 -0.00004 0.00003 -0.00101
F8 0.00049 0.00022 0.00134
F9 0.00074 -0.00096 0.00099
Tl1 -0.00015 -0.00096 -0.00138
Tl2 -0.00058 0.00071 -0.00052
Tl3 0.00053 -0.00024 -0.00067
Tl4 -0.00078 -0.00063 -0.00114
Tl5 -0.00002 -0.00013 -0.00008
K1 -0.00039 -0.00023 0.00008
K2 0.00008 0.00084 0.00029
K3 -0.00036 -0.00120 -0.00038
K4 0.00116 0.00004 -0.00046
K5 -0.00007 0.00095 -0.00007

Cl12 moved by -0.00527 -0.00657 0.01242; energy -218873.533635
Rb1 -0.00202 -0.00505 -0.00081
Rb2 0.00138 0.00024 -0.00050
Rb3 -0.00036 -0.00010 -0.00002
Rb4 0.00213 -0.00018 0.00337
Rb5 0.00077 0.00083 -0.00105
Rb6 0.00075 0.00097 -0.00122
Cs1 0.00104 0.00041 0.00154
Cs2 0.00017 -0.00030 -0.00089
Cs3 -0.00035 0.00031 0.00041
Cs4 0.00078 -0.00057 -0.00071
Cs5 -0.00031 -0.00070 -0.00009
Cl1 -0.00020 0.00010 0.00030
Cl2 -0.00858 0.00063 0.00860
Cl3 -0.00323 -0.00067 -0.00006
Cl4 0.00009 -0.00012 0.00068
Cl5 -0.00020 -0.00069 0.00111
Cl6 0.00032 0.00052 0.00031
Cl7 -0.00078 -0.00060 0.00082
Cl8 0.00056 -0.00026 -0.00015
Cl9 -0.00066 -0.00078 0.00014
Cl10 0.00134 -0.00218 0.00106
Cl11 -0.00037 0.00011 0.00026
Cl12 0.09432 0.02866 -0.12381
Cl13 0.00034 0.00058 0.00077
Cl14 -0.00050 -0.00007 0.00096
Cl15 0.00024 -0.00056 -0.00054
Cl16 -0.00372 0.00382 0.00147
Cl17 -0.00062 -0.00024 -0.00025
Cl18 0.00030 0.00178 -0.00039
Au1 -0.08223 -0.02759 0.11118
Au2 0.00089 0.00033 -0.00007
Au3 0.00050 -0.00004 -0.00007
Au4 0.00036 -0.00006 -0.00064
Au5 0.00023 0.00106 -0.00068
Au6 -0.00222 0.00373 0.00132
F1 -0.00079 0.00063 0.00124
F2 -0.00024 -0.00106 -0.00013
F3 0.00019 -0.00103 0.00144
F4 -0.00038 -0.00020 -0.00010
F5 0.00062 -0.00099 -0.00004
F6 0.00033 0.00056 0.00001
F7 -0.00139 0.00002 0.00083
F8 0.00019 0.00050 0.00125
F9 -0.00129 -0.00005 -0.00032
Tl1 0.00101 -0.00153 -0.00243
Tl2 -0.00083 0.00059 -0.00110
Tl3 0.00072 -0.00068 -0.00090
Tl4 0.00079 -0.00020 -0.00082
Tl5 -0.00044 0.00047 -0.00099
K1 -0.00045 -0.00003 0.00005
K2 0.00004 0.00082 0.00019
K3 -0.00010 -0.00157 -0.00046
K4 0.00172 -0.00006 -0.00017
K5 0.00017 0.00050 0.00006

Cl12 moved by 0.00527 0.00657 -0.01242; energy -218873.533686
Rb1 0.00127 0.00495 0.00043
Rb2 0.00047 0.00007 0.00052
Rb3 0.00004 -0.00057 -0.00057
Rb4 -0.00241 -0.00064 -0.00389
Rb5 0.00146 0.00066 -0.00163
Rb6 -0.00004 -0.00054 -0.00010
Cs1 -0.00088 0.00034 -0.00003
Cs2 -0.00033 -0.00047 0.00103
Cs3 -0.00026 -0.00030 -0.00017
Cs4 0.00055 0.00022 0.00024
Cs5 -0.00002 -0.00097 -0.00074
Cl1 0.00063 0.00106 0.00089
Cl2 0.00798 -0.00064 -0.00813
Cl3 0.00254 -0.00034 0.00018
Cl4 0.00004 -0.00043 0.00074
Cl5 -0.00039 -0.00061 0.00062
Cl6 0.00036 -0.00081 -0.00022
Cl7 0.00033 0.00098 -0.00176
Cl8 -0.00014 0.00035 0.00000
Cl9 -0.00063 -0.00104 0.00023
Cl10 -0.00083 0.00305 -0.00076
Cl11 0.00026 0.00037 -0.00003
Cl12 -0.08673 -0.02919 0.11551
Cl13 -0.00004 0.00037 -0.00026
Cl14 0.00040 0.00054 -0.00003
Cl15 -0.00060 -0.00111 -0.00029
Cl16 0.00037 0.00165 0.00383
Cl17 -0.00163 0.00041 -0.00114
Cl18 -0.00185 -0.00005 0.00002
Au1 0.07608 0.02667 -0.10262
Au2 0.00098 0.00045 -0.00004
Au3 0.00020 0.00025 0.00052
Au4 -0.00075 -0.00094 -0.00033
Au5 0.00030 0.00109 -0.00023
Au6 0.00077 -0.00363 -0.00074
F1 -0.00005 0.00082 -0.00118
F2 0.00031 -0.00136 0.00002
F3 -0.00006 -0.00139 -0.00034
F4 0.00056 0.00087 0.00027
F5 0.00024 0.00116 -0.00033
F6 0.00014 0.00114 -0.00052
F7 -0.00051 -0.00016 -0.00029
F8 0.00059 0.00049 0.00132
F9 0.00122 -0.00097 0.00119
Tl1 0.00023 -0.00101 -0.00171
Tl2 -0.00028 0.00075 0.00005
Tl3 0.00042 -0.00079 -0.00021
Tl4 -0.00127 0.00086 -0.00150
Tl5 0.00060 -0.00063 0.00203
K1 0.00016 -0.00051 0.00074
K2 0.00027 0.00053 0.00057
K3 -0.00059 -0.00117 -0.00061
K4 0.00079 -0.00037 -0.00044
K5 -0.00027 0.00056 -0.00011

Cl13 moved by 0.01500 -0.00001 0.00000; energy -218873.534525
Rb1 -0.00067 -0.00012 -0.00055
Rb2 0.00142 -0.00057 0.00076
Rb3 0.00013 -0.00057 0.00007
Rb4 0.00318 -0.00067 -0.00449
Rb5 0.00082 0.00112 -0.00154
Rb6 -0.00072 0.00027 -0.00073
Cs1 -0.00046 0.00053 0.00100
Cs2 -0.00213 -0.00032 0.00014
Cs3 -0.00063 -0.00031 0.00075
Cs4 0.00456 -0.00676 -0.00062
Cs5 -0.00048 -0.00099 -0.00120
Cl1 0.00048 0.00063 0.00095
Cl2 0.00139 0.00050 0.00097
Cl3 -0.00020 -0.00056 -0.00099
Cl4 0.00060 0.00034 0.00011
Cl5 -0.00076 -0.00061 0.00077
Cl6 0.00064 -0.00002 0.00011
Cl7 0.00051 0.00096 -0.00082
Cl8 0.00105 0.00007 -0.00016
Cl9 0.00030 -0.00034 0.00107
Cl10 -0.00066 -0.00003 0.00068
Cl11 0.00266 -0.00087 -0.00086
Cl12 0.00024 -0.00086 -0.00037
Cl13 -0.02843 -0.00097 0.00219
Cl14 0.00040 0.00062 0.00066
Cl15 -0.00016 -0.00074 -0.00034
Cl16 -0.00153 0.00259 0.00272
Cl17 -0.00315 -0.00121 -0.00103
Cl18 -0.00112 0.00098 -0.00019
Au1 0.00029 0.00008 0.00017
Au2 0.00050 -0.00016 0.00001
Au3 0.00048 -0.00033 0.00011
Au4 -0.00008 -0.00036 -0.00056
Au5 0.00043 0.00098 -0.00037
Au6 -0.00072 0.00032 0.00015
F1 0.00122 0.00096 -0.00212
F2 0.00017 -0.00115 0.00001
F3 0.00023 -0.00102 0.00085
F4 -0.00017 0.00173 -0.00137
F5 0.00220 -0.00050 0.00074
F6 0.00011 0.00083 -0.00054
F7 -0.00139 -0.00009 -0.00025
F8 -0.00109 0.00091 0.00300
F9 -0.00038 -0.00083 0.00011
Tl1 -0.00023 -0.00127 -0.00197
Tl2 -0.00041 0.00004 -0.00074
Tl3 0.00226 -0.00202 -0.00004
Tl4 -0.00026 0.00075 -0.00081
Tl5 0.00904 0.01180 0.00021
K1 0.00015 0.00101 0.00062
K2 0.00814 -0.00191 0.00532
K3 0.00039 -0.00201 -0.00142
K4 0.00161 -0.00023 -0.00030
K5 0.00022 0.00041 0.00014

Cl13 moved by -0.01500 0.00001 0.00000; energy -218873.534522
Rb1 -0.00010 0.00005 0.00025
Rb2 0.00044 0.00088 -0.00076
Rb3 -0.00045 -0.00011 -0.00066
Rb4 -0.00350 -0.00018 0.00382
Rb5 0.00142 0.00036 -0.00110
Rb6 0.00143 0.00017 -0.00060
Cs1 0.00063 0.00022 0.00051
Cs2 0.00196 -0.00044 -0.00001
Cs3 0.00000 0.00028 -0.00048
Cs4 -0.00324 0.00658 0.00015
Cs5 0.00015 -0.00068 0.00037
Cl1 -0.00005 0.00051 0.00025
Cl2 -0.00162 -0.00053 -0.00090
Cl3 -0.00056 -0.00045 0.00110
Cl4 -0.00047 -0.00088 0.00130
Cl5 0.00017 -0.00069 0.00095
Cl6 0.00003 -0.00025 -0.00001
Cl7 -0.00097 -0.00061 -0.00007
Cl8 -0.00061 0.00001 0.00000
Cl9 -0.00157 -0.00147 -0.00068
Cl10 0.00116 0.00091 -0.00039
Cl11 -0.00274 0.00133 0.00108
Cl12 0.00097 -0.00058 -0.00037
Cl13 0.02843 0.00240 -0.00197
Cl14 -0.00051 -0.00015 0.00028
Cl15 -0.00021 -0.00092 -0.00050
Cl16 -0.00183 0.00289 0.00257
Cl17 0.00090 0.00139 -0.00036
Cl18 -0.00041 0.00076 -0.00018
Au1 -0.00031 0.00000 0.00106
Au2 0.00136 0.00093 -0.00012
Au3 0.00022 0.00053 0.00033
Au4 -0.00031 -0.00063 -0.00040
Au5 0.00010 0.00116 -0.00054
Au6 -0.00076 -0.00020 0.00046
F1 -0.00210 0.00045 0.00222
F2 -0.00010 -0.00126 -0.00011
F3 -0.00010 -0.00139 0.00027
F4 0.00033 -0.00107 0.00153
F5 -0.00132 0.00064 -0.00111
F6 0.00036 0.00087 0.00004
F7 -0.00050 -0.00005 0.00079
F8 0.00185 0.00009 -0.00044
F9 0.00029 -0.00020 0.00075
Tl1 0.00148 -0.00128 -0.00218
Tl2 -0.00070 0.00130 -0.00031
Tl3 -0.00114 0.00057 -0.00102
Tl4 -0.00020 -0.00011 -0.00151
Tl5 -0.00897 -0.01233 0.00084
K1 -0.00044 -0.00154 0.00017
K2 -0.00741 0.00307 -0.00419
K3 -0.00106 -0.00073 0.00036
K4 0.00091 -0.00020 -0.00030
K5 -0.00032 0.00066 -0.00019

Cl13 moved by -0.00006 0.01500 0.00002; energy -218873.534463
Rb1 -0.00050 -0.00013 -0.00076
Rb2 0.00123 -0.00263 0.00075
Rb3 0.00018 -0.00101 -0.00048
Rb4 -0.00081 0.00058 0.00096
Rb5 0.00126 0.00052 -0.00098
Rb6 -0.00066 -0.00020 -0.00117
Cs1 -0.00006 0.00037 0.00048
Cs2 -0.00042 0.00060 0.00022
Cs3 -0.00056 0.00026 0.00128
Cs4 -0.00475 0.00978 -0.00047
Cs5 -0.00027 -0.00092 -0.00053
Cl1 0.00052 0.00065 0.00116
Cl2 0.00051 -0.00157 0.00127
Cl3 -0.00023 -0.00029 -0.00059
Cl4 0.00047 0.00000 0.00023
Cl5 -0.00002 0.00022 0.00088
Cl6 -0.00034 0.00079 0.00063
Cl7 0.00116 0.00224 -0.00134
Cl8 -0.00071 0.00005 0.00044
Cl9 0.00015 -0.00100 0.00094
Cl10 -0.00040 0.00047 0.00134
Cl11 -0.00062 -0.00037 0.00043
Cl12 0.00048 -0.00091 -0.00039
Cl13 -0.00086 -0.03683 0.00441
Cl14 0.00047 0.00229 0.00009
Cl15 -0.00011 -0.00060 -0.00030
Cl16 -0.00185 0.00240 0.00239
Cl17 -0.00292 0.00145 -0.00243
Cl18 -0.00127 0.00127 -0.00156
Au1 0.00026 0.00033 0.00034
Au2 0.00047 0.00022 -0.00015
Au3 0.00052 -0.00140 -0.00007
Au4 -0.00083 -0.00098 -0.00040
Au5 0.00018 0.00081 -0.00063
Au6 0.00003 0.00066 0.00059
F1 0.00088 -0.00366 -0.00417
F2 0.00015 -0.00089 -0.00041
F3 -0.00002 -0.00004 0.00085
F4 0.00012 -0.00115 0.00140
F5 0.00015 -0.00017 -0.00049
F6 0.00005 0.00143 -0.00025
F7 -0.00117 0.00152 0.00214
F8 0.00077 -0.00048 0.00174
F9 -0.00012 -0.00025 0.00086
Tl1 0.00038 -0.00162 -0.00151
Tl2 -0.00046 -0.00058 -0.00072
Tl3 0.00165 0.00287 -0.00110
Tl4 0.00038 -0.00006 -0.00191
Tl5 0.00985 0.02510 0.00110
K1 0.00103 -0.00149 -0.00002
K2 -0.00344 0.00389 -0.00216
K3 -0.00076 -0.00212 -0.00226
K4 0.00113 0.00027 0.00063
K5 -0.00021 0.00035 -0.00035

Cl13 moved by 0.00006 -0.01500 -0.00002; energy -218873.534446
Rb1 -0.00027 0.00006 0.00046
Rb2 0.00062 0.00295 -0.00076
Rb3 -0.00050 0.00034 -0.00010
Rb4 0.00043 -0.00141 -0.00146
Rb5 0.00098 0.00094 -0.00166
Rb6 0.00139 0.00064 -0.00015
Cs1 0.00024 0.00038 0.00102
Cs2 0.00026 -0.00136 -0.00008
Cs3 -0.00008 -0.00031 -0.00102
Cs4 0.00572 -0.00951 0.00000
Cs5 -0.00005 -0.00075 -0.00028
Cl1 -0.00010 0.00050 0.00003
Cl2 -0.00069 0.00159 -0.00119
Cl3 -0.00053 -0.00072 0.00072
Cl4 -0.00034 -0.00055 0.00118
Cl5 -0.00056 -0.00152 0.00085
Cl6 0.00101 -0.00107 -0.00054
Cl7 -0.00165 -0.00191 0.00046
Cl8 0.00116 0.00003 -0.00061
Cl9 -0.00143 -0.00083 -0.00056
Cl10 0.00092 0.00042 -0.00107
Cl11 0.00049 0.00086 -0.00019
Cl12 0.00072 -0.00053 -0.00035
Cl13 0.00235 0.03837 -0.00408
Cl14 -0.00058 -0.00183 0.00084
Cl15 -0.00024 -0.00106 -0.00054
Cl16 -0.00151 0.00307 0.00290
Cl17 0.00069 -0.00129 0.00106
Cl18 -0.00027 0.00047 0.00118
Au1 -0.00028 -0.00025 0.00088
Au2 0.00139 0.00056 0.00004
Au3 0.00018 0.00162 0.00051
Au4 0.00043 -0.00001 -0.00055
Au5 0.00035 0.00133 -0.00028
Au6 -0.00150 -0.00053 0.00003
F1 -0.00172 0.00516 0.00425
F2 -0.00009 -0.00152 0.00030
F3 0.00015 -0.00237 0.00027
F4 0.00005 0.00183 -0.00125
F5 0.00070 0.00033 0.00010
F6 0.00042 0.00027 -0.00026
F7 -0.00072 -0.00166 -0.00158
F8 0.00000 0.00146 0.00079
F9 0.00003 -0.00078 0.00000
Tl1 0.00088 -0.00093 -0.00264
Tl2 -0.00065 0.00192 -0.00033
Tl3 -0.00054 -0.00434 0.00002
Tl4 -0.00083 0.00071 -0.00043
Tl5 -0.01050 -0.02656 -0.00002
K1 -0.00132 0.00095 0.00080
K2 0.00381 -0.00252 0.00297
K3 0.00007 -0.00060 0.00118
K4 0.00139 -0.00071 -0.00122
K5 0.00011 0.00071 0.00031

Cl13 moved by -0.00527 -0.00657 0.01242; energy -218873.534497
Rb1 -0.00013 -0.00050 -0.00003
Rb2 0.00074 0.00157 -0.00063
Rb3 -0.00018 0.00017 -0.00103
Rb4 -0.00550 -0.00052 0.00952
Rb5 0.00100 0.00100 -0.00162
Rb6 0.00121 0.00014 -0.00040
Cs1 0.00029 -0.00005 0.00042
Cs2 0.00098 -0.00076 0.00068
Cs3 0.00026 0.00083 -0.00110
Cs4 0.00121 -0.00169 0.00094
Cs5 -0.00021 -0.00060 -0.00059
Cl1 0.00016 0.00090 0.00051
Cl2 -0.00005 0.00120 -0.00125
Cl3 -0.00094 -0.00064 0.00182
Cl4 -0.00063 -0.00100 0.00097
Cl5 -0.00025 -0.00108 0.00084
Cl6 0.00051 -0.00034 -0.00032
Cl7 -0.00107 -0.00094 0.00009
Cl8 -0.00162 0.00004 0.00058
Cl9 -0.00103 -0.00075 -0.00082
Cl10 0.00122 0.00115 -0.00067
Cl11 -0.00155 0.00122 -0.00032
Cl12 0.00093 -0.00052 0.00025
Cl13 0.01260 0.02139 -0.02180
Cl14 -0.00043 -0.00081 0.00052
Cl15 -0.00013 -0.00088 -0.00036
Cl16 -0.00130 0.00276 0.00292
Cl17 0.00017 -0.00118 0.00003
Cl18 -0.00012 -0.00008 0.00091
Au1 -0.00063 -0.00021 0.00088
Au2 0.00143 0.00063 0.00056
Au3 0.00024 0.00079 0.00034
Au4 -0.00020 -0.00063 -0.00048
Au5 0.00022 0.00123 -0.00043
Au6 -0.00151 -0.00020 0.00001
F1 -0.00298 0.00015 0.00203
F2 0.00007 -0.00177 0.00060
F3 0.00011 -0.00179 0.00022
F4 0.00015 -0.00169 0.00217
F5 0.00064 -0.00008 -0.00006
F6 0.00035 0.00067 0.00013
F7 -0.00089 -0.00019 -0.00051
F8 0.00154 0.00076 0.00230
F9 0.00012 0.00039 0.00088
Tl1 0.00093 -0.00079 -0.00241
Tl2 -0.00070 0.00153 -0.00036
Tl3 0.00055 0.00105 -0.00103
Tl4 -0.00001 -0.00068 -0.00129
Tl5 -0.00809 -0.01595 0.00348
K1 -0.00068 -0.00062 0.00079
K2 0.00348 -0.00152 0.00435
K3 -0.00096 -0.00201 -0.00015
K4 0.00103 0.00045 -0.00134
K5 -0.00034 0.00055 -0.00082

Cl13 moved by 0.00527 0.00657 -0.01242; energy -218873.534497
Rb1 -0.00064 0.00043 -0.00027
Rb2 0.00112 -0.00126 0.00065
Rb3 -0.00014 -0.00084 0.00044
Rb4 0.00552 -0.00039 -0.01074
Rb5 0.00124 0.00046 -0.00102
Rb6 -0.00049 0.00030 -0.00093
Cs1 -0.00012 0.00081 0.00108
Cs2 -0.00114 0.00000 -0.00053
Cs3 -0.00090 -0.00087 0.00137
Cs4 0.00013 0.00133 -0.00141
Cs5 -0.00012 -0.00107 -0.00023
Cl1 0.00027 0.00025 0.00068
Cl2 -0.00014 -0.00120 0.00135
Cl3 0.00019 -0.00036 -0.00173
Cl4 0.00077 0.00046 0.00045
Cl5 -0.00034 -0.00022 0.00088
Cl6 0.00017 0.00006 0.00041
Cl7 0.00060 0.00130 -0.00098
Cl8 0.00203 0.00004 -0.00073
Cl9 -0.00026 -0.00107 0.00119
Cl10 -0.00071 -0.00027 0.00095
Cl11 0.00144 -0.00075 0.00057
Cl12 0.00026 -0.00092 -0.00100
Cl13 -0.01232 -0.01981 0.02295
Cl14 0.00032 0.00127 0.00042
Cl15 -0.00024 -0.00078 -0.00048
Cl16 -0.00207 0.00271 0.00238
Cl17 -0.00241 0.00134 -0.00143
Cl18 -0.00142 0.00184 -0.00131
Au1 0.00063 0.00030 0.00034
Au2 0.00043 0.00014 -0.00068
Au3 0.00047 -0.00058 0.00010
Au4 -0.00019 -0.00036 -0.00049
Au5 0.00031 0.00092 -0.00048
Au6 0.00004 0.00033 0.00061
F1 0.00206 0.00124 -0.00195
F2 0.00000 -0.00064 -0.00071
F3 0.00002 -0.00062 0.00089
F4 0.00002 0.00234 -0.00201
F5 0.00021 0.00023 -0.00033
F6 0.00012 0.00103 -0.00064
F7 -0.00100 0.00005 0.00103
F8 -0.00075 0.00023 0.00025
F9 -0.00019 -0.00140 -0.00002
Tl1 0.00032 -0.00175 -0.00174
Tl2 -0.00041 -0.00019 -0.00070
Tl3 0.00054 -0.00246 0.00003
Tl4 -0.00045 0.00132 -0.00103
Tl5 0.00795 0.01524 -0.00253
K1 0.00040 0.00008 -0.00001
K2 -0.00309 0.00288 -0.00358
K3 0.00028 -0.00072 -0.00089
K4 0.00148 -0.00088 0.00074
K5 0.00023 0.00052 0.00076

Cl14 moved by 0.01500 -0.00001 0.00000; energy -218873.534105
Rb1 -0.00008 -0.00025 0.00078
Rb2 0.00142 0.00011 -0.00075
Rb3 -0.00123 0.00027 0.00006
Rb4 -0.00059 -0.00099 -0.00029
Rb5 0.00082 0.00083 -0.00113
Rb6 0.00169 -0.00078 -0.00066
Cs1 -0.00002 0.00039 0.00057
Cs2 0.00007 -0.00047 0.00026
Cs3 -0.00024 0.00020 0.00032
Cs4 0.00228 -0.00185 0.00060
Cs5 0.00064 -0.00079 -0.00093
Cl1 -0.00108 -0.00002 0.00096
Cl2 -0.00053 0.00013 0.00002
Cl3 -0.00035 -0.00036 0.00019
Cl4 0.00083 -0.00024 0.00098
Cl5 0.00223 -0.00142 0.00287
Cl6 0.00035 0.00083 -0.00054
Cl7 -0.00032 -0.00145 -0.00179
Cl8 0.00018 -0.00007 -0.00065
Cl9 -0.00052 -0.00084 0.00001
Cl10 0.00370 0.01123 -0.00487
Cl11 0.00056 0.00010 0.00020
Cl12 0.00055 -0.00044 -0.00078
Cl13 0.00060 0.00099 0.00028
Cl14 -0.08458 -0.06727 0.03754
Cl15 0.00000 -0.00079 -0.00025
Cl16 -0.00210 0.00293 0.00300
Cl17 -0.00077 0.00010 -0.00038
Cl18 -0.00063 0.00012 -0.00056
Au1 0.00016 -0.00019 0.00063
Au2 0.00100 0.00046 -0.00010
Au3 0.00081 0.00047 -0.00092
Au4 0.07499 0.06049 -0.03197
Au5 0.00033 0.00093 -0.00167
Au6 -0.00025 0.00015 0.00054
F1 -0.00105 0.00109 0.00078
F2 0.00097 -0.00023 0.00134
F3 0.00070 -0.00146 0.00035
F4 0.00035 0.00013 0.00015
F5 0.00049 0.00003 -0.00021
F6 0.00120 0.00067 0.00003
F7 -0.00070 -0.00016 0.00027
F8 0.00053 0.00048 0.00154
F9 0.00007 -0.00053 0.00050
Tl1 0.00012 -0.00210 -0.00253
Tl2 -0.00167 0.00082 -0.00035
Tl3 0.00043 -0.00076 -0.00077
Tl4 -0.00027 0.00020 -0.00081
Tl5 0.00064 -0.00029 0.00007
K1 -0.00128 -0.00015 -0.00007
K2 -0.00009 0.00058 0.00030
K3 -0.00053 -0.00131 -0.00065
K4 0.00107 -0.00032 -0.00072
K5 -0.00086 0.00082 -0.00086

Cl14 moved by -0.01500 0.00001 0.00000; energy -218873.534119
Rb1 -0.00068 0.00019 -0.00109
Rb2 0.00045 0.00020 0.00079
Rb3 0.00093 -0.00095 -0.00065
Rb4 0.00024 0.00014 -0.00023
Rb5 0.00142 0.00063 -0.00151
Rb6 -0.00106 0.00132 -0.00066
Cs1 0.00020 0.00036 0.00094
Cs2 -0.00024 -0.00029 -0.00013
Cs3 -0.00039 -0.00025 -0.00006
Cs4 -0.00095 0.00147 -0.00107
Cs5 -0.00098 -0.00089 0.00010
Cl1 0.00153 0.00117 0.00025
Cl2 0.00034 -0.00015 0.00006
Cl3 -0.00041 -0.00065 -0.00008
Cl4 -0.00070 -0.00030 0.00043
Cl5 -0.00279 0.00011 -0.00113
Cl6 0.00033 -0.00112 0.00065
Cl7 -0.00014 0.00182 0.00091
Cl8 0.00025 0.00015 0.00050
Cl9 -0.00077 -0.00098 0.00037
Cl10 -0.00309 -0.01009 0.00501
Cl11 -0.00067 0.00038 0.00004
Cl12 0.00065 -0.00101 0.00004
Cl13 -0.00031 -0.00005 0.00024
Cl14 0.08196 0.06383 -0.03472
Cl15 -0.00036 -0.00087 -0.00058
Cl16 -0.00125 0.00255 0.00229
Cl17 -0.00148 0.00007 -0.00102
Cl18 -0.00090 0.00161 0.00018
Au1 -0.00017 0.00028 0.00059
Au2 0.00087 0.00031 -0.00001
Au3 -0.00010 -0.00027 0.00137
Au4 -0.07295 -0.05788 0.02918
Au5 0.00020 0.00122 0.00077
Au6 -0.00122 -0.00003 0.00007
F1 0.00021 0.00035 -0.00072
F2 -0.00093 -0.00220 -0.00148
F3 -0.00057 -0.00094 0.00077
F4 -0.00019 0.00053 0.00001
F5 0.00038 0.00013 -0.00017
F6 -0.00074 0.00103 -0.00055
F7 -0.00119 0.00002 0.00027
F8 0.00025 0.00052 0.00102
F9 -0.00015 -0.00049 0.00037
Tl1 0.00114 -0.00044 -0.00161
Tl2 0.00055 0.00051 -0.00071
Tl3 0.00072 -0.00070 -0.00035
Tl4 -0.00019 0.00044 -0.00152
Tl5 -0.00047 0.00016 0.00096
K1 0.00101 -0.00038 0.00086
K2 0.00040 0.00078 0.00046
K3 -0.00016 -0.00143 -0.00042
K4 0.00145 -0.00011 0.00013
K5 0.00077 0.00023 0.00082

Cl14 moved by -0.00006 0.01500 0.00002; energy -218873.534083
Rb1 -0.00043 -0.00031 0.00090
Rb2 0.00100 0.00102 -0.00014
Rb3 -0.00047 0.00057 -0.00027
Rb4 -0.00024 -0.00125 -0.00023
Rb5 0.00110 0.00082 -0.00155
Rb6 -0.00085 0.00292 -0.00112
Cs1 0.00017 -0.00027 0.00089
Cs2 -0.00001 -0.00079 0.00013
Cs3 -0.00016 0.00006 -0.00022
Cs4 -0.00021 0.00217 -0.00110
Cs5 0.00003 0.00004 -0.00089
Cl1 -0.00191 0.00178 -0.00255
Cl2 -0.00019 0.00059 -0.00016
Cl3 -0.00038 -0.00029 0.00012
Cl4 0.00084 -0.00029 0.00082
Cl5 0.00013 -0.00129 0.00141
Cl6 0.00062 0.00032 -0.00069
Cl7 -0.00095 0.00001 0.00118
Cl8 0.00026 -0.00017 -0.00052
Cl9 -0.00057 -0.00081 -0.00007
Cl10 0.00900 0.00315 -0.00411
Cl11 -0.00011 0.00084 0.00029
Cl12 0.00051 -0.00028 -0.00054
Cl13 0.00054 0.00252 0.00026
Cl14 -0.06724 -0.08812 0.03859
Cl15 -0.00013 -0.00070 -0.00067
Cl16 -0.00189 0.00310 0.00312
Cl17 -0.00072 -0.00009 -0.00023
Cl18 -0.00139 0.00151 0.00039
Au1 0.00005 -0.00029 0.00081
Au2 0.00109 0.00032 0.00003
Au3 0.00044 0.00044 0.00027
Au4 0.06349 0.07531 -0.03263
Au5 0.00043 0.00094 -0.00059
Au6 -0.00071 -0.00041 0.00030
F1 -0.00106 0.00149 0.00120
F2 0.00095 -0.00138 0.00132
F3 -0.00002 -0.00227 0.00084
F4 0.00022 0.00024 -0.00004
F5 0.00041 0.00014 0.00000
F6 0.00039 -0.00001 0.00021
F7 -0.00074 -0.00039 -0.00092
F8 0.00043 0.00033 0.00133
F9 -0.00034 -0.00042 0.00010
Tl1 -0.00063 -0.00143 -0.00281
Tl2 -0.00107 0.00207 -0.00081
Tl3 0.00037 -0.00107 -0.00060
Tl4 -0.00040 0.00014 -0.00031
Tl5 0.00022 -0.00079 0.00007
K1 -0.00069 0.00008 -0.00022
K2 0.00004 0.00050 0.00022
K3 -0.00016 -0.00137 -0.00001
K4 0.00105 -0.00023 -0.00076
K5 -0.00008 0.00132 -0.00006

Cl14 moved by 0.00006 -0.01500 -0.00002; energy -218873.534090
Rb1 -0.00034 0.00024 -0.00121
Rb2 0.00086 -0.00072 0.00018
Rb3 0.00017 -0.00126 -0.00032
Rb4 -0.00011 0.00040 -0.00029
Rb5 0.00114 0.00065 -0.00109
Rb6 0.00141 -0.00235 -0.00020
Cs1 0.00001 0.00103 0.00062
Cs2 -0.00015 0.00004 0.00001
Cs3 -0.00048 -0.00010 0.00050
Cs4 0.00162 -0.00267 0.00071
Cs5 -0.00036 -0.00173 0.00007
Cl1 0.00235 -0.00063 0.00374
Cl2 0.00000 -0.00061 0.00025
Cl3 -0.00039 -0.00072 -0.00002
Cl4 -0.00073 -0.00025 0.00060
Cl5 -0.00074 -0.00001 0.00030
Cl6 0.00005 -0.00060 0.00080
Cl7 0.00047 0.00033 -0.00205
Cl8 0.00016 0.00025 0.00037
Cl9 -0.00071 -0.00101 0.00045
Cl10 -0.00824 -0.00222 0.00428
Cl11 0.00000 -0.00037 -0.00005
Cl12 0.00069 -0.00117 -0.00020
Cl13 -0.00024 -0.00160 0.00026
Cl14 0.06328 0.08582 -0.03568
Cl15 -0.00023 -0.00097 -0.00018
Cl16 -0.00146 0.00237 0.00216
Cl17 -0.00153 0.00025 -0.00117
Cl18 -0.00013 0.00022 -0.00078
Au1 -0.00007 0.00038 0.00042
Au2 0.00078 0.00045 -0.00015
Au3 0.00027 -0.00023 0.00015
Au4 -0.06022 -0.07352 0.02973
Au5 0.00010 0.00120 -0.00030
Au6 -0.00077 0.00054 0.00031
F1 0.00021 -0.00006 -0.00114
F2 -0.00089 -0.00101 -0.00146
F3 0.00015 -0.00013 0.00028
F4 -0.00006 0.00042 0.00021
F5 0.00046 0.00001 -0.00038
F6 0.00008 0.00171 -0.00072
F7 -0.00115 0.00026 0.00147
F8 0.00035 0.00067 0.00123
F9 0.00026 -0.00060 0.00077
Tl1 0.00189 -0.00114 -0.00132
Tl2 -0.00004 -0.00075 -0.00024
Tl3 0.00077 -0.00038 -0.00052
Tl4 -0.00005 0.00050 -0.00202
Tl5 -0.00004 0.00067 0.00097
K1 0.00041 -0.00061 0.00101
K2 0.00027 0.00085 0.00054
K3 -0.00053 -0.00137 -0.00106
K4 0.00147 -0.00020 0.00017
K5 -0.00003 -0.00026 0.00000

Cl14 moved by -0.00527 -0.00657 0.01242; energy -218873.533863
Rb1 -0.00014 0.00061 -0.00175
Rb2 0.00001 -0.00050 -0.00017
Rb3 0.00079 -0.00122 -0.00041
Rb4 0.00013 0.00039 -0.00026
Rb5 0.00157 0.00037 -0.00155
Rb6 0.00019 -0.00060 0.00045
Cs1 -0.00011 0.00094 0.00069
Cs2 -0.00005 -0.00009 -0.00012
Cs3 -0.00033 -0.00046 -0.00011
Cs4 0.00096 -0.00171 0.00094
Cs5 -0.00027 -0.00166 -0.00013
Cl1 0.00308 -0.00150 0.00391
Cl2 0.00010 -0.00038 -0.00002
Cl3 -0.00033 -0.00066 0.00034
Cl4 -0.00073 -0.00032 0.00040
Cl5 -0.00116 0.00001 -0.00035
Cl6 -0.00008 -0.00196 0.00096
Cl7 -0.00079 0.00367 0.00156
Cl8 -0.00015 0.00011 0.00076
Cl9 -0.00078 -0.00109 0.00056
Cl10 -0.00873 -0.00873 0.00032
Cl11 -0.00034 -0.00006 -0.00011
Cl12 0.00049 -0.00107 0.00025
Cl13 -0.00003 -0.00093 0.00021
Cl14 0.08516 0.08965 -0.05636
Cl15 -0.00035 -0.00101 -0.00013
Cl16 -0.00131 0.00254 0.00219
Cl17 -0.00131 0.00039 -0.00105
Cl18 -0.00087 0.00128 -0.00032
Au1 -0.00002 0.00041 0.00044
Au2 0.00083 0.00038 -0.00005
Au3 -0.00106 -0.00080 0.00275
Au4 -0.07673 -0.07672 0.04603
Au5 0.00010 0.00121 0.00001
Au6 -0.00093 0.00011 0.00018
F1 0.00027 0.00034 -0.00087
F2 0.00017 -0.00034 -0.00135
F3 -0.00037 -0.00047 0.00027
F4 0.00000 0.00050 0.00036
F5 0.00007 0.00056 0.00039
F6 -0.00026 0.00164 -0.00111
F7 -0.00105 -0.00016 0.00136
F8 0.00073 0.00059 0.00148
F9 0.00058 -0.00080 0.00086
Tl1 0.00150 -0.00112 -0.00029
Tl2 0.00033 -0.00033 0.00015
Tl3 0.00067 -0.00051 -0.00072
Tl4 -0.00032 0.00075 -0.00230
Tl5 -0.00036 0.00027 0.00125
K1 0.00077 -0.00066 0.00122
K2 0.00022 0.00077 0.00026
K3 -0.00062 -0.00121 -0.00114
K4 0.00123 -0.00036 -0.00005
K5 -0.00034 0.00003 0.00015

Cl14 moved by 0.00527 0.00657 -0.01242; energy -218873.533826
Rb1 -0.00062 -0.00067 0.00142
Rb2 0.00185 0.00081 0.00020
Rb3 -0.00109 0.00054 -0.00018
Rb4 -0.00048 -0.00124 -0.00026
Rb5 0.00068 0.00110 -0.00110
Rb6 0.00051 0.00104 -0.00176
Cs1 0.00028 -0.00018 0.00081
Cs2 -0.00012 -0.00066 0.00026
Cs3 -0.00030 0.00042 0.00038
Cs4 0.00041 0.00129 -0.00138
Cs5 -0.00008 -0.00003 -0.00078
Cl1 -0.00266 0.00267 -0.00273
Cl2 -0.00030 0.00036 0.00010
Cl3 -0.00043 -0.00035 -0.00024
Cl4 0.00085 -0.00022 0.00102
Cl5 0.00056 -0.00131 0.00205
Cl6 0.00073 0.00162 -0.00083
Cl7 0.00031 -0.00322 -0.00240
Cl8 0.00057 -0.00003 -0.00091
Cl9 -0.00051 -0.00074 -0.00019
Cl10 0.00957 0.00990 -0.00006
Cl11 0.00024 0.00053 0.00034
Cl12 0.00071 -0.00037 -0.00098
Cl13 0.00032 0.00186 0.00032
Cl14 -0.09068 -0.09461 0.05903
Cl15 -0.00002 -0.00065 -0.00071
Cl16 -0.00205 0.00294 0.00309
Cl17 -0.00094 -0.00022 -0.00035
Cl18 -0.00067 0.00047 -0.00005
Au1 0.00002 -0.00033 0.00078
Au2 0.00104 0.00039 -0.00005
Au3 0.00171 0.00098 -0.00220
Au4 0.08149 0.08092 -0.04887
Au5 0.00043 0.00093 -0.00090
Au6 -0.00055 0.00002 0.00043
F1 -0.00112 0.00110 0.00093
F2 -0.00009 -0.00204 0.00125
F3 0.00050 -0.00194 0.00084
F4 0.00017 0.00016 -0.00019
F5 0.00079 -0.00040 -0.00077
F6 0.00073 0.00007 0.00059
F7 -0.00084 0.00002 -0.00082
F8 0.00005 0.00041 0.00109
F9 -0.00065 -0.00023 0.00001
Tl1 -0.00024 -0.00145 -0.00382
Tl2 -0.00144 0.00164 -0.00119
Tl3 0.00047 -0.00095 -0.00039
Tl4 -0.00014 -0.00010 -0.00003
Tl5 0.00054 -0.00040 -0.00021
K1 -0.00105 0.00013 -0.00043
K2 0.00009 0.00059 0.00050
K3 -0.00007 -0.00152 0.00007
K4 0.00129 -0.00007 -0.00055
K5 0.00023 0.00104 -0.00021

Cl15 moved by 0.01500 -0.00001 0.00000; energy -218873.534324
Rb1 0.00726 -0.00593 0.00352
Rb2 -0.00023 0.00067 -0.00022
Rb3 -0.00015 -0.00036 -0.00077
Rb4 -0.00046 -0.00044 -0.00036
Rb5 0.00306 0.00515 -0.00192
Rb6 0.00046 0.00015 -0.00048
Cs1 0.00280 0.00021 -0.00198
Cs2 -0.00014 -0.00037 0.00023
Cs3 -0.00064 -0.00017 0.00003
Cs4 0.00013 -0.00051 -0.00048
Cs5 0.00004 -0.00080 -0.00052
Cl1 -0.00053 0.00020 0.00088
Cl2 -0.00027 -0.00008 0.00022
Cl3 0.00008 -0.00066 -0.00010
Cl4 -0.00006 -0.00024 0.00058
Cl5 -0.00202 -0.00125 0.01134
Cl6 0.00065 -0.00034 -0.00019
Cl7 0.00004 0.00032 -0.00057
Cl8 0.00078 -0.00049 -0.00010
Cl9 -0.00117 -0.00153 -0.00062
Cl10 0.00042 0.00029 0.00047
Cl11 0.00003 0.00020 -0.00029
Cl12 0.00182 -0.00019 0.00093
Cl13 0.00018 0.00054 0.00037
Cl14 0.00013 0.00029 0.00038
Cl15 -0.05485 -0.00046 -0.06838
Cl16 -0.00209 0.00283 0.00271
Cl17 -0.00110 -0.00080 -0.00060
Cl18 -0.00059 0.00108 -0.00001
Au1 0.00031 0.00009 0.00013
Au2 0.00095 0.00036 0.00041
Au3 0.00015 0.00001 0.00051
Au4 -0.00017 -0.00053 -0.00060
Au5 0.03923 -0.00104 0.05687
Au6 -0.00078 -0.00022 0.00022
F1 -0.00020 0.00090 0.00008
F2 -0.00010 -0.00112 -0.00010
F3 -0.00038 -0.00150 0.00002
F4 0.00014 0.00045 0.00016
F5 0.00045 0.00105 -0.00022
F6 -0.00015 0.00104 -0.00053
F7 0.00130 0.00053 0.00008
F8 0.00028 0.00101 0.00120
F9 0.00064 -0.00046 0.00024
Tl1 0.00076 -0.00134 -0.00206
Tl2 0.00041 0.00058 -0.00001
Tl3 0.00018 -0.00092 -0.00056
Tl4 -0.00171 0.00042 -0.00081
Tl5 -0.00018 0.00002 0.00035
K1 0.00015 0.00007 0.00035
K2 0.00043 0.00066 0.00043
K3 0.00332 0.00242 -0.00029
K4 0.00133 -0.00013 -0.00016
K5 0.00007 0.00038 0.00016

Cl15 moved by -0.01500 0.00001 0.00000; energy -218873.534331
Rb1 -0.00774 0.00557 -0.00362
Rb2 0.00208 -0.00036 0.00024
Rb3 -0.00017 -0.00032 0.00017
Rb4 0.00010 -0.00042 -0.00016
Rb5 -0.00084 -0.00362 -0.00073
Rb6 0.00026 0.00030 -0.00086
Cs1 -0.00266 0.00055 0.00360
Cs2 -0.00002 -0.00039 -0.00009
Cs3 0.00001 0.00013 0.00023
Cs4 0.00120 0.00016 0.00000
Cs5 -0.00037 -0.00087 -0.00030
Cl1 0.00094 0.00095 0.00031
Cl2 0.00007 0.00007 -0.00013
Cl3 -0.00083 -0.00035 0.00021
Cl4 0.00019 -0.00031 0.00084
Cl5 0.00143 -0.00003 -0.00976
Cl6 0.00003 0.00006 0.00028
Cl7 -0.00051 0.00003 -0.00032
Cl8 -0.00035 0.00056 -0.00006
Cl9 -0.00013 -0.00027 0.00099
Cl10 0.00008 0.00059 -0.00017
Cl11 -0.00014 0.00028 0.00052
Cl12 -0.00058 -0.00123 -0.00164
Cl13 0.00013 0.00041 0.00015
Cl14 -0.00023 0.00018 0.00056
Cl15 0.05416 -0.00083 0.06883
Cl16 -0.00128 0.00264 0.00258
Cl17 -0.00114 0.00096 -0.00080
Cl18 -0.00094 0.00066 -0.00037
Au1 -0.00032 -0.00001 0.00110
Au2 0.00092 0.00041 -0.00052
Au3 0.00055 0.00020 -0.00007
Au4 -0.00022 -0.00046 -0.00037
Au5 -0.03852 0.00320 -0.05924
Au6 -0.00070 0.00034 0.00040
F1 -0.00066 0.00055 -0.00002
F2 0.00017 -0.00129 0.00000
F3 0.00050 -0.00093 0.00110
F4 0.00003 0.00021 0.00001
F5 0.00042 -0.00089 -0.00016
F6 0.00063 0.00065 0.00003
F7 -0.00319 -0.00068 0.00044
F8 0.00049 -0.00002 0.00136
F9 -0.00072 -0.00056 0.00063
Tl1 0.00050 -0.00121 -0.00210
Tl2 -0.00152 0.00076 -0.00103
Tl3 0.00096 -0.00054 -0.00056
Tl4 0.00125 0.00023 -0.00151
Tl5 0.00035 -0.00017 0.00067
K1 -0.00044 -0.00059 0.00043
K2 -0.00013 0.00069 0.00033
K3 -0.00411 -0.00536 -0.00077
K4 0.00119 -0.00030 -0.00043
K5 -0.00018 0.00069 -0.00022

Cl15 moved by -0.00006 0.01500 0.00002; energy -218873.534453
Rb1 -0.00647 0.00458 -0.00285
Rb2 0.00136 0.00042 0.00010
Rb3 -0.00021 -0.00044 -0.00013
Rb4 -0.00024 -0.00042 -0.00036
Rb5 0.00647 0.01280 -0.00362
Rb6 0.00017 0.00022 -0.00028
Cs1 -0.00011 0.00089 0.00107
Cs2 -0.00001 -0.00078 0.00009
Cs3 -0.00058 -0.00029 0.00006
Cs4 0.00062 -0.00009 -0.00057
Cs5 -0.00003 -0.00149 -0.00045
Cl1 0.00015 0.00165 -0.00162
Cl2 -0.00019 -0.00003 0.00004
Cl3 -0.00053 -0.00069 0.00019
Cl4 0.00006 -0.00043 0.00100
Cl5 -0.00153 -0.00732 -0.00104
Cl6 0.00027 -0.00035 0.00018
Cl7 -0.00004 -0.00002 -0.00058
Cl8 0.00011 0.00040 -0.00009
Cl9 -0.00141 0.00275 0.00280
Cl10 0.00017 0.00037 -0.00003
Cl11 -0.00005 0.00043 0.00010
Cl12 0.00096 -0.00089 0.00002
Cl13 0.00024 0.00071 0.00036
Cl14 -0.00002 0.00037 0.00034
Cl15 -0.00029 -0.03696 0.00827
Cl16 -0.00141 0.00378 0.00406
Cl17 -0.00183 0.00100 -0.00116
Cl18 -0.00066 0.00085 -0.00016
Au1 0.00000 0.00016 0.00046
Au2 0.00057 0.00099 -0.00064
Au3 0.00032 0.00048 0.00027
Au4 -0.00012 -0.00062 -0.00037
Au5 -0.00091 0.01302 -0.00328
Au6 -0.00121 0.00009 0.00019
F1 -0.00038 0.00110 0.00017
F2 -0.00003 -0.00094 -0.00005
F3 0.00054 -0.00163 -0.00064
F4 0.00012 0.00057 0.00000
F5 0.00054 0.00216 -0.00018
F6 0.00031 0.00081 -0.00048
F7 -0.00039 -0.00053 0.00055
F8 0.00047 0.00145 0.00121
F9 0.00053 -0.00072 0.00005
Tl1 0.00082 -0.00141 -0.00239
Tl2 -0.00073 0.00150 -0.00014
Tl3 0.00037 -0.00112 -0.00060
Tl4 -0.00052 0.00060 -0.00117
Tl5 0.00029 -0.00035 0.00066
K1 -0.00005 -0.00036 0.00088
K2 0.00017 -0.00011 0.00039
K3 0.00307 0.00430 -0.00047
K4 0.00148 -0.00065 -0.00047
K5 -0.00021 0.00021 0.00028

Cl15 moved by 0.00006 -0.01500 -0.00002; energy -218873.534479
Rb1 0.00589 -0.00472 0.00265
Rb2 0.00049 -0.00010 -0.00009
Rb3 -0.00011 -0.00023 -0.00046
Rb4 -0.00011 -0.00044 -0.00016
Rb5 -0.00390 -0.01067 0.00084
Rb6 0.00055 0.00023 -0.00105
Cs1 0.00031 -0.00014 0.00042
Cs2 -0.00015 0.00001 0.00005
Cs3 -0.00006 0.00025 0.00021
Cs4 0.00071 -0.00027 0.00009
Cs5 -0.00030 -0.00018 -0.00038
Cl1 0.00027 -0.00051 0.00285
Cl2 -0.00001 0.00002 0.00004
Cl3 -0.00023 -0.00032 -0.00008
Cl4 0.00008 -0.00011 0.00042
Cl5 0.00092 0.00602 0.00277
Cl6 0.00040 0.00008 -0.00008
Cl7 -0.00043 0.00036 -0.00031
Cl8 0.00032 -0.00032 -0.00007
Cl9 0.00015 -0.00468 -0.00251
Cl10 0.00033 0.00051 0.00032
Cl11 -0.00006 0.00005 0.00013
Cl12 0.00025 -0.00055 -0.00077
Cl13 0.00006 0.00025 0.00016
Cl14 -0.00009 0.00010 0.00060
Cl15 -0.00085 0.03520 -0.00996
Cl16 -0.00195 0.00172 0.00126
Cl17 -0.00042 -0.00083 -0.00024
Cl18 -0.00087 0.00089 -0.00021
Au1 -0.00001 -0.00008 0.00077
Au2 0.00130 -0.00022 0.00054
Au3 0.00038 -0.00027 0.00017
Au4 -0.00027 -0.00038 -0.00060
Au5 0.00194 -0.01098 0.00332
Au6 -0.00026 0.00004 0.00042
F1 -0.00047 0.00035 -0.00010
F2 0.00009 -0.00147 -0.00005
F3 -0.00041 -0.00080 0.00174
F4 0.00005 0.00008 0.00017
F5 0.00033 -0.00198 -0.00020
F6 0.00016 0.00088 -0.00002
F7 -0.00149 0.00040 -0.00002
F8 0.00031 -0.00046 0.00135
F9 -0.00061 -0.00030 0.00082
Tl1 0.00044 -0.00114 -0.00177
Tl2 -0.00040 -0.00015 -0.00090
Tl3 0.00077 -0.00034 -0.00051
Tl4 0.00007 0.00004 -0.00115
Tl5 -0.00012 0.00020 0.00037
K1 -0.00024 -0.00016 -0.00010
K2 0.00014 0.00147 0.00038
K3 -0.00403 -0.00736 -0.00060
K4 0.00104 0.00023 -0.00013
K5 0.00011 0.00086 -0.00034

Cl15 moved by -0.00527 -0.00657 0.01242; energy -218873.534053
Rb1 0.00170 -0.00142 0.00096
Rb2 0.00071 0.00012 0.00078
Rb3 -0.00010 -0.00024 -0.00118
Rb4 -0.00017 -0.00064 -0.00053
Rb5 -0.00277 -0.00839 0.00088
Rb6 0.00077 0.00087 -0.00157
Cs1 -0.00225 0.00030 0.00393
Cs2 0.00005 -0.00036 -0.00003
Cs3 -0.00018 -0.00002 0.00027
Cs4 0.00044 -0.00066 0.00004
Cs5 -0.00037 -0.00034 -0.00025
Cl1 0.00048 -0.00243 0.00413
Cl2 0.00010 0.00000 0.00048
Cl3 -0.00076 -0.00006 -0.00028
Cl4 0.00006 0.00010 0.00085
Cl5 0.00629 0.00222 0.00636
Cl6 0.00024 0.00013 -0.00024
Cl7 -0.00040 0.00008 -0.00046
Cl8 0.00040 -0.00036 -0.00006
Cl9 -0.00070 -0.00011 -0.00072
Cl10 0.00035 0.00018 0.00043
Cl11 -0.00046 0.00011 0.00107
Cl12 0.00128 -0.00027 -0.00030
Cl13 0.00017 0.00045 0.00032
Cl14 0.00000 -0.00005 0.00080
Cl15 -0.03651 0.02247 -0.11345
Cl16 -0.00144 0.00363 0.00326
Cl17 -0.00051 -0.00088 -0.00080
Cl18 -0.00042 0.00116 0.00004
Au1 -0.00021 -0.00002 0.00038
Au2 0.00082 0.00035 0.00048
Au3 0.00048 -0.00003 0.00012
Au4 -0.00021 -0.00036 -0.00070
Au5 0.03807 -0.00780 0.09499
Au6 -0.00123 -0.00018 0.00019
F1 -0.00049 0.00040 -0.00015
F2 -0.00010 -0.00129 0.00042
F3 -0.00078 -0.00203 0.00149
F4 -0.00004 0.00025 0.00035
F5 0.00036 -0.00117 -0.00036
F6 0.00058 -0.00013 0.00091
F7 -0.00104 0.00036 -0.00091
F8 0.00034 -0.00030 0.00120
F9 -0.00123 -0.00093 0.00050
Tl1 0.00092 -0.00157 -0.00282
Tl2 -0.00225 0.00102 0.00029
Tl3 0.00078 -0.00040 -0.00048
Tl4 0.00056 0.00021 -0.00067
Tl5 -0.00020 0.00028 0.00029
K1 -0.00020 0.00052 -0.00008
K2 0.00004 0.00096 0.00042
K3 -0.00262 -0.00456 0.00021
K4 0.00129 -0.00025 -0.00021
K5 0.00035 0.00113 -0.00061

Cl15 moved by 0.00527 0.00657 -0.01242; energy -218873.534041
Rb1 -0.00247 0.00137 -0.00127
Rb2 0.00113 0.00020 -0.00077
Rb3 -0.00022 -0.00043 0.00060
Rb4 -0.00018 -0.00022 0.00001
Rb5 0.00515 0.01024 -0.00350
Rb6 -0.00005 -0.00042 0.00023
Cs1 0.00228 0.00048 -0.00221
Cs2 -0.00022 -0.00041 0.00017
Cs3 -0.00046 -0.00002 0.00000
Cs4 0.00089 0.00031 -0.00052
Cs5 0.00003 -0.00133 -0.00056
Cl1 -0.00006 0.00349 -0.00284
Cl2 -0.00029 -0.00001 -0.00039
Cl3 -0.00001 -0.00094 0.00039
Cl4 0.00007 -0.00064 0.00057
Cl5 -0.00712 -0.00357 -0.00478
Cl6 0.00043 -0.00041 0.00033
Cl7 -0.00007 0.00027 -0.00043
Cl8 0.00003 0.00044 -0.00010
Cl9 -0.00059 -0.00168 0.00109
Cl10 0.00015 0.00070 -0.00015
Cl11 0.00035 0.00037 -0.00081
Cl12 -0.00008 -0.00117 -0.00046
Cl13 0.00013 0.00050 0.00021
Cl14 -0.00011 0.00051 0.00014
Cl15 0.03893 -0.02395 0.11623
Cl16 -0.00193 0.00185 0.00203
Cl17 -0.00173 0.00104 -0.00059
Cl18 -0.00111 0.00058 -0.00042
Au1 0.00019 0.00010 0.00085
Au2 0.00104 0.00042 -0.00060
Au3 0.00022 0.00024 0.00032
Au4 -0.00018 -0.00063 -0.00028
Au5 -0.03996 0.00960 -0.09957
Au6 -0.00024 0.00030 0.00042
F1 -0.00037 0.00104 0.00022
F2 0.00017 -0.00113 -0.00052
F3 0.00091 -0.00039 -0.00038
F4 0.00021 0.00041 -0.00018
F5 0.00051 0.00133 -0.00003
F6 -0.00011 0.00182 -0.00141
F7 -0.00084 -0.00049 0.00143
F8 0.00044 0.00129 0.00136
F9 0.00113 -0.00010 0.00036
Tl1 0.00034 -0.00097 -0.00134
Tl2 0.00118 0.00033 -0.00140
Tl3 0.00037 -0.00105 -0.00063
Tl4 -0.00101 0.00043 -0.00164
Tl5 0.00037 -0.00043 0.00072
K1 -0.00009 -0.00104 0.00086
K2 0.00026 0.00039 0.00034
K3 0.00183 0.00167 -0.00130
K4 0.00123 -0.00017 -0.00039
K5 -0.00045 -0.00006 0.00055

Cl16 moved by 0.01500 -0.00001 0.00000; energy -218873.533660
Rb1 -0.00024 0.00042 0.00036
Rb2 0.00060 -0.00005 -0.00050
Rb3 -0.00088 -0.00076 -0.00009
Rb4 -0.00141 -0.00014 -0.00031
Rb5 0.00509 0.00060 -0.00664
Rb6 0.00067 0.00024 -0.00039
Cs1 0.00270 0.00432 -0.00005
Cs2 0.00004 -0.00053 0.00013
Cs3 -0.00135 -0.00022 0.00079
Cs4 0.00104 -0.00033 -0.00113
Cs5 0.00084 0.00017 -0.00081
Cl1 -0.00059 0.00086 0.00060
Cl2 -0.00153 -0.00107 0.00194
Cl3 0.00133 0.00000 0.00029
Cl4 0.00053 -0.00041 0.00031
Cl5 -0.00003 -0.00051 0.00127
Cl6 0.00028 -0.00025 -0.00028
Cl7 -0.00014 0.00006 -0.00053
Cl8 0.00046 0.00016 -0.00028
Cl9 -0.00073 -0.00084 0.00009
Cl10 0.00061 -0.00013 0.00031
Cl11 0.00013 0.00024 -0.00035
Cl12 0.00354 -0.00247 -0.00253
Cl13 0.00030 0.00030 0.00070
Cl14 -0.00048 0.00002 0.00062
Cl15 -0.00059 -0.00056 -0.00015
Cl16 -0.14299 -0.03196 -0.05346
Cl17 -0.00075 -0.00011 0.00089
Cl18 0.00708 0.00404 0.00709
Au1 0.00355 -0.00696 0.00328
Au2 0.00085 0.00034 0.00018
Au3 0.00036 0.00026 0.00027
Au4 0.00005 -0.00034 -0.00064
Au5 0.00005 0.00106 -0.00080
Au6 0.11349 0.04439 0.04821
F1 -0.00022 0.00094 0.00021
F2 -0.00013 -0.00504 -0.00216
F3 -0.00004 -0.00162 -0.00003
F4 0.00142 -0.00061 0.00001
F5 0.00014 0.00032 -0.00055
F6 0.00045 0.00085 -0.00034
F7 -0.00069 0.00011 0.00045
F8 0.00017 -0.00031 0.00162
F9 0.00081 0.00005 0.00108
Tl1 0.00027 -0.00026 0.00133
Tl2 -0.00057 0.00098 -0.00039
Tl3 0.00011 -0.00050 -0.00103
Tl4 -0.00105 0.00023 -0.00135
Tl5 -0.00039 0.00027 -0.00031
K1 -0.00023 -0.00036 0.00021
K2 0.00039 0.00090 0.00022
K3 -0.00028 -0.00151 -0.00076
K4 0.00814 -0.00525 0.00330
K5 -0.00018 0.00099 0.00006

Cl16 moved by -0.01500 0.00001 0.00000; energy -218873.533744
Rb1 -0.00052 -0.00050 -0.00066
Rb2 0.00126 0.00037 0.00052
Rb3 0.00056 0.00008 -0.00049
Rb4 0.00108 -0.00071 -0.00021
Rb5 -0.00282 0.00086 0.00383
Rb6 0.00004 0.00020 -0.00094
Cs1 -0.00255 -0.00367 0.00158
Cs2 -0.00021 -0.00023 0.00001
Cs3 0.00074 0.00018 -0.00052
Cs4 0.00030 -0.00002 0.00065
Cs5 -0.00118 -0.00180 -0.00002
Cl1 0.00102 0.00028 0.00060
Cl2 0.00133 0.00106 -0.00185
Cl3 -0.00213 -0.00102 -0.00019
Cl4 -0.00039 -0.00013 0.00113
Cl5 -0.00055 -0.00080 0.00046
Cl6 0.00040 -0.00003 0.00037
Cl7 -0.00034 0.00029 -0.00036
Cl8 -0.00004 -0.00008 0.00013
Cl9 -0.00056 -0.00098 0.00029
Cl10 -0.00012 0.00102 -0.00003
Cl11 -0.00024 0.00023 0.00060
Cl12 -0.00230 0.00100 0.00177
Cl13 -0.00001 0.00065 -0.00018
Cl14 0.00037 0.00045 0.00031
Cl15 0.00023 -0.00110 -0.00068
Cl16 0.13289 0.03436 0.05493
Cl17 -0.00149 0.00028 -0.00230
Cl18 -0.00824 -0.00205 -0.00723
Au1 -0.00355 0.00698 -0.00201
Au2 0.00102 0.00044 -0.00030
Au3 0.00034 -0.00006 0.00017
Au4 -0.00043 -0.00065 -0.00034
Au5 0.00048 0.00109 -0.00011
Au6 -0.10830 -0.04158 -0.04364
F1 -0.00064 0.00051 -0.00014
F2 0.00023 0.00265 0.00207
F3 0.00018 -0.00080 0.00115
F4 -0.00127 0.00128 0.00016
F5 0.00073 -0.00017 0.00018
F6 0.00002 0.00084 -0.00016
F7 -0.00121 -0.00026 0.00008
F8 0.00061 0.00132 0.00094
F9 -0.00090 -0.00108 -0.00022
Tl1 0.00094 -0.00231 -0.00555
Tl2 -0.00054 0.00035 -0.00067
Tl3 0.00104 -0.00096 -0.00008
Tl4 0.00061 0.00042 -0.00097
Tl5 0.00057 -0.00043 0.00134
K1 -0.00006 -0.00017 0.00058
K2 -0.00009 0.00046 0.00054
K3 -0.00041 -0.00122 -0.00030
K4 -0.00594 0.00512 -0.00411
K5 0.00007 0.00008 -0.00012

Cl16 moved by -0.00006 0.01500 0.00002; energy -218873.534423
Rb1 -0.00029 -0.00056 -0.00037
Rb2 0.00084 0.00009 -0.00024
Rb3 -0.00020 -0.00076 -0.00031
Rb4 -0.00014 0.00024 0.00000
Rb5 0.00107 0.00108 -0.00116
Rb6 0.00030 -0.00029 -0.00044
Cs1 0.00526 0.00874 -0.00138
Cs2 -0.00024 -0.00021 0.00039
Cs3 -0.00049 0.00028 0.00048
Cs4 0.00060 -0.00016 -0.00071
Cs5 -0.00052 -0.00060 -0.00051
Cl1 -0.00009 0.00151 0.00078
Cl2 0.00003 0.00079 -0.00193
Cl3 0.00007 -0.00078 0.00028
Cl4 0.00004 -0.00041 0.00075
Cl5 -0.00024 -0.00059 0.00112
Cl6 0.00041 0.00012 0.00065
Cl7 -0.00023 0.00028 -0.00041
Cl8 0.00044 0.00026 -0.00018
Cl9 -0.00068 -0.00082 0.00033
Cl10 0.00018 0.00093 0.00006
Cl11 0.00018 0.00013 -0.00042
Cl12 -0.00063 -0.00084 0.00035
Cl13 0.00000 0.00014 0.00005
Cl14 0.00014 0.00060 0.00050
Cl15 -0.00008 0.00018 0.00122
Cl16 -0.03426 -0.04457 -0.01685
Cl17 -0.00126 -0.00016 -0.00074
Cl18 0.00587 -0.00340 0.00297
Au1 -0.00219 0.00233 -0.00076
Au2 0.00077 0.00045 -0.00018
Au3 0.00036 -0.00013 0.00013
Au4 -0.00043 -0.00075 -0.00029
Au5 -0.00015 0.00131 -0.00094
Au6 0.03486 0.02294 0.01594
F1 -0.00036 0.00061 -0.00027
F2 -0.00282 0.00534 0.00317
F3 0.00001 -0.00057 0.00078
F4 -0.00017 0.00063 -0.00008
F5 0.00079 -0.00008 -0.00089
F6 0.00016 0.00120 -0.00026
F7 -0.00095 0.00006 0.00064
F8 0.00005 0.00089 0.00092
F9 0.00047 0.00049 0.00095
Tl1 -0.00106 0.00125 0.00094
Tl2 -0.00048 0.00011 -0.00077
Tl3 0.00068 -0.00084 -0.00028
Tl4 -0.00048 0.00018 -0.00153
Tl5 0.00037 -0.00013 0.00107
K1 -0.00010 -0.00045 0.00044
K2 0.00023 0.00068 0.00088
K3 -0.00029 -0.00183 -0.00073
K4 -0.00556 0.00542 -0.00325
K5 0.00028 -0.00032 0.00006

Cl16 moved by 0.00006 -0.01500 -0.00002; energy -218873.534338
Rb1 -0.00048 0.00049 0.00007
Rb2 0.00103 0.00022 0.00025
Rb3 -0.00012 0.00009 -0.00028
Rb4 -0.00021 -0.00109 -0.00052
Rb5 0.00113 0.00039 -0.00144
Rb6 0.00041 0.00073 -0.00090
Cs1 -0.00537 -0.00836 0.00297
Cs2 0.00008 -0.00056 -0.00025
Cs3 -0.00013 -0.00032 -0.00021
Cs4 0.00074 -0.00019 0.00024
Cs5 0.00021 -0.00101 -0.00032
Cl1 0.00052 -0.00037 0.00042
Cl2 -0.00023 -0.00082 0.00206
Cl3 -0.00085 -0.00023 -0.00018
Cl4 0.00010 -0.00013 0.00067
Cl5 -0.00035 -0.00071 0.00060
Cl6 0.00026 -0.00039 -0.00056
Cl7 -0.00025 0.00007 -0.00048
Cl8 -0.00001 -0.00019 0.00002
Cl9 -0.00060 -0.00100 0.00004
Cl10 0.00032 -0.00006 0.00022
Cl11 -0.00028 0.00034 0.00066
Cl12 0.00185 -0.00059 -0.00110
Cl13 0.00030 0.00081 0.00047
Cl14 -0.00024 -0.00013 0.00044
Cl15 -0.00028 -0.00188 -0.00211
Cl16 0.03114 0.05061 0.02174
Cl17 -0.00098 0.00033 -0.00065
Cl18 -0.00731 0.00513 -0.00333
Au1 0.00221 -0.00224 0.00200
Au2 0.00110 0.00032 0.00007
Au3 0.00035 0.00034 0.00032
Au4 0.00005 -0.00024 -0.00069
Au5 0.00069 0.00082 0.00004
Au6 -0.03607 -0.02329 -0.01516
F1 -0.00050 0.00084 0.00034
F2 0.00278 -0.00754 -0.00316
F3 0.00013 -0.00185 0.00034
F4 0.00035 0.00002 0.00025
F5 0.00008 0.00023 0.00051
F6 0.00031 0.00049 -0.00024
F7 -0.00095 -0.00021 -0.00011
F8 0.00073 0.00009 0.00164
F9 -0.00057 -0.00153 -0.00009
Tl1 0.00229 -0.00378 -0.00502
Tl2 -0.00063 0.00123 -0.00029
Tl3 0.00046 -0.00062 -0.00083
Tl4 0.00003 0.00046 -0.00078
Tl5 -0.00020 -0.00002 -0.00005
K1 -0.00019 -0.00008 0.00034
K2 0.00008 0.00067 -0.00012
K3 -0.00040 -0.00090 -0.00033
K4 0.00786 -0.00580 0.00256
K5 -0.00038 0.00139 -0.00011

Cl16 moved by -0.00527 -0.00657 0.01242; energy -218873.534567
Rb1 -0.00030 0.00004 -0.00013
Rb2 0.00082 -0.00004 -0.00001
Rb3 0.00005 -0.00015 -0.00017
Rb4 0.00011 -0.00065 -0.00022
Rb5 -0.00337 0.00062 0.00520
Rb6 0.00042 0.00039 -0.00095
Cs1 -0.00438 -0.00732 0.00238
Cs2 0.00020 0.00001 -0.00060
Cs3 0.00027 0.00005 -0.00002
Cs4 0.00020 -0.00014 -0.00004
Cs5 -0.00023 -0.00015 0.00037
Cl1 0.00052 0.00004 0.00031
Cl2 0.00015 -0.00114 0.00166
Cl3 -0.00047 -0.00016 -0.00016
Cl4 -0.00052 -0.00018 0.00072
Cl5 -0.00045 -0.00064 0.00082
Cl6 0.00044 0.00013 0.00080
Cl7 -0.00048 0.00048 -0.00025
Cl8 0.00000 -0.00021 0.00002
Cl9 -0.00069 -0.00099 0.00046
Cl10 0.00037 0.00031 0.00013
Cl11 -0.00028 0.00011 0.00056
Cl12 0.00055 -0.00003 -0.00090
Cl13 0.00022 0.00047 0.00038
Cl14 0.00031 0.00055 0.00028
Cl15 -0.00003 -0.00022 0.00001
Cl16 0.01670 0.01947 -0.01179
Cl17 -0.00022 0.00018 0.00028
Cl18 -0.00254 0.00224 -0.00746
Au1 0.00171 -0.00167 0.00089
Au2 0.00087 0.00042 -0.00024
Au3 0.00031 -0.00034 0.00015
Au4 -0.00027 -0.00052 -0.00037
Au5 0.00009 0.00100 -0.00054
Au6 -0.01188 -0.00795 0.00535
F1 -0.00047 0.00066 0.00026
F2 0.00076 -0.00049 -0.00297
F3 -0.00005 0.00027 0.00230
F4 0.00026 -0.00008 -0.00004
F5 -0.00033 -0.00113 0.00073
F6 0.00011 0.00102 -0.00044
F7 -0.00092 -0.00007 0.00019
F8 0.00078 -0.00005 0.00135
F9 -0.00046 -0.00115 -0.00004
Tl1 -0.00074 -0.00066 0.00331
Tl2 -0.00053 -0.00039 -0.00061
Tl3 0.00047 -0.00052 -0.00071
Tl4 -0.00004 0.00030 -0.00099
Tl5 -0.00034 0.00013 -0.00002
K1 -0.00009 -0.00028 0.00004
K2 0.00000 0.00126 -0.00033
K3 -0.00046 -0.00118 -0.00042
K4 0.00402 -0.00232 0.00119
K5 -0.00014 0.00073 0.00026

Cl16 moved by 0.00527 0.00657 -0.01242; energy -218873.534520
Rb1 -0.00047 -0.00011 -0.00017
Rb2 0.00105 0.00035 0.00002
Rb3 -0.00037 -0.00052 -0.00041
Rb4 -0.00046 -0.00021 -0.00030
Rb5 0.00589 0.00079 -0.00828
Rb6 0.00030 0.00005 -0.00038
Cs1 0.00441 0.00781 -0.00089
Cs2 -0.00037 -0.00077 0.00074
Cs3 -0.00090 -0.00008 0.00027
Cs4 0.00113 -0.00020 -0.00043
Cs5 -0.00010 -0.00151 -0.00120
Cl1 -0.00009 0.00112 0.00088
Cl2 -0.00033 0.00110 -0.00155
Cl3 -0.00031 -0.00085 0.00028
Cl4 0.00065 -0.00036 0.00070
Cl5 -0.00014 -0.00067 0.00091
Cl6 0.00023 -0.00040 -0.00070
Cl7 0.00001 -0.00013 -0.00064
Cl8 0.00044 0.00029 -0.00017
Cl9 -0.00060 -0.00083 -0.00009
Cl10 0.00013 0.00058 0.00015
Cl11 0.00018 0.00036 -0.00032
Cl12 0.00063 -0.00140 0.00017
Cl13 0.00008 0.00048 0.00014
Cl14 -0.00041 -0.00007 0.00065
Cl15 -0.00033 -0.00144 -0.00084
Cl16 -0.01948 -0.01338 0.01757
Cl17 -0.00203 -0.00001 -0.00167
Cl18 0.00101 -0.00048 0.00709
Au1 -0.00171 0.00179 0.00031
Au2 0.00101 0.00036 0.00013
Au3 0.00040 0.00055 0.00029
Au4 -0.00011 -0.00048 -0.00060
Au5 0.00044 0.00115 -0.00036
Au6 0.00967 0.00769 -0.00491
F1 -0.00038 0.00079 -0.00019
F2 -0.00068 -0.00197 0.00284
F3 0.00018 -0.00269 -0.00120
F4 -0.00009 0.00074 0.00021
F5 0.00121 0.00130 -0.00112
F6 0.00036 0.00068 -0.00007
F7 -0.00097 -0.00007 0.00035
F8 -0.00001 0.00104 0.00121
F9 0.00037 0.00013 0.00090
Tl1 0.00200 -0.00180 -0.00733
Tl2 -0.00058 0.00173 -0.00044
Tl3 0.00067 -0.00093 -0.00041
Tl4 -0.00041 0.00034 -0.00133
Tl5 0.00052 -0.00029 0.00105
K1 -0.00020 -0.00025 0.00075
K2 0.00031 0.00009 0.00110
K3 -0.00023 -0.00156 -0.00065
K4 -0.00152 0.00186 -0.00176
K5 0.00004 0.00033 -0.00031

Cl17 moved by 0.01500 -0.00001 0.00000; energy -218873.534489
Rb1 -0.00074 0.00003 -0.00046
Rb2 0.01077 0.00880 0.00073
Rb3 0.00008 -0.00030 0.00010
Rb4 0.00019 -0.00044 -0.00004
Rb5 0.00432 0.00068 -0.00061
Rb6 -0.00101 -0.00002 -0.00035
Cs1 0.00019 0.00033 0.00077
Cs2 -0.00170 -0.00060 0.00051
Cs3 -0.00170 0.00000 0.00063
Cs4 0.00074 -0.00011 -0.00048
Cs5 -0.00030 -0.00158 -0.00150
Cl1 0.00034 0.00069 0.00090
Cl2 0.00213 -0.00199 0.00255
Cl3 -0.00001 0.00022 -0.00129
Cl4 -0.00001 -0.00032 0.00037
Cl5 -0.00107 -0.00076 0.00051
Cl6 0.00055 -0.00003 0.00018
Cl7 0.00089 0.00044 -0.00074
Cl8 0.00066 0.00013 -0.00006
Cl9 -0.00039 -0.00053 0.00011
Cl10 -0.00057 0.00055 0.00054
Cl11 0.00066 0.00097 -0.00110
Cl12 0.00074 -0.00102 0.00014
Cl13 -0.00187 -0.00134 0.00001
Cl14 0.00030 0.00064 0.00061
Cl15 -0.00016 -0.00154 -0.00004
Cl16 -0.00132 0.00260 0.00382
Cl17 -0.03186 -0.01373 0.00296
Cl18 -0.00062 0.00084 -0.00013
Au1 0.00050 0.00022 -0.00004
Au2 0.00102 0.00038 0.00027
Au3 0.00044 -0.00013 0.00018
Au4 -0.00027 -0.00058 -0.00069
Au5 0.00084 0.00149 -0.00020
Au6 -0.00127 0.00008 0.00014
F1 0.00081 -0.00106 -0.00194
F2 -0.00022 -0.00128 -0.00013
F3 0.00258 -0.00382 -0.00141
F4 0.00014 0.00015 -0.00043
F5 0.00295 0.00199 0.00063
F6 0.00062 0.00017 -0.00085
F7 -0.00158 0.00098 -0.00007
F8 -0.00101 0.00087 0.00172
F9 -0.00035 -0.00047 0.00016
Tl1 0.00046 -0.00130 -0.00219
Tl2 -0.00106 0.00231 -0.00003
Tl3 0.00085 0.00051 0.00032
Tl4 -0.00031 -0.00001 -0.00085
Tl5 0.00405 0.00238 0.00282
K1 0.00264 -0.00059 -0.00247
K2 0.00497 0.00698 -0.00020
K3 0.00024 -0.00131 -0.00068
K4 0.00367 -0.00112 -0.00293
K5 0.00008 0.00057 0.00021

Cl17 moved by -0.01500 0.00001 0.00000; energy -218873.534522
Rb1 -0.00003 -0.00010 0.00016
Rb2 -0.00923 -0.00894 -0.00075
Rb3 -0.00040 -0.00037 -0.00068
Rb4 -0.00055 -0.00041 -0.00049
Rb5 -0.00170 0.00069 -0.00190
Rb6 0.00174 0.00046 -0.00097
Cs1 -0.00001 0.00042 0.00075
Cs2 0.00154 -0.00017 -0.00037
Cs3 0.00106 -0.00004 -0.00037
Cs4 0.00059 -0.00024 0.00000
Cs5 -0.00002 -0.00009 0.00068
Cl1 0.00008 0.00045 0.00029
Cl2 -0.00236 0.00200 -0.00249
Cl3 -0.00075 -0.00123 0.00140
Cl4 0.00014 -0.00022 0.00105
Cl5 0.00049 -0.00053 0.00122
Cl6 0.00012 -0.00025 -0.00009
Cl7 -0.00136 -0.00009 -0.00015
Cl8 -0.00022 -0.00005 -0.00009
Cl9 -0.00090 -0.00129 0.00026
Cl10 0.00108 0.00033 -0.00026
Cl11 -0.00077 -0.00049 0.00134
Cl12 0.00046 -0.00042 -0.00089
Cl13 0.00219 0.00229 0.00052
Cl14 -0.00041 -0.00018 0.00033
Cl15 -0.00021 -0.00012 -0.00080
Cl16 -0.00206 0.00288 0.00147
Cl17 0.02970 0.01418 -0.00414
Cl18 -0.00092 0.00090 -0.00025
Au1 -0.00051 -0.00014 0.00128
Au2 0.00085 0.00040 -0.00037
Au3 0.00027 0.00034 0.00026
Au4 -0.00012 -0.00041 -0.00028
Au5 -0.00030 0.00065 -0.00070
Au6 -0.00020 0.00004 0.00047
F1 -0.00167 0.00252 0.00201
F2 0.00028 -0.00113 0.00002
F3 -0.00243 0.00138 0.00250
F4 0.00004 0.00050 0.00060
F5 -0.00208 -0.00182 -0.00100
F6 -0.00015 0.00153 0.00035
F7 -0.00031 -0.00113 0.00062
F8 0.00178 0.00010 0.00083
F9 0.00027 -0.00056 0.00071
Tl1 0.00080 -0.00124 -0.00196
Tl2 -0.00005 -0.00097 -0.00102
Tl3 0.00028 -0.00197 -0.00144
Tl4 -0.00015 0.00065 -0.00147
Tl5 -0.00411 -0.00246 -0.00198
K1 -0.00291 0.00003 0.00314
K2 -0.00463 -0.00542 0.00095
K3 -0.00093 -0.00143 -0.00039
K4 -0.00113 0.00070 0.00236
K5 -0.00018 0.00050 -0.00026

Cl17 moved by -0.00006 0.01500 0.00002; energy -218873.534467
Rb1 -0.00021 -0.00042 0.00002
Rb2 0.00966 0.00961 0.00080
Rb3 -0.00011 -0.00042 -0.00107
Rb4 -0.00040 -0.00062 0.00049
Rb5 0.00035 0.00285 -0.00151
Rb6 0.00068 0.00070 -0.00078
Cs1 0.00012 0.00017 0.00157
Cs2 -0.00031 -0.00069 0.00017
Cs3 -0.00012 0.00058 -0.00009
Cs4 0.00052 -0.00132 -0.00049
Cs5 -0.00065 -0.00120 -0.00130
Cl1 0.00025 0.00089 0.00057
Cl2 -0.00075 0.00067 -0.00097
Cl3 0.00033 -0.00067 -0.00115
Cl4 0.00005 -0.00009 0.00082
Cl5 -0.00002 0.00053 0.00238
Cl6 0.00032 0.00020 0.00005
Cl7 -0.00008 -0.00040 -0.00029
Cl8 0.00000 0.00029 0.00022
Cl9 -0.00049 0.00055 -0.00008
Cl10 0.00054 0.00025 -0.00006
Cl11 0.00045 -0.00005 -0.00088
Cl12 0.00067 -0.00070 -0.00073
Cl13 -0.00115 0.00185 -0.00110
Cl14 -0.00003 0.00007 0.00075
Cl15 -0.00105 0.00008 -0.00146
Cl16 -0.00188 0.00249 0.00254
Cl17 -0.01499 -0.03610 -0.00419
Cl18 -0.00075 0.00099 -0.00013
Au1 -0.00027 -0.00003 0.00103
Au2 0.00097 0.00014 0.00024
Au3 0.00039 0.00002 0.00027
Au4 -0.00018 -0.00035 -0.00057
Au5 0.00027 0.00042 -0.00005
Au6 -0.00063 0.00002 0.00034
F1 -0.00102 0.00100 0.00038
F2 0.00023 -0.00128 0.00083
F3 -0.00103 -0.00121 0.00121
F4 -0.00056 0.00058 0.00061
F5 0.00217 -0.00068 0.00049
F6 0.00008 0.00075 0.00036
F7 -0.00058 0.00155 -0.00039
F8 -0.00011 0.00301 0.00305
F9 -0.00023 -0.00007 0.00037
Tl1 0.00066 -0.00124 -0.00252
Tl2 0.00014 0.00035 -0.00131
Tl3 0.00185 -0.00186 -0.00120
Tl4 -0.00049 -0.00033 -0.00058
Tl5 0.00071 0.00144 0.00083
K1 -0.00087 0.00153 0.00213
K2 0.00733 0.01648 -0.00105
K3 -0.00043 -0.00276 -0.00035
K4 0.00056 0.00237 0.00248
K5 0.00011 0.00009 -0.00075

Cl17 moved by 0.00006 -0.01500 -0.00002; energy -218873.534467
Rb1 -0.00057 0.00035 -0.00033
Rb2 -0.00827 -0.00967 -0.00082
Rb3 -0.00021 -0.00026 0.00049
Rb4 0.00005 -0.00023 -0.00101
Rb5 0.00190 -0.00139 -0.00113
Rb6 0.00004 -0.00026 -0.00056
Cs1 0.00006 0.00058 -0.00006
Cs2 0.00013 -0.00006 -0.00003
Cs3 -0.00052 -0.00062 0.00036
Cs4 0.00082 0.00097 0.00001
Cs5 0.00032 -0.00047 0.00048
Cl1 0.00017 0.00026 0.00063
Cl2 0.00056 -0.00069 0.00107
Cl3 -0.00109 -0.00033 0.00125
Cl4 0.00008 -0.00046 0.00060
Cl5 -0.00058 -0.00186 -0.00070
Cl6 0.00035 -0.00048 0.00005
Cl7 -0.00040 0.00076 -0.00060
Cl8 0.00043 -0.00021 -0.00038
Cl9 -0.00079 -0.00237 0.00045
Cl10 -0.00004 0.00063 0.00035
Cl11 -0.00056 0.00052 0.00112
Cl12 0.00054 -0.00074 -0.00001
Cl13 0.00143 -0.00089 0.00159
Cl14 -0.00007 0.00041 0.00019
Cl15 0.00071 -0.00176 0.00065
Cl16 -0.00149 0.00298 0.00274
Cl17 0.01273 0.03574 0.00286
Cl18 -0.00079 0.00075 -0.00025
Au1 0.00026 0.00011 0.00019
Au2 0.00090 0.00063 -0.00034
Au3 0.00031 0.00018 0.00017
Au4 -0.00021 -0.00065 -0.00040
Au5 0.00027 0.00172 -0.00086
Au6 -0.00084 0.00011 0.00028
F1 0.00017 0.00043 -0.00034
F2 -0.00017 -0.00114 -0.00094
F3 0.00116 -0.00119 -0.00010
F4 0.00073 0.00007 -0.00044
F5 -0.00130 0.00082 -0.00087
F6 0.00039 0.00096 -0.00087
F7 -0.00132 -0.00170 0.00093
F8 0.00089 -0.00201 -0.00047
F9 0.00014 -0.00095 0.00049
Tl1 0.00059 -0.00131 -0.00163
Tl2 -0.00125 0.00097 0.00026
Tl3 -0.00069 0.00041 0.00009
Tl4 0.00004 0.00098 -0.00175
Tl5 -0.00055 -0.00156 0.00019
K1 0.00057 -0.00205 -0.00133
K2 -0.00650 -0.01424 0.00172
K3 -0.00025 0.00003 -0.00072
K4 0.00194 -0.00280 -0.00300
K5 -0.00021 0.00098 0.00069

Cl17 moved by -0.00527 -0.00657 0.01242; energy -218873.534476
Rb1 -0.00043 0.00014 -0.00033
Rb2 -0.00579 -0.00640 0.00032
Rb3 -0.00011 -0.00082 -0.00072
Rb4 -0.00003 0.00012 -0.00143
Rb5 0.00057 -0.00004 0.00028
Rb6 0.00075 -0.00012 -0.00091
Cs1 -0.00006 0.00113 -0.00037
Cs2 0.00030 -0.00006 0.00037
Cs3 0.00051 -0.00051 0.00024
Cs4 0.00056 0.00040 0.00003
Cs5 -0.00049 -0.00112 -0.00011
Cl1 0.00032 0.00052 0.00085
Cl2 0.00053 -0.00089 0.00140
Cl3 -0.00219 -0.00210 0.00204
Cl4 0.00005 -0.00034 0.00118
Cl5 -0.00015 -0.00026 0.00031
Cl6 0.00024 -0.00022 0.00001
Cl7 -0.00047 0.00061 -0.00081
Cl8 0.00012 0.00004 -0.00014
Cl9 -0.00080 -0.00170 0.00022
Cl10 0.00068 0.00054 0.00058
Cl11 -0.00120 -0.00068 0.00133
Cl12 0.00048 -0.00088 -0.00010
Cl13 0.00114 -0.00093 0.00078
Cl14 0.00008 0.00056 0.00026
Cl15 0.00028 -0.00137 -0.00037
Cl16 -0.00040 0.00287 0.00380
Cl17 0.01871 0.01774 -0.02430
Cl18 -0.00052 0.00091 -0.00003
Au1 0.00020 0.00017 0.00009
Au2 0.00086 0.00055 -0.00042
Au3 0.00034 0.00009 0.00017
Au4 -0.00052 -0.00086 -0.00042
Au5 0.00026 0.00126 -0.00006
Au6 -0.00156 -0.00008 0.00017
F1 -0.00050 0.00021 -0.00241
F2 0.00061 -0.00080 0.00103
F3 -0.00144 0.00064 0.00023
F4 -0.00085 0.00167 -0.00004
F5 -0.00037 0.00042 -0.00137
F6 -0.00072 0.00230 0.00021
F7 -0.00093 -0.00121 0.00047
F8 0.00102 0.00124 0.00019
F9 0.00010 -0.00072 0.00073
Tl1 0.00062 -0.00119 -0.00292
Tl2 -0.00035 -0.00068 -0.00015
Tl3 0.00072 -0.00110 0.00043
Tl4 0.00004 0.00110 -0.00154
Tl5 0.00009 -0.00017 0.00376
K1 -0.00391 0.00008 0.00947
K2 -0.00521 -0.00965 0.00271
K3 -0.00049 -0.00095 -0.00043
K4 -0.00071 0.00060 0.00607
K5 0.00002 0.00000 -0.00036

Cl17 moved by 0.00527 0.00657 -0.01242; energy -218873.534481
Rb1 -0.00034 -0.00022 0.00003
Rb2 0.00746 0.00653 -0.00039
Rb3 -0.00021 0.00015 0.00014
Rb4 -0.00032 -0.00098 0.00091
Rb5 0.00166 0.00151 -0.00292
Rb6 -0.00004 0.00056 -0.00042
Cs1 0.00023 -0.00037 0.00188
Cs2 -0.00046 -0.00071 -0.00023
Cs3 -0.00114 0.00047 0.00003
Cs4 0.00077 -0.00075 -0.00051
Cs5 0.00016 -0.00054 -0.00071
Cl1 0.00011 0.00063 0.00034
Cl2 -0.00071 0.00088 -0.00130
Cl3 0.00140 0.00107 -0.00191
Cl4 0.00009 -0.00020 0.00024
Cl5 -0.00043 -0.00104 0.00142
Cl6 0.00043 -0.00006 0.00009
Cl7 0.00000 -0.00026 -0.00007
Cl8 0.00031 0.00004 -0.00002
Cl9 -0.00049 -0.00012 0.00015
Cl10 -0.00019 0.00034 -0.00029
Cl11 0.00110 0.00116 -0.00109
Cl12 0.00072 -0.00056 -0.00064
Cl13 -0.00086 0.00189 -0.00026
Cl14 -0.00019 -0.00009 0.00068
Cl15 -0.00064 -0.00030 -0.00048
Cl16 -0.00295 0.00262 0.00150
Cl17 -0.02103 -0.01779 0.02313
Cl18 -0.00102 0.00083 -0.00035
Au1 -0.00021 -0.00009 0.00113
Au2 0.00101 0.00022 0.00031
Au3 0.00036 0.00011 0.00027
Au4 0.00013 -0.00013 -0.00056
Au5 0.00027 0.00089 -0.00084
Au6 0.00008 0.00020 0.00045
F1 -0.00035 0.00124 0.00248
F2 -0.00054 -0.00161 -0.00113
F3 0.00158 -0.00306 0.00090
F4 0.00102 -0.00100 0.00020
F5 0.00122 -0.00028 0.00098
F6 0.00120 -0.00061 -0.00071
F7 -0.00096 0.00107 0.00007
F8 -0.00024 -0.00026 0.00236
F9 -0.00018 -0.00030 0.00013
Tl1 0.00063 -0.00135 -0.00124
Tl2 -0.00077 0.00202 -0.00091
Tl3 0.00041 -0.00036 -0.00154
Tl4 -0.00049 -0.00045 -0.00078
Tl5 0.00005 0.00004 -0.00275
K1 0.00386 -0.00077 -0.00922
K2 0.00570 0.01140 -0.00189
K3 -0.00020 -0.00179 -0.00063
K4 0.00314 -0.00087 -0.00635
K5 -0.00012 0.00106 0.00031

Cl18 moved by 0.01500 -0.00001 0.00000; energy -218873.533684
Rb1 -0.00020 -0.00040 -0.00043
Rb2 0.00094 0.00019 -0.00004
Rb3 0.00077 0.00082 -0.00051
Rb4 0.00045 -0.00038 -0.00026
Rb5 0.00155 0.00071 -0.00219
Rb6 0.00013 0.00007 -0.00050
Cs1 -0.00063 -0.00022 0.00080
Cs2 -0.00005 -0.00045 0.00042
Cs3 0.00021 -0.00005 -0.00261
Cs4 0.00292 0.00002 -0.00651
Cs5 0.00061 -0.00123 -0.00023
Cl1 0.00034 0.00064 0.00057
Cl2 0.00023 0.00057 -0.00072
Cl3 0.00036 -0.00089 -0.00016
Cl4 0.00478 -0.00042 0.00220
Cl5 0.00040 -0.00004 0.00228
Cl6 0.00032 -0.00023 -0.00008
Cl7 -0.00033 -0.00020 -0.00065
Cl8 -0.00018 0.00051 -0.00047
Cl9 -0.00062 -0.00097 0.00060
Cl10 -0.00017 0.00073 0.00014
Cl11 0.00044 0.00006 0.00019
Cl12 -0.00087 0.00030 0.00084
Cl13 -0.00021 -0.00003 0.00063
Cl14 0.00008 -0.00039 0.00008
Cl15 0.00000 -0.00073 0.00013
Cl16 0.00579 0.00925 0.00710
Cl17 -0.00097 0.00011 -0.00032
Cl18 -0.13841 -0.05157 -0.04001
Au1 0.00073 0.00258 0.00064
Au2 0.00103 0.00053 -0.00102
Au3 0.00037 0.00029 0.00018
Au4 0.00004 -0.00036 -0.00050
Au5 -0.00017 0.00138 -0.00117
Au6 0.11999 0.04088 0.04320
F1 0.00002 0.00106 -0.00071
F2 0.00063 -0.00183 -0.00002
F3 0.00011 -0.00111 0.00079
F4 0.00098 0.00062 -0.00072
F5 -0.00004 -0.00002 0.00018
F6 0.00096 0.00099 0.00020
F7 -0.00107 -0.00030 0.00002
F8 0.00082 0.00036 0.00149
F9 0.00017 -0.00020 0.00045
Tl1 -0.00045 -0.00049 -0.00132
Tl2 -0.00081 0.00065 -0.00094
Tl3 0.00024 -0.00111 -0.00018
Tl4 -0.00023 0.00028 -0.00107
Tl5 0.00030 0.00014 0.00100
K1 -0.00022 -0.00047 0.00020
K2 0.00005 0.00084 0.00009
K3 -0.00041 -0.00142 -0.00072
K4 0.00003 0.00042 -0.00046
K5 -0.00070 0.00053 0.00007

Cl18 moved by -0.01500 0.00001 0.00000; energy -218873.533669
Rb1 -0.00057 0.00032 0.00012
Rb2 0.00092 0.00013 0.00005
Rb3 -0.00105 -0.00142 -0.00008
Rb4 -0.00077 -0.00052 -0.00026
Rb5 0.00068 0.00075 -0.00046
Rb6 0.00058 0.00036 -0.00083
Cs1 0.00080 0.00098 0.00071
Cs2 -0.00012 -0.00031 -0.00027
Cs3 -0.00085 0.00002 0.00285
Cs4 -0.00153 -0.00036 0.00608
Cs5 -0.00096 -0.00040 -0.00062
Cl1 0.00009 0.00050 0.00062
Cl2 -0.00043 -0.00057 0.00080
Cl3 -0.00113 -0.00012 0.00026
Cl4 -0.00447 -0.00013 -0.00073
Cl5 -0.00098 -0.00125 -0.00054
Cl6 0.00036 -0.00004 0.00017
Cl7 -0.00014 0.00055 -0.00024
Cl8 0.00060 -0.00043 0.00031
Cl9 -0.00066 -0.00085 -0.00022
Cl10 0.00066 0.00015 0.00015
Cl11 -0.00053 0.00041 0.00005
Cl12 0.00207 -0.00174 -0.00158
Cl13 0.00050 0.00098 -0.00011
Cl14 -0.00019 0.00087 0.00087
Cl15 -0.00035 -0.00093 -0.00097
Cl16 -0.00954 -0.00399 -0.00210
Cl17 -0.00127 0.00007 -0.00107
Cl18 0.14440 0.05724 0.04328
Au1 -0.00073 -0.00250 0.00059
Au2 0.00084 0.00025 0.00089
Au3 0.00033 -0.00008 0.00026
Au4 -0.00042 -0.00064 -0.00047
Au5 0.00070 0.00077 0.00026
Au6 -0.12882 -0.04456 -0.04598
F1 -0.00088 0.00038 0.00078
F2 -0.00054 -0.00058 -0.00008
F3 0.00003 -0.00130 0.00033
F4 -0.00081 0.00004 0.00087
F5 0.00090 0.00018 -0.00055
F6 -0.00048 0.00071 -0.00070
F7 -0.00082 0.00016 0.00051
F8 -0.00003 0.00064 0.00107
F9 -0.00025 -0.00082 0.00041
Tl1 0.00164 -0.00205 -0.00283
Tl2 -0.00030 0.00069 -0.00012
Tl3 0.00090 -0.00035 -0.00092
Tl4 -0.00022 0.00036 -0.00125
Tl5 -0.00012 -0.00029 0.00003
K1 -0.00007 -0.00007 0.00058
K2 0.00025 0.00051 0.00067
K3 -0.00027 -0.00132 -0.00035
K4 0.00249 -0.00086 -0.00013
K5 0.00059 0.00054 -0.00012

Cl18 moved by -0.00006 0.01500 0.00002; energy -218873.534476
Rb1 -0.00030 -0.00079 -0.00042
Rb2 0.00097 0.00002 -0.00030
Rb3 0.00133 0.00258 -0.00101
Rb4 -0.00091 0.00240 -0.00012
Rb5 0.00111 0.00085 -0.00175
Rb6 0.00037 -0.00017 -0.00065
Cs1 -0.00013 0.00005 0.00061
Cs2 -0.00013 -0.00029 0.00048
Cs3 -0.00048 0.00028 0.00091
Cs4 0.00100 -0.00032 -0.00079
Cs5 0.00083 -0.00088 0.00022
Cl1 0.00024 0.00108 0.00061
Cl2 0.00039 0.00042 -0.00064
Cl3 -0.00043 -0.00061 0.00039
Cl4 0.00105 -0.00066 0.00100
Cl5 0.00037 -0.00029 0.00213
Cl6 0.00032 -0.00009 0.00010
Cl7 -0.00029 0.00014 -0.00040
Cl8 0.00037 0.00058 -0.00087
Cl9 -0.00065 -0.00095 0.00025
Cl10 0.00019 0.00115 0.00005
Cl11 -0.00026 0.00042 -0.00017
Cl12 0.00003 0.00129 0.00154
Cl13 0.00026 0.00088 -0.00063
Cl14 -0.00081 0.00089 0.00099
Cl15 0.00003 -0.00085 0.00001
Cl16 0.00129 -0.00149 0.00328
Cl17 -0.00115 0.00020 -0.00060
Cl18 -0.05434 -0.03586 -0.02150
Au1 0.00038 0.00313 0.00073
Au2 0.00100 0.00046 -0.00027
Au3 0.00041 0.00009 0.00006
Au4 -0.00036 -0.00094 -0.00026
Au5 -0.00005 0.00137 -0.00105
Au6 0.04733 0.02880 0.01958
F1 -0.00044 0.00063 -0.00017
F2 0.00002 -0.00162 0.00009
F3 0.00012 -0.00105 0.00070
F4 0.00057 0.00019 -0.00056
F5 0.00034 -0.00017 -0.00046
F6 0.00083 0.00102 0.00022
F7 -0.00113 -0.00006 0.00044
F8 0.00033 0.00043 0.00111
F9 -0.00009 -0.00021 0.00034
Tl1 0.00048 -0.00075 -0.00205
Tl2 -0.00074 0.00072 -0.00083
Tl3 0.00029 -0.00074 -0.00002
Tl4 -0.00002 0.00001 -0.00127
Tl5 0.00009 -0.00056 0.00085
K1 -0.00022 -0.00066 0.00025
K2 0.00027 0.00075 0.00060
K3 -0.00034 -0.00143 -0.00058
K4 0.00099 0.00021 -0.00026
K5 -0.00031 0.00043 0.00008

Cl18 moved by 0.00006 -0.01500 -0.00002; energy -218873.534450
Rb1 -0.00046 0.00071 0.00012
Rb2 0.00089 0.00029 0.00031
Rb3 -0.00151 -0.00310 0.00039
Rb4 0.00069 -0.00344 -0.00038
Rb5 0.00112 0.00061 -0.00090
Rb6 0.00035 0.00060 -0.00068
Cs1 0.00030 0.00070 0.00090
Cs2 -0.00003 -0.00047 -0.00034
Cs3 -0.00017 -0.00030 -0.00058
Cs4 0.00038 -0.00002 0.00023
Cs5 -0.00115 -0.00078 -0.00104
Cl1 0.00018 0.00007 0.00059
Cl2 -0.00059 -0.00042 0.00072
Cl3 -0.00033 -0.00039 -0.00028
Cl4 -0.00092 0.00010 0.00042
Cl5 -0.00094 -0.00100 -0.00037
Cl6 0.00036 -0.00018 -0.00001
Cl7 -0.00018 0.00021 -0.00049
Cl8 0.00006 -0.00050 0.00070
Cl9 -0.00064 -0.00087 0.00012
Cl10 0.00030 -0.00026 0.00023
Cl11 0.00016 0.00006 0.00041
Cl12 0.00116 -0.00276 -0.00231
Cl13 0.00004 0.00007 0.00116
Cl14 0.00068 -0.00040 -0.00004
Cl15 -0.00039 -0.00081 -0.00084
Cl16 -0.00475 0.00705 0.00196
Cl17 -0.00109 -0.00003 -0.00079
Cl18 0.05347 0.03740 0.02151
Au1 -0.00040 -0.00305 0.00050
Au2 0.00087 0.00031 0.00016
Au3 0.00030 0.00012 0.00038
Au4 -0.00002 -0.00006 -0.00071
Au5 0.00058 0.00078 0.00014
Au6 -0.04964 -0.02855 -0.01927
F1 -0.00042 0.00081 0.00025
F2 0.00005 -0.00081 -0.00019
F3 0.00002 -0.00137 0.00042
F4 -0.00039 0.00046 0.00072
F5 0.00052 0.00031 0.00008
F6 -0.00035 0.00068 -0.00072
F7 -0.00077 -0.00008 0.00009
F8 0.00044 0.00056 0.00145
F9 0.00001 -0.00081 0.00052
Tl1 0.00076 -0.00178 -0.00210
Tl2 -0.00038 0.00062 -0.00023
Tl3 0.00085 -0.00071 -0.00109
Tl4 -0.00044 0.00063 -0.00105
Tl5 0.00009 0.00040 0.00017
K1 -0.00007 0.00013 0.00053
K2 0.00004 0.00061 0.00017
K3 -0.00035 -0.00131 -0.00048
K4 0.00152 -0.00063 -0.00034
K5 0.00021 0.00064 -0.00014

Cl18 moved by -0.00527 -0.00657 0.01242; energy -218873.534423
Rb1 -0.00051 0.00038 -0.00007
Rb2 0.00101 -0.00025 -0.00019
Rb3 -0.00136 -0.00257 0.00074
Rb4 -0.00024 -0.00146 0.00043
Rb5 0.00072 0.00037 -0.00138
Rb6 0.00045 0.00032 -0.00074
Cs1 0.00032 0.00045 0.00080
Cs2 -0.00008 -0.00008 -0.00059
Cs3 -0.00337 0.00042 0.01013
Cs4 -0.00486 -0.00062 0.01424
Cs5 -0.00118 -0.00067 -0.00034
Cl1 0.00017 0.00028 0.00050
Cl2 -0.00041 -0.00035 0.00035
Cl3 -0.00073 0.00012 -0.00007
Cl4 -0.00109 -0.00009 0.00012
Cl5 -0.00021 -0.00058 0.00058
Cl6 -0.00014 0.00014 0.00032
Cl7 -0.00017 0.00083 -0.00008
Cl8 0.00001 -0.00092 0.00059
Cl9 -0.00059 -0.00094 0.00017
Cl10 0.00042 0.00015 0.00010
Cl11 0.00002 0.00019 0.00021
Cl12 0.00117 -0.00060 -0.00120
Cl13 0.00022 -0.00067 0.00104
Cl14 -0.00008 0.00066 0.00037
Cl15 -0.00019 -0.00084 -0.00049
Cl16 0.00023 0.00493 -0.00267
Cl17 -0.00111 0.00007 -0.00067
Cl18 0.03794 0.01800 -0.02452
Au1 -0.00031 -0.00163 0.00065
Au2 0.00076 0.00033 0.00020
Au3 0.00029 -0.00035 0.00033
Au4 -0.00032 -0.00055 -0.00044
Au5 0.00032 0.00100 -0.00037
Au6 -0.02906 -0.01337 0.00192
F1 -0.00141 -0.00014 0.00141
F2 -0.00001 -0.00076 -0.00060
F3 0.00011 -0.00109 0.00060
F4 -0.00080 -0.00044 0.00074
F5 0.00098 0.00000 0.00028
F6 -0.00025 0.00080 -0.00073
F7 -0.00063 0.00067 0.00177
F8 0.00047 0.00042 0.00149
F9 -0.00005 -0.00069 0.00058
Tl1 0.00101 -0.00174 -0.00163
Tl2 -0.00047 0.00046 -0.00028
Tl3 0.00127 0.00010 -0.00141
Tl4 0.00002 0.00035 -0.00166
Tl5 0.00051 0.00033 -0.00010
K1 -0.00016 -0.00012 0.00051
K2 -0.00011 0.00074 0.00013
K3 -0.00049 -0.00123 -0.00075
K4 0.00177 -0.00036 -0.00032
K5 0.00021 0.00064 -0.00004

Cl18 moved by 0.00527 0.00657 -0.01242; energy -218873.534430
Rb1 -0.00026 -0.00046 -0.00024
Rb2 0.00085 0.00056 0.00020
Rb3 0.00112 0.00201 -0.00132
Rb4 -0.00010 0.00060 -0.00095
Rb5 0.00152 0.00110 -0.00127
Rb6 0.00027 0.00012 -0.00059
Cs1 -0.00015 0.00030 0.00071
Cs2 -0.00008 -0.00069 0.00074
Cs3 0.00292 -0.00051 -0.01043
Cs4 0.00594 0.00032 -0.01399
Cs5 0.00085 -0.00100 -0.00049
Cl1 0.00026 0.00087 0.00069
Cl2 0.00021 0.00035 -0.00027
Cl3 -0.00003 -0.00114 0.00018
Cl4 0.00125 -0.00046 0.00131
Cl5 -0.00038 -0.00073 0.00114
Cl6 0.00081 -0.00041 -0.00022
Cl7 -0.00030 -0.00049 -0.00082
Cl8 0.00042 0.00101 -0.00075
Cl9 -0.00069 -0.00088 0.00020
Cl10 0.00007 0.00073 0.00019
Cl11 -0.00013 0.00029 0.00003
Cl12 0.00002 -0.00082 0.00048
Cl13 0.00008 0.00160 -0.00051
Cl14 -0.00002 -0.00019 0.00056
Cl15 -0.00017 -0.00083 -0.00034
Cl16 -0.00359 0.00059 0.00789
Cl17 -0.00113 0.00010 -0.00073
Cl18 -0.04002 -0.01665 0.02404
Au1 0.00030 0.00173 0.00058
Au2 0.00111 0.00045 -0.00031
Au3 0.00041 0.00055 0.00011
Au4 -0.00007 -0.00045 -0.00053
Au5 0.00021 0.00114 -0.00054
Au6 0.02807 0.01369 -0.00132
F1 0.00056 0.00160 -0.00137
F2 0.00008 -0.00165 0.00050
F3 0.00003 -0.00133 0.00052
F4 0.00098 0.00110 -0.00057
F5 -0.00012 0.00015 -0.00066
F6 0.00073 0.00090 0.00023
F7 -0.00125 -0.00080 -0.00120
F8 0.00031 0.00057 0.00107
F9 -0.00003 -0.00032 0.00029
Tl1 0.00023 -0.00080 -0.00251
Tl2 -0.00065 0.00088 -0.00078
Tl3 -0.00013 -0.00156 0.00030
Tl4 -0.00047 0.00029 -0.00067
Tl5 -0.00034 -0.00048 0.00114
K1 -0.00013 -0.00041 0.00028
K2 0.00042 0.00061 0.00063
K3 -0.00020 -0.00151 -0.00031
K4 0.00074 -0.00006 -0.00029
K5 -0.00032 0.00043 -0.00002

Au1 moved by 0.01500 -0.00001 0.00000; energy -218873.533702
Rb1 -0.00105 -0.00172 -0.00084
Rb2 0.00114 0.00035 -0.00012
Rb3 -0.00004 -0.00048 -0.00028
Rb4 0.00426 0.00066 0.00153
Rb5 0.00026 0.00151 -0.00190
Rb6 0.00099 0.00125 -0.00096
Cs1 0.00237 0.00085 0.00185
Cs2 0.00054 -0.00047 -0.00094
Cs3 0.00008 0.00097 -0.00019
Cs4 0.00057 -0.00055 -0.00043
Cs5 -0.00033 -0.00094 -0.00037
Cl1 0.00060 0.00026 0.00024
Cl2 0.06612 0.01092 -0.06309
Cl3 -0.00089 -0.00049 -0.00002
Cl4 -0.00012 -0.00029 0.00068
Cl5 -0.00029 -0.00063 0.00091
Cl6 0.00030 0.00022 0.00032
Cl7 -0.00046 -0.00028 0.00018
Cl8 0.00021 0.00030 0.00024
Cl9 -0.00072 -0.00075 0.00025
Cl10 0.00089 0.00009 -0.00002
Cl11 -0.00056 0.00024 0.00002
Cl12 0.06453 0.01101 -0.06493
Cl13 0.00045 0.00075 -0.00024
Cl14 0.00011 0.00030 0.00054
Cl15 0.00014 -0.00083 -0.00051
Cl16 0.00188 0.00057 0.00504
Cl17 -0.00061 -0.00018 -0.00037
Cl18 -0.00005 0.00126 -0.00003
Au1 -0.13793 -0.01957 0.12551
Au2 0.00092 0.00038 -0.00004
Au3 0.00042 0.00006 0.00013
Au4 -0.00063 -0.00075 -0.00035
Au5 0.00029 0.00112 -0.00059
Au6 -0.00294 -0.00194 0.00045
F1 -0.00013 0.00064 0.00081
F2 -0.00008 -0.00091 -0.00029
F3 -0.00001 -0.00124 0.00092
F4 -0.00015 0.00021 0.00015
F5 0.00030 -0.00046 0.00014
F6 0.00006 0.00071 -0.00020
F7 -0.00131 -0.00001 0.00066
F8 0.00034 0.00054 0.00125
F9 -0.00073 -0.00043 0.00009
Tl1 0.00086 -0.00179 -0.00209
Tl2 -0.00065 0.00069 -0.00075
Tl3 0.00053 -0.00093 -0.00088
Tl4 0.00078 -0.00008 -0.00130
Tl5 -0.00178 0.00061 -0.00041
K1 -0.00001 -0.00017 0.00057
K2 0.00022 0.00065 0.00035
K3 -0.00028 -0.00147 -0.00045
K4 0.00151 -0.00026 -0.00025
K5 0.00010 0.00051 -0.00001

Au1 moved by -0.01500 0.00001 0.00000; energy -218873.533701
Rb1 0.00029 0.00165 0.00052
Rb2 0.00071 -0.00004 0.00013
Rb3 -0.00028 -0.00020 -0.00031
Rb4 -0.00441 -0.00147 -0.00202
Rb5 0.00199 -0.00004 -0.00075
Rb6 -0.00027 -0.00079 -0.00036
Cs1 -0.00229 -0.00012 -0.00035
Cs2 -0.00070 -0.00030 0.00106
Cs3 -0.00072 -0.00103 0.00045
Cs4 0.00076 0.00020 -0.00004
Cs5 0.00000 -0.00072 -0.00045
Cl1 -0.00017 0.00089 0.00094
Cl2 -0.06838 -0.01161 0.06708
Cl3 0.00014 -0.00052 0.00013
Cl4 0.00025 -0.00026 0.00074
Cl5 -0.00030 -0.00067 0.00081
Cl6 0.00037 -0.00050 -0.00023
Cl7 -0.00001 0.00063 -0.00108
Cl8 0.00022 -0.00021 -0.00039
Cl9 -0.00057 -0.00107 0.00012
Cl10 -0.00039 0.00077 0.00032
Cl11 0.00044 0.00024 0.00022
Cl12 -0.06163 -0.01174 0.06058
Cl13 -0.00015 0.00021 0.00074
Cl14 -0.00022 0.00018 0.00039
Cl15 -0.00050 -0.00084 -0.00031
Cl16 -0.00523 0.00495 0.00021
Cl17 -0.00163 0.00035 -0.00102
Cl18 -0.00151 0.00047 -0.00034
Au1 0.13818 0.01963 -0.12454
Au2 0.00095 0.00040 -0.00006
Au3 0.00028 0.00015 0.00032
Au4 0.00024 -0.00026 -0.00062
Au5 0.00024 0.00103 -0.00032
Au6 0.00151 0.00202 0.00015
F1 -0.00071 0.00080 -0.00074
F2 0.00015 -0.00151 0.00018
F3 0.00014 -0.00119 0.00020
F4 0.00032 0.00045 0.00002
F5 0.00055 0.00061 -0.00051
F6 0.00040 0.00099 -0.00031
F7 -0.00057 -0.00013 -0.00013
F8 0.00044 0.00045 0.00131
F9 0.00065 -0.00060 0.00078
Tl1 0.00039 -0.00076 -0.00204
Tl2 -0.00046 0.00065 -0.00030
Tl3 0.00060 -0.00053 -0.00024
Tl4 -0.00125 0.00073 -0.00102
Tl5 0.00191 -0.00076 0.00144
K1 -0.00027 -0.00036 0.00022
K2 0.00009 0.00070 0.00041
K3 -0.00041 -0.00127 -0.00061
K4 0.00099 -0.00017 -0.00036
K5 -0.00021 0.00056 -0.00005

Au1 moved by -0.00006 0.01500 0.00002; energy -218873.534329
Rb1 -0.00095 0.00134 0.00209
Rb2 0.00095 0.00027 -0.00010
Rb3 -0.00026 -0.00010 -0.00027
Rb4 0.00071 -0.00077 0.00007
Rb5 0.00123 0.00087 -0.00176
Rb6 0.00053 0.00033 -0.00094
Cs1 0.00038 0.00006 0.00105
Cs2 0.00000 -0.00019 -0.00007
Cs3 -0.00025 -0.00002 -0.00009
Cs4 0.00065 -0.00023 -0.00012
Cs5 -0.00021 -0.00023 -0.00054
Cl1 -0.00021 0.00010 0.00034
Cl2 0.00981 0.01389 -0.01056
Cl3 -0.00030 -0.00056 0.00007
Cl4 0.00017 -0.00026 0.00069
Cl5 -0.00019 -0.00075 0.00102
Cl6 0.00034 -0.00004 0.00002
Cl7 -0.00028 0.00004 -0.00045
Cl8 0.00026 0.00007 -0.00005
Cl9 -0.00070 -0.00083 0.00013
Cl10 -0.00047 0.00091 0.00022
Cl11 -0.00017 0.00017 0.00008
Cl12 0.01576 0.01416 -0.01822
Cl13 0.00019 0.00077 0.00012
Cl14 -0.00028 -0.00010 0.00063
Cl15 -0.00013 -0.00071 -0.00040
Cl16 -0.00871 0.00501 -0.00122
Cl17 -0.00095 0.00001 -0.00050
Cl18 0.00180 0.00400 0.00051
Au1 -0.01892 -0.05475 0.03055
Au2 0.00097 0.00036 0.00000
Au3 0.00039 0.00021 0.00019
Au4 0.00027 -0.00038 -0.00058
Au5 0.00022 0.00112 -0.00059
Au6 -0.00170 0.01878 0.00029
F1 -0.00040 0.00080 0.00035
F2 0.00001 -0.00144 -0.00009
F3 0.00012 -0.00133 0.00069
F4 0.00015 0.00026 0.00008
F5 0.00021 -0.00028 0.00014
F6 0.00036 0.00073 -0.00012
F7 -0.00109 -0.00011 0.00038
F8 0.00041 0.00042 0.00129
F9 -0.00044 -0.00028 0.00018
Tl1 0.00034 -0.00109 -0.00168
Tl2 -0.00061 0.00081 -0.00064
Tl3 0.00044 -0.00084 -0.00064
Tl4 0.00014 0.00019 -0.00102
Tl5 -0.00022 0.00002 -0.00017
K1 -0.00035 -0.00018 0.00021
K2 0.00019 0.00068 0.00032
K3 -0.00026 -0.00146 -0.00044
K4 0.00106 -0.00007 -0.00043
K5 0.00000 0.00065 -0.00004

Au1 moved by 0.00006 -0.01500 -0.00002; energy -218873.534336
Rb1 0.00020 -0.00146 -0.00248
Rb2 0.00090 0.00005 0.00012
Rb3 -0.00006 -0.00058 -0.00032
Rb4 -0.00107 -0.00010 -0.00061
Rb5 0.00102 0.00059 -0.00088
Rb6 0.00019 0.00013 -0.00039
Cs1 -0.00020 0.00070 0.00048
Cs2 -0.00016 -0.00058 0.00019
Cs3 -0.00039 -0.00003 0.00034
Cs4 0.00068 -0.00012 -0.00035
Cs5 -0.00012 -0.00143 -0.00029
Cl1 0.00065 0.00104 0.00086
Cl2 -0.00985 -0.01373 0.01047
Cl3 -0.00044 -0.00044 0.00004
Cl4 -0.00003 -0.00028 0.00073
Cl5 -0.00040 -0.00056 0.00070
Cl6 0.00034 -0.00024 0.00007
Cl7 -0.00019 0.00031 -0.00045
Cl8 0.00017 0.00001 -0.00009
Cl9 -0.00059 -0.00099 0.00024
Cl10 0.00098 -0.00003 0.00006
Cl11 0.00004 0.00030 0.00016
Cl12 -0.01461 -0.01594 0.01753
Cl13 0.00011 0.00019 0.00040
Cl14 0.00019 0.00057 0.00030
Cl15 -0.00023 -0.00096 -0.00044
Cl16 0.00525 0.00047 0.00648
Cl17 -0.00129 0.00015 -0.00089
Cl18 -0.00328 -0.00219 -0.00086
Au1 0.01902 0.05323 -0.02887
Au2 0.00090 0.00042 -0.00011
Au3 0.00031 0.00000 0.00026
Au4 -0.00067 -0.00062 -0.00039
Au5 0.00032 0.00103 -0.00031
Au6 0.00004 -0.01693 0.00009
F1 -0.00044 0.00065 -0.00027
F2 0.00006 -0.00097 -0.00002
F3 0.00001 -0.00109 0.00042
F4 0.00002 0.00040 0.00009
F5 0.00065 0.00043 -0.00050
F6 0.00011 0.00097 -0.00039
F7 -0.00080 -0.00004 0.00015
F8 0.00037 0.00057 0.00128
F9 0.00037 -0.00075 0.00068
Tl1 0.00089 -0.00146 -0.00245
Tl2 -0.00050 0.00053 -0.00040
Tl3 0.00069 -0.00062 -0.00048
Tl4 -0.00061 0.00047 -0.00131
Tl5 0.00036 -0.00016 0.00119
K1 0.00007 -0.00035 0.00058
K2 0.00012 0.00067 0.00044
K3 -0.00043 -0.00128 -0.00063
K4 0.00145 -0.00035 -0.00017
K5 -0.00011 0.00041 -0.00001

Au1 moved by -0.00527 -0.00657 0.01242; energy -218873.532815
Rb1 0.00008 0.00265 0.00040
Rb2 0.00072 -0.00017 0.00046
Rb3 -0.00017 -0.00054 -0.00041
Rb4 -0.00216 -0.00041 -0.00254
Rb5 0.00183 -0.00021 0.00001
Rb6 -0.00055 -0.00148 -0.00018
Cs1 -0.00137 0.00042 -0.00100
Cs2 -0.00083 -0.00022 0.00191
Cs3 -0.00083 -0.00153 0.00088
Cs4 0.00080 0.00033 -0.00017
Cs5 0.00001 -0.00118 -0.00038
Cl1 -0.00008 0.00080 0.00140
Cl2 -0.08573 -0.02051 0.10705
Cl3 0.00105 -0.00044 0.00004
Cl4 0.00021 -0.00026 0.00086
Cl5 -0.00037 -0.00058 0.00065
Cl6 0.00036 -0.00050 -0.00023
Cl7 -0.00003 0.00061 -0.00113
Cl8 0.00023 -0.00019 -0.00043
Cl9 -0.00055 -0.00117 0.00009
Cl10 0.00009 0.00061 0.00028
Cl11 0.00128 0.00025 0.00023
Cl12 -0.07826 -0.02207 0.10443
Cl13 -0.00034 0.00004 0.00049
Cl14 0.00001 0.00053 0.00029
Cl15 -0.00071 -0.00102 -0.00086
Cl16 0.00230 0.00138 0.00412
Cl17 -0.00192 0.00055 -0.00146
Cl18 -0.00212 -0.00052 -0.00044
Au1 0.16077 0.05539 -0.21264
Au2 0.00092 0.00045 -0.00014
Au3 0.00028 0.00013 0.00038
Au4 -0.00023 -0.00051 -0.00044
Au5 0.00034 0.00099 -0.00002
Au6 0.00085 -0.01021 -0.00040
F1 -0.00049 0.00064 -0.00120
F2 0.00012 -0.00127 0.00046
F3 0.00019 -0.00096 -0.00012
F4 0.00030 0.00068 -0.00001
F5 0.00066 0.00096 -0.00092
F6 0.00033 0.00122 -0.00036
F7 -0.00039 -0.00012 -0.00044
F8 0.00040 0.00051 0.00117
F9 0.00105 -0.00083 0.00109
Tl1 0.00062 -0.00089 -0.00280
Tl2 -0.00048 0.00041 -0.00017
Tl3 0.00064 -0.00049 0.00003
Tl4 -0.00177 0.00113 -0.00105
Tl5 0.00234 -0.00132 0.00296
K1 -0.00011 -0.00058 0.00045
K2 0.00015 0.00069 0.00068
K3 -0.00044 -0.00114 -0.00061
K4 0.00121 -0.00048 -0.00016
K5 -0.00019 0.00046 -0.00011

Au1 moved by 0.00527 0.00657 -0.01242; energy -218873.532798
Rb1 -0.00083 -0.00276 -0.00074
Rb2 0.00114 0.00048 -0.00045
Rb3 -0.00014 -0.00013 -0.00018
Rb4 0.00187 -0.00043 0.00202
Rb5 0.00042 0.00168 -0.00266
Rb6 0.00127 0.00194 -0.00114
Cs1 0.00151 0.00032 0.00251
Cs2 0.00069 -0.00055 -0.00180
Cs3 0.00020 0.00148 -0.00063
Cs4 0.00053 -0.00068 -0.00030
Cs5 -0.00034 -0.00048 -0.00044
Cl1 0.00051 0.00034 -0.00021
Cl2 0.07916 0.01985 -0.09992
Cl3 -0.00179 -0.00056 0.00008
Cl4 -0.00008 -0.00028 0.00056
Cl5 -0.00021 -0.00073 0.00107
Cl6 0.00032 0.00022 0.00032
Cl7 -0.00044 -0.00026 0.00023
Cl8 0.00020 0.00027 0.00028
Cl9 -0.00074 -0.00064 0.00029
Cl10 0.00039 0.00030 0.00000
Cl11 -0.00140 0.00022 0.00000
Cl12 0.08576 0.02157 -0.11258
Cl13 0.00065 0.00093 0.00003
Cl14 -0.00011 -0.00005 0.00064
Cl15 0.00035 -0.00065 0.00002
Cl16 -0.00569 0.00409 0.00122
Cl17 -0.00032 -0.00039 0.00007
Cl18 0.00059 0.00227 0.00009
Au1 -0.16062 -0.05604 0.21417
Au2 0.00095 0.00033 0.00003
Au3 0.00042 0.00008 0.00007
Au4 -0.00017 -0.00049 -0.00053
Au5 0.00019 0.00115 -0.00089
Au6 -0.00241 0.01080 0.00101
F1 -0.00036 0.00081 0.00129
F2 -0.00005 -0.00114 -0.00057
F3 -0.00006 -0.00147 0.00123
F4 -0.00012 -0.00002 0.00018
F5 0.00019 -0.00081 0.00056
F6 0.00013 0.00048 -0.00015
F7 -0.00150 -0.00002 0.00097
F8 0.00038 0.00048 0.00139
F9 -0.00112 -0.00019 -0.00023
Tl1 0.00063 -0.00166 -0.00133
Tl2 -0.00063 0.00093 -0.00088
Tl3 0.00050 -0.00098 -0.00115
Tl4 0.00130 -0.00048 -0.00127
Tl5 -0.00220 0.00115 -0.00192
K1 -0.00018 0.00005 0.00034
K2 0.00016 0.00066 0.00008
K3 -0.00024 -0.00160 -0.00046
K4 0.00130 0.00006 -0.00044
K5 0.00008 0.00061 0.00005

Au2 moved by 0.01500 -0.00001 0.00000; energy -218873.534518
Rb1 -0.00015 -0.00012 -0.00005
Rb2 0.00096 0.00021 -0.00001
Rb3 -0.00016 -0.00033 -0.00020
Rb4 0.00012 0.00012 0.00031
Rb5 0.00109 0.00075 -0.00120
Rb6 0.00043 0.00020 -0.00066
Cs1 0.00008 0.00058 0.00080
Cs2 0.00061 -0.00094 0.00046
Cs3 -0.00036 -0.00002 0.00003
Cs4 0.00048 -0.00022 -0.00044
Cs5 0.00000 -0.00107 -0.00015
Cl1 0.00017 0.00051 0.00031
Cl2 -0.00017 -0.00002 0.00007
Cl3 -0.00051 -0.00066 -0.00007
Cl4 0.01279 -0.00289 0.00861
Cl5 0.00069 -0.00137 0.00153
Cl6 0.00044 -0.00018 0.00012
Cl7 -0.00024 0.00009 -0.00042
Cl8 0.00039 0.00000 -0.00005
Cl9 0.01369 -0.00430 0.01484
Cl10 0.00029 0.00043 0.00012
Cl11 0.00012 0.00033 0.00025
Cl12 0.00063 -0.00078 -0.00044
Cl13 -0.00027 0.00002 0.00043
Cl14 0.00001 0.00039 0.00045
Cl15 -0.00017 -0.00119 -0.00074
Cl16 -0.00177 0.00257 0.00244
Cl17 -0.00103 0.00012 -0.00074
Cl18 -0.00067 0.00094 -0.00033
Au1 -0.00002 0.00008 0.00061
Au2 -0.03006 0.00311 -0.02490
Au3 0.00014 0.00020 0.00004
Au4 -0.00022 -0.00052 -0.00042
Au5 -0.00013 0.00277 -0.00007
Au6 -0.00078 0.00014 0.00032
F1 -0.00050 0.00081 0.00010
F2 0.00018 -0.00092 0.00014
F3 -0.00003 -0.00109 0.00064
F4 -0.00009 0.00043 -0.00002
F5 0.00038 0.00014 -0.00030
F6 0.00034 0.00055 -0.00001
F7 -0.00082 -0.00016 0.00038
F8 0.00100 0.00100 0.00105
F9 0.00009 -0.00055 0.00034
Tl1 0.00281 -0.00167 -0.00207
Tl2 0.00017 0.00391 -0.00031
Tl3 0.00040 -0.00083 -0.00058
Tl4 -0.00030 0.00039 -0.00113
Tl5 0.00019 0.00004 0.00045
K1 -0.00026 -0.00027 0.00041
K2 -0.00002 0.00045 0.00003
K3 -0.00092 -0.00104 -0.00044
K4 0.00110 -0.00041 0.00035
K5 -0.00012 0.00027 0.00008

Au2 moved by -0.01500 0.00001 0.00000; energy -218873.534490
Rb1 -0.00063 0.00004 -0.00025
Rb2 0.00090 0.00010 0.00002
Rb3 -0.00015 -0.00036 -0.00039
Rb4 -0.00047 -0.00098 -0.00085
Rb5 0.00114 0.00072 -0.00143
Rb6 0.00029 0.00025 -0.00068
Cs1 0.00010 0.00018 0.00071
Cs2 -0.00076 0.00016 -0.00029
Cs3 -0.00027 -0.00001 0.00024
Cs4 0.00086 -0.00013 -0.00004
Cs5 -0.00033 -0.00059 -0.00068
Cl1 0.00025 0.00064 0.00090
Cl2 -0.00002 0.00001 0.00002
Cl3 -0.00025 -0.00037 0.00016
Cl4 -0.01252 0.00225 -0.00670
Cl5 -0.00128 0.00007 0.00020
Cl6 0.00025 -0.00009 -0.00002
Cl7 -0.00023 0.00025 -0.00047
Cl8 0.00005 0.00008 -0.00011
Cl9 -0.01521 0.00254 -0.01488
Cl10 0.00020 0.00044 0.00017
Cl11 -0.00022 0.00015 -0.00001
Cl12 0.00057 -0.00067 -0.00031
Cl13 0.00059 0.00095 0.00008
Cl14 -0.00012 0.00008 0.00049
Cl15 -0.00020 -0.00047 -0.00010
Cl16 -0.00160 0.00290 0.00285
Cl17 -0.00121 0.00005 -0.00066
Cl18 -0.00086 0.00080 -0.00004
Au1 0.00001 0.00001 0.00062
Au2 0.03195 -0.00225 0.02471
Au3 0.00057 0.00002 0.00040
Au4 -0.00017 -0.00047 -0.00055
Au5 0.00066 -0.00065 -0.00084
Au6 -0.00069 -0.00001 0.00030
F1 -0.00035 0.00063 -0.00004
F2 -0.00012 -0.00151 -0.00022
F3 0.00018 -0.00136 0.00046
F4 0.00026 0.00025 0.00016
F5 0.00049 0.00000 -0.00009
F6 0.00015 0.00114 -0.00048
F7 -0.00107 0.00002 0.00016
F8 -0.00023 -0.00001 0.00151
F9 -0.00018 -0.00047 0.00052
Tl1 -0.00150 -0.00089 -0.00211
Tl2 -0.00136 -0.00255 -0.00074
Tl3 0.00074 -0.00063 -0.00053
Tl4 -0.00015 0.00026 -0.00119
Tl5 -0.00002 -0.00019 0.00058
K1 -0.00003 -0.00026 0.00037
K2 0.00034 0.00091 0.00074
K3 0.00026 -0.00171 -0.00063
K4 0.00140 -0.00002 -0.00094
K5 0.00002 0.00079 -0.00015

Au2 moved by -0.00006 0.01500 0.00002; energy -218873.534448
Rb1 -0.00086 -0.00036 -0.00055
Rb2 0.00081 0.00021 -0.00003
Rb3 -0.00016 -0.00032 -0.00073
Rb4 0.00014 -0.00035 0.00076
Rb5 0.00117 0.00083 -0.00126
Rb6 0.00038 0.00025 -0.00066
Cs1 0.00015 0.00014 0.00089
Cs2 -0.00076 0.00016 -0.00023
Cs3 -0.00041 0.00016 -0.00006
Cs4 0.00060 -0.00032 -0.00012
Cs5 -0.00015 -0.00056 -0.00048
Cl1 0.00011 0.00060 0.00093
Cl2 -0.00003 0.00004 -0.00004
Cl3 -0.00032 0.00010 0.00055
Cl4 -0.00414 0.01478 -0.02843
Cl5 -0.00142 0.00021 0.00005
Cl6 0.00040 -0.00005 -0.00007
Cl7 -0.00015 0.00029 -0.00034
Cl8 0.00031 -0.00007 0.00003
Cl9 -0.00367 0.01551 -0.02414
Cl10 0.00030 0.00043 0.00019
Cl11 0.00005 -0.00036 -0.00016
Cl12 0.00062 -0.00059 -0.00037
Cl13 -0.00039 0.00031 0.00023
Cl14 0.00002 0.00017 0.00047
Cl15 -0.00021 -0.00022 -0.00014
Cl16 -0.00173 0.00280 0.00269
Cl17 -0.00113 -0.00016 -0.00063
Cl18 -0.00063 0.00095 -0.00016
Au1 -0.00001 0.00001 0.00066
Au2 0.00361 -0.03886 0.05378
Au3 -0.00010 0.00003 -0.00018
Au4 -0.00018 -0.00051 -0.00052
Au5 0.00068 -0.00058 -0.00043
Au6 -0.00078 -0.00003 0.00033
F1 -0.00040 0.00064 0.00010
F2 -0.00004 -0.00138 0.00031
F3 -0.00070 -0.00152 0.00081
F4 0.00006 0.00033 -0.00017
F5 0.00044 0.00006 0.00000
F6 0.00009 -0.00029 0.00038
F7 -0.00088 0.00011 0.00011
F8 0.00035 0.00032 0.00149
F9 -0.00019 -0.00049 0.00051
Tl1 0.00205 -0.00134 -0.00251
Tl2 0.00469 0.00837 -0.00014
Tl3 0.00061 -0.00070 -0.00061
Tl4 -0.00025 0.00015 -0.00113
Tl5 0.00013 0.00011 0.00048
K1 -0.00017 0.00017 0.00033
K2 0.00041 0.00171 -0.00038
K3 0.00034 -0.00163 -0.00065
K4 0.00135 0.00014 -0.00057
K5 -0.00001 0.00059 -0.00024

Au2 moved by 0.00006 -0.01500 -0.00002; energy -218873.534436
Rb1 0.00008 0.00027 0.00024
Rb2 0.00105 0.00010 0.00004
Rb3 -0.00016 -0.00037 0.00013
Rb4 -0.00052 -0.00051 -0.00132
Rb5 0.00107 0.00064 -0.00137
Rb6 0.00035 0.00019 -0.00067
Cs1 0.00003 0.00062 0.00062
Cs2 0.00061 -0.00092 0.00040
Cs3 -0.00022 -0.00019 0.00033
Cs4 0.00073 -0.00003 -0.00036
Cs5 -0.00018 -0.00110 -0.00036
Cl1 0.00031 0.00055 0.00028
Cl2 -0.00017 -0.00005 0.00012
Cl3 -0.00044 -0.00113 -0.00044
Cl4 0.00429 -0.01586 0.02986
Cl5 0.00080 -0.00149 0.00167
Cl6 0.00028 -0.00022 0.00016
Cl7 -0.00033 0.00006 -0.00055
Cl8 0.00013 0.00015 -0.00019
Cl9 0.00238 -0.01711 0.02456
Cl10 0.00021 0.00045 0.00010
Cl11 -0.00016 0.00086 0.00041
Cl12 0.00059 -0.00085 -0.00038
Cl13 0.00070 0.00065 0.00029
Cl14 -0.00013 0.00030 0.00047
Cl15 -0.00015 -0.00143 -0.00068
Cl16 -0.00163 0.00268 0.00260
Cl17 -0.00111 0.00033 -0.00077
Cl18 -0.00091 0.00079 -0.00021
Au1 0.00000 0.00007 0.00056
Au2 -0.00185 0.03970 -0.05396
Au3 0.00080 0.00018 0.00061
Au4 -0.00020 -0.00048 -0.00045
Au5 -0.00015 0.00269 -0.00048
Au6 -0.00069 0.00015 0.00029
F1 -0.00045 0.00081 -0.00004
F2 0.00011 -0.00103 -0.00040
F3 0.00083 -0.00095 0.00028
F4 0.00011 0.00034 0.00032
F5 0.00042 0.00008 -0.00039
F6 0.00040 0.00195 -0.00084
F7 -0.00101 -0.00025 0.00043
F8 0.00041 0.00067 0.00108
F9 0.00010 -0.00053 0.00036
Tl1 -0.00082 -0.00122 -0.00168
Tl2 -0.00565 -0.00667 -0.00092
Tl3 0.00053 -0.00077 -0.00049
Tl4 -0.00021 0.00049 -0.00120
Tl5 0.00004 -0.00026 0.00054
K1 -0.00014 -0.00070 0.00046
K2 -0.00010 -0.00036 0.00118
K3 -0.00101 -0.00113 -0.00042
K4 0.00115 -0.00056 -0.00001
K5 -0.00009 0.00047 0.00017

Au2 moved by -0.00527 -0.00657 0.01242; energy -218873.532960
Rb1 0.00058 0.00096 0.00129
Rb2 0.00097 0.00022 0.00016
Rb3 0.00080 -0.00185 0.00040
Rb4 0.00100 0.00139 -0.00060
Rb5 0.00112 0.00061 -0.00121
Rb6 0.00020 0.00018 -0.00074
Cs1 -0.00028 0.00103 0.00092
Cs2 0.00144 -0.00156 -0.00041
Cs3 0.00034 -0.00031 0.00117
Cs4 0.00086 -0.00009 -0.00068
Cs5 -0.00043 -0.00166 0.00076
Cl1 0.00051 0.00043 -0.00020
Cl2 -0.00014 -0.00015 0.00026
Cl3 -0.00042 -0.00161 -0.00102
Cl4 0.00812 -0.02357 0.12904
Cl5 -0.00048 -0.00049 0.00104
Cl6 -0.00005 -0.00049 0.00062
Cl7 -0.00032 -0.00009 -0.00057
Cl8 -0.00066 0.00044 -0.00078
Cl9 0.00942 -0.03198 0.13082
Cl10 0.00004 0.00045 0.00006
Cl11 0.00006 0.00021 0.00090
Cl12 0.00045 -0.00104 -0.00057
Cl13 0.00060 0.00064 0.00081
Cl14 -0.00015 0.00028 0.00050
Cl15 0.00021 -0.00145 0.00002
Cl16 -0.00144 0.00267 0.00255
Cl17 -0.00088 0.00042 -0.00084
Cl18 -0.00165 0.00063 -0.00033
Au1 0.00001 0.00009 0.00053
Au2 -0.01008 0.06162 -0.25727
Au3 0.00050 0.00047 0.00042
Au4 -0.00012 -0.00048 -0.00043
Au5 -0.00006 0.00066 -0.00132
Au6 -0.00047 0.00043 0.00039
F1 -0.00068 0.00099 -0.00021
F2 0.00174 -0.00069 -0.00066
F3 0.00055 -0.00135 0.00054
F4 0.00005 0.00157 -0.00162
F5 0.00008 0.00106 -0.00066
F6 0.00062 0.00207 -0.00014
F7 -0.00066 -0.00037 0.00036
F8 0.00137 0.00126 0.00035
F9 0.00026 -0.00051 0.00003
Tl1 -0.00565 -0.00119 -0.00310
Tl2 -0.00410 -0.00511 -0.00331
Tl3 0.00046 -0.00121 0.00011
Tl4 -0.00018 0.00067 -0.00096
Tl5 0.00005 -0.00025 0.00045
K1 -0.00008 -0.00054 0.00017
K2 -0.00088 -0.00184 0.00048
K3 -0.00237 -0.00066 0.00060
K4 0.00040 -0.00065 0.00114
K5 -0.00056 -0.00026 0.00070

Au2 moved by 0.00527 0.00657 -0.01242; energy -218873.532975
Rb1 -0.00137 -0.00105 -0.00160
Rb2 0.00089 0.00010 -0.00015
Rb3 -0.00112 0.00116 -0.00100
Rb4 -0.00136 -0.00226 0.00004
Rb5 0.00112 0.00086 -0.00142
Rb6 0.00053 0.00027 -0.00060
Cs1 0.00046 -0.00028 0.00058
Cs2 -0.00160 0.00078 0.00058
Cs3 -0.00097 0.00028 -0.00090
Cs4 0.00046 -0.00026 0.00020
Cs5 0.00010 0.00000 -0.00160
Cl1 -0.00008 0.00072 0.00141
Cl2 -0.00006 0.00014 -0.00017
Cl3 -0.00034 0.00059 0.00113
Cl4 -0.00935 0.02395 -0.13624
Cl5 -0.00010 -0.00083 0.00069
Cl6 0.00072 0.00021 -0.00053
Cl7 -0.00015 0.00044 -0.00032
Cl8 0.00110 -0.00036 0.00062
Cl9 -0.00908 0.02874 -0.12210
Cl10 0.00046 0.00043 0.00023
Cl11 -0.00017 0.00027 -0.00066
Cl12 0.00076 -0.00040 -0.00017
Cl13 -0.00029 0.00032 -0.00030
Cl14 0.00004 0.00019 0.00044
Cl15 -0.00057 -0.00020 -0.00086
Cl16 -0.00193 0.00281 0.00275
Cl17 -0.00136 -0.00026 -0.00056
Cl18 0.00012 0.00111 -0.00005
Au1 -0.00002 -0.00001 0.00069
Au2 0.01149 -0.06057 0.25738
Au3 0.00021 -0.00025 0.00002
Au4 -0.00027 -0.00051 -0.00054
Au5 0.00059 0.00150 0.00043
Au6 -0.00100 -0.00031 0.00023
F1 -0.00018 0.00045 0.00027
F2 -0.00168 -0.00173 0.00059
F3 -0.00041 -0.00108 0.00056
F4 0.00012 -0.00089 0.00176
F5 0.00079 -0.00092 0.00026
F6 -0.00012 -0.00041 -0.00033
F7 -0.00123 0.00023 0.00017
F8 -0.00062 -0.00027 0.00221
F9 -0.00035 -0.00051 0.00084
Tl1 0.00705 -0.00135 -0.00112
Tl2 0.00304 0.00673 0.00232
Tl3 0.00068 -0.00025 -0.00121
Tl4 -0.00027 -0.00003 -0.00137
Tl5 0.00012 0.00010 0.00057
K1 -0.00021 0.00002 0.00061
K2 0.00118 0.00318 0.00032
K3 0.00170 -0.00209 -0.00166
K4 0.00211 0.00022 -0.00173
K5 0.00046 0.00132 -0.00077

Au3 moved by 0.01500 -0.00001 0.00000; energy -218873.534441
Rb1 -0.00012 0.00044 -0.00053
Rb2 0.00880 0.00248 0.00077
Rb3 -0.00013 -0.00027 -0.00039
Rb4 -0.00022 -0.00046 -0.00026
Rb5 0.00128 -0.00004 -0.00150
Rb6 0.00005 0.00013 -0.00094
Cs1 0.00005 0.00038 0.00070
Cs2 0.00019 -0.00013 -0.00001
Cs3 -0.00005 0.00008 0.00028
Cs4 0.00096 -0.00071 -0.00027
Cs5 -0.00021 -0.00085 -0.00044
Cl1 0.00025 0.00050 0.00072
Cl2 -0.00020 -0.00004 0.00007
Cl3 -0.00048 -0.00050 -0.00008
Cl4 0.00015 -0.00004 0.00093
Cl5 -0.00010 -0.00067 0.00082
Cl6 0.01203 0.00970 -0.00205
Cl7 0.01443 0.01455 -0.00083
Cl8 0.00000 -0.00008 -0.00002
Cl9 -0.00025 -0.00104 0.00029
Cl10 0.00016 0.00031 0.00016
Cl11 0.00005 0.00021 0.00019
Cl12 0.00063 -0.00069 -0.00017
Cl13 0.00028 0.00065 0.00027
Cl14 0.00039 0.00032 -0.00096
Cl15 -0.00038 -0.00086 -0.00037
Cl16 -0.00167 0.00274 0.00260
Cl17 -0.00104 0.00012 -0.00065
Cl18 -0.00075 0.00092 -0.00022
Au1 0.00006 0.00008 0.00057
Au2 0.00072 -0.00006 -0.00021
Au3 -0.03985 -0.02588 0.00146
Au4 0.00000 -0.00022 -0.00056
Au5 0.00000 0.00111 -0.00025
Au6 -0.00073 0.00004 0.00029
F1 -0.00064 0.00087 0.00002
F2 0.00006 -0.00111 -0.00005
F3 0.00090 -0.00153 0.00078
F4 -0.00001 0.00014 0.00029
F5 0.00072 -0.00008 -0.00034
F6 -0.00009 0.00060 -0.00034
F7 -0.00084 -0.00002 0.00023
F8 0.00058 0.00047 0.00132
F9 0.00042 -0.00065 0.00054
Tl1 0.00068 -0.00147 -0.00189
Tl2 0.00317 0.00118 0.00139
Tl3 0.00056 -0.00047 -0.00075
Tl4 -0.00038 0.00069 -0.00097
Tl5 0.00010 -0.00025 0.00056
K1 -0.00014 -0.00025 0.00039
K2 0.00000 0.00068 0.00035
K3 -0.00045 -0.00136 -0.00053
K4 0.00124 -0.00020 -0.00035
K5 -0.00013 0.00057 -0.00008

Au3 moved by -0.01500 0.00001 0.00000; energy -218873.534431
Rb1 -0.00064 -0.00053 0.00024
Rb2 -0.00661 -0.00205 -0.00073
Rb3 -0.00019 -0.00040 -0.00020
Rb4 -0.00013 -0.00040 -0.00026
Rb5 0.00094 0.00154 -0.00112
Rb6 0.00068 0.00032 -0.00038
Cs1 0.00013 0.00037 0.00081
Cs2 -0.00034 -0.00063 0.00016
Cs3 -0.00058 -0.00012 -0.00003
Cs4 0.00037 0.00034 -0.00022
Cs5 -0.00011 -0.00082 -0.00038
Cl1 0.00017 0.00065 0.00047
Cl2 0.00001 0.00003 0.00001
Cl3 -0.00028 -0.00051 0.00019
Cl4 -0.00001 -0.00050 0.00050
Cl5 -0.00048 -0.00064 0.00091
Cl6 -0.01108 -0.00942 0.00215
Cl7 -0.01504 -0.01455 -0.00004
Cl8 0.00043 0.00015 -0.00012
Cl9 -0.00103 -0.00077 0.00007
Cl10 0.00034 0.00057 0.00013
Cl11 -0.00015 0.00026 0.00004
Cl12 0.00058 -0.00075 -0.00059
Cl13 0.00002 0.00031 0.00026
Cl14 -0.00051 0.00014 0.00190
Cl15 0.00002 -0.00080 -0.00047
Cl16 -0.00169 0.00273 0.00270
Cl17 -0.00120 0.00004 -0.00074
Cl18 -0.00079 0.00082 -0.00015
Au1 -0.00008 0.00000 0.00065
Au2 0.00115 0.00084 0.00010
Au3 0.04030 0.02576 -0.00095
Au4 -0.00038 -0.00076 -0.00041
Au5 0.00051 0.00103 -0.00066
Au6 -0.00074 0.00008 0.00033
F1 -0.00019 0.00060 0.00006
F2 0.00000 -0.00130 -0.00006
F3 -0.00079 -0.00087 0.00033
F4 0.00018 0.00052 -0.00012
F5 0.00014 0.00023 -0.00003
F6 0.00057 0.00108 -0.00014
F7 -0.00104 -0.00011 0.00031
F8 0.00020 0.00053 0.00124
F9 -0.00050 -0.00037 0.00032
Tl1 0.00058 -0.00108 -0.00226
Tl2 -0.00447 0.00015 -0.00259
Tl3 0.00057 -0.00100 -0.00037
Tl4 -0.00008 -0.00005 -0.00136
Tl5 0.00006 0.00009 0.00047
K1 -0.00016 -0.00027 0.00039
K2 0.00030 0.00067 0.00041
K3 -0.00024 -0.00139 -0.00053
K4 0.00127 -0.00023 -0.00026
K5 0.00003 0.00049 0.00002

Au3 moved by -0.00006 0.01500 0.00002; energy -218873.532386
Rb1 0.00077 -0.00023 -0.00255
Rb2 0.00558 -0.00105 0.00040
Rb3 -0.00017 -0.00032 -0.00045
Rb4 -0.00011 -0.00033 -0.00013
Rb5 -0.00106 0.00103 -0.00010
Rb6 -0.00044 0.00062 -0.00307
Cs1 0.00004 0.00035 0.00059
Cs2 0.00000 0.00236 0.00008
Cs3 -0.00011 0.00171 0.00204
Cs4 -0.00154 0.00011 0.00105
Cs5 -0.00019 -0.00061 -0.00046
Cl1 -0.00007 0.00060 0.00121
Cl2 -0.00001 -0.00042 0.00020
Cl3 -0.00070 0.00037 -0.00066
Cl4 -0.00013 -0.00013 0.00054
Cl5 -0.00019 -0.00033 0.00091
Cl6 0.00679 0.15407 -0.00278
Cl7 0.01733 0.15802 0.00137
Cl8 0.00045 -0.00122 0.00091
Cl9 -0.00162 -0.00129 -0.00001
Cl10 0.00016 0.00045 0.00050
Cl11 0.00004 -0.00027 0.00009
Cl12 0.00060 -0.00038 -0.00037
Cl13 -0.00028 -0.00103 0.00010
Cl14 0.00031 0.00056 -0.00027
Cl15 -0.00027 -0.00045 -0.00043
Cl16 -0.00152 0.00250 0.00205
Cl17 -0.00135 0.00000 -0.00085
Cl18 -0.00058 0.00086 -0.00066
Au1 -0.00005 0.00014 0.00069
Au2 0.00103 0.00031 0.00038
Au3 -0.02611 -0.31366 0.00118
Au4 -0.00013 -0.00038 -0.00051
Au5 0.00018 0.00093 -0.00039
Au6 -0.00068 0.00015 0.00026
F1 -0.00123 -0.00152 -0.00033
F2 -0.00015 -0.00034 -0.00091
F3 0.00108 0.00131 0.00153
F4 -0.00023 -0.00041 0.00038
F5 0.00071 -0.00116 -0.00019
F6 0.00031 0.00101 0.00012
F7 -0.00036 0.00079 0.00042
F8 0.00055 0.00025 0.00137
F9 0.00024 -0.00080 0.00072
Tl1 0.00083 -0.00207 -0.00010
Tl2 0.00158 -0.00220 0.00035
Tl3 0.00047 0.00060 -0.00053
Tl4 -0.00202 0.00003 -0.00343
Tl5 0.00132 0.00153 0.00001
K1 -0.00033 -0.00030 0.00016
K2 0.00023 0.00123 0.00045
K3 -0.00031 -0.00144 -0.00073
K4 0.00145 0.00006 0.00004
K5 -0.00005 0.00042 -0.00024

Au3 moved by 0.00006 -0.01500 -0.00002; energy -218873.532379
Rb1 -0.00155 0.00012 0.00228
Rb2 -0.00363 0.00138 -0.00038
Rb3 -0.00016 -0.00036 -0.00015
Rb4 -0.00025 -0.00053 -0.00039
Rb5 0.00328 0.00048 -0.00253
Rb6 0.00117 -0.00015 0.00173
Cs1 0.00014 0.00040 0.00093
Cs2 -0.00015 -0.00312 0.00007
Cs3 -0.00052 -0.00175 -0.00181
Cs4 0.00289 -0.00050 -0.00155
Cs5 -0.00013 -0.00106 -0.00037
Cl1 0.00050 0.00055 -0.00002
Cl2 -0.00018 0.00042 -0.00013
Cl3 -0.00006 -0.00138 0.00076
Cl4 0.00027 -0.00040 0.00089
Cl5 -0.00039 -0.00098 0.00082
Cl6 -0.00664 -0.16669 0.00301
Cl7 -0.01611 -0.14603 -0.00214
Cl8 -0.00002 0.00130 -0.00104
Cl9 0.00033 -0.00052 0.00037
Cl10 0.00033 0.00042 -0.00022
Cl11 -0.00015 0.00075 0.00014
Cl12 0.00060 -0.00107 -0.00038
Cl13 0.00058 0.00199 0.00042
Cl14 -0.00042 -0.00012 0.00120
Cl15 -0.00008 -0.00121 -0.00042
Cl16 -0.00184 0.00297 0.00325
Cl17 -0.00089 0.00016 -0.00054
Cl18 -0.00095 0.00088 0.00029
Au1 0.00003 -0.00007 0.00055
Au2 0.00084 0.00046 -0.00049
Au3 0.02567 0.31460 -0.00099
Au4 -0.00025 -0.00060 -0.00046
Au5 0.00035 0.00122 -0.00052
Au6 -0.00080 -0.00002 0.00035
F1 0.00040 0.00298 0.00041
F2 0.00021 -0.00206 0.00080
F3 -0.00097 -0.00374 -0.00041
F4 0.00041 0.00107 -0.00020
F5 0.00014 0.00131 -0.00018
F6 0.00017 0.00067 -0.00061
F7 -0.00153 -0.00092 0.00012
F8 0.00023 0.00075 0.00120
F9 -0.00033 -0.00023 0.00014
Tl1 0.00043 -0.00049 -0.00404
Tl2 -0.00281 0.00356 -0.00153
Tl3 0.00066 -0.00206 -0.00059
Tl4 0.00160 0.00058 0.00117
Tl5 -0.00117 -0.00170 0.00103
K1 0.00004 -0.00022 0.00063
K2 0.00008 0.00012 0.00031
K3 -0.00037 -0.00130 -0.00033
K4 0.00107 -0.00048 -0.00064
K5 -0.00005 0.00065 0.00018

Au3 moved by -0.00527 -0.00657 0.01242; energy -218873.534024
Rb1 -0.00127 -0.00093 0.00172
Rb2 -0.00339 -0.00006 -0.00114
Rb3 -0.00027 -0.00033 -0.00028
Rb4 -0.00015 -0.00045 -0.00027
Rb5 0.00169 0.00127 -0.00171
Rb6 0.00087 -0.00047 0.00039
Cs1 0.00012 0.00036 0.00086
Cs2 -0.00031 -0.00159 0.00049
Cs3 -0.00047 -0.00053 -0.00048
Cs4 0.00139 0.00032 -0.00088
Cs5 -0.00008 -0.00086 -0.00020
Cl1 0.00026 0.00075 0.00013
Cl2 -0.00013 0.00020 0.00002
Cl3 -0.00039 -0.00109 0.00030
Cl4 0.00016 -0.00031 0.00084
Cl5 -0.00008 -0.00087 0.00102
Cl6 -0.00825 -0.07300 0.01055
Cl7 -0.01356 -0.07212 0.01029
Cl8 0.00024 0.00037 -0.00019
Cl9 -0.00038 -0.00071 0.00024
Cl10 0.00038 0.00067 -0.00003
Cl11 -0.00009 0.00050 0.00014
Cl12 0.00068 -0.00097 -0.00077
Cl13 0.00020 0.00084 0.00028
Cl14 -0.00130 0.00008 0.00333
Cl15 0.00017 -0.00095 -0.00041
Cl16 -0.00171 0.00276 0.00283
Cl17 -0.00108 0.00015 -0.00068
Cl18 -0.00089 0.00072 0.00006
Au1 -0.00009 -0.00005 0.00070
Au2 0.00082 0.00025 -0.00022
Au3 0.02662 0.14752 -0.02540
Au4 -0.00064 -0.00112 -0.00030
Au5 0.00008 0.00114 -0.00049
Au6 -0.00072 0.00009 0.00035
F1 -0.00006 0.00169 -0.00001
F2 0.00004 -0.00185 0.00041
F3 -0.00028 -0.00225 0.00036
F4 0.00036 0.00076 -0.00017
F5 0.00022 0.00065 -0.00033
F6 0.00001 0.00087 -0.00046
F7 -0.00138 -0.00050 0.00041
F8 0.00025 0.00061 0.00118
F9 -0.00023 -0.00030 0.00021
Tl1 0.00060 -0.00055 -0.00307
Tl2 -0.00011 0.00175 -0.00050
Tl3 0.00052 -0.00139 -0.00034
Tl4 0.00093 0.00048 0.00031
Tl5 -0.00026 -0.00058 0.00077
K1 -0.00008 -0.00028 0.00041
K2 0.00017 0.00045 0.00040
K3 -0.00030 -0.00139 -0.00043
K4 0.00117 -0.00028 -0.00041
K5 0.00001 0.00054 0.00016

Au3 moved by 0.00527 0.00657 -0.01242; energy -218873.534023
Rb1 0.00048 0.00081 -0.00198
Rb2 0.00529 0.00039 0.00119
Rb3 -0.00005 -0.00035 -0.00032
Rb4 -0.00020 -0.00041 -0.00025
Rb5 0.00055 0.00022 -0.00094
Rb6 -0.00016 0.00093 -0.00171
Cs1 0.00006 0.00040 0.00066
Cs2 0.00016 0.00083 -0.00034
Cs3 -0.00016 0.00048 0.00070
Cs4 -0.00006 -0.00069 0.00041
Cs5 -0.00024 -0.00082 -0.00064
Cl1 0.00017 0.00039 0.00107
Cl2 -0.00006 -0.00021 0.00005
Cl3 -0.00037 0.00008 -0.00019
Cl4 -0.00002 -0.00023 0.00059
Cl5 -0.00051 -0.00044 0.00071
Cl6 0.00917 0.07061 -0.01122
Cl7 0.01313 0.07478 -0.01039
Cl8 0.00019 -0.00029 0.00006
Cl9 -0.00092 -0.00110 0.00013
Cl10 0.00011 0.00020 0.00031
Cl11 -0.00002 -0.00003 0.00009
Cl12 0.00053 -0.00047 0.00001
Cl13 0.00010 0.00012 0.00024
Cl14 0.00124 0.00035 -0.00252
Cl15 -0.00053 -0.00072 -0.00043
Cl16 -0.00165 0.00272 0.00246
Cl17 -0.00116 0.00002 -0.00071
Cl18 -0.00065 0.00102 -0.00043
Au1 0.00007 0.00013 0.00053
Au2 0.00105 0.00052 0.00012
Au3 -0.02629 -0.14746 0.02581
Au4 0.00027 0.00015 -0.00067
Au5 0.00045 0.00101 -0.00042
Au6 -0.00076 0.00003 0.00027
F1 -0.00077 -0.00022 0.00008
F2 0.00003 -0.00056 -0.00051
F3 0.00039 -0.00018 0.00075
F4 -0.00019 -0.00011 0.00035
F5 0.00063 -0.00050 -0.00004
F6 0.00046 0.00081 -0.00003
F7 -0.00052 0.00037 0.00012
F8 0.00053 0.00038 0.00138
F9 0.00016 -0.00073 0.00066
Tl1 0.00065 -0.00201 -0.00107
Tl2 -0.00099 -0.00039 -0.00054
Tl3 0.00061 -0.00007 -0.00079
Tl4 -0.00137 0.00015 -0.00261
Tl5 0.00041 0.00042 0.00027
K1 -0.00020 -0.00025 0.00038
K2 0.00014 0.00090 0.00036
K3 -0.00039 -0.00135 -0.00064
K4 0.00135 -0.00015 -0.00019
K5 -0.00012 0.00052 -0.00022

Au4 moved by 0.01500 -0.00001 0.00000; energy -218873.533569
Rb1 -0.00172 -0.00023 -0.00113
Rb2 0.00046 -0.00013 -0.00026
Rb3 0.00328 -0.00336 -0.00171
Rb4 0.00031 0.00086 -0.00011
Rb5 0.00124 0.00075 -0.00135
Rb6 0.00215 -0.00081 -0.00136
Cs1 0.00049 0.00005 0.00071
Cs2 -0.00013 -0.00031 0.00005
Cs3 -0.00041 -0.00007 0.00010
Cs4 -0.00009 0.00063 -0.00078
Cs5 -0.00031 -0.00007 0.00117
Cl1 0.00050 0.00075 0.00030
Cl2 0.00028 0.00003 -0.00002
Cl3 -0.00058 -0.00071 0.00015
Cl4 -0.00034 -0.00031 0.00061
Cl5 0.00045 -0.00114 0.00116
Cl6 0.00027 -0.00036 0.00048
Cl7 -0.00032 0.00051 0.00001
Cl8 0.00049 0.00046 0.00045
Cl9 -0.00067 -0.00092 0.00013
Cl10 0.07711 0.05960 -0.03305
Cl11 -0.00065 0.00011 -0.00003
Cl12 0.00092 -0.00139 0.00009
Cl13 0.00026 -0.00016 -0.00002
Cl14 0.07271 0.06043 -0.02982
Cl15 -0.00016 -0.00076 -0.00039
Cl16 -0.00144 0.00250 0.00252
Cl17 -0.00120 0.00010 -0.00111
Cl18 -0.00054 0.00070 -0.00033
Au1 -0.00044 0.00051 0.00064
Au2 0.00091 0.00040 0.00003
Au3 0.00054 0.00016 -0.00023
Au4 -0.15567 -0.11846 0.06164
Au5 0.00048 0.00095 -0.00020
Au6 -0.00083 0.00034 0.00027
F1 -0.00017 0.00052 -0.00027
F2 -0.00036 -0.00153 -0.00027
F3 -0.00053 -0.00096 0.00051
F4 -0.00016 0.00036 0.00013
F5 0.00052 -0.00003 -0.00049
F6 -0.00067 0.00122 -0.00034
F7 -0.00161 0.00006 0.00122
F8 0.00009 0.00036 0.00097
F9 -0.00085 -0.00030 0.00035
Tl1 0.00145 -0.00057 -0.00174
Tl2 -0.00004 0.00040 -0.00038
Tl3 0.00080 -0.00066 -0.00053
Tl4 0.00079 0.00031 -0.00209
Tl5 -0.00052 0.00102 0.00229
K1 0.00144 -0.00069 0.00155
K2 0.00027 0.00082 0.00064
K3 0.00002 -0.00147 -0.00017
K4 0.00142 -0.00008 -0.00009
K5 0.00075 0.00061 0.00012

Au4 moved by -0.01500 0.00001 0.00000; energy -218873.533579
Rb1 0.00097 0.00017 0.00081
Rb2 0.00139 0.00043 0.00028
Rb3 -0.00346 0.00261 0.00106
Rb4 -0.00066 -0.00173 -0.00041
Rb5 0.00101 0.00072 -0.00129
Rb6 -0.00148 0.00125 0.00006
Cs1 -0.00033 0.00071 0.00080
Cs2 -0.00003 -0.00045 0.00009
Cs3 -0.00022 0.00002 0.00017
Cs4 0.00141 -0.00098 0.00029
Cs5 -0.00003 -0.00163 -0.00201
Cl1 -0.00007 0.00043 0.00087
Cl2 -0.00048 -0.00005 0.00010
Cl3 -0.00018 -0.00030 -0.00004
Cl4 0.00047 -0.00023 0.00081
Cl5 -0.00104 -0.00019 0.00056
Cl6 0.00040 0.00008 -0.00038
Cl7 -0.00015 -0.00014 -0.00089
Cl8 -0.00006 -0.00038 -0.00060
Cl9 -0.00062 -0.00089 0.00025
Cl10 -0.07351 -0.05483 0.03120
Cl11 0.00055 0.00037 0.00027
Cl12 0.00027 -0.00006 -0.00083
Cl13 0.00003 0.00110 0.00055
Cl14 -0.07523 -0.06379 0.03271
Cl15 -0.00021 -0.00091 -0.00045
Cl16 -0.00192 0.00298 0.00276
Cl17 -0.00105 0.00007 -0.00028
Cl18 -0.00099 0.00104 -0.00004
Au1 0.00044 -0.00043 0.00058
Au2 0.00096 0.00038 -0.00014
Au3 0.00017 0.00005 0.00065
Au4 0.15449 0.11746 -0.06233
Au5 0.00005 0.00120 -0.00068
Au6 -0.00065 -0.00022 0.00035
F1 -0.00067 0.00092 0.00033
F2 0.00042 -0.00087 0.00015
F3 0.00066 -0.00146 0.00060
F4 0.00033 0.00030 0.00004
F5 0.00034 0.00019 0.00011
F6 0.00114 0.00048 -0.00017
F7 -0.00027 -0.00020 -0.00069
F8 0.00069 0.00064 0.00159
F9 0.00079 -0.00073 0.00051
Tl1 -0.00017 -0.00195 -0.00240
Tl2 -0.00106 0.00093 -0.00067
Tl3 0.00034 -0.00079 -0.00058
Tl4 -0.00127 0.00033 -0.00022
Tl5 0.00069 -0.00115 -0.00125
K1 -0.00171 0.00018 -0.00078
K2 0.00004 0.00053 0.00012
K3 -0.00071 -0.00127 -0.00091
K4 0.00110 -0.00036 -0.00051
K5 -0.00086 0.00045 -0.00017

Au4 moved by -0.00006 0.01500 0.00002; energy -218873.533654
Rb1 -0.00087 0.00025 -0.00170
Rb2 0.00041 -0.00006 -0.00098
Rb3 -0.00133 -0.00081 0.00047
Rb4 -0.00002 0.00038 -0.00023
Rb5 0.00130 0.00063 -0.00144
Rb6 0.00083 -0.00096 -0.00026
Cs1 0.00019 0.00062 0.00072
Cs2 -0.00011 -0.00032 0.00006
Cs3 -0.00039 -0.00022 0.00001
Cs4 0.00015 0.00091 -0.00080
Cs5 -0.00007 -0.00061 0.00110
Cl1 0.00092 0.00097 0.00094
Cl2 0.00014 -0.00022 -0.00004
Cl3 -0.00044 -0.00079 0.00024
Cl4 -0.00015 -0.00037 0.00054
Cl5 -0.00100 -0.00012 0.00020
Cl6 0.00028 -0.00056 0.00055
Cl7 -0.00030 0.00086 0.00003
Cl8 0.00035 0.00046 0.00025
Cl9 -0.00069 -0.00099 0.00035
Cl10 0.06271 0.06905 -0.03212
Cl11 -0.00046 0.00005 -0.00013
Cl12 0.00057 -0.00111 -0.00006
Cl13 0.00028 -0.00002 -0.00010
Cl14 0.05696 0.07323 -0.02898
Cl15 -0.00022 -0.00095 -0.00033
Cl16 -0.00152 0.00248 0.00255
Cl17 -0.00121 0.00024 -0.00109
Cl18 -0.00063 0.00043 -0.00043
Au1 -0.00024 0.00015 0.00056
Au2 0.00091 0.00037 -0.00005
Au3 0.00062 0.00021 -0.00038
Au4 -0.11746 -0.14420 0.05936
Au5 -0.00009 0.00128 -0.00045
Au6 -0.00070 0.00030 0.00025
F1 -0.00055 0.00077 0.00010
F2 -0.00039 -0.00157 -0.00056
F3 -0.00040 -0.00073 0.00045
F4 -0.00005 0.00049 0.00026
F5 0.00044 0.00010 -0.00031
F6 -0.00051 0.00152 -0.00086
F7 -0.00159 -0.00018 0.00140
F8 0.00029 0.00059 0.00122
F9 -0.00019 -0.00053 0.00078
Tl1 0.00111 -0.00011 -0.00176
Tl2 0.00029 0.00024 -0.00032
Tl3 0.00067 -0.00080 -0.00070
Tl4 0.00035 0.00060 -0.00236
Tl5 -0.00074 0.00070 0.00252
K1 0.00089 -0.00090 0.00168
K2 0.00024 0.00075 0.00051
K3 -0.00029 -0.00136 -0.00081
K4 0.00135 -0.00019 -0.00015
K5 0.00038 0.00010 0.00029

Au4 moved by 0.00006 -0.01500 -0.00002; energy -218873.533664
Rb1 0.00011 -0.00031 0.00139
Rb2 0.00144 0.00036 0.00101
Rb3 0.00107 0.00012 -0.00108
Rb4 -0.00033 -0.00125 -0.00030
Rb5 0.00094 0.00083 -0.00120
Rb6 -0.00014 0.00139 -0.00106
Cs1 -0.00002 0.00014 0.00079
Cs2 -0.00005 -0.00044 0.00008
Cs3 -0.00025 0.00018 0.00025
Cs4 0.00117 -0.00124 0.00031
Cs5 -0.00028 -0.00108 -0.00194
Cl1 -0.00047 0.00017 0.00029
Cl2 -0.00034 0.00022 0.00014
Cl3 -0.00032 -0.00022 -0.00014
Cl4 0.00028 -0.00017 0.00088
Cl5 0.00043 -0.00119 0.00153
Cl6 0.00039 0.00028 -0.00045
Cl7 -0.00018 -0.00051 -0.00092
Cl8 0.00007 -0.00038 -0.00040
Cl9 -0.00060 -0.00083 0.00002
Cl10 -0.05871 -0.06626 0.03068
Cl11 0.00036 0.00042 0.00038
Cl12 0.00063 -0.00033 -0.00068
Cl13 0.00000 0.00094 0.00062
Cl14 -0.06089 -0.07558 0.03191
Cl15 -0.00015 -0.00071 -0.00050
Cl16 -0.00184 0.00299 0.00274
Cl17 -0.00104 -0.00007 -0.00031
Cl18 -0.00090 0.00131 0.00005
Au1 0.00024 -0.00008 0.00066
Au2 0.00096 0.00040 -0.00006
Au3 0.00009 -0.00001 0.00081
Au4 0.11735 0.14409 -0.06065
Au5 0.00063 0.00087 -0.00044
Au6 -0.00077 -0.00016 0.00037
F1 -0.00031 0.00068 -0.00003
F2 0.00045 -0.00084 0.00044
F3 0.00054 -0.00168 0.00067
F4 0.00022 0.00018 -0.00009
F5 0.00043 0.00005 -0.00008
F6 0.00097 0.00017 0.00035
F7 -0.00029 0.00004 -0.00087
F8 0.00049 0.00040 0.00134
F9 0.00012 -0.00050 0.00009
Tl1 0.00017 -0.00241 -0.00238
Tl2 -0.00139 0.00109 -0.00074
Tl3 0.00047 -0.00066 -0.00042
Tl4 -0.00082 0.00005 0.00005
Tl5 0.00091 -0.00080 -0.00144
K1 -0.00117 0.00038 -0.00090
K2 0.00007 0.00060 0.00025
K3 -0.00040 -0.00138 -0.00026
K4 0.00117 -0.00024 -0.00045
K5 -0.00048 0.00096 -0.00034

Au4 moved by -0.00527 -0.00657 0.01242; energy -218873.533207
Rb1 0.00023 -0.00038 0.00188
Rb2 0.00151 0.00046 0.00127
Rb3 -0.00170 0.00197 -0.00015
Rb4 -0.00053 -0.00198 -0.00030
Rb5 0.00102 0.00076 -0.00127
Rb6 -0.00081 0.00162 -0.00089
Cs1 -0.00006 0.00007 0.00084
Cs2 -0.00006 -0.00048 0.00010
Cs3 -0.00023 0.00008 0.00013
Cs4 0.00128 -0.00139 0.00059
Cs5 0.00010 -0.00053 -0.00141
Cl1 -0.00049 0.00020 0.00051
Cl2 -0.00031 0.00013 0.00030
Cl3 -0.00026 -0.00020 -0.00021
Cl4 0.00057 -0.00014 0.00087
Cl5 0.00027 -0.00130 0.00133
Cl6 0.00040 -0.00003 -0.00040
Cl7 -0.00002 -0.00014 -0.00099
Cl8 0.00015 -0.00057 -0.00064
Cl9 -0.00063 -0.00082 -0.00003
Cl10 -0.07561 -0.07061 0.04808
Cl11 0.00064 0.00054 0.00051
Cl12 0.00048 -0.00013 -0.00073
Cl13 -0.00003 0.00096 0.00054
Cl14 -0.07993 -0.08287 0.04872
Cl15 -0.00027 -0.00071 -0.00067
Cl16 -0.00196 0.00310 0.00288
Cl17 -0.00124 -0.00006 -0.00042
Cl18 -0.00092 0.00131 0.00011
Au1 0.00037 -0.00025 0.00067
Au2 0.00100 0.00036 -0.00002
Au3 0.00011 0.00002 0.00078
Au4 0.15719 0.15454 -0.09789
Au5 0.00064 0.00098 -0.00031
Au6 -0.00074 -0.00035 0.00036
F1 -0.00066 0.00071 0.00028
F2 0.00069 -0.00084 0.00080
F3 0.00061 -0.00182 0.00068
F4 0.00025 0.00019 0.00006
F5 0.00037 0.00008 0.00001
F6 0.00104 0.00006 0.00021
F7 -0.00043 0.00000 -0.00082
F8 0.00054 0.00037 0.00141
F9 0.00011 -0.00056 0.00006
Tl1 -0.00052 -0.00280 -0.00257
Tl2 -0.00126 0.00125 -0.00059
Tl3 0.00041 -0.00069 -0.00049
Tl4 -0.00081 0.00007 0.00010
Tl5 0.00073 -0.00088 -0.00107
K1 -0.00149 0.00072 -0.00124
K2 0.00007 0.00056 0.00015
K3 -0.00037 -0.00136 -0.00021
K4 0.00109 -0.00028 -0.00057
K5 -0.00051 0.00111 -0.00038

Au4 moved by 0.00527 0.00657 -0.01242; energy -218873.533212
Rb1 -0.00098 0.00033 -0.00222
Rb2 0.00034 -0.00016 -0.00122
Rb3 0.00143 -0.00267 -0.00046
Rb4 0.00017 0.00111 -0.00023
Rb5 0.00123 0.00070 -0.00137
Rb6 0.00151 -0.00118 -0.00043
Cs1 0.00023 0.00068 0.00067
Cs2 -0.00011 -0.00028 0.00004
Cs3 -0.00040 -0.00012 0.00013
Cs4 0.00004 0.00106 -0.00107
Cs5 -0.00044 -0.00116 0.00057
Cl1 0.00095 0.00093 0.00071
Cl2 0.00012 -0.00014 -0.00020
Cl3 -0.00050 -0.00080 0.00032
Cl4 -0.00044 -0.00040 0.00055
Cl5 -0.00085 -0.00001 0.00039
Cl6 0.00027 -0.00025 0.00049
Cl7 -0.00046 0.00051 0.00011
Cl8 0.00028 0.00064 0.00048
Cl9 -0.00066 -0.00100 0.00040
Cl10 0.08151 0.07615 -0.04952
Cl11 -0.00074 -0.00007 -0.00026
Cl12 0.00072 -0.00130 -0.00001
Cl13 0.00031 -0.00003 -0.00001
Cl14 0.07458 0.07804 -0.04602
Cl15 -0.00010 -0.00095 -0.00017
Cl16 -0.00140 0.00238 0.00241
Cl17 -0.00102 0.00023 -0.00098
Cl18 -0.00061 0.00043 -0.00048
Au1 -0.00037 0.00033 0.00055
Au2 0.00086 0.00041 -0.00009
Au3 0.00060 0.00019 -0.00036
Au4 -0.15785 -0.15488 0.09691
Au5 -0.00010 0.00117 -0.00058
Au6 -0.00074 0.00047 0.00025
F1 -0.00017 0.00072 -0.00025
F2 -0.00062 -0.00156 -0.00092
F3 -0.00048 -0.00059 0.00044
F4 -0.00008 0.00047 0.00010
F5 0.00049 0.00007 -0.00039
F6 -0.00057 0.00164 -0.00072
F7 -0.00144 -0.00014 0.00135
F8 0.00024 0.00063 0.00115
F9 -0.00017 -0.00047 0.00080
Tl1 0.00179 0.00027 -0.00156
Tl2 0.00016 0.00009 -0.00046
Tl3 0.00073 -0.00076 -0.00062
Tl4 0.00033 0.00057 -0.00241
Tl5 -0.00055 0.00076 0.00211
K1 0.00122 -0.00124 0.00201
K2 0.00024 0.00080 0.00061
K3 -0.00033 -0.00137 -0.00086
K4 0.00143 -0.00015 -0.00002
K5 0.00041 -0.00005 0.00032

Au5 moved by 0.01500 -0.00001 0.00000; energy -218873.533945
Rb1 0.00090 -0.00067 0.00047
Rb2 0.00794 -0.00370 -0.00180
Rb3 -0.00039 -0.00022 0.00061
Rb4 -0.00026 -0.00040 -0.00025
Rb5 0.00204 0.00268 -0.00089
Rb6 0.00043 -0.00011 -0.00066
Cs1 -0.00077 0.00044 0.00150
Cs2 0.00014 -0.00039 0.00009
Cs3 -0.00017 0.00014 0.00028
Cs4 0.00153 0.00079 0.00004
Cs5 -0.00009 -0.00092 -0.00022
Cl1 0.00014 0.00149 -0.00027
Cl2 -0.00021 -0.00001 -0.00013
Cl3 -0.00024 -0.00051 0.00039
Cl4 0.00027 -0.00047 0.00087
Cl5 0.05002 -0.00514 0.06435
Cl6 -0.00013 0.00005 0.00019
Cl7 -0.00047 0.00014 -0.00035
Cl8 -0.00006 0.00013 -0.00041
Cl9 -0.00031 -0.00167 0.00107
Cl10 0.00011 0.00078 -0.00003
Cl11 0.00015 0.00038 -0.00003
Cl12 0.00054 -0.00071 -0.00044
Cl13 0.00032 0.00039 0.00023
Cl14 0.00000 0.00040 0.00039
Cl15 0.03857 -0.00221 0.06343
Cl16 -0.00190 0.00232 0.00212
Cl17 -0.00055 0.00009 -0.00045
Cl18 -0.00120 0.00055 -0.00048
Au1 0.00002 -0.00001 0.00069
Au2 0.00054 0.00080 -0.00039
Au3 0.00010 0.00002 -0.00016
Au4 0.00002 -0.00085 -0.00013
Au5 -0.10555 0.00734 -0.12096
Au6 -0.00023 0.00024 0.00047
F1 -0.00059 0.00073 0.00005
F2 0.00020 -0.00141 -0.00032
F3 0.00078 0.00072 0.00102
F4 0.00036 0.00010 -0.00033
F5 0.00034 -0.00031 -0.00024
F6 0.00088 0.00083 0.00022
F7 -0.00102 -0.00048 0.00099
F8 0.00062 0.00067 0.00123
F9 0.00045 -0.00035 0.00057
Tl1 0.00041 -0.00059 -0.00171
Tl2 0.00731 0.00044 -0.00721
Tl3 0.00049 -0.00072 -0.00046
Tl4 0.00022 0.00032 -0.00192
Tl5 0.00023 -0.00026 0.00049
K1 -0.00110 -0.00095 -0.00010
K2 -0.00004 0.00054 0.00035
K3 -0.00153 -0.00067 -0.00175
K4 0.00111 -0.00009 -0.00029
K5 -0.00035 0.00031 0.00025

Au5 moved by -0.01500 0.00001 0.00000; energy -218873.533932
Rb1 -0.00169 0.00061 -0.00076
Rb2 -0.00636 0.00417 0.00185
Rb3 0.00005 -0.00046 -0.00116
Rb4 -0.00009 -0.00046 -0.00027
Rb5 0.00020 -0.00120 -0.00172
Rb6 0.00030 0.00056 -0.00069
Cs1 0.00097 0.00031 0.00000
Cs2 -0.00030 -0.00038 0.00006
Cs3 -0.00046 -0.00018 -0.00002
Cs4 -0.00019 -0.00114 -0.00055
Cs5 -0.00024 -0.00075 -0.00060
Cl1 0.00028 -0.00035 0.00147
Cl2 0.00001 0.00000 0.00022
Cl3 -0.00052 -0.00051 -0.00029
Cl4 -0.00013 -0.00008 0.00056
Cl5 -0.05159 0.00414 -0.06561
Cl6 0.00079 -0.00031 -0.00011
Cl7 -0.00001 0.00020 -0.00053
Cl8 0.00050 -0.00005 0.00025
Cl9 -0.00098 -0.00016 -0.00071
Cl10 0.00039 0.00011 0.00032
Cl11 -0.00026 0.00010 0.00027
Cl12 0.00067 -0.00072 -0.00030
Cl13 -0.00002 0.00056 0.00029
Cl14 -0.00013 0.00007 0.00056
Cl15 -0.03918 0.00052 -0.06238
Cl16 -0.00147 0.00316 0.00318
Cl17 -0.00169 0.00008 -0.00093
Cl18 -0.00034 0.00118 0.00009
Au1 -0.00003 0.00009 0.00053
Au2 0.00133 -0.00003 0.00029
Au3 0.00061 0.00019 0.00059
Au4 -0.00040 -0.00014 -0.00084
Au5 0.10717 -0.00566 0.12147
Au6 -0.00124 -0.00011 0.00015
F1 -0.00027 0.00072 0.00003
F2 -0.00014 -0.00101 0.00023
F3 -0.00063 -0.00312 0.00008
F4 -0.00019 0.00056 0.00049
F5 0.00053 0.00046 -0.00015
F6 -0.00037 0.00086 -0.00072
F7 -0.00089 0.00033 -0.00043
F8 0.00015 0.00033 0.00133
F9 -0.00054 -0.00068 0.00028
Tl1 0.00085 -0.00195 -0.00246
Tl2 -0.00799 0.00094 0.00576
Tl3 0.00065 -0.00074 -0.00066
Tl4 -0.00069 0.00032 -0.00038
Tl5 -0.00005 0.00010 0.00052
K1 0.00078 0.00041 0.00088
K2 0.00034 0.00081 0.00041
K3 0.00087 -0.00209 0.00071
K4 0.00141 -0.00034 -0.00031
K5 0.00025 0.00076 -0.00031

Au5 moved by -0.00006 0.01500 0.00002; energy -218873.534508
Rb1 -0.00041 0.00004 -0.00046
Rb2 -0.00279 0.00044 0.00061
Rb3 -0.00011 -0.00015 -0.00047
Rb4 -0.00014 -0.00042 -0.00025
Rb5 0.00237 0.00179 -0.00003
Rb6 0.00053 0.00030 -0.00081
Cs1 0.00010 0.00048 0.00066
Cs2 -0.00018 -0.00020 0.00004
Cs3 -0.00032 0.00000 0.00015
Cs4 0.00074 -0.00019 0.00036
Cs5 -0.00017 -0.00078 -0.00043
Cl1 0.00024 0.00108 0.00014
Cl2 -0.00004 -0.00009 0.00015
Cl3 -0.00025 -0.00037 -0.00014
Cl4 -0.00005 -0.00006 0.00108
Cl5 -0.00456 0.01181 -0.00794
Cl6 0.00042 -0.00005 0.00005
Cl7 -0.00029 0.00026 -0.00047
Cl8 0.00020 0.00003 -0.00002
Cl9 -0.00150 0.00082 -0.00124
Cl10 0.00034 0.00063 0.00007
Cl11 -0.00011 -0.00004 0.00018
Cl12 0.00081 -0.00061 -0.00024
Cl13 0.00006 0.00022 0.00028
Cl14 -0.00021 0.00010 0.00051
Cl15 -0.00253 0.01125 -0.00585
Cl16 -0.00169 0.00299 0.00268
Cl17 -0.00069 -0.00057 -0.00063
Cl18 -0.00046 0.00116 0.00001
Au1 0.00004 0.00009 0.00056
Au2 0.00262 -0.00122 -0.00068
Au3 0.00039 -0.00004 0.00024
Au4 -0.00031 -0.00030 -0.00055
Au5 0.00708 -0.03148 0.01873
Au6 -0.00094 0.00000 0.00025
F1 -0.00037 0.00055 -0.00004
F2 -0.00001 -0.00110 -0.00017
F3 0.00041 0.00098 0.00095
F4 0.00011 0.00026 0.00010
F5 0.00032 -0.00019 -0.00019
F6 0.00020 0.00105 -0.00013
F7 -0.00198 0.00020 0.00050
F8 0.00034 0.00018 0.00131
F9 -0.00008 -0.00058 0.00064
Tl1 0.00054 -0.00137 -0.00193
Tl2 -0.00050 -0.00161 -0.00110
Tl3 0.00058 -0.00055 -0.00055
Tl4 0.00009 0.00029 -0.00151
Tl5 -0.00027 0.00019 0.00022
K1 -0.00017 0.00082 -0.00104
K2 0.00036 0.00119 0.00035
K3 0.00111 0.00233 -0.00390
K4 0.00120 -0.00009 0.00002
K5 -0.00007 0.00055 -0.00011

Au5 moved by 0.00006 -0.01500 -0.00002; energy -218873.534476
Rb1 -0.00037 -0.00009 0.00017
Rb2 0.00463 -0.00017 -0.00061
Rb3 -0.00022 -0.00052 -0.00010
Rb4 -0.00022 -0.00043 -0.00028
Rb5 -0.00008 -0.00029 -0.00256
Rb6 0.00020 0.00014 -0.00054
Cs1 0.00009 0.00027 0.00083
Cs2 0.00003 -0.00056 0.00010
Cs3 -0.00031 -0.00003 0.00012
Cs4 0.00059 -0.00014 -0.00084
Cs5 -0.00016 -0.00088 -0.00038
Cl1 0.00018 0.00006 0.00105
Cl2 -0.00016 0.00008 -0.00006
Cl3 -0.00052 -0.00063 0.00025
Cl4 0.00020 -0.00049 0.00033
Cl5 0.00422 -0.01323 0.01013
Cl6 0.00025 -0.00022 0.00004
Cl7 -0.00019 0.00009 -0.00042
Cl8 0.00023 0.00004 -0.00015
Cl9 0.00024 -0.00269 0.00163
Cl10 0.00016 0.00025 0.00021
Cl11 0.00000 0.00052 0.00006
Cl12 0.00040 -0.00082 -0.00050
Cl13 0.00024 0.00073 0.00025
Cl14 0.00008 0.00036 0.00043
Cl15 0.00185 -0.01274 0.00445
Cl16 -0.00167 0.00250 0.00262
Cl17 -0.00153 0.00073 -0.00076
Cl18 -0.00108 0.00058 -0.00039
Au1 -0.00005 0.00000 0.00067
Au2 -0.00081 0.00204 0.00061
Au3 0.00031 0.00025 0.00020
Au4 -0.00006 -0.00070 -0.00042
Au5 -0.00638 0.03362 -0.01971
Au6 -0.00054 0.00012 0.00037
F1 -0.00048 0.00090 0.00011
F2 0.00007 -0.00132 0.00007
F3 -0.00029 -0.00338 0.00018
F4 0.00006 0.00039 0.00007
F5 0.00054 0.00034 -0.00020
F6 0.00029 0.00065 -0.00037
F7 0.00009 -0.00035 0.00004
F8 0.00044 0.00080 0.00125
F9 -0.00001 -0.00044 0.00023
Tl1 0.00072 -0.00118 -0.00224
Tl2 -0.00069 0.00292 0.00006
Tl3 0.00056 -0.00090 -0.00056
Tl4 -0.00054 0.00035 -0.00082
Tl5 0.00043 -0.00034 0.00079
K1 -0.00013 -0.00131 0.00177
K2 -0.00006 0.00016 0.00041
K3 -0.00185 -0.00516 0.00295
K4 0.00131 -0.00034 -0.00061
K5 -0.00003 0.00052 0.00005

Au5 moved by -0.00527 -0.00657 0.01242; energy -218873.533650
Rb1 0.00061 -0.00112 0.00043
Rb2 0.00027 0.00124 -0.00160
Rb3 -0.00050 -0.00055 0.00151
Rb4 -0.00011 -0.00033 -0.00002
Rb5 0.00093 0.00147 -0.00272
Rb6 0.00021 0.00023 -0.00052
Cs1 -0.00050 0.00035 0.00162
Cs2 -0.00005 -0.00044 0.00004
Cs3 -0.00021 0.00012 0.00019
Cs4 0.00145 0.00066 -0.00114
Cs5 -0.00008 -0.00087 -0.00028
Cl1 0.00010 0.00080 0.00012
Cl2 -0.00016 0.00011 -0.00026
Cl3 -0.00026 -0.00078 0.00019
Cl4 0.00032 -0.00070 0.00078
Cl5 0.04208 -0.01341 0.08067
Cl6 0.00014 0.00000 0.00014
Cl7 -0.00040 0.00006 -0.00036
Cl8 0.00002 0.00032 -0.00027
Cl9 -0.00029 -0.00142 0.00086
Cl10 0.00015 0.00073 -0.00018
Cl11 0.00019 0.00050 -0.00006
Cl12 0.00004 -0.00105 -0.00099
Cl13 0.00020 0.00048 0.00025
Cl14 -0.00103 0.00011 0.00045
Cl15 0.03642 -0.00806 0.09788
Cl16 -0.00189 0.00238 0.00240
Cl17 -0.00129 0.00070 -0.00015
Cl18 -0.00134 0.00036 -0.00061
Au1 -0.00015 -0.00008 0.00093
Au2 0.00065 0.00096 -0.00038
Au3 0.00060 0.00026 0.00041
Au4 -0.00001 -0.00046 -0.00036
Au5 -0.06576 0.02878 -0.18670
Au6 -0.00018 0.00033 0.00046
F1 -0.00055 0.00094 0.00026
F2 0.00008 -0.00124 0.00008
F3 -0.00035 -0.00348 0.00060
F4 0.00016 0.00030 -0.00016
F5 0.00047 -0.00015 -0.00013
F6 0.00140 0.00114 -0.00089
F7 -0.00061 -0.00043 0.00116
F8 0.00047 0.00081 0.00130
F9 0.00021 -0.00020 0.00011
Tl1 0.00070 -0.00157 -0.00225
Tl2 -0.01026 0.00171 0.00415
Tl3 0.00054 -0.00092 -0.00059
Tl4 -0.00060 0.00027 -0.00082
Tl5 0.00044 -0.00044 0.00055
K1 -0.00072 -0.00232 0.00146
K2 0.00000 0.00046 0.00026
K3 -0.00240 -0.00681 0.00247
K4 0.00115 -0.00017 -0.00046
K5 -0.00029 0.00045 0.00013

Au5 moved by 0.00527 0.00657 -0.01242; energy -218873.533682
Rb1 -0.00140 0.00107 -0.00072
Rb2 0.00158 -0.00091 0.00160
Rb3 0.00016 -0.00013 -0.00208
Rb4 -0.00025 -0.00053 -0.00051
Rb5 0.00131 0.00001 0.00012
Rb6 0.00053 0.00022 -0.00083
Cs1 0.00070 0.00040 -0.00013
Cs2 -0.00012 -0.00032 0.00010
Cs3 -0.00043 -0.00016 0.00008
Cs4 -0.00012 -0.00101 0.00064
Cs5 -0.00024 -0.00080 -0.00053
Cl1 0.00032 0.00033 0.00109
Cl2 -0.00004 -0.00012 0.00035
Cl3 -0.00050 -0.00023 -0.00009
Cl4 -0.00018 0.00016 0.00065
Cl5 -0.04527 0.01193 -0.08133
Cl6 0.00054 -0.00028 -0.00005
Cl7 -0.00008 0.00029 -0.00053
Cl8 0.00041 -0.00024 0.00011
Cl9 -0.00099 -0.00041 -0.00052
Cl10 0.00036 0.00015 0.00046
Cl11 -0.00030 -0.00002 0.00030
Cl12 0.00116 -0.00039 0.00024
Cl13 0.00010 0.00048 0.00028
Cl14 0.00091 0.00036 0.00050
Cl15 -0.03424 0.00684 -0.09487
Cl16 -0.00148 0.00311 0.00290
Cl17 -0.00094 -0.00054 -0.00125
Cl18 -0.00020 0.00138 0.00023
Au1 0.00013 0.00016 0.00029
Au2 0.00123 -0.00022 0.00027
Au3 0.00011 -0.00005 0.00003
Au4 -0.00037 -0.00053 -0.00060
Au5 0.06588 -0.02672 0.18460
Au6 -0.00130 -0.00021 0.00016
F1 -0.00030 0.00051 -0.00018
F2 -0.00002 -0.00117 -0.00018
F3 0.00049 0.00111 0.00055
F4 0.00001 0.00035 0.00032
F5 0.00040 0.00030 -0.00026
F6 -0.00089 0.00054 0.00040
F7 -0.00128 0.00028 -0.00066
F8 0.00031 0.00017 0.00126
F9 -0.00030 -0.00082 0.00075
Tl1 0.00056 -0.00098 -0.00191
Tl2 0.00965 -0.00040 -0.00560
Tl3 0.00060 -0.00054 -0.00052
Tl4 0.00014 0.00037 -0.00148
Tl5 -0.00027 0.00029 0.00046
K1 0.00041 0.00184 -0.00073
K2 0.00031 0.00089 0.00050
K3 0.00166 0.00387 -0.00338
K4 0.00137 -0.00026 -0.00014
K5 0.00019 0.00062 -0.00019

Au6 moved by 0.01500 -0.00001 0.00000; energy -218873.532926
Rb1 -0.00064 -0.00004 -0.00023
Rb2 0.00115 0.00044 0.00037
Rb3 0.00093 0.00086 -0.00065
Rb4 0.00105 -0.00168 -0.00016
Rb5 -0.00026 0.00100 0.00063
Rb6 0.00028 0.00041 -0.00081
Cs1 0.00104 0.00226 0.00040
Cs2 -0.00025 -0.00051 -0.00004
Cs3 0.00138 0.00034 -0.00240
Cs4 -0.00015 -0.00004 0.00174
Cs5 -0.00174 -0.00381 0.00012
Cl1 0.00052 0.00044 0.00067
Cl2 0.00041 0.00012 -0.00019
Cl3 -0.00173 -0.00058 0.00009
Cl4 -0.00056 -0.00011 0.00085
Cl5 -0.00078 -0.00098 -0.00002
Cl6 0.00045 -0.00018 0.00005
Cl7 -0.00012 0.00021 -0.00039
Cl8 0.00033 -0.00029 0.00032
Cl9 -0.00061 -0.00090 -0.00005
Cl10 0.00026 0.00041 0.00007
Cl11 -0.00042 0.00035 0.00027
Cl12 0.00252 -0.00285 -0.00248
Cl13 0.00017 0.00123 -0.00026
Cl14 0.00043 0.00027 0.00046
Cl15 -0.00022 -0.00131 -0.00128
Cl16 0.10582 0.03715 0.05353
Cl17 -0.00166 0.00019 -0.00187
Cl18 0.12732 0.05178 0.04568
Au1 -0.00225 -0.00082 0.00117
Au2 0.00089 0.00035 0.00022
Au3 0.00036 0.00016 0.00028
Au4 -0.00028 -0.00047 -0.00051
Au5 0.00077 0.00087 0.00033
Au6 -0.24085 -0.07771 -0.08797
F1 -0.00061 0.00061 0.00032
F2 0.00001 0.00017 0.00140
F3 0.00014 -0.00175 -0.00004
F4 -0.00084 0.00063 0.00034
F5 0.00112 0.00067 -0.00056
F6 -0.00017 0.00068 -0.00033
F7 -0.00114 -0.00032 -0.00020
F8 0.00006 0.00104 0.00097
F9 -0.00054 -0.00085 0.00013
Tl1 0.00398 -0.00506 -0.01021
Tl2 -0.00052 0.00115 -0.00029
Tl3 0.00090 -0.00080 -0.00045
Tl4 0.00011 0.00042 -0.00096
Tl5 0.00011 -0.00043 0.00059
K1 -0.00003 -0.00007 0.00068
K2 0.00025 0.00025 0.00077
K3 -0.00022 -0.00127 -0.00027
K4 0.00351 -0.00194 0.00028
K5 0.00035 0.00030 -0.00013

Au6 moved by -0.01500 0.00001 0.00000; energy -218873.532950
Rb1 -0.00013 -0.00004 -0.00007
Rb2 0.00071 -0.00013 -0.00036
Rb3 -0.00126 -0.00156 0.00008
Rb4 -0.00139 0.00084 -0.00036
Rb5 0.00249 0.00046 -0.00330
Rb6 0.00043 0.00003 -0.00052
Cs1 -0.00086 -0.00149 0.00110
Cs2 0.00008 -0.00025 0.00019
Cs3 -0.00194 -0.00036 0.00263
Cs4 0.00151 -0.00030 -0.00220
Cs5 0.00142 0.00218 -0.00096
Cl1 -0.00008 0.00071 0.00052
Cl2 -0.00060 -0.00011 0.00027
Cl3 0.00095 -0.00044 0.00001
Cl4 0.00074 -0.00044 0.00058
Cl5 0.00019 -0.00032 0.00175
Cl6 0.00023 -0.00009 0.00005
Cl7 -0.00035 0.00014 -0.00049
Cl8 0.00009 0.00037 -0.00048
Cl9 -0.00067 -0.00092 0.00043
Cl10 0.00023 0.00048 0.00022
Cl11 0.00032 0.00012 -0.00003
Cl12 -0.00134 0.00135 0.00171
Cl13 0.00012 -0.00029 0.00078
Cl14 -0.00054 0.00020 0.00048
Cl15 -0.00014 -0.00036 0.00045
Cl16 -0.11596 -0.03454 -0.05241
Cl17 -0.00059 -0.00002 0.00046
Cl18 -0.12149 -0.04608 -0.04255
Au1 0.00220 0.00095 0.00003
Au2 0.00098 0.00043 -0.00034
Au3 0.00035 0.00004 0.00016
Au4 -0.00010 -0.00053 -0.00046
Au5 -0.00024 0.00127 -0.00124
Au6 0.23901 0.07658 0.08913
F1 -0.00024 0.00083 -0.00025
F2 0.00004 -0.00257 -0.00150
F3 0.00000 -0.00066 0.00117
F4 0.00100 0.00003 -0.00019
F5 -0.00025 -0.00052 0.00019
F6 0.00065 0.00103 -0.00018
F7 -0.00075 0.00017 0.00074
F8 0.00072 -0.00005 0.00159
F9 0.00046 -0.00018 0.00073
Tl1 -0.00299 0.00262 0.00629
Tl2 -0.00059 0.00018 -0.00076
Tl3 0.00024 -0.00066 -0.00066
Tl4 -0.00055 0.00022 -0.00137
Tl5 0.00008 0.00028 0.00044
K1 -0.00026 -0.00047 0.00010
K2 0.00005 0.00110 -0.00002
K3 -0.00047 -0.00147 -0.00080
K4 -0.00100 0.00148 -0.00089
K5 -0.00047 0.00077 0.00007

Au6 moved by -0.00006 0.01500 0.00002; energy -218873.534126
Rb1 -0.00050 0.00073 0.00041
Rb2 0.00094 0.00032 0.00012
Rb3 0.00030 0.00064 -0.00036
Rb4 -0.00038 -0.00186 -0.00061
Rb5 0.00108 0.00037 -0.00043
Rb6 0.00051 0.00050 -0.00076
Cs1 0.00067 0.00070 0.00088
Cs2 0.00005 -0.00045 -0.00023
Cs3 0.00043 -0.00029 -0.00122
Cs4 0.00031 -0.00015 0.00139
Cs5 -0.00280 0.00757 -0.00504
Cl1 0.00001 0.00000 0.00054
Cl2 0.00121 0.00158 -0.00167
Cl3 -0.00051 -0.00038 0.00009
Cl4 -0.00112 -0.00018 0.00025
Cl5 -0.00041 -0.00084 0.00061
Cl6 0.00045 -0.00024 -0.00015
Cl7 -0.00018 0.00019 -0.00048
Cl8 0.00011 -0.00042 0.00019
Cl9 -0.00066 -0.00088 -0.00006
Cl10 0.00043 -0.00022 0.00032
Cl11 -0.00020 0.00031 0.00015
Cl12 -0.00387 0.00280 0.00400
Cl13 0.00041 0.00106 0.00037
Cl14 0.00003 -0.00023 0.00031
Cl15 -0.00045 -0.00081 -0.00081
Cl16 0.04054 0.02616 0.02338
Cl17 -0.00110 0.00004 -0.00089
Cl18 0.04211 0.02955 0.01689
Au1 -0.00188 0.01704 -0.00338
Au2 0.00101 0.00030 0.00037
Au3 0.00033 0.00019 0.00029
Au4 0.00009 -0.00027 -0.00074
Au5 0.00044 0.00101 -0.00010
Au6 -0.07738 -0.08153 -0.03275
F1 -0.00059 0.00078 0.00044
F2 0.00006 -0.00097 0.00007
F3 0.00010 -0.00155 0.00036
F4 -0.00029 0.00036 0.00031
F5 0.00051 0.00021 0.00039
F6 0.00015 0.00066 -0.00027
F7 -0.00086 -0.00022 -0.00023
F8 0.00045 0.00057 0.00131
F9 0.00003 -0.00063 0.00048
Tl1 -0.00011 -0.00119 -0.00144
Tl2 -0.00050 0.00097 -0.00038
Tl3 0.00065 -0.00079 -0.00065
Tl4 -0.00052 0.00046 -0.00096
Tl5 -0.00019 -0.00009 -0.00009
K1 -0.00021 -0.00013 0.00041
K2 0.00009 0.00054 0.00037
K3 -0.00028 -0.00133 -0.00038
K4 0.00150 -0.00066 -0.00055
K5 0.00000 0.00070 -0.00010

Au6 moved by 0.00006 -0.01500 -0.00002; energy -218873.534119
Rb1 -0.00027 -0.00082 -0.00072
Rb2 0.00092 -0.00001 -0.00010
Rb3 -0.00063 -0.00134 -0.00021
Rb4 0.00004 0.00102 0.00009
Rb5 0.00114 0.00110 -0.00220
Rb6 0.00020 -0.00006 -0.00057
Cs1 -0.00049 0.00009 0.00062
Cs2 -0.00021 -0.00031 0.00038
Cs3 -0.00106 0.00025 0.00151
Cs4 0.00104 -0.00020 -0.00189
Cs5 0.00239 -0.00899 0.00406
Cl1 0.00043 0.00115 0.00066
Cl2 -0.00143 -0.00162 0.00181
Cl3 -0.00027 -0.00065 0.00002
Cl4 0.00128 -0.00037 0.00118
Cl5 -0.00018 -0.00046 0.00113
Cl6 0.00022 -0.00004 0.00025
Cl7 -0.00029 0.00016 -0.00041
Cl8 0.00031 0.00050 -0.00035
Cl9 -0.00062 -0.00094 0.00043
Cl10 0.00006 0.00111 -0.00004
Cl11 0.00010 0.00016 0.00008
Cl12 0.00519 -0.00430 -0.00482
Cl13 -0.00011 -0.00012 0.00016
Cl14 -0.00014 0.00072 0.00063
Cl15 0.00010 -0.00086 -0.00002
Cl16 -0.04466 -0.02011 -0.01844
Cl17 -0.00115 0.00013 -0.00052
Cl18 -0.04245 -0.02775 -0.01684
Au1 0.00205 -0.01867 0.00483
Au2 0.00086 0.00048 -0.00049
Au3 0.00037 0.00002 0.00015
Au4 -0.00047 -0.00074 -0.00023
Au5 0.00009 0.00114 -0.00081
Au6 0.07526 0.08262 0.03325
F1 -0.00027 0.00066 -0.00037
F2 0.00001 -0.00143 -0.00017
F3 0.00004 -0.00087 0.00075
F4 0.00046 0.00031 -0.00015
F5 0.00036 -0.00005 -0.00077
F6 0.00033 0.00104 -0.00023
F7 -0.00104 0.00008 0.00078
F8 0.00033 0.00043 0.00125
F9 -0.00012 -0.00039 0.00038
Tl1 0.00135 -0.00140 -0.00275
Tl2 -0.00062 0.00037 -0.00068
Tl3 0.00049 -0.00068 -0.00046
Tl4 0.00007 0.00019 -0.00137
Tl5 0.00038 -0.00006 0.00113
K1 -0.00008 -0.00041 0.00038
K2 0.00022 0.00081 0.00039
K3 -0.00041 -0.00141 -0.00069
K4 0.00104 0.00020 -0.00005
K5 -0.00011 0.00037 0.00005

Au6 moved by -0.00527 -0.00657 0.01242; energy -218873.534424
Rb1 -0.00026 -0.00026 -0.00050
Rb2 0.00091 0.00000 -0.00005
Rb3 -0.00029 -0.00061 -0.00002
Rb4 -0.00006 0.00017 -0.00017
Rb5 0.00144 0.00097 -0.00049
Rb6 0.00021 0.00004 -0.00059
Cs1 -0.00036 0.00031 0.00075
Cs2 -0.00018 -0.00026 0.00014
Cs3 -0.00161 -0.00035 0.00134
Cs4 0.00127 0.00020 -0.00003
Cs5 0.00165 -0.00702 0.00237
Cl1 0.00042 0.00070 0.00058
Cl2 -0.00109 -0.00120 0.00141
Cl3 -0.00044 -0.00057 -0.00009
Cl4 -0.00006 -0.00028 0.00045
Cl5 -0.00019 -0.00038 0.00116
Cl6 0.00034 -0.00009 0.00018
Cl7 -0.00023 0.00024 -0.00045
Cl8 0.00023 0.00018 -0.00014
Cl9 -0.00062 -0.00096 0.00039
Cl10 0.00010 0.00076 0.00007
Cl11 0.00003 0.00018 0.00015
Cl12 0.00056 -0.00041 -0.00047
Cl13 -0.00010 0.00018 0.00017
Cl14 -0.00007 0.00043 0.00050
Cl15 -0.00012 -0.00077 -0.00014
Cl16 -0.02119 -0.00690 0.00286
Cl17 -0.00108 0.00009 -0.00040
Cl18 -0.02633 -0.01277 0.00275
Au1 0.00180 -0.00752 0.00159
Au2 0.00093 0.00046 -0.00026
Au3 0.00034 0.00001 0.00018
Au4 -0.00032 -0.00066 -0.00035
Au5 0.00015 0.00112 -0.00071
Au6 0.04384 0.03561 -0.01347
F1 -0.00036 0.00064 -0.00014
F2 -0.00006 -0.00136 -0.00016
F3 0.00004 -0.00077 0.00070
F4 0.00016 0.00027 0.00007
F5 0.00042 0.00015 -0.00042
F6 0.00020 0.00098 -0.00041
F7 -0.00099 -0.00001 0.00051
F8 0.00045 0.00045 0.00132
F9 -0.00007 -0.00058 0.00040
Tl1 -0.00027 0.00040 0.00081
Tl2 -0.00052 0.00014 -0.00058
Tl3 0.00057 -0.00063 -0.00057
Tl4 -0.00013 0.00033 -0.00127
Tl5 0.00025 -0.00007 0.00085
K1 -0.00006 -0.00038 0.00040
K2 0.00020 0.00079 0.00031
K3 -0.00040 -0.00131 -0.00065
K4 0.00108 -0.00014 0.00006
K5 -0.00010 0.00049 0.00006

Au6 moved by 0.00527 0.00657 -0.01242; energy -218873.534408
Rb1 -0.00051 0.00018 0.00020
Rb2 0.00096 0.00031 0.00006
Rb3 -0.00004 -0.00008 -0.00056
Rb4 -0.00029 -0.00101 -0.00035
Rb5 0.00078 0.00048 -0.00219
Rb6 0.00051 0.00040 -0.00074
Cs1 0.00054 0.00047 0.00074
Cs2 0.00001 -0.00050 0.00001
Cs3 0.00104 0.00033 -0.00110
Cs4 0.00008 -0.00053 -0.00042
Cs5 -0.00204 0.00547 -0.00322
Cl1 0.00001 0.00045 0.00061
Cl2 0.00090 0.00117 -0.00132
Cl3 -0.00033 -0.00045 0.00020
Cl4 0.00022 -0.00027 0.00098
Cl5 -0.00040 -0.00092 0.00057
Cl6 0.00033 -0.00019 -0.00009
Cl7 -0.00025 0.00011 -0.00044
Cl8 0.00019 -0.00010 -0.00002
Cl9 -0.00066 -0.00086 -0.00001
Cl10 0.00040 0.00013 0.00022
Cl11 -0.00013 0.00030 0.00008
Cl12 0.00059 -0.00100 -0.00022
Cl13 0.00040 0.00077 0.00036
Cl14 -0.00004 0.00004 0.00044
Cl15 -0.00024 -0.00090 -0.00070
Cl16 0.01827 0.01265 0.00226
Cl17 -0.00117 0.00008 -0.00101
Cl18 0.02458 0.01440 -0.00306
Au1 -0.00174 0.00729 -0.00039
Au2 0.00095 0.00032 0.00014
Au3 0.00036 0.00020 0.00026
Au4 -0.00007 -0.00034 -0.00062
Au5 0.00039 0.00102 -0.00020
Au6 -0.04556 -0.03553 0.01420
F1 -0.00050 0.00080 0.00020
F2 0.00014 -0.00106 0.00008
F3 0.00009 -0.00164 0.00041
F4 0.00001 0.00040 0.00009
F5 0.00044 0.00000 0.00004
F6 0.00028 0.00072 -0.00009
F7 -0.00090 -0.00013 0.00003
F8 0.00033 0.00055 0.00124
F9 -0.00001 -0.00044 0.00046
Tl1 0.00146 -0.00290 -0.00494
Tl2 -0.00060 0.00119 -0.00047
Tl3 0.00058 -0.00084 -0.00054
Tl4 -0.00032 0.00031 -0.00106
Tl5 -0.00007 -0.00008 0.00019
K1 -0.00023 -0.00015 0.00039
K2 0.00010 0.00056 0.00045
K3 -0.00029 -0.00143 -0.00042
K4 0.00144 -0.00031 -0.00065
K5 0.00000 0.00058 -0.00011

F1 moved by 0.01500 -0.00001 0.00000; energy -218873.534495
Rb1 -0.00036 0.00012 0.00035
Rb2 0.00138 0.00058 -0.00034
Rb3 0.00008 0.00026 -0.00013
Rb4 -0.00051 -0.00086 0.00027
Rb5 0.00011 0.00000 -0.00132
Rb6 0.00057 -0.00031 -0.00149
Cs1 -0.00004 0.00009 0.00042
Cs2 0.00396 -0.00223 0.00194
Cs3 0.00322 0.00182 -0.00246
Cs4 0.00113 -0.00039 0.00036
Cs5 -0.00098 -0.00040 0.00037
Cl1 0.00023 0.00065 0.00055
Cl2 -0.00182 0.00093 0.00030
Cl3 -0.00093 0.00020 0.00021
Cl4 0.00013 -0.00029 0.00083
Cl5 -0.00007 -0.00081 0.00094
Cl6 0.00011 -0.00018 -0.00004
Cl7 -0.00048 0.00184 -0.00002
Cl8 -0.00130 -0.00232 -0.00164
Cl9 0.00042 -0.00169 0.00004
Cl10 0.00097 0.00021 -0.00135
Cl11 0.00117 0.00081 0.00115
Cl12 0.00060 -0.00032 -0.00061
Cl13 0.00182 0.00179 -0.00141
Cl14 -0.00068 -0.00040 0.00070
Cl15 0.00005 -0.00079 -0.00037
Cl16 -0.00147 0.00281 0.00272
Cl17 0.00011 -0.00051 -0.00059
Cl18 -0.00032 0.00087 -0.00119
Au1 0.00028 0.00006 0.00067
Au2 0.00086 0.00041 -0.00037
Au3 0.00013 -0.00071 0.00012
Au4 0.00006 -0.00061 -0.00073
Au5 0.00011 0.00113 -0.00064
Au6 -0.00092 -0.00010 0.00023
F1 -0.03170 -0.00469 0.01335
F2 0.00035 -0.00159 0.00049
F3 0.00059 -0.00101 0.00080
F4 -0.00121 -0.00101 0.00170
F5 0.00309 0.00081 -0.00162
F6 0.00044 0.00063 0.00016
F7 -0.00083 0.00094 0.00006
F8 0.00125 0.00042 0.00141
F9 0.00017 0.00082 0.00132
Tl1 0.00059 -0.00084 -0.00256
Tl2 -0.00084 0.00081 -0.00081
Tl3 0.01169 0.01338 0.00433
Tl4 0.00075 -0.00105 -0.00134
Tl5 0.01278 -0.00893 -0.01246
K1 -0.00116 -0.00013 0.00042
K2 -0.00190 0.00051 0.00037
K3 -0.00160 -0.00182 -0.00046
K4 0.00049 0.00034 -0.00178
K5 -0.00056 0.00076 -0.00086

F1 moved by -0.01500 0.00001 0.00000; energy -218873.534507
Rb1 -0.00041 -0.00020 -0.00065
Rb2 0.00049 -0.00028 0.00035
Rb3 -0.00040 -0.00093 -0.00045
Rb4 0.00016 0.00001 -0.00079
Rb5 0.00214 0.00147 -0.00132
Rb6 0.00015 0.00076 0.00017
Cs1 0.00022 0.00066 0.00109
Cs2 -0.00457 0.00171 -0.00198
Cs3 -0.00388 -0.00193 0.00285
Cs4 0.00020 0.00005 -0.00085
Cs5 0.00065 -0.00127 -0.00120
Cl1 0.00019 0.00049 0.00064
Cl2 0.00163 -0.00094 -0.00021
Cl3 0.00017 -0.00121 -0.00010
Cl4 0.00001 -0.00025 0.00059
Cl5 -0.00052 -0.00050 0.00079
Cl6 0.00056 -0.00009 0.00013
Cl7 0.00001 -0.00149 -0.00087
Cl8 0.00173 0.00241 0.00151
Cl9 -0.00173 -0.00012 0.00033
Cl10 -0.00047 0.00067 0.00165
Cl11 -0.00129 -0.00034 -0.00092
Cl12 0.00061 -0.00112 -0.00014
Cl13 -0.00150 -0.00083 0.00189
Cl14 0.00058 0.00088 0.00024
Cl15 -0.00041 -0.00088 -0.00046
Cl16 -0.00189 0.00267 0.00258
Cl17 -0.00236 0.00067 -0.00083
Cl18 -0.00122 0.00087 0.00081
Au1 -0.00030 0.00002 0.00056
Au2 0.00101 0.00036 0.00027
Au3 0.00058 0.00092 0.00032
Au4 -0.00045 -0.00038 -0.00023
Au5 0.00042 0.00102 -0.00026
Au6 -0.00055 0.00022 0.00038
F1 0.03112 0.00588 -0.01283
F2 -0.00029 -0.00081 -0.00060
F3 -0.00046 -0.00141 0.00031
F4 0.00138 0.00168 -0.00157
F5 -0.00225 -0.00067 0.00126
F6 0.00003 0.00106 -0.00068
F7 -0.00106 -0.00110 0.00048
F8 -0.00052 0.00060 0.00115
F9 -0.00025 -0.00186 -0.00046
Tl1 0.00067 -0.00173 -0.00158
Tl2 -0.00028 0.00051 -0.00022
Tl3 -0.01050 -0.01448 -0.00522
Tl4 -0.00123 0.00170 -0.00098
Tl5 -0.01243 0.00847 0.01290
K1 0.00088 -0.00041 0.00036
K2 0.00223 0.00084 0.00039
K3 0.00094 -0.00091 -0.00060
K4 0.00203 -0.00077 0.00117
K5 0.00046 0.00030 0.00082

F1 moved by -0.00006 0.01500 0.00002; energy -218873.534434
Rb1 -0.00019 -0.00061 -0.00062
Rb2 0.00144 -0.00221 0.00041
Rb3 0.00069 -0.00019 -0.00168
Rb4 0.00020 -0.00030 -0.00022
Rb5 0.00080 0.00069 -0.00121
Rb6 -0.00036 0.00012 -0.00143
Cs1 -0.00034 -0.00034 0.00039
Cs2 -0.00305 0.00282 -0.00076
Cs3 0.00200 0.00436 -0.00262
Cs4 0.00056 -0.00127 0.00166
Cs5 -0.00060 -0.00047 -0.00095
Cl1 0.00093 0.00085 0.00140
Cl2 0.00114 -0.00107 0.00047
Cl3 -0.00054 0.00105 -0.00054
Cl4 0.00006 -0.00027 0.00068
Cl5 -0.00037 -0.00031 0.00081
Cl6 0.00002 0.00135 -0.00012
Cl7 0.00025 0.00324 -0.00038
Cl8 -0.00263 -0.00003 0.00187
Cl9 -0.00066 -0.00061 -0.00023
Cl10 -0.00091 0.00096 0.00246
Cl11 -0.00043 -0.00021 -0.00020
Cl12 0.00056 -0.00040 -0.00033
Cl13 0.00040 -0.00394 -0.00261
Cl14 0.00033 0.00102 0.00058
Cl15 0.00000 -0.00045 -0.00053
Cl16 -0.00147 0.00262 0.00260
Cl17 -0.00293 0.00037 -0.00194
Cl18 -0.00043 0.00078 -0.00114
Au1 -0.00008 0.00012 0.00051
Au2 0.00103 0.00030 0.00026
Au3 0.00048 -0.00214 0.00024
Au4 -0.00039 -0.00045 -0.00055
Au5 0.00027 0.00090 -0.00029
Au6 -0.00085 0.00012 0.00020
F1 -0.00608 -0.04125 -0.01664
F2 0.00036 -0.00180 0.00049
F3 0.00025 -0.00067 0.00089
F4 -0.00129 -0.00544 0.00317
F5 0.00053 -0.00123 0.00029
F6 0.00012 0.00095 0.00070
F7 -0.00097 0.00306 -0.00042
F8 0.00581 -0.00271 0.00203
F9 0.00022 0.00284 0.00273
Tl1 0.00035 -0.00117 -0.00212
Tl2 -0.00076 0.00027 -0.00095
Tl3 0.01059 0.03137 0.00759
Tl4 0.00183 -0.00308 -0.00175
Tl5 -0.00426 0.01230 0.00917
K1 0.00099 -0.00074 -0.00002
K2 0.00016 0.00175 0.00107
K3 -0.00320 -0.00332 -0.00046
K4 0.00175 0.00152 0.00066
K5 -0.00130 0.00099 -0.00266

F1 moved by 0.00006 -0.01500 -0.00002; energy -218873.534419
Rb1 -0.00058 0.00054 0.00032
Rb2 0.00041 0.00252 -0.00039
Rb3 -0.00100 -0.00048 0.00109
Rb4 -0.00055 -0.00056 -0.00030
Rb5 0.00144 0.00077 -0.00144
Rb6 0.00107 0.00032 0.00010
Cs1 0.00051 0.00108 0.00111
Cs2 0.00274 -0.00356 0.00087
Cs3 -0.00271 -0.00443 0.00302
Cs4 0.00078 0.00092 -0.00212
Cs5 0.00026 -0.00120 0.00013
Cl1 -0.00049 0.00030 -0.00020
Cl2 -0.00134 0.00107 -0.00037
Cl3 -0.00022 -0.00205 0.00065
Cl4 0.00008 -0.00027 0.00074
Cl5 -0.00022 -0.00099 0.00092
Cl6 0.00066 -0.00163 0.00021
Cl7 -0.00074 -0.00295 -0.00051
Cl8 0.00304 0.00010 -0.00202
Cl9 -0.00062 -0.00122 0.00060
Cl10 0.00140 -0.00008 -0.00217
Cl11 0.00033 0.00069 0.00044
Cl12 0.00064 -0.00104 -0.00041
Cl13 -0.00009 0.00489 0.00314
Cl14 -0.00043 -0.00054 0.00036
Cl15 -0.00036 -0.00121 -0.00031
Cl16 -0.00189 0.00285 0.00269
Cl17 0.00067 -0.00020 0.00053
Cl18 -0.00110 0.00095 0.00076
Au1 0.00007 -0.00003 0.00071
Au2 0.00084 0.00047 -0.00037
Au3 0.00021 0.00236 0.00020
Au4 0.00001 -0.00053 -0.00041
Au5 0.00026 0.00124 -0.00062
Au6 -0.00063 0.00000 0.00042
F1 0.00429 0.04134 0.01602
F2 -0.00029 -0.00062 -0.00059
F3 -0.00012 -0.00174 0.00023
F4 0.00142 0.00601 -0.00301
F5 0.00035 0.00138 -0.00068
F6 0.00035 0.00074 -0.00119
F7 -0.00092 -0.00317 0.00095
F8 -0.00496 0.00366 0.00053
F9 -0.00030 -0.00382 -0.00183
Tl1 0.00091 -0.00138 -0.00203
Tl2 -0.00036 0.00106 -0.00009
Tl3 -0.00855 -0.03120 -0.00774
Tl4 -0.00227 0.00369 -0.00059
Tl5 0.00471 -0.01258 -0.00859
K1 -0.00128 0.00020 0.00080
K2 0.00014 -0.00039 -0.00030
K3 0.00248 0.00056 -0.00060
K4 0.00078 -0.00194 -0.00125
K5 0.00118 0.00009 0.00258

F1 moved by -0.00527 -0.00657 0.01242; energy -218873.534432
Rb1 -0.00024 -0.00016 -0.00062
Rb2 0.00025 0.00014 0.00119
Rb3 -0.00002 -0.00147 -0.00149
Rb4 0.00018 0.00037 -0.00149
Rb5 0.00219 0.00125 -0.00098
Rb6 -0.00007 0.00000 -0.00030
Cs1 -0.00018 0.00063 0.00049
Cs2 0.00134 -0.00182 0.00259
Cs3 -0.00606 -0.00570 0.01003
Cs4 0.00057 0.00055 -0.00031
Cs5 0.00047 -0.00136 -0.00093
Cl1 0.00045 0.00066 0.00092
Cl2 0.00026 -0.00046 0.00127
Cl3 0.00052 -0.00225 0.00048
Cl4 0.00013 -0.00040 0.00113
Cl5 -0.00045 -0.00048 0.00082
Cl6 0.00038 -0.00047 0.00001
Cl7 -0.00010 -0.00149 -0.00127
Cl8 0.00011 0.00249 0.00073
Cl9 -0.00078 -0.00099 0.00017
Cl10 -0.00073 0.00078 0.00221
Cl11 -0.00042 0.00012 0.00011
Cl12 0.00006 -0.00155 0.00038
Cl13 -0.00230 -0.00154 0.00146
Cl14 0.00063 0.00109 0.00022
Cl15 -0.00030 -0.00090 -0.00049
Cl16 -0.00171 0.00251 0.00280
Cl17 -0.00241 0.00047 -0.00318
Cl18 -0.00170 0.00073 0.00163
Au1 0.00057 0.00026 -0.00021
Au2 0.00098 0.00047 -0.00027
Au3 0.00036 0.00107 0.00003
Au4 -0.00044 -0.00042 -0.00017
Au5 0.00033 0.00107 -0.00026
Au6 -0.00038 0.00043 0.00049
F1 0.02371 0.00782 -0.03485
F2 0.00021 -0.00114 0.00032
F3 -0.00036 -0.00114 0.00018
F4 0.00267 0.00525 0.00170
F5 -0.00126 0.00073 -0.00092
F6 0.00018 0.00122 -0.00019
F7 -0.00091 -0.00012 0.00017
F8 0.00016 0.00097 0.00098
F9 0.00003 -0.00100 0.00026
Tl1 0.00053 -0.00130 -0.00238
Tl2 -0.00041 0.00055 -0.00037
Tl3 -0.00604 -0.01319 0.00029
Tl4 -0.00057 0.00093 -0.00129
Tl5 -0.01033 0.00830 0.01876
K1 0.00108 -0.00083 0.00037
K2 0.00095 0.00068 0.00102
K3 -0.00022 -0.00128 -0.00055
K4 -0.00075 -0.00006 -0.00080
K5 -0.00017 0.00000 0.00008

F1 moved by 0.00527 0.00657 -0.01242; energy -218873.534439
Rb1 -0.00053 0.00009 0.00033
Rb2 0.00160 0.00018 -0.00119
Rb3 -0.00031 0.00078 0.00090
Rb4 -0.00054 -0.00121 0.00096
Rb5 0.00006 0.00022 -0.00165
Rb6 0.00079 0.00043 -0.00104
Cs1 0.00036 0.00013 0.00102
Cs2 -0.00151 0.00104 -0.00242
Cs3 0.00494 0.00520 -0.00892
Cs4 0.00076 -0.00090 -0.00020
Cs5 -0.00079 -0.00031 0.00011
Cl1 -0.00003 0.00048 0.00027
Cl2 -0.00046 0.00045 -0.00119
Cl3 -0.00127 0.00122 -0.00037
Cl4 0.00001 -0.00015 0.00030
Cl5 -0.00013 -0.00082 0.00091
Cl6 0.00030 0.00019 0.00009
Cl7 -0.00038 0.00183 0.00038
Cl8 0.00034 -0.00239 -0.00091
Cl9 -0.00050 -0.00083 0.00021
Cl10 0.00123 0.00011 -0.00194
Cl11 0.00032 0.00036 0.00013
Cl12 0.00114 0.00010 -0.00112
Cl13 0.00268 0.00250 -0.00098
Cl14 -0.00074 -0.00062 0.00072
Cl15 -0.00007 -0.00077 -0.00035
Cl16 -0.00166 0.00296 0.00249
Cl17 0.00016 -0.00029 0.00179
Cl18 0.00015 0.00101 -0.00197
Au1 -0.00058 -0.00018 0.00142
Au2 0.00089 0.00030 0.00015
Au3 0.00035 -0.00086 0.00041
Au4 0.00006 -0.00057 -0.00079
Au5 0.00020 0.00107 -0.00064
Au6 -0.00108 -0.00030 0.00013
F1 -0.02467 -0.00520 0.03476
F2 -0.00015 -0.00127 -0.00042
F3 0.00050 -0.00128 0.00093
F4 -0.00245 -0.00453 -0.00153
F5 0.00211 -0.00056 0.00051
F6 0.00029 0.00048 -0.00032
F7 -0.00098 -0.00006 0.00038
F8 0.00057 0.00005 0.00157
F9 -0.00012 -0.00005 0.00058
Tl1 0.00074 -0.00126 -0.00177
Tl2 -0.00071 0.00078 -0.00067
Tl3 0.00714 0.01160 -0.00128
Tl4 0.00008 -0.00025 -0.00102
Tl5 0.01104 -0.00909 -0.01853
K1 -0.00138 0.00030 0.00042
K2 -0.00064 0.00067 -0.00026
K3 -0.00044 -0.00144 -0.00052
K4 0.00326 -0.00038 0.00021
K5 0.00007 0.00106 -0.00011

F2 moved by 0.01500 -0.00001 0.00000; energy -218873.534507
Rb1 -0.00054 -0.00042 0.00006
Rb2 0.00076 0.00007 -0.00032
Rb3 -0.00229 0.00013 -0.00013
Rb4 -0.00064 -0.00071 -0.00028
Rb5 0.00118 0.00111 -0.00080
Rb6 0.00102 0.00048 -0.00053
Cs1 0.00061 0.00067 0.00094
Cs2 -0.00028 -0.00028 0.00008
Cs3 -0.00146 -0.00013 0.00001
Cs4 0.00042 -0.00008 -0.00064
Cs5 0.00857 0.00265 -0.00457
Cl1 -0.00095 0.00109 0.00071
Cl2 -0.00004 -0.00034 0.00023
Cl3 -0.00009 0.00022 0.00015
Cl4 0.00177 0.00222 -0.00307
Cl5 -0.00008 -0.00065 0.00079
Cl6 0.00037 0.00029 0.00044
Cl7 -0.00027 0.00022 -0.00038
Cl8 0.00216 0.00034 -0.00034
Cl9 -0.00096 -0.00071 -0.00074
Cl10 0.00065 0.00054 0.00008
Cl11 -0.00029 0.00017 0.00001
Cl12 0.00094 -0.00089 -0.00065
Cl13 0.00028 0.00060 0.00043
Cl14 0.00090 0.00116 0.00152
Cl15 -0.00031 -0.00089 -0.00067
Cl16 -0.00188 -0.00006 0.00197
Cl17 -0.00137 0.00029 -0.00001
Cl18 -0.00018 0.00086 0.00000
Au1 -0.00012 0.00001 0.00065
Au2 0.00108 0.00031 0.00203
Au3 0.00038 -0.00007 0.00014
Au4 -0.00058 -0.00092 -0.00008
Au5 0.00044 0.00103 -0.00035
Au6 -0.00074 0.00009 0.00019
F1 -0.00010 0.00105 0.00056
F2 -0.03060 0.01618 -0.01415
F3 0.00002 -0.00177 0.00014
F4 0.00284 -0.00066 0.00266
F5 0.00078 -0.00092 -0.00186
F6 0.00090 0.00003 -0.00253
F7 -0.00084 -0.00014 0.00045
F8 -0.00144 -0.00007 0.00276
F9 0.00082 -0.00267 0.00123
Tl1 0.00743 -0.01192 0.01043
Tl2 -0.00023 0.00077 0.00176
Tl3 -0.00033 0.00000 -0.00220
Tl4 -0.00092 0.00057 -0.00145
Tl5 -0.00013 -0.00019 -0.00001
K1 -0.00041 0.00002 0.00055
K2 0.00079 0.00066 0.00069
K3 0.00014 -0.00105 -0.00088
K4 0.00550 0.00075 0.00189
K5 0.00734 -0.00903 0.00303

F2 moved by -0.01500 0.00001 0.00000; energy -218873.534506
Rb1 -0.00023 0.00034 -0.00035
Rb2 0.00110 0.00024 0.00033
Rb3 0.00199 -0.00082 -0.00046
Rb4 0.00029 -0.00014 -0.00024
Rb5 0.00106 0.00036 -0.00184
Rb6 -0.00030 -0.00004 -0.00080
Cs1 -0.00043 0.00007 0.00057
Cs2 0.00011 -0.00049 0.00008
Cs3 0.00083 0.00010 0.00026
Cs4 0.00093 -0.00026 0.00017
Cs5 -0.00847 -0.00409 0.00340
Cl1 0.00137 0.00006 0.00049
Cl2 -0.00017 0.00035 -0.00014
Cl3 -0.00067 -0.00123 -0.00004
Cl4 -0.00169 -0.00282 0.00455
Cl5 -0.00051 -0.00066 0.00094
Cl6 0.00031 -0.00058 -0.00037
Cl7 -0.00020 0.00012 -0.00051
Cl8 -0.00171 -0.00026 0.00017
Cl9 -0.00032 -0.00111 0.00111
Cl10 -0.00016 0.00034 0.00021
Cl11 0.00019 0.00030 0.00022
Cl12 0.00026 -0.00056 -0.00010
Cl13 0.00001 0.00035 0.00009
Cl14 -0.00100 -0.00068 -0.00056
Cl15 -0.00005 -0.00077 -0.00017
Cl16 -0.00152 0.00554 0.00333
Cl17 -0.00087 -0.00012 -0.00139
Cl18 -0.00136 0.00088 -0.00038
Au1 0.00011 0.00007 0.00057
Au2 0.00078 0.00046 -0.00215
Au3 0.00033 0.00029 0.00030
Au4 0.00019 -0.00008 -0.00089
Au5 0.00009 0.00112 -0.00056
Au6 -0.00070 0.00004 0.00042
F1 -0.00075 0.00040 -0.00050
F2 0.03070 -0.01922 0.01483
F3 0.00011 -0.00065 0.00097
F4 -0.00269 0.00133 -0.00253
F5 0.00009 0.00106 0.00145
F6 -0.00042 0.00168 0.00203
F7 -0.00105 0.00000 0.00008
F8 0.00222 0.00105 -0.00018
F9 -0.00091 0.00166 -0.00037
Tl1 -0.00644 0.00951 -0.01475
Tl2 -0.00090 0.00057 -0.00283
Tl3 0.00147 -0.00147 0.00110
Tl4 0.00047 0.00007 -0.00087
Tl5 0.00031 0.00004 0.00103
K1 0.00012 -0.00055 0.00023
K2 -0.00048 0.00069 0.00008
K3 -0.00083 -0.00169 -0.00018
K4 -0.00305 -0.00127 -0.00267
K5 -0.00752 0.01050 -0.00322

F2 moved by -0.00006 0.01500 0.00002; energy -218873.534201
Rb1 -0.00080 -0.00067 0.00035
Rb2 0.00090 0.00007 -0.00022
Rb3 0.00120 0.00033 -0.00075
Rb4 -0.00020 -0.00088 -0.00024
Rb5 0.00136 0.00095 -0.00205
Rb6 0.00027 -0.00118 -0.00213
Cs1 -0.00019 -0.00142 0.00054
Cs2 -0.00036 -0.00122 0.00138
Cs3 -0.00022 0.00062 -0.00005
Cs4 0.00165 0.00025 0.00056
Cs5 0.00020 0.00185 -0.00018
Cl1 0.00165 0.00307 0.00035
Cl2 -0.00037 0.00105 0.00003
Cl3 -0.00013 -0.00002 0.00031
Cl4 0.00236 -0.00026 -0.00030
Cl5 -0.00025 -0.00099 0.00111
Cl6 0.00020 -0.00150 -0.00234
Cl7 -0.00027 -0.00006 -0.00018
Cl8 0.00079 0.00035 -0.00061
Cl9 -0.00050 -0.00076 -0.00072
Cl10 0.00026 0.00087 0.00012
Cl11 0.00009 0.00087 0.00011
Cl12 0.00026 -0.00030 -0.00011
Cl13 0.00020 0.00079 -0.00023
Cl14 0.00093 0.00005 0.00181
Cl15 -0.00010 -0.00057 -0.00034
Cl16 -0.00547 0.00907 0.00526
Cl17 -0.00119 0.00002 -0.00027
Cl18 -0.00139 0.00046 -0.00013
Au1 0.00029 -0.00019 0.00054
Au2 0.00124 0.00021 0.00061
Au3 0.00044 0.00096 -0.00006
Au4 -0.00052 -0.00086 -0.00039
Au5 0.00006 0.00118 -0.00052
Au6 0.00064 0.00029 0.00084
F1 -0.00082 0.00013 -0.00037
F2 0.01797 -0.07022 0.04208
F3 0.00012 -0.00157 0.00099
F4 -0.00124 -0.00133 -0.00134
F5 0.00099 -0.00094 -0.00165
F6 -0.00144 0.00082 0.00375
F7 -0.00114 0.00006 -0.00041
F8 -0.00032 0.00006 -0.00282
F9 -0.00205 0.00348 -0.00114
Tl1 -0.00969 0.03311 -0.03945
Tl2 -0.00062 0.00258 -0.00349
Tl3 0.00167 -0.00043 0.00095
Tl4 0.00095 -0.00068 -0.00035
Tl5 0.00018 -0.00029 0.00071
K1 0.00011 -0.00061 -0.00014
K2 0.00000 0.00089 0.00120
K3 -0.00052 -0.00252 0.00096
K4 0.00354 0.00599 0.00400
K5 -0.01068 0.01907 -0.00560

F2 moved by 0.00006 -0.01500 -0.00002; energy -218873.534237
Rb1 0.00003 0.00060 -0.00065
Rb2 0.00096 0.00024 0.00023
Rb3 -0.00151 -0.00099 0.00016
Rb4 -0.00015 0.00002 -0.00029
Rb5 0.00088 0.00051 -0.00059
Rb6 0.00045 0.00160 0.00078
Cs1 0.00037 0.00215 0.00096
Cs2 0.00020 0.00046 -0.00124
Cs3 -0.00042 -0.00066 0.00032
Cs4 -0.00033 -0.00059 -0.00104
Cs5 -0.00048 -0.00351 -0.00066
Cl1 -0.00120 -0.00191 0.00083
Cl2 0.00017 -0.00105 0.00005
Cl3 -0.00063 -0.00098 -0.00020
Cl4 -0.00223 -0.00027 0.00171
Cl5 -0.00033 -0.00031 0.00062
Cl6 0.00047 0.00123 0.00245
Cl7 -0.00020 0.00042 -0.00070
Cl8 -0.00037 -0.00028 0.00046
Cl9 -0.00079 -0.00106 0.00109
Cl10 0.00024 0.00001 0.00016
Cl11 -0.00020 -0.00039 0.00013
Cl12 0.00094 -0.00114 -0.00063
Cl13 0.00010 0.00016 0.00075
Cl14 -0.00103 0.00041 -0.00087
Cl15 -0.00027 -0.00110 -0.00051
Cl16 0.00222 -0.00380 -0.00006
Cl17 -0.00105 0.00016 -0.00111
Cl18 -0.00014 0.00128 -0.00025
Au1 -0.00031 0.00027 0.00069
Au2 0.00064 0.00056 -0.00070
Au3 0.00026 -0.00076 0.00050
Au4 0.00013 -0.00013 -0.00059
Au5 0.00047 0.00096 -0.00038
Au6 -0.00211 -0.00018 -0.00022
F1 -0.00004 0.00132 0.00044
F2 -0.01756 0.06784 -0.04350
F3 0.00002 -0.00085 0.00013
F4 0.00142 0.00195 0.00152
F5 -0.00013 0.00109 0.00127
F6 0.00189 0.00087 -0.00422
F7 -0.00075 -0.00019 0.00094
F8 0.00111 0.00090 0.00538
F9 0.00194 -0.00445 0.00198
Tl1 0.01142 -0.03665 0.03737
Tl2 -0.00049 -0.00122 0.00243
Tl3 -0.00052 -0.00101 -0.00206
Tl4 -0.00140 0.00131 -0.00196
Tl5 0.00000 0.00014 0.00031
K1 -0.00039 0.00008 0.00092
K2 0.00031 0.00046 -0.00044
K3 -0.00017 -0.00022 -0.00201
K4 -0.00114 -0.00646 -0.00480
K5 0.00970 -0.01681 0.00509

F2 moved by -0.00527 -0.00657 0.01242; energy -218873.534125
Rb1 0.00008 0.00096 -0.00084
Rb2 0.00082 -0.00021 -0.00019
Rb3 -0.00043 -0.00085 0.00089
Rb4 0.00013 0.00010 0.00000
Rb5 0.00139 -0.00018 -0.00162
Rb6 0.00017 0.00053 0.00036
Cs1 0.00013 0.00140 0.00129
Cs2 0.00040 0.00098 -0.00223
Cs3 -0.00047 -0.00082 0.00020
Cs4 -0.00075 -0.00042 -0.00114
Cs5 -0.00423 -0.00415 0.00275
Cl1 -0.00043 -0.00199 0.00001
Cl2 0.00070 -0.00137 -0.00042
Cl3 -0.00009 -0.00003 -0.00030
Cl4 -0.00391 -0.00159 0.00190
Cl5 -0.00059 -0.00025 0.00068
Cl6 0.00065 0.00123 0.00288
Cl7 -0.00011 0.00077 -0.00047
Cl8 -0.00149 -0.00077 0.00072
Cl9 -0.00087 -0.00140 0.00193
Cl10 0.00024 0.00031 -0.00002
Cl11 -0.00035 -0.00041 0.00021
Cl12 0.00067 -0.00090 -0.00048
Cl13 0.00013 0.00000 0.00094
Cl14 0.00034 0.00114 -0.00069
Cl15 -0.00021 -0.00093 0.00009
Cl16 -0.00171 0.00355 -0.00054
Cl17 -0.00106 0.00078 0.00033
Cl18 -0.00068 0.00117 -0.00076
Au1 -0.00029 0.00012 0.00105
Au2 0.00092 0.00078 -0.00148
Au3 0.00030 -0.00092 0.00046
Au4 -0.00008 -0.00060 -0.00011
Au5 0.00007 0.00094 -0.00048
Au6 -0.00012 0.00006 0.00058
F1 0.00008 0.00131 0.00082
F2 -0.00967 0.05957 -0.07228
F3 -0.00020 0.00068 0.00094
F4 0.00231 0.00032 0.00055
F5 -0.00098 0.00145 0.00278
F6 0.00055 0.00185 -0.00301
F7 -0.00089 -0.00025 0.00121
F8 0.00259 -0.00212 0.00711
F9 0.00147 -0.00315 0.00138
Tl1 0.01423 -0.04752 0.05653
Tl2 0.00000 -0.00212 -0.00004
Tl3 -0.00104 -0.00047 -0.00236
Tl4 -0.00116 0.00109 -0.00196
Tl5 -0.00024 0.00007 -0.00012
K1 0.00008 -0.00040 0.00052
K2 0.00054 0.00079 -0.00170
K3 -0.00034 0.00023 -0.00186
K4 0.00017 -0.00220 0.00186
K5 0.00327 -0.00615 0.00412

F2 moved by 0.00527 0.00657 -0.01242; energy -218873.534128
Rb1 -0.00085 -0.00104 0.00054
Rb2 0.00104 0.00051 0.00020
Rb3 0.00009 0.00019 -0.00147
Rb4 -0.00048 -0.00096 -0.00052
Rb5 0.00086 0.00166 -0.00102
Rb6 0.00055 -0.00007 -0.00169
Cs1 0.00005 -0.00066 0.00023
Cs2 -0.00056 -0.00173 0.00236
Cs3 -0.00017 0.00079 0.00007
Cs4 0.00206 0.00006 0.00066
Cs5 0.00445 0.00269 -0.00390
Cl1 0.00084 0.00314 0.00120
Cl2 -0.00089 0.00135 0.00050
Cl3 -0.00066 -0.00097 0.00041
Cl4 0.00397 0.00102 -0.00048
Cl5 0.00000 -0.00105 0.00104
Cl6 0.00003 -0.00148 -0.00277
Cl7 -0.00036 -0.00042 -0.00042
Cl8 0.00195 0.00086 -0.00088
Cl9 -0.00042 -0.00041 -0.00156
Cl10 0.00026 0.00057 0.00031
Cl11 0.00025 0.00088 0.00002
Cl12 0.00053 -0.00054 -0.00026
Cl13 0.00017 0.00095 -0.00042
Cl14 -0.00047 -0.00068 0.00162
Cl15 -0.00015 -0.00074 -0.00093
Cl16 -0.00171 0.00198 0.00583
Cl17 -0.00118 -0.00061 -0.00171
Cl18 -0.00085 0.00057 0.00038
Au1 0.00028 -0.00004 0.00019
Au2 0.00098 -0.00001 0.00138
Au3 0.00040 0.00112 -0.00002
Au4 -0.00030 -0.00038 -0.00087
Au5 0.00047 0.00121 -0.00042
Au6 -0.00134 0.00007 0.00006
F1 -0.00093 0.00013 -0.00075
F2 0.00824 -0.05935 0.06894
F3 0.00033 -0.00310 0.00017
F4 -0.00211 0.00031 -0.00034
F5 0.00184 -0.00132 -0.00318
F6 -0.00006 -0.00017 0.00248
F7 -0.00100 0.00012 -0.00067
F8 -0.00186 0.00314 -0.00461
F9 -0.00154 0.00212 -0.00051
Tl1 -0.01165 0.04189 -0.05701
Tl2 -0.00113 0.00345 -0.00096
Tl3 0.00218 -0.00097 0.00122
Tl4 0.00070 -0.00044 -0.00037
Tl5 0.00041 -0.00022 0.00113
K1 -0.00037 -0.00012 0.00027
K2 -0.00022 0.00057 0.00247
K3 -0.00034 -0.00298 0.00079
K4 0.00229 0.00173 -0.00256
K5 -0.00358 0.00746 -0.00418

F3 moved by 0.01500 -0.00001 0.00000; energy -218873.534469
Rb1 -0.00025 -0.00011 -0.00037
Rb2 -0.00064 0.00018 0.00020
Rb3 -0.00022 -0.00092 -0.00102
Rb4 -0.00012 -0.00001 -0.00037
Rb5 0.00254 0.00077 -0.00200
Rb6 0.00852 0.00401 -0.00623
Cs1 0.00022 0.00010 0.00120
Cs2 0.00004 -0.00069 -0.00006
Cs3 -0.00040 -0.00049 -0.00040
Cs4 0.00011 -0.00031 -0.00024
Cs5 -0.00014 -0.00070 -0.00027
Cl1 0.00069 0.00050 -0.00067
Cl2 0.00040 0.00029 -0.00001
Cl3 -0.00007 -0.00055 0.00005
Cl4 -0.00033 -0.00083 -0.00022
Cl5 0.00018 0.00031 0.00131
Cl6 0.00020 -0.00043 -0.00017
Cl7 0.00637 0.00019 0.00248
Cl8 0.00031 0.00009 0.00013
Cl9 -0.00098 -0.00096 0.00063
Cl10 0.00147 0.00051 0.00091
Cl11 -0.00153 -0.00069 0.00039
Cl12 0.00044 -0.00075 -0.00031
Cl13 0.00032 0.00040 0.00035
Cl14 0.00058 0.00015 0.00016
Cl15 -0.00062 -0.00036 -0.00137
Cl16 -0.00179 0.00268 0.00243
Cl17 0.00137 -0.00099 -0.00202
Cl18 -0.00073 0.00092 -0.00010
Au1 -0.00008 0.00010 0.00076
Au2 0.00083 -0.00038 0.00008
Au3 0.00121 0.00114 0.00073
Au4 -0.00078 -0.00097 -0.00033
Au5 0.00097 0.00143 -0.00048
Au6 -0.00066 0.00009 0.00033
F1 0.00010 0.00092 -0.00016
F2 -0.00001 -0.00116 -0.00036
F3 -0.03566 0.00713 -0.00520
F4 0.00020 0.00045 0.00016
F5 -0.00023 -0.00018 -0.00013
F6 -0.00258 0.00334 0.00291
F7 0.00002 0.00003 -0.00007
F8 0.00040 0.00030 0.00113
F9 0.00012 -0.00068 0.00052
Tl1 0.00029 -0.00113 -0.00167
Tl2 0.00345 -0.00629 -0.00159
Tl3 0.00033 -0.00074 -0.00061
Tl4 -0.00074 0.00052 -0.00129
Tl5 -0.00136 0.00011 0.00039
K1 0.01698 -0.00673 0.00959
K2 0.00037 0.00176 0.00059
K3 -0.00040 -0.00189 -0.00010
K4 0.00106 -0.00005 0.00025
K5 0.00027 0.00061 0.00010

F3 moved by -0.01500 0.00001 0.00000; energy -218873.534464
Rb1 -0.00052 0.00004 0.00008
Rb2 0.00250 0.00014 -0.00020
Rb3 -0.00011 0.00026 0.00044
Rb4 -0.00024 -0.00086 -0.00015
Rb5 -0.00030 0.00066 -0.00080
Rb6 -0.00747 -0.00335 0.00448
Cs1 -0.00004 0.00064 0.00031
Cs2 -0.00019 -0.00007 0.00020
Cs3 -0.00023 0.00045 0.00065
Cs4 0.00123 -0.00004 -0.00024
Cs5 -0.00019 -0.00096 -0.00055
Cl1 -0.00027 0.00064 0.00185
Cl2 -0.00060 -0.00028 0.00009
Cl3 -0.00069 -0.00046 0.00007
Cl4 0.00048 0.00030 0.00166
Cl5 -0.00079 -0.00163 0.00040
Cl6 0.00046 0.00015 0.00025
Cl7 -0.00662 0.00019 -0.00326
Cl8 0.00012 -0.00002 -0.00029
Cl9 -0.00031 -0.00085 -0.00027
Cl10 -0.00099 0.00037 -0.00064
Cl11 0.00144 0.00116 -0.00014
Cl12 0.00075 -0.00068 -0.00044
Cl13 -0.00001 0.00056 0.00018
Cl14 -0.00069 0.00032 0.00078
Cl15 0.00027 -0.00130 0.00055
Cl16 -0.00157 0.00280 0.00286
Cl17 -0.00364 0.00118 0.00065
Cl18 -0.00081 0.00082 -0.00028
Au1 0.00007 -0.00002 0.00047
Au2 0.00104 0.00116 -0.00019
Au3 -0.00048 -0.00092 -0.00027
Au4 0.00040 -0.00002 -0.00065
Au5 -0.00043 0.00072 -0.00043
Au6 -0.00081 0.00003 0.00029
F1 -0.00096 0.00054 0.00023
F2 0.00007 -0.00126 0.00027
F3 0.03634 -0.01051 0.00741
F4 -0.00002 0.00021 0.00002
F5 0.00110 0.00031 -0.00026
F6 0.00312 -0.00163 -0.00336
F7 -0.00191 -0.00017 0.00061
F8 0.00038 0.00069 0.00143
F9 -0.00020 -0.00035 0.00035
Tl1 0.00099 -0.00143 -0.00251
Tl2 -0.00472 0.00782 0.00063
Tl3 0.00081 -0.00073 -0.00051
Tl4 0.00029 0.00012 -0.00103
Tl5 0.00154 -0.00028 0.00063
K1 -0.01828 0.00672 -0.00958
K2 -0.00007 -0.00041 0.00017
K3 -0.00029 -0.00084 -0.00097
K4 0.00146 -0.00038 -0.00086
K5 -0.00037 0.00047 -0.00017

F3 moved by -0.00006 0.01500 0.00002; energy -218873.534248
Rb1 -0.00025 -0.00005 0.00055
Rb2 0.00082 0.00122 0.00007
Rb3 -0.00074 0.00044 -0.00073
Rb4 -0.00016 -0.00170 -0.00015
Rb5 0.00155 0.00293 0.00024
Rb6 -0.00001 0.00305 0.00019
Cs1 -0.00013 -0.00007 0.00183
Cs2 -0.00085 -0.00261 -0.00016
Cs3 -0.00089 -0.00029 -0.00073
Cs4 0.00064 -0.00046 -0.00023
Cs5 0.00026 -0.00111 -0.00109
Cl1 0.00065 0.00034 -0.00080
Cl2 0.00020 0.00076 -0.00042
Cl3 -0.00041 -0.00043 0.00033
Cl4 0.00142 0.00197 0.00354
Cl5 0.00060 -0.00144 0.00143
Cl6 -0.00067 -0.00002 -0.00097
Cl7 0.00130 -0.00245 0.00023
Cl8 0.00030 0.00033 0.00004
Cl9 -0.00064 0.00041 -0.00141
Cl10 -0.00058 0.00017 -0.00047
Cl11 -0.00075 0.00520 -0.00236
Cl12 0.00067 -0.00080 -0.00017
Cl13 0.00033 0.00163 0.00025
Cl14 -0.00031 -0.00083 0.00068
Cl15 -0.00046 -0.00124 -0.00174
Cl16 -0.00209 0.00337 0.00458
Cl17 -0.00372 0.00006 0.00042
Cl18 -0.00067 0.00103 0.00008
Au1 -0.00003 -0.00008 0.00085
Au2 0.00108 0.00014 -0.00031
Au3 0.00004 0.00260 0.00017
Au4 0.00006 -0.00002 -0.00087
Au5 0.00214 0.00323 -0.00123
Au6 -0.00128 -0.00027 0.00042
F1 -0.00023 0.00125 0.00049
F2 -0.00052 -0.00157 0.00179
F3 0.00878 -0.06324 -0.01921
F4 0.00024 0.00034 0.00065
F5 0.00072 0.00261 0.00174
F6 0.00158 -0.00445 0.00245
F7 -0.00014 -0.00004 -0.00031
F8 0.00026 0.00097 0.00164
F9 -0.00027 -0.00064 -0.00006
Tl1 0.00321 -0.00287 -0.00533
Tl2 -0.01064 0.05314 0.01805
Tl3 0.00044 -0.00112 -0.00090
Tl4 -0.00011 0.00025 -0.00050
Tl5 0.00039 -0.00084 0.00067
K1 -0.00310 0.00403 -0.00099
K2 0.00112 -0.00202 -0.00030
K3 -0.00065 -0.00171 0.00012
K4 0.00145 -0.00052 -0.00150
K5 0.00008 0.00147 -0.00056

F3 moved by 0.00006 -0.01500 -0.00002; energy -218873.534263
Rb1 -0.00051 -0.00002 -0.00085
Rb2 0.00104 -0.00091 -0.00006
Rb3 0.00041 -0.00113 0.00013
Rb4 -0.00018 0.00085 -0.00036
Rb5 0.00068 -0.00148 -0.00287
Rb6 0.00081 -0.00258 -0.00161
Cs1 0.00031 0.00083 -0.00031
Cs2 0.00067 0.00184 0.00029
Cs3 0.00026 0.00026 0.00101
Cs4 0.00069 0.00011 -0.00026
Cs5 -0.00059 -0.00056 0.00027
Cl1 -0.00022 0.00081 0.00200
Cl2 -0.00040 -0.00078 0.00051
Cl3 -0.00035 -0.00059 -0.00023
Cl4 -0.00132 -0.00255 -0.00217
Cl5 -0.00119 0.00015 0.00029
Cl6 0.00135 -0.00025 0.00108
Cl7 -0.00183 0.00280 -0.00114
Cl8 0.00013 -0.00025 -0.00019
Cl9 -0.00065 -0.00224 0.00181
Cl10 0.00109 0.00071 0.00076
Cl11 0.00064 -0.00470 0.00256
Cl12 0.00053 -0.00064 -0.00059
Cl13 -0.00004 -0.00069 0.00028
Cl14 0.00021 0.00131 0.00026
Cl15 0.00011 -0.00041 0.00091
Cl16 -0.00127 0.00210 0.00068
Cl17 0.00149 0.00009 -0.00182
Cl18 -0.00086 0.00071 -0.00046
Au1 0.00002 0.00016 0.00038
Au2 0.00082 0.00070 0.00020
Au3 0.00069 -0.00244 0.00027
Au4 -0.00045 -0.00097 -0.00009
Au5 -0.00170 -0.00115 0.00037
Au6 -0.00019 0.00040 0.00020
F1 -0.00063 0.00019 -0.00042
F2 0.00060 -0.00083 -0.00192
F3 -0.00905 0.06493 0.02216
F4 -0.00007 0.00032 -0.00049
F5 0.00015 -0.00248 -0.00210
F6 -0.00110 0.00626 -0.00285
F7 -0.00176 -0.00010 0.00085
F8 0.00052 0.00003 0.00092
F9 0.00019 -0.00038 0.00093
Tl1 -0.00201 0.00037 0.00124
Tl2 0.01014 -0.05598 -0.02087
Tl3 0.00071 -0.00034 -0.00021
Tl4 -0.00034 0.00039 -0.00182
Tl5 -0.00021 0.00070 0.00035
K1 0.00266 -0.00455 0.00169
K2 -0.00080 0.00338 0.00105
K3 -0.00003 -0.00104 -0.00119
K4 0.00106 0.00010 0.00092
K5 -0.00017 -0.00042 0.00050

F3 moved by -0.00527 -0.00657 0.01242; energy -218873.534437
Rb1 -0.00057 0.00040 -0.00055
Rb2 0.00148 -0.00013 0.00004
Rb3 -0.00071 -0.00091 -0.00054
Rb4 -0.00060 0.00000 -0.00066
Rb5 0.00025 0.00480 0.02126
Rb6 -0.00679 -0.00510 0.00747
Cs1 0.00038 0.00121 -0.00057
Cs2 0.00006 0.00015 0.00084
Cs3 -0.00076 -0.00027 0.00018
Cs4 0.00090 0.00009 -0.00013
Cs5 -0.00004 -0.00143 -0.00077
Cl1 -0.00064 0.00065 0.00267
Cl2 -0.00092 -0.00076 0.00045
Cl3 -0.00042 -0.00067 0.00029
Cl4 -0.00014 -0.00064 0.00062
Cl5 -0.00071 -0.00055 -0.00020
Cl6 0.00035 -0.00004 0.00012
Cl7 -0.00057 0.00120 -0.00193
Cl8 0.00028 0.00005 -0.00001
Cl9 -0.00044 -0.00121 -0.00002
Cl10 0.00071 0.00042 0.00046
Cl11 0.00084 -0.00265 0.00077
Cl12 0.00080 -0.00104 0.00028
Cl13 0.00025 0.00024 0.00013
Cl14 -0.00033 0.00096 0.00025
Cl15 -0.00035 -0.00181 0.00074
Cl16 -0.00196 0.00266 0.00351
Cl17 -0.00248 0.00102 -0.00146
Cl18 -0.00063 0.00090 -0.00015
Au1 0.00033 0.00019 -0.00003
Au2 0.00099 0.00100 0.00015
Au3 0.00039 -0.00056 0.00038
Au4 -0.00013 -0.00063 -0.00032
Au5 -0.00045 0.00030 0.00027
Au6 -0.00103 0.00004 0.00010
F1 -0.00050 0.00070 -0.00024
F2 -0.00005 -0.00071 -0.00032
F3 0.00334 0.00620 -0.04466
F4 0.00013 0.00060 0.00035
F5 0.00088 0.00220 -0.00110
F6 0.00240 0.00876 0.00651
F7 -0.00194 -0.00034 0.00086
F8 0.00032 0.00064 0.00149
F9 0.00026 -0.00080 0.00129
Tl1 0.00049 -0.00122 -0.00184
Tl2 0.00145 -0.00935 0.00140
Tl3 0.00063 -0.00071 -0.00062
Tl4 -0.00029 0.00057 -0.00180
Tl5 0.00053 -0.00009 0.00103
K1 0.00350 -0.00332 0.00562
K2 -0.00001 0.00053 0.00116
K3 -0.00014 -0.00065 -0.00125
K4 0.00155 -0.00052 -0.00045
K5 0.00013 -0.00028 -0.00108

F3 moved by 0.00527 0.00657 -0.01242; energy -218873.534406
Rb1 -0.00021 -0.00047 0.00026
Rb2 0.00039 0.00044 -0.00003
Rb3 0.00038 0.00024 -0.00005
Rb4 0.00024 -0.00086 0.00014
Rb5 0.00203 -0.00295 -0.02290
Rb6 0.00831 0.00593 -0.00954
Cs1 -0.00019 -0.00047 0.00209
Cs2 -0.00022 -0.00092 -0.00070
Cs3 0.00012 0.00024 0.00009
Cs4 0.00044 -0.00044 -0.00035
Cs5 -0.00030 -0.00023 -0.00005
Cl1 0.00107 0.00049 -0.00150
Cl2 0.00073 0.00077 -0.00036
Cl3 -0.00035 -0.00034 -0.00019
Cl4 0.00028 0.00011 0.00083
Cl5 0.00012 -0.00075 0.00192
Cl6 0.00032 -0.00023 -0.00004
Cl7 0.00005 -0.00086 0.00103
Cl8 0.00015 0.00003 -0.00015
Cl9 -0.00084 -0.00060 0.00037
Cl10 -0.00020 0.00046 -0.00017
Cl11 -0.00096 0.00316 -0.00052
Cl12 0.00040 -0.00040 -0.00102
Cl13 0.00005 0.00072 0.00039
Cl14 0.00023 -0.00050 0.00069
Cl15 -0.00001 0.00013 -0.00154
Cl16 -0.00141 0.00282 0.00180
Cl17 0.00024 -0.00084 0.00006
Cl18 -0.00090 0.00084 -0.00022
Au1 -0.00034 -0.00011 0.00126
Au2 0.00088 -0.00022 -0.00026
Au3 0.00031 0.00076 0.00006
Au4 -0.00026 -0.00036 -0.00066
Au5 0.00096 0.00183 -0.00117
Au6 -0.00045 0.00008 0.00052
F1 -0.00036 0.00075 0.00031
F2 0.00011 -0.00171 0.00023
F3 -0.00382 -0.00952 0.04557
F4 0.00004 0.00006 -0.00018
F5 -0.00002 -0.00202 0.00070
F6 -0.00202 -0.00718 -0.00711
F7 0.00003 0.00020 -0.00032
F8 0.00046 0.00035 0.00107
F9 -0.00035 -0.00022 -0.00044
Tl1 0.00079 -0.00133 -0.00235
Tl2 -0.00257 0.01092 -0.00244
Tl3 0.00051 -0.00075 -0.00050
Tl4 -0.00015 0.00007 -0.00052
Tl5 -0.00036 -0.00006 -0.00002
K1 -0.00387 0.00278 -0.00480
K2 0.00032 0.00082 -0.00039
K3 -0.00054 -0.00208 0.00019
K4 0.00097 0.00009 -0.00015
K5 -0.00022 0.00136 0.00103

F4 moved by 0.01500 -0.00001 0.00000; energy -218873.534340
Rb1 -0.00093 0.00040 -0.00013
Rb2 0.00124 0.00027 0.00014
Rb3 0.00844 -0.00496 -0.00841
Rb4 0.00008 -0.00056 -0.00004
Rb5 0.00021 0.00059 -0.00144
Rb6 0.00017 0.00004 -0.00119
Cs1 0.00010 0.00031 0.00067
Cs2 -0.00031 -0.00013 -0.00086
Cs3 0.00601 0.00250 0.00104
Cs4 0.00053 -0.00030 0.00000
Cs5 -0.00271 -0.00089 -0.00014
Cl1 0.00137 0.00130 0.00067
Cl2 -0.00003 -0.00003 0.00005
Cl3 -0.00159 -0.00075 -0.00004
Cl4 -0.00015 -0.00023 0.00099
Cl5 -0.00049 -0.00054 0.00001
Cl6 0.00033 -0.00005 0.00020
Cl7 -0.00025 0.00088 0.00021
Cl8 0.00477 -0.00404 0.00239
Cl9 -0.00037 -0.00085 0.00022
Cl10 0.00049 0.00004 -0.00007
Cl11 0.00001 0.00025 0.00014
Cl12 0.00088 -0.00047 -0.00069
Cl13 -0.00011 0.00052 0.00027
Cl14 0.00022 0.00038 0.00055
Cl15 -0.00012 -0.00080 -0.00053
Cl16 -0.00033 0.00248 0.00330
Cl17 -0.00108 -0.00056 -0.00215
Cl18 0.00013 0.00135 -0.00063
Au1 -0.00024 0.00011 0.00080
Au2 0.00076 0.00036 -0.00018
Au3 0.00026 -0.00021 0.00034
Au4 -0.00043 -0.00063 -0.00046
Au5 0.00054 0.00110 -0.00023
Au6 -0.00166 -0.00032 -0.00019
F1 -0.00171 -0.00061 0.00187
F2 0.00280 -0.00254 0.00310
F3 0.00018 -0.00105 0.00074
F4 -0.05313 0.01558 0.00863
F5 0.00188 -0.00018 0.00006
F6 -0.00144 0.00075 0.00082
F7 -0.00118 0.00009 0.00022
F8 0.00550 0.00423 -0.00358
F9 -0.00116 0.00084 -0.00006
Tl1 0.00003 -0.00014 -0.00394
Tl2 -0.00052 0.00063 -0.00101
Tl3 0.00770 -0.00010 -0.00035
Tl4 0.00065 0.00021 -0.00112
Tl5 0.00071 -0.00017 0.00052
K1 0.00006 -0.00002 0.00079
K2 -0.00068 0.00074 0.00132
K3 -0.00029 -0.00245 0.00013
K4 0.01982 -0.01376 -0.00334
K5 0.00505 0.00144 0.00057

F4 moved by -0.01500 0.00001 0.00000; energy -218873.534341
Rb1 0.00016 -0.00048 -0.00017
Rb2 0.00062 0.00004 -0.00013
Rb3 -0.00889 0.00448 0.00820
Rb4 -0.00043 -0.00029 -0.00049
Rb5 0.00203 0.00089 -0.00119
Rb6 0.00055 0.00040 -0.00014
Cs1 0.00009 0.00045 0.00084
Cs2 0.00013 -0.00063 0.00101
Cs3 -0.00698 -0.00283 -0.00090
Cs4 0.00080 -0.00003 -0.00051
Cs5 0.00237 -0.00078 -0.00069
Cl1 -0.00095 -0.00014 0.00052
Cl2 -0.00017 0.00002 0.00004
Cl3 0.00083 -0.00026 0.00015
Cl4 0.00028 -0.00031 0.00042
Cl5 -0.00010 -0.00077 0.00172
Cl6 0.00035 -0.00023 -0.00011
Cl7 -0.00022 -0.00054 -0.00111
Cl8 -0.00445 0.00422 -0.00259
Cl9 -0.00092 -0.00096 0.00015
Cl10 0.00000 0.00084 0.00036
Cl11 -0.00012 0.00023 0.00010
Cl12 0.00032 -0.00098 -0.00005
Cl13 0.00039 0.00045 0.00028
Cl14 -0.00032 0.00009 0.00039
Cl15 -0.00024 -0.00087 -0.00031
Cl16 -0.00303 0.00300 0.00200
Cl17 -0.00117 0.00073 0.00075
Cl18 -0.00166 0.00039 0.00026
Au1 0.00023 -0.00003 0.00042
Au2 0.00111 0.00041 0.00008
Au3 0.00045 0.00043 0.00009
Au4 0.00005 -0.00036 -0.00051
Au5 -0.00001 0.00105 -0.00067
Au6 0.00018 0.00044 0.00081
F1 0.00088 0.00210 -0.00178
F2 -0.00272 0.00012 -0.00318
F3 -0.00004 -0.00136 0.00038
F4 0.05255 -0.01413 -0.00874
F5 -0.00101 0.00034 -0.00046
F6 0.00191 0.00094 -0.00132
F7 -0.00071 -0.00026 0.00032
F8 -0.00461 -0.00316 0.00604
F9 0.00107 -0.00187 0.00091
Tl1 0.00123 -0.00240 -0.00023
Tl2 -0.00059 0.00071 -0.00005
Tl3 -0.00655 -0.00154 -0.00060
Tl4 -0.00112 0.00045 -0.00119
Tl5 -0.00053 0.00000 0.00049
K1 -0.00035 -0.00052 0.00000
K2 0.00099 0.00061 -0.00055
K3 -0.00037 -0.00029 -0.00119
K4 -0.01640 0.01237 0.00254
K5 -0.00487 -0.00012 -0.00045

F4 moved by -0.00006 0.01500 0.00002; energy -218873.534391
Rb1 -0.00013 -0.00052 -0.00015
Rb2 0.00095 -0.00074 -0.00062
Rb3 -0.00592 0.00523 0.00694
Rb4 -0.00057 -0.00116 0.00060
Rb5 0.00083 0.00026 -0.00179
Rb6 0.00029 0.00006 -0.00112
Cs1 0.00015 -0.00069 0.00077
Cs2 0.00072 0.00041 0.00017
Cs3 0.00161 0.00375 0.00006
Cs4 0.00060 -0.00135 0.00136
Cs5 -0.00009 0.00013 -0.00034
Cl1 0.00082 0.00108 0.00069
Cl2 -0.00002 0.00006 -0.00025
Cl3 -0.00025 0.00284 0.00007
Cl4 -0.00024 -0.00017 -0.00159
Cl5 -0.00003 -0.00064 0.00140
Cl6 0.00003 0.00061 -0.00014
Cl7 -0.00023 0.00100 0.00027
Cl8 -0.00373 -0.00008 -0.00036
Cl9 -0.00061 -0.00082 -0.00067
Cl10 0.00008 0.00067 0.00029
Cl11 -0.00003 0.00042 0.00003
Cl12 0.00074 -0.00007 -0.00061
Cl13 0.00155 -0.00101 -0.00236
Cl14 -0.00026 0.00014 0.00053
Cl15 -0.00006 -0.00059 -0.00034
Cl16 -0.00263 0.00304 0.00191
Cl17 -0.00130 0.00034 0.00098
Cl18 -0.00048 0.00074 -0.00106
Au1 -0.00013 -0.00003 0.00095
Au2 0.00102 0.00038 0.00147
Au3 0.00016 -0.00064 0.00027
Au4 -0.00016 -0.00034 -0.00055
Au5 0.00004 0.00101 -0.00061
Au6 -0.00044 0.00009 0.00037
F1 -0.00177 -0.00501 0.00235
F2 -0.00098 -0.00284 -0.00135
F3 0.00018 -0.00120 0.00093
F4 0.01480 -0.04635 0.00988
F5 0.00102 -0.00086 0.00034
F6 0.00052 0.00061 0.00141
F7 -0.00084 0.00170 0.00041
F8 0.00279 -0.00224 0.00123
F9 -0.00015 0.00158 0.00036
Tl1 0.00118 -0.00130 -0.00097
Tl2 -0.00087 0.00124 -0.00095
Tl3 0.00084 0.02517 -0.02170
Tl4 0.00074 -0.00205 -0.00150
Tl5 0.00027 0.00116 0.00011
K1 -0.00014 -0.00049 -0.00018
K2 -0.00025 0.00137 0.00012
K3 -0.00167 -0.00223 -0.00053
K4 -0.01072 0.01226 0.00193
K5 0.00278 0.00610 0.00152

F4 moved by 0.00006 -0.01500 -0.00002; energy -218873.534381
Rb1 -0.00064 0.00045 -0.00015
Rb2 0.00091 0.00105 0.00064
Rb3 0.00548 -0.00594 -0.00735
Rb4 0.00022 0.00031 -0.00112
Rb5 0.00141 0.00121 -0.00085
Rb6 0.00043 0.00038 -0.00021
Cs1 0.00003 0.00145 0.00074
Cs2 -0.00088 -0.00117 -0.00003
Cs3 -0.00246 -0.00395 0.00013
Cs4 0.00073 0.00100 -0.00185
Cs5 -0.00024 -0.00181 -0.00048
Cl1 -0.00040 0.00006 0.00050
Cl2 -0.00018 -0.00007 0.00034
Cl3 -0.00051 -0.00387 0.00004
Cl4 0.00038 -0.00037 0.00301
Cl5 -0.00055 -0.00067 0.00032
Cl6 0.00064 -0.00089 0.00023
Cl7 -0.00024 -0.00066 -0.00116
Cl8 0.00414 0.00014 0.00020
Cl9 -0.00068 -0.00100 0.00104
Cl10 0.00043 0.00020 0.00000
Cl11 -0.00008 0.00006 0.00021
Cl12 0.00046 -0.00137 -0.00013
Cl13 -0.00125 0.00196 0.00287
Cl14 0.00015 0.00033 0.00040
Cl15 -0.00030 -0.00108 -0.00050
Cl16 -0.00073 0.00244 0.00339
Cl17 -0.00095 -0.00017 -0.00238
Cl18 -0.00105 0.00101 0.00068
Au1 0.00011 0.00011 0.00028
Au2 0.00084 0.00040 -0.00158
Au3 0.00054 0.00085 0.00017
Au4 -0.00023 -0.00065 -0.00042
Au5 0.00050 0.00114 -0.00029
Au6 -0.00104 0.00003 0.00024
F1 0.00091 0.00644 -0.00226
F2 0.00103 0.00044 0.00124
F3 -0.00005 -0.00122 0.00018
F4 -0.01527 0.04700 -0.00870
F5 -0.00016 0.00102 -0.00072
F6 -0.00006 0.00108 -0.00193
F7 -0.00105 -0.00185 0.00013
F8 -0.00206 0.00322 0.00135
F9 0.00007 -0.00261 0.00050
Tl1 0.00008 -0.00125 -0.00319
Tl2 -0.00024 0.00009 -0.00009
Tl3 0.00031 -0.02610 0.01943
Tl4 -0.00120 0.00271 -0.00082
Tl5 -0.00009 -0.00131 0.00091
K1 -0.00015 -0.00004 0.00097
K2 0.00055 -0.00002 0.00064
K3 0.00099 -0.00051 -0.00054
K4 0.01401 -0.01314 -0.00267
K5 -0.00262 -0.00485 -0.00142

F4 moved by -0.00527 -0.00657 0.01242; energy -218873.534282
Rb1 -0.00057 0.00007 0.00005
Rb2 0.00098 0.00053 0.00005
Rb3 -0.00719 0.00341 0.01019
Rb4 0.00030 0.00043 -0.00095
Rb5 0.00148 0.00080 -0.00112
Rb6 0.00007 -0.00010 -0.00068
Cs1 0.00012 0.00088 0.00092
Cs2 -0.00171 -0.00087 -0.00007
Cs3 -0.00148 -0.00117 0.00288
Cs4 0.00097 0.00187 -0.00300
Cs5 0.00040 -0.00121 0.00011
Cl1 0.00007 0.00057 0.00021
Cl2 -0.00004 -0.00006 0.00055
Cl3 -0.00021 -0.00249 -0.00038
Cl4 0.00085 -0.00108 0.00428
Cl5 -0.00046 -0.00095 0.00218
Cl6 0.00098 -0.00125 0.00030
Cl7 -0.00013 -0.00033 -0.00095
Cl8 0.00234 0.00139 -0.00334
Cl9 -0.00075 -0.00120 0.00153
Cl10 -0.00026 0.00127 0.00034
Cl11 -0.00009 0.00022 0.00043
Cl12 0.00058 -0.00114 -0.00031
Cl13 -0.00157 0.00219 0.00356
Cl14 0.00000 0.00012 0.00065
Cl15 -0.00019 -0.00102 -0.00016
Cl16 -0.00181 0.00256 0.00251
Cl17 -0.00149 0.00064 -0.00098
Cl18 -0.00187 0.00022 0.00043
Au1 0.00018 0.00004 0.00033
Au2 0.00088 0.00020 -0.00251
Au3 0.00063 0.00077 0.00009
Au4 -0.00008 -0.00037 -0.00039
Au5 -0.00007 0.00110 -0.00084
Au6 -0.00032 0.00037 0.00064
F1 0.00197 0.00625 0.00194
F2 0.00163 -0.00119 0.00011
F3 0.00003 -0.00079 0.00087
F4 0.01960 0.02212 -0.05255
F5 -0.00018 0.00073 -0.00079
F6 0.00208 0.00165 0.00129
F7 -0.00122 -0.00312 -0.00006
F8 -0.00551 0.00017 0.00122
F9 -0.00019 -0.00110 -0.00115
Tl1 -0.00042 -0.00084 -0.00295
Tl2 -0.00108 0.00074 -0.00195
Tl3 -0.00213 -0.03002 0.03359
Tl4 -0.00133 0.00250 0.00051
Tl5 0.00035 -0.00224 -0.00116
K1 0.00000 -0.00107 -0.00027
K2 0.00137 0.00018 -0.00002
K3 0.00174 0.00014 0.00022
K4 -0.00382 0.00221 0.00251
K5 -0.00339 -0.00274 0.00206

F4 moved by 0.00527 0.00657 -0.01242; energy -218873.534271
Rb1 -0.00020 -0.00014 -0.00035
Rb2 0.00088 -0.00023 -0.00005
Rb3 0.00648 -0.00371 -0.01023
Rb4 -0.00065 -0.00128 0.00044
Rb5 0.00076 0.00066 -0.00153
Rb6 0.00065 0.00054 -0.00065
Cs1 0.00006 -0.00013 0.00059
Cs2 0.00156 0.00012 0.00020
Cs3 0.00078 0.00108 -0.00264
Cs4 0.00036 -0.00225 0.00256
Cs5 -0.00073 -0.00046 -0.00093
Cl1 0.00034 0.00056 0.00099
Cl2 -0.00016 0.00005 -0.00047
Cl3 -0.00054 0.00151 0.00049
Cl4 -0.00070 0.00053 -0.00282
Cl5 -0.00012 -0.00035 -0.00045
Cl6 -0.00031 0.00099 -0.00021
Cl7 -0.00034 0.00069 0.00006
Cl8 -0.00187 -0.00136 0.00322
Cl9 -0.00053 -0.00063 -0.00114
Cl10 0.00075 -0.00038 -0.00005
Cl11 -0.00002 0.00025 -0.00019
Cl12 0.00062 -0.00029 -0.00044
Cl13 0.00188 -0.00126 -0.00305
Cl14 -0.00011 0.00035 0.00029
Cl15 -0.00017 -0.00064 -0.00067
Cl16 -0.00157 0.00292 0.00277
Cl17 -0.00076 -0.00046 -0.00039
Cl18 0.00033 0.00151 -0.00083
Au1 -0.00020 0.00004 0.00090
Au2 0.00099 0.00057 0.00238
Au3 0.00007 -0.00058 0.00035
Au4 -0.00030 -0.00062 -0.00058
Au5 0.00060 0.00104 -0.00007
Au6 -0.00114 -0.00024 -0.00002
F1 -0.00283 -0.00485 -0.00184
F2 -0.00160 -0.00120 -0.00027
F3 0.00010 -0.00162 0.00025
F4 -0.01890 -0.02388 0.05497
F5 0.00105 -0.00058 0.00041
F6 -0.00159 0.00005 -0.00183
F7 -0.00067 0.00302 0.00061
F8 0.00636 0.00082 0.00136
F9 0.00012 0.00004 0.00204
Tl1 0.00167 -0.00172 -0.00117
Tl2 -0.00003 0.00058 0.00090
Tl3 0.00313 0.03070 -0.03765
Tl4 0.00088 -0.00188 -0.00288
Tl5 -0.00017 0.00210 0.00217
K1 -0.00029 0.00054 0.00106
K2 -0.00106 0.00118 0.00077
K3 -0.00243 -0.00287 -0.00131
K4 0.00626 -0.00263 -0.00305
K5 0.00333 0.00385 -0.00206

F5 moved by 0.01500 -0.00001 0.00000; energy -218873.534566
Rb1 0.00027 -0.00018 -0.00029
Rb2 0.00031 -0.00008 0.00018
Rb3 -0.00044 -0.00053 -0.00105
Rb4 -0.00024 -0.00026 -0.00080
Rb5 0.00384 0.00358 -0.00162
Rb6 0.00055 0.00055 -0.00004
Cs1 -0.00003 0.00038 0.00084
Cs2 0.00783 0.00470 -0.00536
Cs3 -0.00324 0.00137 -0.00174
Cs4 0.00025 -0.00025 -0.00012
Cs5 0.00279 -0.00239 -0.00380
Cl1 0.00036 -0.00019 0.00026
Cl2 0.00060 -0.00017 -0.00063
Cl3 0.00047 -0.00103 0.00015
Cl4 0.00010 -0.00033 0.00096
Cl5 -0.00024 -0.00054 0.00102
Cl6 0.00019 0.00026 -0.00004
Cl7 -0.00024 -0.00087 -0.00078
Cl8 0.00132 0.00235 0.00147
Cl9 -0.00139 -0.00156 0.00079
Cl10 0.00025 0.00046 0.00034
Cl11 -0.00138 0.00001 0.00079
Cl12 0.00037 -0.00078 -0.00027
Cl13 0.00190 0.00021 0.00112
Cl14 0.00000 0.00021 0.00005
Cl15 -0.00016 -0.00072 -0.00045
Cl16 -0.00197 0.00309 0.00178
Cl17 0.00139 0.00182 0.00033
Cl18 -0.00124 0.00078 0.00023
Au1 -0.00013 -0.00018 0.00073
Au2 0.00088 0.00040 -0.00050
Au3 0.00064 0.00039 0.00025
Au4 -0.00010 -0.00049 -0.00052
Au5 0.00017 0.00097 -0.00051
Au6 -0.00005 0.00014 0.00062
F1 0.00225 0.00083 -0.00082
F2 0.00039 -0.00064 -0.00131
F3 -0.00060 -0.00092 0.00098
F4 0.00153 0.00093 0.00027
F5 -0.02315 -0.00582 0.00561
F6 0.00033 0.00102 -0.00025
F7 -0.00056 -0.00003 0.00011
F8 0.00354 -0.00133 0.00001
F9 0.00047 -0.00066 0.00056
Tl1 0.00079 -0.00180 -0.00102
Tl2 -0.00037 0.00045 -0.00048
Tl3 -0.00197 -0.00129 -0.00054
Tl4 -0.00075 0.00029 -0.00116
Tl5 -0.00183 0.00031 0.00091
K1 -0.00009 -0.00076 -0.00047
K2 0.00887 -0.00114 0.00365
K3 -0.00085 -0.00075 -0.00047
K4 -0.00085 -0.00054 0.00071
K5 -0.00072 0.00078 0.00030

F5 moved by -0.01500 0.00001 0.00000; energy -218873.534551
Rb1 -0.00103 0.00011 -0.00001
Rb2 0.00155 0.00039 -0.00017
Rb3 0.00012 -0.00015 0.00046
Rb4 -0.00011 -0.00060 0.00028
Rb5 -0.00156 -0.00204 -0.00102
Rb6 0.00017 -0.00011 -0.00130
Cs1 0.00021 0.00038 0.00067
Cs2 -0.00777 -0.00519 0.00519
Cs3 0.00267 -0.00141 0.00202
Cs4 0.00108 -0.00011 -0.00036
Cs5 -0.00311 0.00075 0.00303
Cl1 0.00007 0.00132 0.00093
Cl2 -0.00080 0.00017 0.00071
Cl3 -0.00122 0.00001 -0.00004
Cl4 0.00004 -0.00021 0.00047
Cl5 -0.00035 -0.00077 0.00071
Cl6 0.00048 -0.00053 0.00014
Cl7 -0.00024 0.00122 -0.00011
Cl8 -0.00089 -0.00225 -0.00162
Cl9 0.00012 -0.00026 -0.00040
Cl10 0.00025 0.00041 -0.00005
Cl11 0.00129 0.00046 -0.00054
Cl12 0.00083 -0.00066 -0.00048
Cl13 -0.00162 0.00075 -0.00061
Cl14 -0.00011 0.00026 0.00089
Cl15 -0.00019 -0.00093 -0.00039
Cl16 -0.00139 0.00239 0.00351
Cl17 -0.00364 -0.00167 -0.00173
Cl18 -0.00030 0.00096 -0.00060
Au1 0.00012 0.00026 0.00050
Au2 0.00099 0.00037 0.00039
Au3 0.00006 -0.00018 0.00019
Au4 -0.00028 -0.00050 -0.00045
Au5 0.00036 0.00118 -0.00040
Au6 -0.00142 -0.00002 -0.00001
F1 -0.00310 0.00062 0.00088
F2 -0.00031 -0.00176 0.00120
F3 0.00073 -0.00148 0.00016
F4 -0.00136 -0.00026 -0.00010
F5 0.02441 0.00525 -0.00527
F6 0.00015 0.00068 -0.00026
F7 -0.00133 -0.00011 0.00043
F8 -0.00277 0.00234 0.00257
F9 -0.00055 -0.00036 0.00030
Tl1 0.00047 -0.00074 -0.00313
Tl2 -0.00074 0.00087 -0.00058
Tl3 0.00311 -0.00017 -0.00057
Tl4 0.00030 0.00036 -0.00116
Tl5 0.00201 -0.00046 0.00012
K1 -0.00021 0.00023 0.00125
K2 -0.00932 0.00282 -0.00336
K3 0.00016 -0.00200 -0.00060
K4 0.00337 0.00011 -0.00133
K5 0.00061 0.00029 -0.00036

F5 moved by -0.00006 0.01500 0.00002; energy -218873.534393
Rb1 -0.00033 -0.00147 -0.00029
Rb2 0.00089 -0.00014 -0.00011
Rb3 -0.00036 -0.00016 -0.00081
Rb4 -0.00003 -0.00047 0.00016
Rb5 0.00356 0.02407 -0.00250
Rb6 0.00083 0.00036 -0.00172
Cs1 -0.00005 -0.00001 0.00105
Cs2 0.00460 0.00678 -0.00467
Cs3 0.00147 0.00210 0.00074
Cs4 0.00055 -0.00054 -0.00006
Cs5 -0.00112 0.00465 0.00578
Cl1 -0.00008 0.00163 0.00096
Cl2 0.00061 -0.00011 -0.00083
Cl3 -0.00045 -0.00009 -0.00018
Cl4 0.00013 -0.00014 0.00035
Cl5 -0.00015 -0.00051 0.00118
Cl6 0.00041 0.00094 0.00001
Cl7 -0.00104 0.00123 0.00008
Cl8 0.00251 0.00114 0.00112
Cl9 -0.00128 0.00072 -0.00143
Cl10 0.00033 0.00062 0.00029
Cl11 -0.00026 -0.00074 -0.00025
Cl12 0.00050 -0.00006 -0.00136
Cl13 -0.00042 0.00023 -0.00030
Cl14 -0.00010 0.00030 0.00107
Cl15 0.00078 0.00122 -0.00042
Cl16 -0.00144 0.00258 0.00121
Cl17 0.00077 -0.00065 0.00013
Cl18 -0.00086 0.00063 -0.00045
Au1 -0.00054 -0.00032 0.00126
Au2 0.00100 0.00038 0.00118
Au3 0.00019 -0.00113 0.00019
Au4 -0.00030 -0.00047 -0.00051
Au5 -0.00012 0.00081 -0.00102
Au6 -0.00014 0.00019 0.00072
F1 0.00029 -0.00058 0.00044
F2 -0.00096 -0.00223 0.00066
F3 -0.00017 0.00133 0.00432
F4 -0.00018 -0.00062 0.00026
F5 -0.00493 -0.04554 -0.00115
F6 0.00027 0.00100 0.00040
F7 -0.00081 0.00034 0.00011
F8 -0.00105 0.00045 0.00158
F9 -0.00021 -0.00016 0.00047
Tl1 0.00037 -0.00082 -0.00191
Tl2 -0.00037 -0.00125 -0.00160
Tl3 0.00017 -0.00025 -0.00065
Tl4 -0.00025 -0.00023 -0.00101
Tl5 -0.00027 0.00090 0.00043
K1 -0.00071 -0.00013 -0.00063
K2 -0.00275 0.00547 -0.00131
K3 -0.00001 -0.00232 -0.00057
K4 0.00107 0.00076 0.00001
K5 0.00046 0.00033 -0.00046

F5 moved by 0.00006 -0.01500 -0.00002; energy -218873.534382
Rb1 -0.00044 0.00140 -0.00001
Rb2 0.00098 0.00045 0.00011
Rb3 0.00004 -0.00052 0.00023
Rb4 -0.00033 -0.00038 -0.00068
Rb5 -0.00163 -0.02459 -0.00009
Rb6 -0.00011 0.00007 0.00039
Cs1 0.00024 0.00076 0.00045
Cs2 -0.00453 -0.00742 0.00457
Cs3 -0.00207 -0.00217 -0.00046
Cs4 0.00078 0.00020 -0.00042
Cs5 0.00070 -0.00624 -0.00633
Cl1 0.00051 -0.00050 0.00023
Cl2 -0.00081 0.00010 0.00092
Cl3 -0.00031 -0.00091 0.00029
Cl4 0.00001 -0.00040 0.00107
Cl5 -0.00044 -0.00079 0.00054
Cl6 0.00026 -0.00122 0.00008
Cl7 0.00058 -0.00088 -0.00097
Cl8 -0.00207 -0.00107 -0.00127
Cl9 -0.00001 -0.00253 0.00178
Cl10 0.00017 0.00026 -0.00001
Cl11 0.00016 0.00121 0.00051
Cl12 0.00070 -0.00138 0.00062
Cl13 0.00073 0.00072 0.00083
Cl14 0.00000 0.00017 -0.00013
Cl15 -0.00116 -0.00292 -0.00042
Cl16 -0.00193 0.00290 0.00409
Cl17 -0.00302 0.00085 -0.00153
Cl18 -0.00067 0.00111 0.00007
Au1 0.00053 0.00040 -0.00004
Au2 0.00087 0.00040 -0.00127
Au3 0.00051 0.00134 0.00025
Au4 -0.00008 -0.00052 -0.00046
Au5 0.00066 0.00134 0.00013
Au6 -0.00133 -0.00007 -0.00011
F1 -0.00116 0.00203 -0.00036
F2 0.00103 -0.00018 -0.00077
F3 0.00031 -0.00375 -0.00325
F4 0.00035 0.00127 -0.00010
F5 0.00602 0.04751 0.00076
F6 0.00020 0.00070 -0.00092
F7 -0.00109 -0.00048 0.00043
F8 0.00184 0.00053 0.00098
F9 0.00012 -0.00086 0.00040
Tl1 0.00088 -0.00173 -0.00224
Tl2 -0.00075 0.00260 0.00056
Tl3 0.00097 -0.00120 -0.00047
Tl4 -0.00020 0.00087 -0.00132
Tl5 0.00045 -0.00106 0.00058
K1 0.00042 -0.00041 0.00142
K2 0.00293 -0.00410 0.00200
K3 -0.00067 -0.00041 -0.00050
K4 0.00144 -0.00119 -0.00061
K5 -0.00057 0.00074 0.00041

F5 moved by -0.00527 -0.00657 0.01242; energy -218873.534458
Rb1 -0.00082 0.00011 0.00040
Rb2 0.00112 0.00023 0.00002
Rb3 -0.00035 -0.00054 -0.00022
Rb4 -0.00069 -0.00009 -0.00083
Rb5 -0.00126 -0.01200 0.00156
Rb6 0.00079 -0.00080 -0.00156
Cs1 0.00055 0.00053 0.00010
Cs2 -0.00850 -0.00889 0.01080
Cs3 -0.00170 -0.00099 0.00177
Cs4 0.00097 0.00028 -0.00076
Cs5 -0.00241 0.00198 0.00865
Cl1 -0.00039 0.00236 0.00114
Cl2 -0.00132 -0.00002 0.00177
Cl3 -0.00050 -0.00083 0.00017
Cl4 -0.00003 -0.00046 0.00114
Cl5 -0.00026 -0.00072 0.00081
Cl6 0.00033 -0.00114 0.00010
Cl7 0.00001 0.00045 -0.00072
Cl8 0.00041 -0.00014 -0.00225
Cl9 0.00020 -0.00223 0.00038
Cl10 0.00045 0.00054 0.00019
Cl11 0.00106 0.00064 0.00267
Cl12 0.00078 -0.00126 0.00005
Cl13 0.00056 0.00043 0.00054
Cl14 -0.00007 0.00037 0.00101
Cl15 -0.00063 -0.00176 -0.00058
Cl16 -0.00199 0.00210 0.00407
Cl17 -0.00215 0.00037 -0.00201
Cl18 -0.00025 0.00078 0.00025
Au1 0.00053 0.00054 -0.00019
Au2 0.00084 0.00055 -0.00084
Au3 0.00019 0.00053 0.00002
Au4 -0.00042 -0.00061 -0.00042
Au5 0.00043 0.00123 -0.00013
Au6 -0.00156 0.00046 -0.00010
F1 -0.00287 0.00165 -0.00084
F2 -0.00103 -0.00216 0.00183
F3 0.00046 -0.00082 -0.00128
F4 -0.00010 0.00097 -0.00034
F5 0.01542 0.02140 -0.02639
F6 0.00020 0.00098 -0.00005
F7 -0.00110 -0.00021 0.00026
F8 -0.00109 0.00127 -0.00021
F9 -0.00033 -0.00043 0.00035
Tl1 0.00112 -0.00061 -0.00419
Tl2 -0.00075 0.00114 -0.00037
Tl3 0.00172 -0.00060 0.00051
Tl4 -0.00010 0.00050 -0.00109
Tl5 0.00099 -0.00101 0.00009
K1 -0.00053 -0.00100 0.00053
K2 0.00060 -0.00158 0.00477
K3 -0.00021 -0.00133 -0.00007
K4 0.00282 -0.00028 -0.00042
K5 0.00083 0.00015 -0.00016

F5 moved by 0.00527 0.00657 -0.01242; energy -218873.534464
Rb1 0.00005 -0.00018 -0.00070
Rb2 0.00074 0.00008 -0.00001
Rb3 0.00003 -0.00014 -0.00036
Rb4 0.00034 -0.00077 0.00031
Rb5 0.00347 0.01301 -0.00429
Rb6 -0.00007 0.00124 0.00022
Cs1 -0.00037 0.00022 0.00141
Cs2 0.00914 0.00882 -0.01144
Cs3 0.00111 0.00094 -0.00149
Cs4 0.00035 -0.00064 0.00028
Cs5 0.00197 -0.00338 -0.00912
Cl1 0.00081 -0.00120 0.00005
Cl2 0.00114 0.00001 -0.00170
Cl3 -0.00027 -0.00017 -0.00007
Cl4 0.00016 -0.00008 0.00028
Cl5 -0.00033 -0.00058 0.00091
Cl6 0.00034 0.00088 -0.00001
Cl7 -0.00049 -0.00009 -0.00016
Cl8 0.00000 0.00019 0.00209
Cl9 -0.00149 0.00041 0.00000
Cl10 0.00004 0.00034 0.00010
Cl11 -0.00119 -0.00017 -0.00243
Cl12 0.00042 -0.00018 -0.00080
Cl13 -0.00024 0.00051 -0.00001
Cl14 -0.00004 0.00010 -0.00007
Cl15 0.00028 0.00011 -0.00026
Cl16 -0.00138 0.00337 0.00122
Cl17 -0.00007 -0.00019 0.00062
Cl18 -0.00127 0.00096 -0.00063
Au1 -0.00056 -0.00046 0.00143
Au2 0.00103 0.00022 0.00073
Au3 0.00051 -0.00034 0.00042
Au4 0.00004 -0.00039 -0.00055
Au5 0.00010 0.00092 -0.00077
Au6 0.00008 -0.00033 0.00070
F1 0.00204 -0.00022 0.00093
F2 0.00109 -0.00024 -0.00195
F3 -0.00033 -0.00158 0.00240
F4 0.00026 -0.00032 0.00050
F5 -0.01519 -0.02175 0.02652
F6 0.00027 0.00072 -0.00046
F7 -0.00079 0.00007 0.00028
F8 0.00188 -0.00029 0.00275
F9 0.00025 -0.00059 0.00051
Tl1 0.00014 -0.00194 0.00005
Tl2 -0.00036 0.00019 -0.00069
Tl3 -0.00059 -0.00086 -0.00165
Tl4 -0.00036 0.00014 -0.00124
Tl5 -0.00084 0.00087 0.00093
K1 0.00023 0.00046 0.00024
K2 -0.00038 0.00295 -0.00401
K3 -0.00048 -0.00141 -0.00100
K4 -0.00030 -0.00015 -0.00017
K5 -0.00093 0.00092 0.00011

F6 moved by 0.01500 -0.00001 0.00000; energy -218873.534517
Rb1 -0.00092 0.00020 -0.00058
Rb2 0.00060 0.00003 0.00030
Rb3 0.00763 0.00197 0.00128
Rb4 -0.00004 -0.00011 -0.00022
Rb5 0.00137 0.00045 -0.00147
Rb6 0.00135 -0.00045 -0.00120
Cs1 0.00046 -0.00010 0.00091
Cs2 -0.00024 -0.00038 -0.00023
Cs3 -0.00049 -0.00067 -0.00044
Cs4 0.00030 -0.00031 -0.00004
Cs5 -0.00106 -0.00062 -0.00015
Cl1 0.00141 0.00098 -0.00013
Cl2 0.00037 0.00024 -0.00005
Cl3 -0.00049 -0.00046 -0.00001
Cl4 -0.00061 0.00004 -0.00046
Cl5 0.00075 0.00101 -0.00232
Cl6 0.00107 -0.00083 0.00048
Cl7 0.00007 0.00031 -0.00002
Cl8 0.00090 -0.00040 0.00165
Cl9 -0.00075 -0.00131 0.00056
Cl10 0.00188 0.00000 0.00029
Cl11 -0.00123 -0.00032 0.00013
Cl12 0.00068 -0.00076 -0.00025
Cl13 0.00002 0.00029 0.00025
Cl14 0.00092 0.00039 0.00037
Cl15 -0.00057 -0.00076 -0.00013
Cl16 -0.00147 0.00266 0.00255
Cl17 -0.00074 -0.00007 -0.00177
Cl18 -0.00005 0.00146 -0.00016
Au1 -0.00018 0.00016 0.00073
Au2 0.00103 0.00023 0.00035
Au3 0.00001 0.00017 -0.00016
Au4 -0.00109 -0.00124 -0.00029
Au5 0.00089 0.00103 0.00117
Au6 -0.00114 -0.00002 0.00004
F1 -0.00023 0.00061 0.00000
F2 0.00069 -0.00287 -0.00029
F3 -0.00280 0.00012 0.00268
F4 -0.00158 0.00061 0.00174
F5 0.00052 0.00011 -0.00018
F6 -0.02934 0.01065 0.00067
F7 -0.00130 -0.00008 0.00029
F8 0.00035 -0.00006 0.00002
F9 -0.00134 -0.00034 0.00074
Tl1 0.00015 -0.00023 -0.00216
Tl2 0.00825 -0.00640 0.00921
Tl3 0.00129 -0.00045 -0.00108
Tl4 -0.00009 0.00065 -0.00174
Tl5 -0.00049 0.00020 0.00059
K1 0.00649 -0.00414 -0.00197
K2 0.00030 0.00118 0.00061
K3 -0.00003 -0.00160 -0.00014
K4 0.00162 0.00009 0.00006
K5 0.00689 -0.00082 -0.01007

F6 moved by -0.01500 0.00001 0.00000; energy -218873.534507
Rb1 0.00015 -0.00027 0.00028
Rb2 0.00127 0.00028 -0.00029
Rb3 -0.00851 -0.00293 -0.00222
Rb4 -0.00032 -0.00074 -0.00030
Rb5 0.00086 0.00102 -0.00116
Rb6 -0.00044 0.00103 -0.00008
Cs1 -0.00028 0.00085 0.00060
Cs2 0.00008 -0.00038 0.00038
Cs3 -0.00015 0.00064 0.00071
Cs4 0.00104 -0.00004 -0.00044
Cs5 0.00073 -0.00105 -0.00066
Cl1 -0.00099 0.00017 0.00131
Cl2 -0.00057 -0.00025 0.00013
Cl3 -0.00027 -0.00055 0.00012
Cl4 0.00075 -0.00058 0.00188
Cl5 -0.00138 -0.00234 0.00408
Cl6 -0.00041 0.00058 -0.00040
Cl7 -0.00055 0.00003 -0.00086
Cl8 -0.00047 0.00048 -0.00183
Cl9 -0.00053 -0.00050 -0.00019
Cl10 -0.00139 0.00089 -0.00001
Cl11 0.00112 0.00079 0.00010
Cl12 0.00053 -0.00068 -0.00050
Cl13 0.00028 0.00066 0.00027
Cl14 -0.00103 0.00007 0.00057
Cl15 0.00021 -0.00091 -0.00071
Cl16 -0.00190 0.00281 0.00275
Cl17 -0.00151 0.00024 0.00039
Cl18 -0.00149 0.00027 -0.00022
Au1 0.00016 -0.00008 0.00050
Au2 0.00084 0.00054 -0.00045
Au3 0.00068 0.00003 0.00059
Au4 0.00072 0.00025 -0.00068
Au5 -0.00037 0.00112 -0.00209
Au6 -0.00033 0.00015 0.00058
F1 -0.00063 0.00084 0.00007
F2 -0.00063 0.00045 0.00018
F3 0.00290 -0.00255 -0.00164
F4 0.00177 0.00005 -0.00158
F5 0.00034 0.00004 -0.00021
F6 0.03050 -0.00887 -0.00099
F7 -0.00060 -0.00006 0.00025
F8 0.00043 0.00105 0.00255
F9 0.00125 -0.00070 0.00014
Tl1 0.00111 -0.00231 -0.00201
Tl2 -0.00940 0.00759 -0.01004
Tl3 -0.00015 -0.00101 -0.00003
Tl4 -0.00036 -0.00001 -0.00058
Tl5 0.00066 -0.00036 0.00043
K1 -0.00698 0.00392 0.00301
K2 0.00000 0.00017 0.00015
K3 -0.00065 -0.00114 -0.00093
K4 0.00090 -0.00052 -0.00067
K5 -0.00699 0.00183 0.00972

F6 moved by -0.00006 0.01500 0.00002; energy -218873.534507
Rb1 -0.00041 -0.00015 0.00071
Rb2 0.00119 0.00065 0.00005
Rb3 0.00411 0.00428 0.00179
Rb4 0.00000 -0.00143 -0.00008
Rb5 0.00090 0.00124 -0.00188
Rb6 -0.00308 0.00091 -0.00200
Cs1 -0.00066 -0.00122 0.00187
Cs2 -0.00026 -0.00108 -0.00037
Cs3 -0.00038 -0.00007 -0.00007
Cs4 0.00086 -0.00042 -0.00033
Cs5 -0.00016 -0.00062 -0.00042
Cl1 0.00116 0.00039 -0.00053
Cl2 0.00029 0.00055 -0.00018
Cl3 -0.00056 -0.00017 -0.00009
Cl4 0.00015 0.00094 0.00065
Cl5 0.00080 -0.00123 0.00070
Cl6 -0.00117 0.00149 -0.00109
Cl7 -0.00042 -0.00118 -0.00011
Cl8 0.00029 -0.00006 0.00014
Cl9 -0.00050 -0.00023 -0.00059
Cl10 -0.00110 0.00011 -0.00018
Cl11 0.00019 0.00323 0.00091
Cl12 0.00061 -0.00056 -0.00063
Cl13 0.00013 0.00106 0.00034
Cl14 -0.00024 -0.00063 0.00088
Cl15 0.00001 -0.00087 -0.00153
Cl16 -0.00168 0.00310 0.00305
Cl17 -0.00181 -0.00002 0.00073
Cl18 -0.00062 0.00104 -0.00010
Au1 -0.00015 -0.00008 0.00094
Au2 0.00064 -0.00073 0.00072
Au3 0.00011 0.00027 0.00024
Au4 0.00018 0.00018 -0.00093
Au5 0.00026 0.00127 0.00000
Au6 -0.00091 -0.00012 0.00030
F1 -0.00064 0.00083 0.00045
F2 -0.00080 -0.00122 0.00079
F3 0.00255 -0.00658 0.00839
F4 0.00000 0.00010 0.00089
F5 0.00060 0.00023 0.00012
F6 0.01012 -0.03134 -0.00018
F7 -0.00061 0.00015 -0.00055
F8 0.00035 0.00055 0.00128
F9 -0.00071 0.00055 -0.00330
Tl1 0.00170 -0.00212 -0.00288
Tl2 -0.00741 0.02177 -0.01511
Tl3 0.00075 -0.00059 -0.00078
Tl4 0.00117 -0.00058 0.00064
Tl5 0.00042 -0.00043 0.00014
K1 -0.00338 0.00676 0.00276
K2 0.00019 -0.00008 -0.00015
K3 -0.00073 -0.00140 0.00021
K4 0.00141 -0.00043 -0.00096
K5 -0.00275 0.00405 0.00533

F6 moved by 0.00006 -0.01500 -0.00002; energy -218873.534482
Rb1 -0.00035 0.00008 -0.00101
Rb2 0.00067 -0.00034 -0.00004
Rb3 -0.00454 -0.00495 -0.00244
Rb4 -0.00035 0.00057 -0.00043
Rb5 0.00134 0.00023 -0.00076
Rb6 0.00387 -0.00038 0.00070
Cs1 0.00082 0.00196 -0.00035
Cs2 0.00009 0.00031 0.00051
Cs3 -0.00025 0.00003 0.00033
Cs4 0.00047 0.00008 -0.00015
Cs5 -0.00017 -0.00105 -0.00040
Cl1 -0.00074 0.00075 0.00172
Cl2 -0.00049 -0.00055 0.00026
Cl3 -0.00020 -0.00084 0.00019
Cl4 -0.00002 -0.00150 0.00078
Cl5 -0.00139 -0.00006 0.00102
Cl6 0.00185 -0.00179 0.00119
Cl7 -0.00004 0.00154 -0.00078
Cl8 0.00015 0.00013 -0.00028
Cl9 -0.00079 -0.00159 0.00096
Cl10 0.00160 0.00076 0.00046
Cl11 -0.00029 -0.00273 -0.00066
Cl12 0.00059 -0.00088 -0.00011
Cl13 0.00017 -0.00010 0.00018
Cl14 0.00013 0.00109 0.00005
Cl15 -0.00038 -0.00080 0.00069
Cl16 -0.00168 0.00238 0.00225
Cl17 -0.00044 0.00019 -0.00211
Cl18 -0.00091 0.00070 -0.00028
Au1 0.00013 0.00016 0.00029
Au2 0.00124 0.00151 -0.00083
Au3 0.00058 -0.00007 0.00019
Au4 -0.00056 -0.00117 -0.00005
Au5 0.00029 0.00087 -0.00090
Au6 -0.00056 0.00025 0.00032
F1 -0.00021 0.00062 -0.00038
F2 0.00087 -0.00118 -0.00091
F3 -0.00244 0.00413 -0.00732
F4 0.00017 0.00057 -0.00070
F5 0.00026 -0.00008 -0.00050
F6 -0.00960 0.03308 -0.00157
F7 -0.00128 -0.00029 0.00108
F8 0.00042 0.00045 0.00131
F9 0.00063 -0.00160 0.00414
Tl1 -0.00045 -0.00043 -0.00127
Tl2 0.00669 -0.02092 0.01498
Tl3 0.00039 -0.00087 -0.00035
Tl4 -0.00163 0.00123 -0.00296
Tl5 -0.00024 0.00028 0.00088
K1 0.00274 -0.00697 -0.00166
K2 0.00012 0.00143 0.00091
K3 0.00004 -0.00133 -0.00128
K4 0.00111 -0.00001 0.00036
K5 0.00261 -0.00291 -0.00532

F6 moved by -0.00527 -0.00657 0.01242; energy -218873.534289
Rb1 -0.00025 0.00037 -0.00113
Rb2 0.00092 -0.00012 -0.00036
Rb3 -0.00338 -0.00256 0.00097
Rb4 -0.00019 0.00008 -0.00010
Rb5 0.00122 -0.00005 -0.00215
Rb6 0.00190 0.00066 0.00339
Cs1 0.00074 0.00243 0.00015
Cs2 -0.00025 0.00005 0.00008
Cs3 -0.00066 -0.00061 -0.00014
Cs4 0.00057 0.00033 -0.00023
Cs5 0.00097 -0.00143 -0.00095
Cl1 -0.00218 -0.00053 0.00148
Cl2 -0.00043 -0.00036 -0.00001
Cl3 -0.00022 -0.00075 0.00034
Cl4 -0.00017 -0.00063 -0.00050
Cl5 -0.00260 -0.00138 0.00183
Cl6 0.00223 -0.00228 0.00147
Cl7 0.00024 0.00149 -0.00057
Cl8 0.00058 -0.00012 0.00031
Cl9 -0.00087 -0.00177 0.00119
Cl10 0.00074 0.00050 -0.00019
Cl11 0.00042 -0.00089 -0.00088
Cl12 0.00061 -0.00088 -0.00007
Cl13 -0.00004 0.00029 0.00051
Cl14 -0.00007 0.00095 -0.00022
Cl15 -0.00036 -0.00103 0.00092
Cl16 -0.00183 0.00260 0.00229
Cl17 -0.00145 0.00069 -0.00043
Cl18 -0.00071 0.00098 -0.00035
Au1 0.00016 0.00016 0.00041
Au2 0.00123 0.00145 -0.00008
Au3 0.00048 0.00030 0.00024
Au4 -0.00011 -0.00103 -0.00019
Au5 0.00044 0.00110 -0.00164
Au6 -0.00058 0.00016 0.00021
F1 -0.00006 0.00150 0.00050
F2 -0.00173 0.00268 -0.00214
F3 0.00260 0.00291 0.00545
F4 0.00159 0.00171 0.00183
F5 0.00033 0.00054 0.00016
F6 0.00644 0.01275 -0.06191
F7 -0.00133 -0.00073 0.00159
F8 -0.00049 0.00157 0.00477
F9 0.00199 -0.00475 0.00539
Tl1 0.00018 -0.00206 0.00125
Tl2 0.00655 -0.01706 0.02287
Tl3 -0.00044 -0.00088 -0.00237
Tl4 -0.00263 0.00208 -0.00361
Tl5 0.00031 -0.00035 0.00059
K1 -0.00503 0.00275 0.00720
K2 0.00044 0.00067 -0.00001
K3 0.00049 -0.00025 -0.00255
K4 0.00138 -0.00167 -0.00071
K5 -0.00768 0.00046 0.01606

F6 moved by 0.00527 0.00657 -0.01242; energy -218873.534310
Rb1 -0.00052 -0.00044 0.00083
Rb2 0.00093 0.00043 0.00037
Rb3 0.00308 0.00190 -0.00159
Rb4 -0.00016 -0.00094 -0.00042
Rb5 0.00102 0.00152 -0.00048
Rb6 -0.00112 -0.00018 -0.00473
Cs1 -0.00056 -0.00169 0.00136
Cs2 0.00009 -0.00080 0.00007
Cs3 0.00003 0.00057 0.00039
Cs4 0.00076 -0.00068 -0.00025
Cs5 -0.00132 -0.00023 0.00013
Cl1 0.00262 0.00168 -0.00028
Cl2 0.00023 0.00035 0.00009
Cl3 -0.00054 -0.00025 -0.00023
Cl4 0.00030 0.00010 0.00191
Cl5 0.00196 0.00006 -0.00009
Cl6 -0.00153 0.00198 -0.00136
Cl7 -0.00071 -0.00112 -0.00032
Cl8 -0.00015 0.00019 -0.00045
Cl9 -0.00042 -0.00006 -0.00082
Cl10 -0.00023 0.00037 0.00048
Cl11 -0.00053 0.00135 0.00112
Cl12 0.00059 -0.00057 -0.00067
Cl13 0.00034 0.00066 0.00001
Cl14 -0.00003 -0.00047 0.00116
Cl15 0.00000 -0.00063 -0.00177
Cl16 -0.00153 0.00288 0.00300
Cl17 -0.00078 -0.00052 -0.00098
Cl18 -0.00082 0.00077 -0.00003
Au1 -0.00018 -0.00008 0.00082
Au2 0.00065 -0.00066 -0.00001
Au3 0.00020 -0.00010 0.00018
Au4 -0.00028 0.00003 -0.00078
Au5 0.00010 0.00104 0.00075
Au6 -0.00090 -0.00003 0.00040
F1 -0.00080 -0.00006 -0.00043
F2 0.00178 -0.00510 0.00205
F3 -0.00242 -0.00523 -0.00429
F4 -0.00144 -0.00106 -0.00164
F5 0.00053 -0.00039 -0.00055
F6 -0.00742 -0.00986 0.06110
F7 -0.00056 0.00059 -0.00106
F8 0.00127 -0.00060 -0.00226
F9 -0.00209 0.00376 -0.00456
Tl1 0.00108 -0.00049 -0.00538
Tl2 -0.00681 0.01723 -0.02246
Tl3 0.00160 -0.00057 0.00126
Tl4 0.00219 -0.00145 0.00129
Tl5 -0.00014 0.00020 0.00044
K1 0.00465 -0.00312 -0.00635
K2 -0.00014 0.00069 0.00078
K3 -0.00119 -0.00251 0.00150
K4 0.00114 0.00126 0.00011
K5 0.00819 0.00031 -0.01738

F7 moved by 0.01500 -0.00001 0.00000; energy -218873.534442
Rb1 -0.00310 -0.00008 -0.00054
Rb2 0.00358 -0.00421 0.00099
Rb3 0.00006 -0.00090 0.00065
Rb4 -0.00009 0.00040 0.00073
Rb5 0.00046 0.00005 -0.00165
Rb6 0.00012 0.00002 -0.00077
Cs1 0.00092 -0.00007 -0.00082
Cs2 -0.00049 -0.00047 -0.00011
Cs3 -0.00038 0.00012 0.00014
Cs4 0.00410 0.00247 0.00469
Cs5 -0.00072 -0.00063 -0.00057
Cl1 0.00103 0.00055 0.00177
Cl2 0.00012 0.00009 -0.00010
Cl3 -0.00182 -0.00221 0.00040
Cl4 0.00007 -0.00037 0.00032
Cl5 -0.00057 0.00011 -0.00144
Cl6 0.00155 -0.00010 0.00104
Cl7 -0.00021 -0.00014 -0.00026
Cl8 0.00060 0.00128 0.00024
Cl9 0.00025 -0.00126 -0.00036
Cl10 0.00160 0.00159 -0.00120
Cl11 -0.00023 0.00019 -0.00011
Cl12 0.00202 -0.00162 -0.00078
Cl13 -0.00030 0.00025 0.00002
Cl14 0.00019 0.00044 0.00055
Cl15 0.00209 -0.00027 0.00072
Cl16 -0.00142 0.00274 0.00279
Cl17 -0.00177 0.00045 -0.00075
Cl18 -0.00089 0.00069 0.00004
Au1 -0.00038 -0.00011 0.00104
Au2 0.00106 0.00045 0.00038
Au3 0.00045 0.00069 0.00005
Au4 -0.00086 -0.00115 -0.00051
Au5 0.00021 0.00002 -0.00062
Au6 -0.00093 0.00015 0.00022
F1 -0.00031 0.00071 0.00012
F2 0.00014 -0.00140 -0.00004
F3 0.00104 -0.00039 0.00020
F4 -0.00015 0.00044 -0.00030
F5 0.00081 0.00022 -0.00014
F6 -0.00012 0.00119 -0.00070
F7 -0.03822 0.00741 0.00900
F8 -0.00051 -0.00153 0.00141
F9 -0.00732 0.00084 0.00295
Tl1 0.00020 -0.00101 -0.00206
Tl2 -0.00204 0.00075 0.00042
Tl3 0.00178 -0.00056 -0.00056
Tl4 0.02697 -0.00070 -0.02054
Tl5 0.00034 -0.00001 0.00062
K1 0.00006 -0.00109 0.00116
K2 0.00003 0.00107 0.00061
K3 0.00885 -0.00576 0.00244
K4 0.00158 0.00003 -0.00035
K5 0.00054 0.00067 -0.00045

F7 moved by -0.01500 0.00001 0.00000; energy -218873.534469
Rb1 0.00232 0.00001 0.00024
Rb2 -0.00166 0.00449 -0.00097
Rb3 -0.00038 0.00023 -0.00123
Rb4 -0.00026 -0.00126 -0.00125
Rb5 0.00178 0.00141 -0.00099
Rb6 0.00059 0.00042 -0.00056
Cs1 -0.00073 0.00082 0.00233
Cs2 0.00032 -0.00029 0.00025
Cs3 -0.00026 -0.00015 0.00013
Cs4 -0.00271 -0.00284 -0.00522
Cs5 0.00039 -0.00104 -0.00026
Cl1 -0.00060 0.00060 -0.00056
Cl2 -0.00032 -0.00010 0.00019
Cl3 0.00107 0.00120 -0.00031
Cl4 0.00007 -0.00017 0.00110
Cl5 -0.00004 -0.00141 0.00313
Cl6 -0.00090 -0.00019 -0.00096
Cl7 -0.00025 0.00049 -0.00063
Cl8 -0.00016 -0.00120 -0.00040
Cl9 -0.00153 -0.00056 0.00073
Cl10 -0.00111 -0.00072 0.00149
Cl11 0.00013 0.00029 0.00035
Cl12 -0.00082 0.00018 0.00003
Cl13 0.00059 0.00071 0.00051
Cl14 -0.00030 0.00003 0.00039
Cl15 -0.00241 -0.00138 -0.00153
Cl16 -0.00194 0.00274 0.00251
Cl17 -0.00049 -0.00029 -0.00064
Cl18 -0.00064 0.00105 -0.00041
Au1 0.00037 0.00019 0.00018
Au2 0.00081 0.00032 -0.00048
Au3 0.00025 -0.00049 0.00039
Au4 0.00048 0.00016 -0.00046
Au5 0.00033 0.00209 -0.00028
Au6 -0.00054 -0.00003 0.00040
F1 -0.00054 0.00076 -0.00004
F2 -0.00007 -0.00101 -0.00006
F3 -0.00089 -0.00201 0.00091
F4 0.00032 0.00023 0.00044
F5 0.00005 -0.00007 -0.00025
F6 0.00059 0.00051 0.00018
F7 0.03662 -0.00695 -0.01007
F8 0.00126 0.00250 0.00115
F9 0.00726 -0.00186 -0.00217
Tl1 0.00105 -0.00153 -0.00209
Tl2 0.00091 0.00059 -0.00145
Tl3 -0.00063 -0.00092 -0.00054
Tl4 -0.02843 0.00133 0.01962
Tl5 -0.00017 -0.00015 0.00039
K1 -0.00035 0.00056 -0.00037
K2 0.00028 0.00028 0.00016
K3 -0.00895 0.00251 -0.00317
K4 0.00095 -0.00046 -0.00025
K5 -0.00063 0.00040 0.00040

F7 moved by -0.00006 0.01500 0.00002; energy -218873.534462
Rb1 -0.00019 0.00021 -0.00017
Rb2 -0.00148 0.01956 -0.00547
Rb3 -0.00035 -0.00016 0.00038
Rb4 0.00013 -0.00042 -0.00065
Rb5 0.00098 0.00043 -0.00160
Rb6 0.00032 0.00007 -0.00029
Cs1 -0.00030 0.00109 -0.00012
Cs2 -0.00048 -0.00061 -0.00008
Cs3 -0.00037 -0.00095 0.00005
Cs4 0.00280 0.00436 0.00462
Cs5 0.00007 -0.00103 -0.00026
Cl1 -0.00030 0.00027 -0.00024
Cl2 -0.00019 0.00021 0.00000
Cl3 -0.00153 -0.00012 0.00219
Cl4 0.00011 -0.00037 0.00078
Cl5 0.00009 -0.00107 -0.00023
Cl6 0.00080 -0.00101 -0.00015
Cl7 -0.00114 0.00033 -0.00048
Cl8 0.00101 -0.00055 -0.00071
Cl9 -0.00100 -0.00107 0.00075
Cl10 0.00013 0.00045 0.00017
Cl11 -0.00006 0.00038 0.00024
Cl12 0.00071 -0.00082 -0.00027
Cl13 0.00013 0.00207 0.00094
Cl14 -0.00014 -0.00009 0.00015
Cl15 0.00041 -0.00130 0.00010
Cl16 -0.00150 0.00287 0.00280
Cl17 -0.00005 0.00172 -0.00076
Cl18 -0.00099 0.00088 0.00061
Au1 0.00005 0.00001 0.00056
Au2 0.00085 0.00056 -0.00036
Au3 0.00040 0.00097 0.00017
Au4 -0.00006 -0.00061 -0.00040
Au5 -0.00014 0.00136 -0.00090
Au6 -0.00098 -0.00009 0.00020
F1 0.00058 0.00382 0.00207
F2 -0.00004 -0.00108 -0.00023
F3 0.00016 -0.00118 0.00029
F4 0.00026 0.00210 -0.00258
F5 0.00047 0.00048 -0.00013
F6 0.00022 0.00107 -0.00094
F7 0.00623 -0.03675 0.00646
F8 -0.00061 0.00202 0.00091
F9 0.00178 -0.00153 -0.00294
Tl1 0.00042 -0.00109 -0.00209
Tl2 -0.00078 0.00070 0.00018
Tl3 -0.00088 -0.00337 0.00078
Tl4 -0.00188 0.00558 -0.00181
Tl5 0.00039 -0.00197 0.00014
K1 -0.00033 -0.00051 0.00077
K2 0.00047 -0.00004 0.00012
K3 -0.00565 0.00542 -0.00323
K4 0.00137 -0.00136 -0.00044
K5 0.00005 0.00018 0.00108

F7 moved by 0.00006 -0.01500 -0.00002; energy -218873.534470
Rb1 -0.00060 -0.00029 -0.00014
Rb2 0.00314 -0.01781 0.00499
Rb3 0.00003 -0.00052 -0.00097
Rb4 -0.00048 -0.00042 0.00014
Rb5 0.00126 0.00104 -0.00104
Rb6 0.00040 0.00037 -0.00103
Cs1 0.00049 -0.00033 0.00164
Cs2 0.00032 -0.00015 0.00022
Cs3 -0.00025 0.00092 0.00021
Cs4 -0.00150 -0.00472 -0.00526
Cs5 -0.00041 -0.00064 -0.00056
Cl1 0.00073 0.00088 0.00144
Cl2 -0.00001 -0.00021 0.00007
Cl3 0.00075 -0.00090 -0.00205
Cl4 0.00002 -0.00018 0.00065
Cl5 -0.00067 -0.00025 0.00196
Cl6 -0.00012 0.00074 0.00025
Cl7 0.00065 0.00002 -0.00040
Cl8 -0.00059 0.00065 0.00056
Cl9 -0.00028 -0.00075 -0.00038
Cl10 0.00038 0.00044 0.00010
Cl11 -0.00005 0.00009 -0.00001
Cl12 0.00050 -0.00063 -0.00048
Cl13 0.00017 -0.00111 -0.00043
Cl14 0.00004 0.00056 0.00079
Cl15 -0.00078 -0.00037 -0.00094
Cl16 -0.00186 0.00260 0.00250
Cl17 -0.00217 -0.00154 -0.00063
Cl18 -0.00054 0.00086 -0.00098
Au1 -0.00007 0.00007 0.00067
Au2 0.00102 0.00021 0.00025
Au3 0.00031 -0.00075 0.00027
Au4 -0.00033 -0.00039 -0.00057
Au5 0.00066 0.00080 -0.00001
Au6 -0.00049 0.00021 0.00042
F1 -0.00146 -0.00241 -0.00202
F2 0.00011 -0.00133 0.00014
F3 -0.00003 -0.00124 0.00082
F4 -0.00010 -0.00146 0.00279
F5 0.00039 -0.00033 -0.00026
F6 0.00025 0.00063 0.00043
F7 -0.00839 0.03534 -0.00537
F8 0.00140 -0.00102 0.00166
F9 -0.00190 0.00057 0.00381
Tl1 0.00084 -0.00146 -0.00207
Tl2 -0.00033 0.00064 -0.00124
Tl3 0.00204 0.00192 -0.00192
Tl4 0.00157 -0.00494 -0.00065
Tl5 -0.00022 0.00180 0.00090
K1 0.00003 -0.00002 0.00003
K2 -0.00017 0.00139 0.00065
K3 0.00534 -0.00836 0.00234
K4 0.00114 0.00093 -0.00017
K5 -0.00015 0.00087 -0.00115

F7 moved by -0.00527 -0.00657 0.01242; energy -218873.534335
Rb1 0.00232 0.00005 0.00044
Rb2 0.00135 -0.00935 0.00500
Rb3 0.00005 0.00058 -0.00188
Rb4 0.00001 -0.00159 -0.00160
Rb5 0.00158 0.00126 -0.00079
Rb6 0.00034 0.00064 -0.00129
Cs1 -0.00154 -0.00093 0.00026
Cs2 0.00015 -0.00040 0.00049
Cs3 -0.00010 0.00028 0.00020
Cs4 0.00197 0.00126 0.00572
Cs5 -0.00006 -0.00050 -0.00058
Cl1 0.00058 0.00046 0.00098
Cl2 -0.00003 -0.00003 0.00060
Cl3 0.00088 0.00232 -0.00122
Cl4 0.00012 -0.00004 0.00107
Cl5 -0.00153 -0.00175 0.00336
Cl6 0.00016 -0.00021 -0.00174
Cl7 0.00040 0.00013 -0.00065
Cl8 -0.00063 -0.00145 -0.00024
Cl9 -0.00078 -0.00059 -0.00034
Cl10 -0.00143 -0.00101 0.00190
Cl11 -0.00004 0.00030 0.00073
Cl12 -0.00120 0.00070 0.00031
Cl13 -0.00012 0.00141 -0.00009
Cl14 -0.00010 -0.00069 0.00115
Cl15 -0.00138 -0.00059 -0.00214
Cl16 -0.00170 0.00299 0.00268
Cl17 -0.00165 -0.00130 -0.00086
Cl18 -0.00083 0.00107 0.00087
Au1 0.00043 0.00021 -0.00003
Au2 0.00102 0.00016 -0.00001
Au3 0.00027 -0.00035 0.00050
Au4 0.00078 0.00073 -0.00076
Au5 0.00105 0.00150 0.00106
Au6 -0.00095 -0.00033 0.00025
F1 -0.00109 -0.00119 -0.00136
F2 0.00018 -0.00175 0.00074
F3 -0.00060 -0.00199 0.00102
F4 0.00005 -0.00037 0.00109
F5 0.00015 -0.00029 -0.00038
F6 0.00039 -0.00004 0.00118
F7 0.01792 0.01794 -0.04862
F8 0.00120 -0.00007 0.00111
F9 0.00301 -0.00369 0.00626
Tl1 0.00058 -0.00126 -0.00287
Tl2 0.00048 0.00092 -0.00179
Tl3 0.00066 0.00059 0.00007
Tl4 -0.02429 -0.00239 0.02653
Tl5 -0.00055 0.00061 0.00059
K1 -0.00001 0.00070 -0.00074
K2 0.00023 0.00087 0.00061
K3 0.00217 -0.00551 0.00427
K4 0.00088 0.00011 -0.00017
K5 -0.00071 0.00191 -0.00089

F7 moved by 0.00527 0.00657 -0.01242; energy -218873.534328
Rb1 -0.00307 -0.00011 -0.00073
Rb2 0.00040 0.01024 -0.00509
Rb3 -0.00037 -0.00125 0.00131
Rb4 -0.00036 0.00073 0.00107
Rb5 0.00066 0.00021 -0.00185
Rb6 0.00038 -0.00021 -0.00004
Cs1 0.00172 0.00169 0.00128
Cs2 -0.00032 -0.00037 -0.00035
Cs3 -0.00053 -0.00032 0.00006
Cs4 -0.00072 -0.00174 -0.00641
Cs5 -0.00027 -0.00117 -0.00024
Cl1 -0.00017 0.00069 0.00020
Cl2 -0.00018 0.00002 -0.00051
Cl3 -0.00161 -0.00333 0.00131
Cl4 0.00001 -0.00050 0.00035
Cl5 0.00097 0.00047 -0.00169
Cl6 0.00052 -0.00007 0.00183
Cl7 -0.00087 0.00022 -0.00024
Cl8 0.00107 0.00152 0.00007
Cl9 -0.00051 -0.00123 0.00072
Cl10 0.00191 0.00187 -0.00161
Cl11 -0.00006 0.00018 -0.00050
Cl12 0.00239 -0.00212 -0.00105
Cl13 0.00042 -0.00044 0.00062
Cl14 -0.00001 0.00115 -0.00020
Cl15 0.00102 -0.00108 0.00132
Cl16 -0.00166 0.00249 0.00261
Cl17 -0.00060 0.00147 -0.00053
Cl18 -0.00071 0.00067 -0.00123
Au1 -0.00044 -0.00012 0.00125
Au2 0.00085 0.00062 -0.00010
Au3 0.00044 0.00057 -0.00005
Au4 -0.00115 -0.00172 -0.00021
Au5 -0.00052 0.00064 -0.00198
Au6 -0.00052 0.00045 0.00037
F1 0.00023 0.00265 0.00144
F2 -0.00012 -0.00066 -0.00084
F3 0.00074 -0.00043 0.00010
F4 0.00012 0.00104 -0.00094
F5 0.00072 0.00044 -0.00001
F6 0.00009 0.00174 -0.00169
F7 -0.01790 -0.01850 0.04738
F8 -0.00043 0.00109 0.00145
F9 -0.00305 0.00262 -0.00525
Tl1 0.00067 -0.00129 -0.00128
Tl2 -0.00160 0.00042 0.00075
Tl3 0.00047 -0.00209 -0.00117
Tl4 0.02192 0.00312 -0.02689
Tl5 0.00073 -0.00077 0.00042
K1 -0.00028 -0.00124 0.00152
K2 0.00008 0.00048 0.00015
K3 -0.00273 0.00271 -0.00533
K4 0.00164 -0.00054 -0.00043
K5 0.00060 -0.00084 0.00085

F8 moved by 0.01500 -0.00001 0.00000; energy -218873.534577
Rb1 -0.00154 -0.00029 -0.00012
Rb2 0.00114 0.00027 -0.00022
Rb3 -0.00088 -0.00028 0.00119
Rb4 -0.00003 -0.00036 -0.00005
Rb5 0.00076 0.00171 -0.00118
Rb6 0.00043 0.00032 -0.00082
Cs1 0.00057 0.00039 0.00096
Cs2 -0.00268 -0.00084 -0.00017
Cs3 -0.00191 -0.00115 0.00050
Cs4 0.00097 0.00061 -0.00149
Cs5 -0.00015 -0.00074 -0.00100
Cl1 -0.00006 0.00212 0.00196
Cl2 -0.00001 -0.00003 0.00033
Cl3 -0.00059 -0.00053 -0.00014
Cl4 -0.00015 -0.00010 -0.00008
Cl5 -0.00048 -0.00069 0.00069
Cl6 0.00086 -0.00061 0.00026
Cl7 -0.00013 0.00024 -0.00033
Cl8 0.00644 0.00041 -0.00315
Cl9 0.00002 0.00042 -0.00225
Cl10 0.00046 0.00047 0.00010
Cl11 0.00031 0.00005 -0.00078
Cl12 0.00090 -0.00082 -0.00054
Cl13 -0.00131 0.00085 0.00122
Cl14 0.00009 0.00028 0.00097
Cl15 -0.00029 -0.00076 -0.00049
Cl16 -0.00191 0.00240 0.00285
Cl17 -0.00252 -0.00041 -0.00078
Cl18 -0.00034 0.00081 0.00006
Au1 -0.00006 0.00007 0.00062
Au2 0.00155 0.00036 0.00139
Au3 0.00054 0.00026 0.00021
Au4 -0.00049 -0.00060 -0.00048
Au5 0.00050 0.00103 -0.00028
Au6 -0.00106 0.00013 0.00028
F1 0.00047 0.00608 0.00300
F2 -0.00182 -0.00192 0.00145
F3 0.00008 -0.00134 0.00041
F4 0.00509 0.00275 -0.00361
F5 0.00358 -0.00136 -0.00141
F6 0.00020 0.00081 -0.00137
F7 -0.00181 -0.00108 0.00035
F8 -0.02161 0.00242 0.01286
F9 -0.00077 -0.00187 -0.00004
Tl1 0.00066 -0.00089 -0.00273
Tl2 -0.00036 0.00038 -0.00025
Tl3 -0.00288 -0.00594 0.00028
Tl4 -0.00055 0.00185 -0.00076
Tl5 0.00091 -0.00119 -0.00114
K1 0.00001 0.00004 0.00078
K2 0.00552 -0.00038 -0.00238
K3 0.00395 -0.00302 -0.00043
K4 0.00594 0.00034 -0.00068
K5 0.00448 -0.00064 -0.00360

F8 moved by -0.01500 0.00001 0.00000; energy -218873.534565
Rb1 0.00077 0.00021 -0.00018
Rb2 0.00071 0.00004 0.00023
Rb3 0.00055 -0.00039 -0.00179
Rb4 -0.00032 -0.00050 -0.00048
Rb5 0.00149 -0.00023 -0.00146
Rb6 0.00029 0.00012 -0.00051
Cs1 -0.00039 0.00037 0.00056
Cs2 0.00254 0.00009 0.00033
Cs3 0.00128 0.00114 -0.00023
Cs4 0.00035 -0.00097 0.00101
Cs5 0.00011 -0.00097 0.00031
Cl1 0.00046 -0.00098 -0.00078
Cl2 -0.00019 0.00002 -0.00024
Cl3 -0.00016 -0.00047 0.00025
Cl4 0.00029 -0.00044 0.00150
Cl5 -0.00010 -0.00062 0.00104
Cl6 -0.00019 0.00034 -0.00017
Cl7 -0.00034 0.00011 -0.00056
Cl8 -0.00605 -0.00033 0.00303
Cl9 -0.00131 -0.00223 0.00260
Cl10 0.00004 0.00041 0.00019
Cl11 -0.00041 0.00043 0.00102
Cl12 0.00030 -0.00062 -0.00020
Cl13 0.00163 0.00010 -0.00069
Cl14 -0.00020 0.00020 -0.00002
Cl15 -0.00008 -0.00091 -0.00035
Cl16 -0.00147 0.00308 0.00244
Cl17 0.00028 0.00060 -0.00059
Cl18 -0.00119 0.00092 -0.00044
Au1 0.00005 0.00002 0.00061
Au2 0.00033 0.00042 -0.00150
Au3 0.00016 -0.00006 0.00023
Au4 0.00010 -0.00040 -0.00049
Au5 0.00003 0.00112 -0.00062
Au6 -0.00040 0.00000 0.00034
F1 -0.00131 -0.00469 -0.00295
F2 0.00185 -0.00046 -0.00161
F3 0.00005 -0.00108 0.00070
F4 -0.00501 -0.00215 0.00387
F5 -0.00273 0.00150 0.00101
F6 0.00028 0.00089 0.00083
F7 -0.00005 0.00094 0.00020
F8 0.02257 -0.00130 -0.01020
F9 0.00072 0.00083 0.00091
Tl1 0.00060 -0.00167 -0.00140
Tl2 -0.00075 0.00095 -0.00080
Tl3 0.00355 0.00465 -0.00155
Tl4 0.00008 -0.00122 -0.00158
Tl5 -0.00076 0.00104 0.00217
K1 -0.00030 -0.00057 0.00001
K2 -0.00505 0.00161 0.00283
K3 -0.00464 0.00030 -0.00063
K4 -0.00346 -0.00088 0.00012
K5 -0.00458 0.00175 0.00368

F8 moved by -0.00006 0.01500 0.00002; energy -218873.534511
Rb1 -0.00086 -0.00019 -0.00028
Rb2 0.00067 -0.00085 -0.00010
Rb3 -0.00002 0.00010 -0.00017
Rb4 -0.00022 -0.00050 -0.00025
Rb5 0.00179 -0.00034 -0.00151
Rb6 0.00045 0.00004 -0.00122
Cs1 0.00018 -0.00097 0.00021
Cs2 0.00049 0.00013 0.00008
Cs3 -0.00071 0.00011 -0.00006
Cs4 0.00093 -0.00019 0.00064
Cs5 0.00044 0.00207 0.00003
Cl1 0.00163 0.00124 0.00248
Cl2 0.00009 0.00007 0.00019
Cl3 0.00027 0.00113 -0.00006
Cl4 0.00004 -0.00021 -0.00002
Cl5 -0.00035 -0.00045 0.00075
Cl6 0.00035 0.00001 -0.00017
Cl7 -0.00020 0.00040 -0.00034
Cl8 -0.00106 -0.00029 0.00077
Cl9 0.00024 -0.00092 -0.00161
Cl10 0.00029 0.00050 0.00032
Cl11 -0.00047 0.00033 0.00085
Cl12 0.00052 -0.00044 -0.00025
Cl13 0.00057 -0.00049 0.00025
Cl14 -0.00008 0.00006 0.00048
Cl15 0.00034 0.00013 -0.00066
Cl16 -0.00249 0.00314 0.00186
Cl17 -0.00073 0.00259 0.00168
Cl18 -0.00091 0.00080 -0.00038
Au1 0.00004 -0.00004 0.00060
Au2 0.00144 0.00021 0.00099
Au3 0.00032 -0.00015 0.00022
Au4 -0.00033 -0.00040 -0.00065
Au5 0.00044 0.00076 -0.00015
Au6 -0.00020 0.00013 0.00052
F1 -0.00053 -0.00247 -0.00114
F2 -0.00052 -0.00161 -0.00369
F3 -0.00012 -0.00074 0.00090
F4 0.00376 -0.00237 -0.00017
F5 -0.00142 0.00004 -0.00005
F6 -0.00032 0.00090 0.00085
F7 -0.00298 0.00145 -0.00050
F8 0.00241 -0.03060 -0.00179
F9 -0.00248 0.00111 0.00165
Tl1 0.00071 -0.00178 -0.00052
Tl2 -0.00066 0.00062 -0.00063
Tl3 -0.00114 0.00702 -0.00239
Tl4 0.00141 -0.00081 -0.00122
Tl5 -0.00102 0.00033 -0.00009
K1 0.00014 -0.00072 -0.00030
K2 -0.00084 0.00544 0.00220
K3 0.00080 0.00859 -0.00143
K4 0.00097 0.00285 0.00034
K5 -0.00102 0.00525 0.00297

F8 moved by 0.00006 -0.01500 -0.00002; energy -218873.534500
Rb1 0.00008 0.00013 -0.00002
Rb2 0.00120 0.00116 0.00011
Rb3 -0.00030 -0.00078 -0.00040
Rb4 -0.00013 -0.00035 -0.00028
Rb5 0.00044 0.00181 -0.00113
Rb6 0.00027 0.00040 -0.00012
Cs1 0.00000 0.00172 0.00128
Cs2 -0.00065 -0.00089 0.00005
Cs3 0.00009 -0.00015 0.00032
Cs4 0.00041 -0.00014 -0.00112
Cs5 -0.00076 -0.00375 -0.00085
Cl1 -0.00119 -0.00011 -0.00127
Cl2 -0.00029 -0.00008 -0.00010
Cl3 -0.00104 -0.00215 0.00017
Cl4 0.00009 -0.00034 0.00145
Cl5 -0.00024 -0.00086 0.00097
Cl6 0.00032 -0.00029 0.00026
Cl7 -0.00027 -0.00004 -0.00054
Cl8 0.00152 0.00037 -0.00095
Cl9 -0.00152 -0.00091 0.00198
Cl10 0.00021 0.00037 -0.00004
Cl11 0.00037 0.00015 -0.00060
Cl12 0.00069 -0.00100 -0.00049
Cl13 -0.00027 0.00145 0.00029
Cl14 -0.00003 0.00040 0.00046
Cl15 -0.00069 -0.00178 -0.00018
Cl16 -0.00087 0.00234 0.00344
Cl17 -0.00151 -0.00244 -0.00311
Cl18 -0.00062 0.00094 0.00000
Au1 -0.00005 0.00012 0.00062
Au2 0.00043 0.00056 -0.00110
Au3 0.00038 0.00036 0.00022
Au4 -0.00005 -0.00059 -0.00032
Au5 0.00010 0.00138 -0.00074
Au6 -0.00128 -0.00001 0.00009
F1 -0.00034 0.00394 0.00121
F2 0.00059 -0.00077 0.00358
F3 0.00026 -0.00168 0.00021
F4 -0.00357 0.00308 0.00033
F5 0.00228 0.00013 -0.00033
F6 0.00079 0.00080 -0.00137
F7 0.00105 -0.00158 0.00103
F8 -0.00145 0.03100 0.00428
F9 0.00237 -0.00214 -0.00076
Tl1 0.00054 -0.00077 -0.00363
Tl2 -0.00046 0.00071 -0.00041
Tl3 0.00219 -0.00851 0.00128
Tl4 -0.00184 0.00146 -0.00110
Tl5 0.00120 -0.00050 0.00112
K1 -0.00043 0.00019 0.00110
K2 0.00121 -0.00411 -0.00153
K3 -0.00145 -0.01015 0.00023
K4 0.00137 -0.00388 -0.00071
K5 0.00089 -0.00419 -0.00294

F8 moved by -0.00527 -0.00657 0.01242; energy -218873.534452
Rb1 -0.00004 0.00008 0.00029
Rb2 0.00083 0.00036 0.00019
Rb3 0.00101 -0.00054 -0.00107
Rb4 -0.00011 -0.00027 -0.00096
Rb5 0.00114 0.00056 -0.00096
Rb6 0.00027 -0.00022 -0.00116
Cs1 0.00003 0.00059 0.00082
Cs2 0.00088 -0.00043 0.00000
Cs3 0.00054 0.00032 0.00056
Cs4 0.00011 0.00016 -0.00061
Cs5 -0.00182 -0.00187 0.00211
Cl1 0.00081 0.00135 -0.00026
Cl2 -0.00005 -0.00010 0.00030
Cl3 -0.00085 -0.00158 0.00010
Cl4 -0.00001 -0.00063 0.00188
Cl5 -0.00027 -0.00077 0.00117
Cl6 0.00016 -0.00030 0.00016
Cl7 -0.00022 0.00015 -0.00052
Cl8 0.00066 0.00029 -0.00082
Cl9 -0.00213 -0.00239 0.00257
Cl10 0.00023 0.00058 0.00020
Cl11 -0.00061 0.00060 0.00125
Cl12 0.00062 -0.00086 -0.00039
Cl13 0.00190 0.00116 0.00177
Cl14 0.00012 0.00034 0.00060
Cl15 -0.00043 -0.00134 -0.00043
Cl16 -0.00097 0.00239 0.00296
Cl17 -0.00043 0.00063 -0.00186
Cl18 -0.00068 0.00078 0.00001
Au1 -0.00003 0.00007 0.00050
Au2 0.00031 0.00064 -0.00194
Au3 0.00033 0.00023 0.00017
Au4 -0.00028 -0.00056 -0.00042
Au5 0.00007 0.00125 -0.00063
Au6 -0.00112 0.00003 0.00017
F1 -0.00059 0.00087 -0.00041
F2 0.00215 -0.00418 0.00561
F3 0.00002 -0.00107 0.00077
F4 -0.00735 0.00059 -0.00028
F5 -0.00093 0.00085 -0.00161
F6 -0.00056 0.00082 0.00272
F7 0.00035 -0.00069 0.00029
F8 0.01695 0.01098 -0.03383
F9 0.00010 0.00107 -0.00110
Tl1 0.00036 0.00028 -0.00459
Tl2 -0.00082 0.00129 -0.00164
Tl3 0.00103 -0.00414 0.00538
Tl4 -0.00041 0.00031 -0.00059
Tl5 -0.00064 -0.00091 0.00076
K1 -0.00004 -0.00080 -0.00004
K2 -0.00375 0.00060 0.00805
K3 -0.00249 -0.00548 0.00289
K4 -0.00040 -0.00168 0.00298
K5 -0.00293 0.00062 0.00886

F8 moved by 0.00527 0.00657 -0.01242; energy -218873.534433
Rb1 -0.00073 -0.00014 -0.00059
Rb2 0.00104 -0.00005 -0.00018
Rb3 -0.00132 -0.00014 0.00049
Rb4 -0.00024 -0.00058 0.00044
Rb5 0.00110 0.00090 -0.00168
Rb6 0.00044 0.00066 -0.00018
Cs1 0.00015 0.00016 0.00069
Cs2 -0.00106 -0.00033 0.00014
Cs3 -0.00116 -0.00036 -0.00029
Cs4 0.00123 -0.00051 0.00012
Cs5 0.00150 0.00019 -0.00292
Cl1 -0.00039 -0.00021 0.00144
Cl2 -0.00014 0.00009 -0.00021
Cl3 0.00008 0.00056 0.00001
Cl4 0.00014 0.00008 -0.00047
Cl5 -0.00032 -0.00053 0.00056
Cl6 0.00052 0.00003 -0.00007
Cl7 -0.00026 0.00020 -0.00037
Cl8 -0.00020 -0.00021 0.00064
Cl9 0.00088 0.00059 -0.00222
Cl10 0.00027 0.00030 0.00009
Cl11 0.00051 -0.00013 -0.00102
Cl12 0.00058 -0.00058 -0.00035
Cl13 -0.00162 -0.00022 -0.00126
Cl14 -0.00023 0.00013 0.00034
Cl15 0.00007 -0.00033 -0.00041
Cl16 -0.00239 0.00309 0.00234
Cl17 -0.00182 -0.00045 0.00047
Cl18 -0.00086 0.00096 -0.00039
Au1 0.00002 0.00001 0.00073
Au2 0.00156 0.00013 0.00184
Au3 0.00037 -0.00002 0.00027
Au4 -0.00010 -0.00044 -0.00055
Au5 0.00046 0.00090 -0.00028
Au6 -0.00036 0.00009 0.00045
F1 -0.00026 0.00062 0.00050
F2 -0.00205 0.00174 -0.00565
F3 0.00011 -0.00134 0.00034
F4 0.00740 0.00006 0.00045
F5 0.00179 -0.00069 0.00125
F6 0.00102 0.00088 -0.00321
F7 -0.00225 0.00054 0.00025
F8 -0.01605 -0.00978 0.03601
F9 -0.00019 -0.00209 0.00195
Tl1 0.00088 -0.00282 0.00042
Tl2 -0.00030 0.00005 0.00058
Tl3 0.00006 0.00262 -0.00646
Tl4 -0.00004 0.00034 -0.00173
Tl5 0.00082 0.00075 0.00025
K1 -0.00024 0.00027 0.00083
K2 0.00437 0.00051 -0.00777
K3 0.00180 0.00304 -0.00396
K4 0.00277 0.00081 -0.00340
K5 0.00264 0.00070 -0.00830

F9 moved by 0.01500 -0.00001 0.00000; energy -218873.534315
Rb1 -0.00368 -0.00077 0.00072
Rb2 0.00224 0.00103 -0.00095
Rb3 0.00001 -0.00148 0.00053
Rb4 0.00009 -0.00008 0.00055
Rb5 0.00063 0.00080 -0.00125
Rb6 0.00005 0.00057 -0.00302
Cs1 0.00309 0.00054 0.00175
Cs2 -0.00052 -0.00066 -0.00030
Cs3 -0.00043 0.00029 0.00026
Cs4 0.00131 -0.00050 -0.00091
Cs5 -0.00140 0.00004 -0.00007
Cl1 0.00771 -0.00027 0.00239
Cl2 0.00070 0.00024 0.00029
Cl3 -0.00284 -0.00287 -0.00136
Cl4 -0.00001 -0.00016 0.00060
Cl5 -0.00050 -0.00066 0.00073
Cl6 0.00204 0.00113 0.00297
Cl7 -0.00010 -0.00067 -0.00002
Cl8 0.00080 0.00112 0.00010
Cl9 0.00038 -0.00098 -0.00070
Cl10 0.00120 0.00099 -0.00043
Cl11 -0.00073 0.00033 0.00082
Cl12 0.00225 -0.00150 -0.00160
Cl13 -0.00019 0.00040 0.00027
Cl14 0.00006 -0.00007 0.00110
Cl15 0.00050 -0.00026 -0.00125
Cl16 -0.00083 0.00326 0.00278
Cl17 -0.00144 -0.00010 -0.00076
Cl18 -0.00055 0.00082 -0.00014
Au1 -0.00070 -0.00037 0.00141
Au2 0.00107 0.00024 0.00030
Au3 0.00081 0.00039 0.00034
Au4 -0.00101 -0.00065 -0.00075
Au5 0.00076 0.00104 0.00005
Au6 -0.00124 0.00014 0.00010
F1 -0.00021 0.00100 0.00036
F2 0.00090 -0.00319 0.00107
F3 0.00023 -0.00144 0.00087
F4 -0.00103 0.00022 -0.00064
F5 0.00095 -0.00009 -0.00041
F6 -0.00106 0.00019 0.00128
F7 -0.00820 0.00171 0.00184
F8 -0.00037 -0.00193 -0.00014
F9 -0.05596 0.02380 -0.01372
Tl1 0.00043 -0.00085 -0.00323
Tl2 -0.00128 0.00140 -0.00151
Tl3 0.00235 -0.00108 0.00003
Tl4 0.04001 -0.01734 0.01333
Tl5 0.00017 0.00006 0.00021
K1 0.00024 -0.00027 0.00072
K2 0.00006 0.00105 0.00074
K3 0.00774 -0.00272 -0.00653
K4 0.00179 0.00060 -0.00005
K5 0.00372 -0.00246 0.00122

F9 moved by -0.01500 0.00001 0.00000; energy -218873.534309
Rb1 0.00291 0.00070 -0.00102
Rb2 -0.00039 -0.00072 0.00096
Rb3 -0.00036 0.00080 -0.00110
Rb4 -0.00045 -0.00077 -0.00107
Rb5 0.00161 0.00066 -0.00139
Rb6 0.00069 -0.00013 0.00169
Cs1 -0.00283 0.00037 -0.00018
Cs2 0.00035 -0.00010 0.00044
Cs3 -0.00021 -0.00034 0.00001
Cs4 0.00002 0.00015 0.00043
Cs5 0.00107 -0.00170 -0.00075
Cl1 -0.00716 0.00139 -0.00115
Cl2 -0.00090 -0.00025 -0.00020
Cl3 0.00210 0.00188 0.00149
Cl4 0.00015 -0.00038 0.00082
Cl5 -0.00009 -0.00064 0.00100
Cl6 -0.00138 -0.00143 -0.00290
Cl7 -0.00037 0.00103 -0.00087
Cl8 -0.00035 -0.00105 -0.00026
Cl9 -0.00166 -0.00084 0.00107
Cl10 -0.00069 -0.00011 0.00071
Cl11 0.00062 0.00014 -0.00059
Cl12 -0.00106 0.00006 0.00086
Cl13 0.00048 0.00055 0.00026
Cl14 -0.00016 0.00054 -0.00016
Cl15 -0.00086 -0.00140 0.00041
Cl16 -0.00254 0.00222 0.00251
Cl17 -0.00081 0.00027 -0.00063
Cl18 -0.00098 0.00092 -0.00024
Au1 0.00069 0.00045 -0.00019
Au2 0.00080 0.00053 -0.00040
Au3 -0.00010 -0.00019 0.00012
Au4 0.00062 -0.00034 -0.00023
Au5 -0.00023 0.00111 -0.00095
Au6 -0.00024 -0.00002 0.00051
F1 -0.00063 0.00048 -0.00027
F2 -0.00084 0.00080 -0.00119
F3 -0.00010 -0.00097 0.00024
F4 0.00120 0.00045 0.00080
F5 -0.00008 0.00024 0.00003
F6 0.00153 0.00154 -0.00184
F7 0.00637 -0.00191 -0.00123
F8 0.00112 0.00292 0.00271
F9 0.05733 -0.02610 0.01639
Tl1 0.00084 -0.00172 -0.00091
Tl2 0.00017 -0.00009 0.00050
Tl3 -0.00122 -0.00042 -0.00117
Tl4 -0.04259 0.01946 -0.01710
Tl5 0.00000 -0.00023 0.00080
K1 -0.00053 -0.00026 0.00007
K2 0.00025 0.00031 0.00002
K3 -0.00801 -0.00014 0.00489
K4 0.00073 -0.00104 -0.00055
K5 -0.00381 0.00335 -0.00122

F9 moved by -0.00006 0.01500 0.00002; energy -218873.534427
Rb1 0.00109 0.00075 -0.00062
Rb2 0.00063 -0.00061 0.00090
Rb3 -0.00259 -0.00178 0.00124
Rb4 0.00032 -0.00091 -0.00102
Rb5 0.00120 0.00042 -0.00116
Rb6 0.00065 0.00113 -0.00006
Cs1 0.00385 0.00905 0.00384
Cs2 -0.00046 -0.00034 -0.00039
Cs3 -0.00075 -0.00115 0.00023
Cs4 0.00037 0.00048 0.00006
Cs5 0.00094 -0.00128 -0.00057
Cl1 -0.00171 -0.00148 0.00018
Cl2 0.00048 -0.00014 0.00077
Cl3 -0.00097 0.00081 -0.00029
Cl4 0.00003 0.00003 0.00059
Cl5 -0.00026 -0.00058 0.00039
Cl6 -0.00089 -0.00089 -0.00219
Cl7 -0.00030 0.00069 -0.00064
Cl8 0.00107 -0.00103 -0.00001
Cl9 -0.00102 -0.00100 0.00046
Cl10 0.00021 -0.00008 0.00044
Cl11 -0.00041 0.00014 0.00136
Cl12 -0.00004 -0.00028 0.00014
Cl13 -0.00016 0.00074 0.00134
Cl14 -0.00007 0.00033 0.00016
Cl15 -0.00013 -0.00105 -0.00101
Cl16 -0.00111 0.00375 0.00265
Cl17 -0.00107 0.00052 -0.00070
Cl18 -0.00046 0.00117 -0.00012
Au1 0.00008 0.00027 0.00039
Au2 0.00090 0.00041 -0.00007
Au3 0.00021 -0.00018 0.00028
Au4 0.00002 -0.00051 -0.00045
Au5 0.00043 0.00100 -0.00005
Au6 -0.00107 -0.00006 0.00001
F1 0.00091 0.00404 0.00178
F2 -0.00211 0.00273 -0.00205
F3 -0.00010 -0.00133 0.00007
F4 0.00144 0.00242 0.00107
F5 0.00028 0.00043 0.00003
F6 0.00042 0.00194 -0.00474
F7 0.00043 -0.00113 -0.00350
F8 -0.00095 0.00213 0.00346
F9 0.02496 -0.04053 0.01547
Tl1 0.00106 -0.00259 -0.00090
Tl2 0.00018 -0.00036 0.00145
Tl3 -0.00194 -0.00386 -0.00318
Tl4 -0.02005 0.01422 -0.01030
Tl5 0.00018 -0.00067 -0.00040
K1 -0.00030 0.00030 0.00087
K2 0.00068 0.00030 -0.00027
K3 -0.00102 0.00207 -0.00011
K4 0.00148 -0.00231 -0.00051
K5 -0.00449 0.01392 -0.00435

F9 moved by 0.00006 -0.01500 -0.00002; energy -218873.534439
Rb1 -0.00186 -0.00083 0.00032
Rb2 0.00124 0.00094 -0.00089
Rb3 0.00230 0.00110 -0.00184
Rb4 -0.00067 0.00006 0.00051
Rb5 0.00103 0.00105 -0.00148
Rb6 0.00007 -0.00069 -0.00126
Cs1 -0.00332 -0.00781 -0.00210
Cs2 0.00030 -0.00043 0.00053
Cs3 0.00012 0.00113 0.00004
Cs4 0.00096 -0.00083 -0.00055
Cs5 -0.00129 -0.00039 -0.00025
Cl1 0.00210 0.00264 0.00101
Cl2 -0.00067 0.00013 -0.00068
Cl3 0.00019 -0.00184 0.00038
Cl4 0.00010 -0.00057 0.00083
Cl5 -0.00033 -0.00073 0.00134
Cl6 0.00157 0.00062 0.00229
Cl7 -0.00017 -0.00034 -0.00025
Cl8 -0.00065 0.00111 -0.00014
Cl9 -0.00027 -0.00081 -0.00008
Cl10 0.00030 0.00097 -0.00016
Cl11 0.00031 0.00033 -0.00112
Cl12 0.00125 -0.00117 -0.00090
Cl13 0.00047 0.00021 -0.00083
Cl14 -0.00003 0.00014 0.00078
Cl15 -0.00023 -0.00062 0.00017
Cl16 -0.00224 0.00173 0.00264
Cl17 -0.00117 -0.00036 -0.00069
Cl18 -0.00107 0.00056 -0.00026
Au1 -0.00010 -0.00019 0.00085
Au2 0.00097 0.00036 -0.00005
Au3 0.00050 0.00038 0.00017
Au4 -0.00041 -0.00049 -0.00052
Au5 0.00010 0.00114 -0.00085
Au6 -0.00041 0.00019 0.00060
F1 -0.00177 -0.00262 -0.00173
F2 0.00221 -0.00520 0.00197
F3 0.00023 -0.00108 0.00104
F4 -0.00129 -0.00178 -0.00093
F5 0.00058 -0.00028 -0.00042
F6 0.00005 -0.00022 0.00426
F7 -0.00233 0.00097 0.00407
F8 0.00174 -0.00113 -0.00093
F9 -0.02525 0.04016 -0.01498
Tl1 0.00019 0.00005 -0.00327
Tl2 -0.00130 0.00170 -0.00251
Tl3 0.00310 0.00243 0.00210
Tl4 0.01894 -0.01348 0.00759
Tl5 -0.00001 0.00052 0.00142
K1 0.00001 -0.00084 -0.00007
K2 -0.00038 0.00105 0.00103
K3 0.00033 -0.00480 -0.00093
K4 0.00103 0.00190 -0.00008
K5 0.00493 -0.01404 0.00477

F9 moved by -0.00527 -0.00657 0.01242; energy -218873.534483
Rb1 -0.00086 -0.00047 0.00026
Rb2 0.00080 0.00105 -0.00052
Rb3 0.00216 0.00210 -0.00115
Rb4 0.00004 -0.00074 0.00002
Rb5 0.00115 0.00099 -0.00152
Rb6 -0.00098 -0.00009 -0.00201
Cs1 -0.00231 -0.00341 0.00121
Cs2 -0.00015 -0.00054 0.00001
Cs3 -0.00021 0.00038 0.00029
Cs4 0.00045 -0.00046 -0.00126
Cs5 -0.00051 -0.00083 -0.00005
Cl1 0.00081 0.00146 -0.00095
Cl2 -0.00015 0.00011 -0.00022
Cl3 -0.00026 -0.00106 -0.00015
Cl4 0.00011 -0.00051 0.00096
Cl5 -0.00042 -0.00090 0.00151
Cl6 0.00069 -0.00013 0.00077
Cl7 -0.00011 -0.00003 -0.00025
Cl8 0.00004 0.00040 -0.00074
Cl9 -0.00133 -0.00070 0.00102
Cl10 -0.00050 0.00053 0.00012
Cl11 0.00024 0.00115 0.00059
Cl12 0.00109 -0.00110 -0.00084
Cl13 0.00014 0.00074 0.00031
Cl14 -0.00003 0.00002 0.00069
Cl15 -0.00060 -0.00126 -0.00004
Cl16 -0.00170 0.00254 0.00259
Cl17 -0.00126 -0.00009 -0.00049
Cl18 -0.00096 0.00068 -0.00013
Au1 -0.00008 -0.00013 0.00086
Au2 0.00083 0.00049 -0.00058
Au3 0.00034 0.00037 0.00010
Au4 -0.00007 -0.00015 -0.00065
Au5 0.00014 0.00128 -0.00099
Au6 -0.00066 0.00013 0.00039
F1 -0.00035 0.00107 0.00031
F2 0.00134 -0.00354 0.00098
F3 0.00015 -0.00148 0.00134
F4 -0.00052 -0.00061 -0.00191
F5 0.00043 0.00001 -0.00023
F6 0.00087 -0.00250 0.00465
F7 0.00309 -0.00301 0.00647
F8 0.00084 0.00163 -0.00035
F9 -0.00384 0.02123 -0.03176
Tl1 0.00037 -0.00056 -0.00278
Tl2 -0.00122 0.00221 -0.00275
Tl3 0.00024 -0.00127 0.00165
Tl4 0.00796 -0.00743 0.00968
Tl5 0.00017 -0.00022 0.00037
K1 0.00065 -0.00034 -0.00161
K2 0.00027 0.00037 0.00022
K3 -0.00900 -0.00133 0.01161
K4 0.00118 0.00054 0.00012
K5 0.00152 -0.00663 0.00479

F9 moved by 0.00527 0.00657 -0.01242; energy -218873.534463
Rb1 0.00008 0.00039 -0.00055
Rb2 0.00107 -0.00075 0.00052
Rb3 -0.00245 -0.00274 0.00056
Rb4 -0.00040 -0.00011 -0.00053
Rb5 0.00109 0.00048 -0.00112
Rb6 0.00168 0.00052 0.00067
Cs1 0.00248 0.00416 0.00033
Cs2 -0.00002 -0.00023 0.00013
Cs3 -0.00042 -0.00041 -0.00003
Cs4 0.00089 0.00011 0.00078
Cs5 0.00018 -0.00084 -0.00077
Cl1 -0.00042 -0.00031 0.00214
Cl2 -0.00004 -0.00012 0.00030
Cl3 -0.00051 0.00003 0.00025
Cl4 0.00003 -0.00004 0.00046
Cl5 -0.00017 -0.00041 0.00022
Cl6 0.00000 -0.00014 -0.00065
Cl7 -0.00036 0.00038 -0.00063
Cl8 0.00039 -0.00032 0.00057
Cl9 0.00006 -0.00112 -0.00066
Cl10 0.00099 0.00035 0.00017
Cl11 -0.00034 -0.00067 -0.00035
Cl12 0.00012 -0.00034 0.00009
Cl13 0.00015 0.00021 0.00021
Cl14 -0.00008 0.00045 0.00025
Cl15 0.00024 -0.00040 -0.00080
Cl16 -0.00167 0.00293 0.00271
Cl17 -0.00098 0.00026 -0.00090
Cl18 -0.00057 0.00106 -0.00025
Au1 0.00007 0.00021 0.00037
Au2 0.00104 0.00028 0.00047
Au3 0.00036 -0.00016 0.00034
Au4 -0.00032 -0.00084 -0.00032
Au5 0.00039 0.00086 0.00008
Au6 -0.00081 -0.00001 0.00022
F1 -0.00050 0.00039 -0.00023
F2 -0.00127 0.00111 -0.00107
F3 -0.00001 -0.00093 -0.00022
F4 0.00069 0.00126 0.00206
F5 0.00044 0.00014 -0.00016
F6 -0.00038 0.00414 -0.00509
F7 -0.00508 0.00294 -0.00613
F8 -0.00008 -0.00064 0.00290
F9 0.00310 -0.02170 0.03332
Tl1 0.00088 -0.00198 -0.00138
Tl2 0.00009 -0.00086 0.00167
Tl3 0.00090 -0.00021 -0.00276
Tl4 -0.00852 0.00804 -0.01193
Tl5 0.00001 0.00007 0.00065
K1 -0.00093 -0.00020 0.00237
K2 0.00003 0.00099 0.00055
K3 0.00899 -0.00164 -0.01338
K4 0.00134 -0.00096 -0.00071
K5 -0.00144 0.00737 -0.00480

Tl1 moved by 0.01500 -0.00001 0.00000; energy -218873.534588
Rb1 -0.00060 -0.00035 -0.00068
Rb2 0.00119 0.00015 0.00031
Rb3 0.00123 -0.00099 0.00016
Rb4 0.00132 0.00052 0.00021
Rb5 0.00105 0.00047 -0.00253
Rb6 -0.00058 -0.00014 -0.00047
Cs1 -0.00066 0.00028 0.00075
Cs2 -0.00076 -0.00035 0.00041
Cs3 0.00060 0.00023 -0.00001
Cs4 0.00358 -0.00017 0.00224
Cs5 -0.00076 0.00026 -0.00169
Cl1 0.00075 0.00064 0.00092
Cl2 0.00000 0.00087 -0.00043
Cl3 -0.00063 -0.00109 -0.00057
Cl4 0.00589 -0.00116 0.00606
Cl5 -0.00098 -0.00047 0.00085
Cl6 0.00084 -0.00072 -0.00004
Cl7 -0.00006 0.00026 -0.00045
Cl8 -0.00001 -0.00001 -0.00002
Cl9 -0.00044 -0.00129 0.00176
Cl10 -0.00038 0.00038 0.00029
Cl11 0.00021 -0.00038 0.00013
Cl12 -0.00013 0.00006 0.00021
Cl13 -0.00071 0.00022 0.00013
Cl14 -0.00055 -0.00102 0.00063
Cl15 -0.00005 -0.00064 0.00009
Cl16 -0.00203 0.00104 -0.00007
Cl17 -0.00130 0.00012 -0.00076
Cl18 -0.00179 0.00073 -0.00023
Au1 0.00023 -0.00023 0.00057
Au2 0.00302 0.00182 -0.00595
Au3 0.00040 0.00030 0.00032
Au4 0.00062 -0.00003 -0.00129
Au5 0.00004 0.00098 -0.00050
Au6 0.00282 -0.00068 0.00030
F1 -0.00046 0.00045 -0.00025
F2 0.00708 -0.01184 0.01304
F3 -0.00028 0.00140 0.00161
F4 -0.00052 0.00088 -0.00114
F5 0.00060 -0.00018 0.00033
F6 -0.00025 0.00192 -0.00043
F7 -0.00137 -0.00028 -0.00008
F8 0.00041 0.00059 0.00101
F9 -0.00025 -0.00007 0.00026
Tl1 -0.02037 0.01487 -0.01443
Tl2 0.00106 -0.00491 -0.00376
Tl3 0.00089 -0.00091 0.00007
Tl4 0.00008 0.00032 -0.00109
Tl5 0.00049 0.00004 0.00109
K1 0.00041 -0.00058 0.00046
K2 0.00023 0.00120 0.00014
K3 -0.00001 -0.00152 -0.00078
K4 0.00090 0.00022 0.00229
K5 -0.00001 -0.00117 0.00102

Tl1 moved by -0.01500 0.00001 0.00000; energy -218873.534568
Rb1 -0.00017 0.00028 0.00038
Rb2 0.00067 0.00016 -0.00030
Rb3 -0.00155 0.00032 -0.00075
Rb4 -0.00168 -0.00138 -0.00074
Rb5 0.00118 0.00100 -0.00010
Rb6 0.00130 0.00057 -0.00087
Cs1 0.00084 0.00048 0.00076
Cs2 0.00059 -0.00041 -0.00027
Cs3 -0.00123 -0.00027 0.00026
Cs4 -0.00218 -0.00017 -0.00267
Cs5 0.00039 -0.00193 0.00089
Cl1 -0.00032 0.00051 0.00028
Cl2 -0.00019 -0.00087 0.00051
Cl3 -0.00014 0.00009 0.00069
Cl4 -0.00631 0.00063 -0.00484
Cl5 0.00039 -0.00083 0.00087
Cl6 -0.00017 0.00045 0.00012
Cl7 -0.00041 0.00009 -0.00044
Cl8 0.00044 0.00009 -0.00013
Cl9 -0.00084 -0.00053 -0.00140
Cl10 0.00087 0.00050 -0.00001
Cl11 -0.00032 0.00087 0.00011
Cl12 0.00133 -0.00150 -0.00095
Cl13 0.00101 0.00074 0.00039
Cl14 0.00047 0.00151 0.00031
Cl15 -0.00031 -0.00102 -0.00093
Cl16 -0.00135 0.00440 0.00531
Cl17 -0.00095 0.00005 -0.00064
Cl18 0.00030 0.00102 -0.00014
Au1 -0.00024 0.00032 0.00066
Au2 -0.00129 -0.00108 0.00603
Au3 0.00030 -0.00010 0.00012
Au4 -0.00100 -0.00097 0.00032
Au5 0.00049 0.00116 -0.00039
Au6 -0.00415 0.00075 0.00019
F1 -0.00040 0.00100 0.00032
F2 -0.00679 0.00929 -0.01298
F3 0.00042 -0.00381 -0.00049
F4 0.00068 -0.00022 0.00131
F5 0.00027 0.00033 -0.00072
F6 0.00072 -0.00023 -0.00008
F7 -0.00053 0.00014 0.00061
F8 0.00036 0.00041 0.00153
F9 0.00016 -0.00094 0.00060
Tl1 0.02186 -0.01724 0.01021
Tl2 -0.00219 0.00631 0.00275
Tl3 0.00026 -0.00055 -0.00118
Tl4 -0.00053 0.00032 -0.00123
Tl5 -0.00031 -0.00020 -0.00006
K1 -0.00070 0.00005 0.00033
K2 0.00007 0.00015 0.00063
K3 -0.00067 -0.00122 -0.00027
K4 0.00165 -0.00064 -0.00287
K5 -0.00006 0.00221 -0.00107

Tl1 moved by -0.00006 0.01500 0.00002; energy -218873.534389
Rb1 -0.00019 0.00037 -0.00037
Rb2 0.00099 0.00023 0.00041
Rb3 -0.00087 -0.00068 -0.00033
Rb4 -0.00013 -0.00021 -0.00028
Rb5 0.00097 0.00083 -0.00033
Rb6 0.00034 0.00170 -0.00029
Cs1 0.00054 0.00220 0.00150
Cs2 0.00015 0.00050 -0.00154
Cs3 -0.00075 -0.00039 0.00037
Cs4 -0.00023 -0.00119 -0.00098
Cs5 0.00326 -0.00041 -0.00380
Cl1 -0.00004 -0.00087 0.00089
Cl2 0.00074 -0.00127 0.00015
Cl3 -0.00059 -0.00040 -0.00043
Cl4 -0.00011 0.00112 0.00094
Cl5 -0.00024 -0.00032 0.00068
Cl6 0.00027 0.00142 0.00240
Cl7 -0.00022 0.00007 -0.00082
Cl8 -0.00003 -0.00004 0.00039
Cl9 -0.00082 -0.00070 0.00030
Cl10 0.00001 -0.00029 0.00042
Cl11 -0.00067 -0.00079 0.00043
Cl12 0.00095 -0.00104 -0.00071
Cl13 0.00016 0.00013 0.00066
Cl14 -0.00085 0.00013 0.00023
Cl15 -0.00025 -0.00097 -0.00088
Cl16 -0.00064 0.00525 0.00509
Cl17 -0.00115 0.00012 -0.00060
Cl18 0.00002 0.00138 -0.00015
Au1 -0.00051 0.00023 0.00095
Au2 0.00054 0.00033 -0.00014
Au3 0.00015 -0.00070 0.00060
Au4 0.00049 0.00066 -0.00143
Au5 0.00095 0.00098 -0.00057
Au6 -0.00459 0.00017 0.00072
F1 0.00001 0.00082 0.00025
F2 -0.01091 0.03418 -0.04119
F3 0.00022 -0.00281 -0.00017
F4 0.00122 0.00031 0.00109
F5 -0.00010 0.00053 0.00062
F6 0.00128 0.00000 -0.00122
F7 -0.00069 0.00012 0.00050
F8 0.00078 0.00000 0.00305
F9 0.00040 -0.00183 0.00079
Tl1 0.01697 -0.04514 0.03710
Tl2 -0.00363 0.00398 0.00354
Tl3 0.00002 -0.00055 -0.00151
Tl4 -0.00056 0.00067 -0.00129
Tl5 -0.00030 0.00050 0.00015
K1 -0.00033 0.00028 0.00057
K2 0.00038 0.00063 -0.00022
K3 -0.00037 -0.00096 -0.00096
K4 0.00036 -0.00276 -0.00242
K5 -0.00238 0.00448 -0.00218

Tl1 moved by 0.00006 -0.01500 -0.00002; energy -218873.534434
Rb1 -0.00057 -0.00045 0.00006
Rb2 0.00087 0.00008 -0.00040
Rb3 0.00055 0.00000 -0.00025
Rb4 -0.00022 -0.00063 -0.00023
Rb5 0.00127 0.00063 -0.00232
Rb6 0.00037 -0.00126 -0.00103
Cs1 -0.00037 -0.00147 -0.00001
Cs2 -0.00032 -0.00126 0.00171
Cs3 0.00012 0.00036 -0.00011
Cs4 0.00154 0.00085 0.00050
Cs5 -0.00359 -0.00126 0.00296
Cl1 0.00046 0.00202 0.00031
Cl2 -0.00095 0.00127 -0.00007
Cl3 -0.00017 -0.00061 0.00054
Cl4 0.00026 -0.00167 0.00050
Cl5 -0.00035 -0.00098 0.00104
Cl6 0.00041 -0.00170 -0.00227
Cl7 -0.00025 0.00029 -0.00006
Cl8 0.00046 0.00011 -0.00054
Cl9 -0.00046 -0.00112 0.00008
Cl10 0.00049 0.00117 -0.00013
Cl11 0.00058 0.00127 -0.00020
Cl12 0.00026 -0.00041 -0.00003
Cl13 0.00014 0.00082 -0.00014
Cl14 0.00080 0.00042 0.00070
Cl15 -0.00011 -0.00070 0.00005
Cl16 -0.00271 0.00021 0.00014
Cl17 -0.00109 0.00005 -0.00080
Cl18 -0.00156 0.00035 -0.00023
Au1 0.00051 -0.00014 0.00026
Au2 0.00133 0.00046 0.00001
Au3 0.00054 0.00089 -0.00016
Au4 -0.00088 -0.00164 0.00046
Au5 -0.00041 0.00116 -0.00034
Au6 0.00313 -0.00002 -0.00011
F1 -0.00087 0.00062 -0.00019
F2 0.01050 -0.03558 0.03891
F3 -0.00008 0.00044 0.00129
F4 -0.00105 0.00035 -0.00092
F5 0.00096 -0.00038 -0.00100
F6 -0.00080 0.00170 0.00069
F7 -0.00121 -0.00026 0.00004
F8 0.00000 0.00100 -0.00049
F9 -0.00048 0.00081 0.00008
Tl1 -0.01521 0.04141 -0.03908
Tl2 0.00242 -0.00265 -0.00448
Tl3 0.00113 -0.00090 0.00039
Tl4 0.00008 -0.00002 -0.00104
Tl5 0.00048 -0.00066 0.00087
K1 0.00004 -0.00082 0.00021
K2 -0.00008 0.00073 0.00098
K3 -0.00031 -0.00178 -0.00011
K4 0.00216 0.00233 0.00183
K5 0.00226 -0.00340 0.00210

Tl1 moved by -0.00527 -0.00657 0.01242; energy -218873.534138
Rb1 -0.00075 -0.00018 0.00103
Rb2 0.00105 0.00059 0.00008
Rb3 0.00004 -0.00027 -0.00099
Rb4 -0.00103 -0.00076 -0.00095
Rb5 0.00060 0.00132 0.00021
Rb6 0.00090 -0.00031 -0.00175
Cs1 0.00059 0.00048 0.00008
Cs2 -0.00014 -0.00238 0.00239
Cs3 -0.00043 0.00012 0.00068
Cs4 0.00251 0.00023 -0.00035
Cs5 -0.00516 -0.00370 0.00472
Cl1 0.00056 0.00209 0.00049
Cl2 -0.00131 0.00087 0.00131
Cl3 -0.00087 -0.00118 0.00015
Cl4 -0.00053 -0.00100 0.00132
Cl5 0.00025 -0.00111 0.00123
Cl6 0.00012 -0.00169 -0.00109
Cl7 -0.00044 -0.00071 -0.00039
Cl8 0.00072 0.00060 -0.00094
Cl9 -0.00017 -0.00065 -0.00086
Cl10 0.00055 0.00059 0.00009
Cl11 0.00041 0.00133 0.00036
Cl12 0.00124 -0.00144 -0.00087
Cl13 0.00054 0.00119 0.00009
Cl14 0.00012 0.00015 0.00178
Cl15 -0.00018 -0.00110 -0.00127
Cl16 0.00082 0.00463 0.01022
Cl17 -0.00114 -0.00031 -0.00180
Cl18 -0.00010 0.00072 0.00053
Au1 0.00011 0.00038 -0.00010
Au2 0.00035 -0.00044 0.00093
Au3 0.00057 0.00202 -0.00006
Au4 -0.00051 -0.00091 -0.00003
Au5 0.00036 0.00127 -0.00035
Au6 -0.00704 0.00078 0.00034
F1 -0.00102 0.00074 -0.00046
F2 0.01201 -0.04305 0.05541
F3 0.00047 -0.00413 -0.00053
F4 -0.00173 0.00106 -0.00098
F5 0.00148 0.00012 -0.00241
F6 -0.00011 0.00017 0.00316
F7 -0.00090 -0.00008 -0.00050
F8 -0.00034 0.00197 -0.00146
F9 -0.00112 0.00089 -0.00025
Tl1 -0.00854 0.04210 -0.07531
Tl2 -0.00174 0.00616 -0.00257
Tl3 0.00144 -0.00135 0.00089
Tl4 0.00051 0.00002 -0.00030
Tl5 0.00032 -0.00046 0.00062
K1 -0.00058 -0.00016 0.00017
K2 -0.00029 0.00004 0.00171
K3 -0.00057 -0.00206 0.00058
K4 0.00495 0.00135 0.00468
K5 0.00315 -0.00454 0.00131

Tl1 moved by 0.00527 0.00657 -0.01242; energy -218873.534157
Rb1 -0.00002 0.00012 -0.00132
Rb2 0.00082 -0.00028 -0.00008
Rb3 -0.00037 -0.00041 0.00041
Rb4 0.00067 -0.00009 0.00043
Rb5 0.00163 0.00014 -0.00283
Rb6 -0.00018 0.00075 0.00042
Cs1 -0.00041 0.00029 0.00143
Cs2 -0.00001 0.00159 -0.00223
Cs3 -0.00021 -0.00017 -0.00040
Cs4 -0.00121 -0.00058 -0.00018
Cs5 0.00489 0.00206 -0.00560
Cl1 -0.00014 -0.00096 0.00070
Cl2 0.00111 -0.00089 -0.00121
Cl3 0.00011 0.00017 -0.00005
Cl4 0.00062 0.00046 0.00009
Cl5 -0.00083 -0.00019 0.00050
Cl6 0.00054 0.00140 0.00120
Cl7 -0.00003 0.00105 -0.00049
Cl8 -0.00030 -0.00053 0.00078
Cl9 -0.00111 -0.00117 0.00124
Cl10 -0.00004 0.00030 0.00019
Cl11 -0.00051 -0.00085 -0.00012
Cl12 -0.00003 -0.00001 0.00012
Cl13 -0.00023 -0.00023 0.00044
Cl14 -0.00020 0.00037 -0.00086
Cl15 -0.00018 -0.00057 0.00043
Cl16 -0.00422 0.00071 -0.00519
Cl17 -0.00110 0.00048 0.00041
Cl18 -0.00139 0.00103 -0.00091
Au1 -0.00013 -0.00029 0.00132
Au2 0.00150 0.00121 -0.00104
Au3 0.00013 -0.00180 0.00049
Au4 0.00012 -0.00009 -0.00092
Au5 0.00017 0.00087 -0.00055
Au6 0.00570 -0.00068 0.00024
F1 0.00015 0.00071 0.00054
F2 -0.01331 0.04374 -0.05927
F3 -0.00034 0.00172 0.00164
F4 0.00191 -0.00040 0.00115
F5 -0.00062 0.00005 0.00203
F6 0.00059 0.00152 -0.00367
F7 -0.00099 -0.00005 0.00105
F8 0.00112 -0.00098 0.00403
F9 0.00104 -0.00192 0.00112
Tl1 0.01105 -0.04768 0.07534
Tl2 0.00064 -0.00484 0.00152
Tl3 -0.00029 -0.00010 -0.00202
Tl4 -0.00097 0.00063 -0.00203
Tl5 -0.00015 0.00030 0.00039
K1 0.00029 -0.00037 0.00061
K2 0.00060 0.00131 -0.00095
K3 -0.00012 -0.00067 -0.00165
K4 -0.00247 -0.00180 -0.00533
K5 -0.00328 0.00564 -0.00138

Tl2 moved by 0.01500 -0.00001 0.00000; energy -218873.534438
Rb1 -0.00076 -0.00007 0.00043
Rb2 0.00273 -0.00007 -0.00028
Rb3 0.00193 0.00012 0.00269
Rb4 -0.00028 -0.00068 -0.00037
Rb5 0.00015 0.00047 -0.00165
Rb6 -0.00004 0.00443 -0.00271
Cs1 0.00011 0.00022 0.00055
Cs2 -0.00007 -0.00058 0.00008
Cs3 -0.00021 0.00036 0.00050
Cs4 0.00171 0.00004 -0.00037
Cs5 -0.00017 -0.00086 -0.00050
Cl1 0.00041 0.00043 0.00090
Cl2 -0.00017 -0.00002 0.00008
Cl3 -0.00066 -0.00048 0.00010
Cl4 0.00197 0.00108 0.00545
Cl5 0.00362 -0.00171 0.00393
Cl6 0.00186 -0.00345 0.00199
Cl7 0.00022 0.00056 -0.00017
Cl8 -0.00007 0.00021 -0.00061
Cl9 -0.00006 0.00006 -0.00142
Cl10 -0.00044 0.00040 0.00002
Cl11 0.00029 0.00098 0.00029
Cl12 0.00081 -0.00070 -0.00061
Cl13 0.00029 0.00057 0.00019
Cl14 -0.00116 -0.00029 0.00080
Cl15 0.00079 -0.00099 -0.00212
Cl16 -0.00169 0.00282 0.00272
Cl17 -0.00163 0.00078 -0.00029
Cl18 -0.00102 0.00069 -0.00029
Au1 -0.00010 -0.00001 0.00064
Au2 0.00173 0.00553 -0.00131
Au3 0.00430 0.00234 0.00367
Au4 0.00032 0.00036 -0.00068
Au5 0.00767 0.00121 -0.00888
Au6 -0.00071 0.00012 0.00040
F1 -0.00071 0.00052 -0.00001
F2 0.00038 -0.00128 0.00075
F3 0.00425 -0.01173 -0.00080
F4 0.00012 0.00001 -0.00070
F5 0.00062 0.00027 -0.00025
F6 0.00908 -0.00611 0.00772
F7 -0.00243 -0.00030 0.00078
F8 0.00058 0.00040 0.00100
F9 -0.00077 0.00023 -0.00028
Tl1 0.00226 -0.00432 -0.00447
Tl2 -0.03920 0.01486 -0.00688
Tl3 0.00075 -0.00079 -0.00013
Tl4 0.00104 -0.00016 -0.00085
Tl5 0.00057 -0.00014 0.00052
K1 0.00235 -0.00571 0.00028
K2 -0.00005 0.00016 0.00045
K3 -0.00035 -0.00064 -0.00084
K4 0.00124 -0.00014 -0.00048
K5 -0.00135 0.00103 0.00101

Tl2 moved by -0.01500 0.00001 0.00000; energy -218873.534454
Rb1 -0.00003 -0.00001 -0.00073
Rb2 -0.00084 0.00038 0.00029
Rb3 -0.00224 -0.00079 -0.00328
Rb4 -0.00007 -0.00017 -0.00015
Rb5 0.00208 0.00098 -0.00103
Rb6 0.00068 -0.00397 0.00138
Cs1 0.00007 0.00052 0.00096
Cs2 -0.00010 -0.00019 0.00006
Cs3 -0.00042 -0.00039 -0.00023
Cs4 -0.00036 -0.00040 -0.00011
Cs5 -0.00017 -0.00081 -0.00033
Cl1 0.00002 0.00071 0.00029
Cl2 -0.00003 0.00001 0.00001
Cl3 -0.00011 -0.00053 0.00000
Cl4 -0.00183 -0.00166 -0.00407
Cl5 -0.00449 0.00043 -0.00232
Cl6 -0.00117 0.00311 -0.00186
Cl7 -0.00067 -0.00021 -0.00070
Cl8 0.00050 -0.00013 0.00045
Cl9 -0.00122 -0.00189 0.00181
Cl10 0.00093 0.00047 0.00026
Cl11 -0.00039 -0.00049 -0.00006
Cl12 0.00040 -0.00074 -0.00014
Cl13 0.00000 0.00038 0.00033
Cl14 0.00106 0.00075 0.00015
Cl15 -0.00115 -0.00067 0.00137
Cl16 -0.00167 0.00267 0.00259
Cl17 -0.00063 -0.00061 -0.00111
Cl18 -0.00051 0.00105 -0.00009
Au1 0.00009 0.00009 0.00059
Au2 0.00019 -0.00480 0.00120
Au3 -0.00335 -0.00207 -0.00297
Au4 -0.00070 -0.00133 -0.00029
Au5 -0.00763 0.00093 0.00854
Au6 -0.00077 0.00001 0.00022
F1 -0.00014 0.00092 0.00008
F2 -0.00029 -0.00115 -0.00084
F3 -0.00391 0.00905 0.00185
F4 0.00005 0.00064 0.00086
F5 0.00025 -0.00011 -0.00013
F6 -0.00857 0.00797 -0.00847
F7 0.00051 0.00016 -0.00024
F8 0.00019 0.00059 0.00156
F9 0.00067 -0.00124 0.00113
Tl1 -0.00099 0.00171 0.00023
Tl2 0.03828 -0.01335 0.00543
Tl3 0.00040 -0.00068 -0.00098
Tl4 -0.00147 0.00079 -0.00146
Tl5 -0.00039 -0.00001 0.00050
K1 -0.00260 0.00521 0.00051
K2 0.00036 0.00119 0.00031
K3 -0.00033 -0.00209 -0.00022
K4 0.00128 -0.00028 -0.00012
K5 0.00123 0.00004 -0.00103

Tl2 moved by -0.00006 0.01500 0.00002; energy -218873.533972
Rb1 -0.00037 -0.00010 -0.00142
Rb2 0.00082 -0.00053 0.00017
Rb3 -0.00181 -0.00253 -0.00167
Rb4 0.00022 0.00091 0.00002
Rb5 0.00065 0.00229 0.00532
Rb6 0.01036 0.00967 -0.00631
Cs1 0.00016 0.00146 0.00004
Cs2 -0.00020 0.00142 0.00003
Cs3 -0.00003 0.00006 0.00070
Cs4 0.00032 -0.00026 -0.00026
Cs5 -0.00028 -0.00089 -0.00034
Cl1 -0.00081 0.00052 0.00213
Cl2 -0.00042 -0.00090 0.00034
Cl3 -0.00032 -0.00071 -0.00036
Cl4 0.00129 0.00066 0.00392
Cl5 -0.00074 0.00093 -0.00002
Cl6 0.00135 -0.00028 0.00071
Cl7 -0.00102 0.00276 -0.00102
Cl8 0.00046 -0.00031 0.00051
Cl9 -0.00079 -0.00050 0.00005
Cl10 0.00121 0.00042 0.00059
Cl11 0.00030 -0.00363 0.00045
Cl12 0.00053 -0.00077 -0.00052
Cl13 -0.00047 -0.00077 0.00037
Cl14 0.00012 0.00166 0.00009
Cl15 -0.00028 -0.00001 0.00041
Cl16 -0.00137 0.00218 0.00120
Cl17 0.00053 -0.00022 -0.00180
Cl18 -0.00079 0.00092 -0.00042
Au1 0.00002 0.00018 0.00038
Au2 0.00407 0.00768 -0.00183
Au3 0.00082 -0.00279 0.00017
Au4 -0.00046 -0.00094 -0.00012
Au5 0.00002 -0.00118 -0.00048
Au6 -0.00025 0.00036 0.00004
F1 -0.00028 0.00032 -0.00025
F2 0.00014 0.00067 -0.00237
F3 -0.00729 0.05555 0.01505
F4 0.00004 0.00090 0.00046
F5 0.00022 -0.00185 -0.00073
F6 -0.00700 0.02249 -0.01312
F7 -0.00086 -0.00004 0.00063
F8 0.00011 0.00045 0.00188
F9 0.00072 -0.00155 0.00206
Tl1 -0.00494 0.00204 0.00389
Tl2 0.01420 -0.10328 -0.00128
Tl3 0.00050 -0.00040 -0.00091
Tl4 -0.00125 0.00089 -0.00225
Tl5 -0.00004 0.00085 0.00055
K1 -0.00977 0.00678 -0.00135
K2 0.00007 0.00267 0.00045
K3 0.00022 -0.00147 -0.00142
K4 0.00118 -0.00031 0.00075
K5 0.00121 -0.00144 -0.00316

Tl2 moved by 0.00006 -0.01500 -0.00002; energy -218873.533976
Rb1 -0.00039 0.00004 0.00112
Rb2 0.00103 0.00083 -0.00017
Rb3 0.00151 0.00186 0.00110
Rb4 -0.00058 -0.00177 -0.00055
Rb5 0.00159 -0.00083 -0.00790
Rb6 -0.00946 -0.00909 0.00487
Cs1 0.00002 -0.00071 0.00145
Cs2 0.00005 -0.00218 0.00012
Cs3 -0.00060 -0.00010 -0.00044
Cs4 0.00101 -0.00008 -0.00021
Cs5 -0.00006 -0.00078 -0.00047
Cl1 0.00123 0.00063 -0.00093
Cl2 0.00022 0.00089 -0.00025
Cl3 -0.00044 -0.00029 0.00048
Cl4 -0.00121 -0.00127 -0.00261
Cl5 0.00015 -0.00224 0.00174
Cl6 -0.00067 -0.00004 -0.00061
Cl7 0.00055 -0.00235 0.00013
Cl8 -0.00004 0.00039 -0.00068
Cl9 -0.00050 -0.00136 0.00035
Cl10 -0.00071 0.00046 -0.00030
Cl11 -0.00040 0.00409 -0.00020
Cl12 0.00067 -0.00067 -0.00021
Cl13 0.00079 0.00173 0.00015
Cl14 -0.00020 -0.00117 0.00084
Cl15 -0.00009 -0.00166 -0.00123
Cl16 -0.00200 0.00329 0.00409
Cl17 -0.00275 0.00039 0.00039
Cl18 -0.00075 0.00082 0.00004
Au1 -0.00003 -0.00010 0.00084
Au2 -0.00240 -0.00735 0.00177
Au3 -0.00017 0.00298 0.00022
Au4 0.00008 -0.00008 -0.00084
Au5 0.00060 0.00335 -0.00049
Au6 -0.00122 -0.00024 0.00058
F1 -0.00058 0.00113 0.00031
F2 -0.00006 -0.00312 0.00226
F3 0.00682 -0.05362 -0.01219
F4 0.00013 -0.00025 -0.00030
F5 0.00064 0.00200 0.00034
F6 0.00701 -0.02019 0.01167
F7 -0.00104 -0.00011 -0.00008
F8 0.00068 0.00054 0.00067
F9 -0.00079 0.00052 -0.00120
Tl1 0.00629 -0.00458 -0.00814
Tl2 -0.01418 0.10001 -0.00028
Tl3 0.00064 -0.00105 -0.00020
Tl4 0.00077 -0.00024 -0.00009
Tl5 0.00021 -0.00101 0.00047
K1 0.00935 -0.00724 0.00209
K2 0.00023 -0.00132 0.00032
K3 -0.00091 -0.00126 0.00036
K4 0.00134 -0.00011 -0.00135
K5 -0.00131 0.00249 0.00314

Tl2 moved by -0.00527 -0.00657 0.01242; energy -218873.534366
Rb1 -0.00015 -0.00068 0.00109
Rb2 0.00045 0.00097 -0.00007
Rb3 0.00368 0.00114 0.00194
Rb4 -0.00002 -0.00074 -0.00015
Rb5 0.00134 0.00232 -0.00158
Rb6 -0.00624 -0.00864 -0.00019
Cs1 -0.00029 -0.00052 0.00173
Cs2 -0.00005 -0.00106 -0.00002
Cs3 -0.00012 0.00043 0.00038
Cs4 0.00068 -0.00056 -0.00070
Cs5 -0.00067 -0.00061 0.00010
Cl1 0.00139 0.00137 -0.00084
Cl2 0.00024 0.00051 -0.00013
Cl3 -0.00040 -0.00067 -0.00030
Cl4 0.00000 -0.00110 -0.00044
Cl5 -0.00365 -0.00104 0.00117
Cl6 0.00057 -0.00088 0.00041
Cl7 0.00003 -0.00087 0.00016
Cl8 -0.00010 0.00043 -0.00084
Cl9 -0.00073 -0.00167 0.00218
Cl10 -0.00042 0.00071 -0.00007
Cl11 -0.00017 0.00188 0.00037
Cl12 0.00057 -0.00072 -0.00079
Cl13 0.00020 0.00083 0.00025
Cl14 0.00043 -0.00043 0.00112
Cl15 -0.00006 -0.00083 0.00107
Cl16 -0.00170 0.00276 0.00311
Cl17 -0.00126 -0.00068 -0.00015
Cl18 -0.00100 0.00066 -0.00008
Au1 -0.00017 -0.00010 0.00093
Au2 -0.00059 -0.00446 -0.00144
Au3 0.00042 0.00138 0.00019
Au4 -0.00013 -0.00044 -0.00049
Au5 -0.00796 0.00153 0.00513
Au6 -0.00077 0.00004 0.00049
F1 -0.00063 0.00063 0.00003
F2 0.00176 -0.00444 0.00064
F3 0.00080 -0.00547 0.00506
F4 -0.00030 -0.00017 -0.00158
F5 0.00050 -0.00004 -0.00024
F6 0.00769 -0.01786 0.02103
F7 0.00032 0.00059 -0.00070
F8 0.00067 0.00047 0.00006
F9 -0.00095 0.00132 -0.00173
Tl1 -0.00019 0.00165 -0.00529
Tl2 0.00256 0.03930 -0.03699
Tl3 0.00079 -0.00105 0.00044
Tl4 0.00061 -0.00052 0.00040
Tl5 0.00007 -0.00017 0.00026
K1 0.00438 -0.00357 -0.00260
K2 0.00012 0.00029 0.00029
K3 -0.00090 -0.00262 0.00081
K4 0.00113 0.00052 0.00010
K5 -0.00176 0.00090 0.00646

Tl2 moved by 0.00527 0.00657 -0.01242; energy -218873.534377
Rb1 -0.00061 0.00060 -0.00138
Rb2 0.00139 -0.00066 0.00008
Rb3 -0.00403 -0.00182 -0.00254
Rb4 -0.00034 -0.00012 -0.00038
Rb5 0.00091 -0.00085 -0.00110
Rb6 0.00704 0.00923 -0.00110
Cs1 0.00047 0.00127 -0.00021
Cs2 -0.00011 0.00029 0.00016
Cs3 -0.00052 -0.00047 -0.00012
Cs4 0.00064 0.00021 0.00022
Cs5 0.00034 -0.00106 -0.00092
Cl1 -0.00098 -0.00023 0.00203
Cl2 -0.00044 -0.00052 0.00021
Cl3 -0.00036 -0.00034 0.00041
Cl4 0.00014 0.00058 0.00189
Cl5 0.00301 -0.00025 0.00052
Cl6 0.00011 0.00058 -0.00031
Cl7 -0.00049 0.00123 -0.00104
Cl8 0.00053 -0.00036 0.00069
Cl9 -0.00056 -0.00018 -0.00176
Cl10 0.00092 0.00017 0.00035
Cl11 0.00007 -0.00140 -0.00014
Cl12 0.00063 -0.00073 0.00005
Cl13 0.00010 0.00012 0.00028
Cl14 -0.00051 0.00092 -0.00020
Cl15 -0.00031 -0.00084 -0.00182
Cl16 -0.00166 0.00272 0.00218
Cl17 -0.00099 0.00084 -0.00124
Cl18 -0.00053 0.00108 -0.00030
Au1 0.00016 0.00018 0.00030
Au2 0.00243 0.00510 0.00124
Au3 0.00026 -0.00116 0.00024
Au4 -0.00025 -0.00057 -0.00048
Au5 0.00793 0.00065 -0.00568
Au6 -0.00071 0.00009 0.00013
F1 -0.00023 0.00083 0.00004
F2 -0.00171 0.00206 -0.00077
F3 -0.00068 0.00278 -0.00405
F4 0.00048 0.00083 0.00176
F5 0.00036 0.00021 -0.00014
F6 -0.00817 0.02079 -0.02306
F7 -0.00220 -0.00073 0.00124
F8 0.00010 0.00053 0.00251
F9 0.00088 -0.00236 0.00260
Tl1 0.00144 -0.00420 0.00119
Tl2 -0.00214 -0.03899 0.03720
Tl3 0.00035 -0.00040 -0.00157
Tl4 -0.00109 0.00117 -0.00273
Tl5 0.00010 0.00001 0.00076
K1 -0.00465 0.00303 0.00344
K2 0.00019 0.00106 0.00048
K3 0.00021 -0.00012 -0.00188
K4 0.00139 -0.00096 -0.00070
K5 0.00167 0.00016 -0.00660

Tl3 moved by 0.01500 -0.00001 0.00000; energy -218873.534509
Rb1 0.00094 -0.00147 -0.00024
Rb2 0.00048 0.00043 -0.00007
Rb3 -0.00157 -0.00010 -0.00280
Rb4 -0.00013 -0.00041 -0.00086
Rb5 0.00181 0.00085 -0.00126
Rb6 0.00060 0.00044 -0.00014
Cs1 0.00018 0.00080 0.00105
Cs2 0.00478 0.00002 0.00349
Cs3 0.00110 0.00510 -0.00245
Cs4 -0.00038 0.00037 -0.00085
Cs5 0.00372 -0.00082 -0.00010
Cl1 -0.00098 0.00000 -0.00005
Cl2 0.00012 0.00002 -0.00042
Cl3 0.00029 -0.00053 0.00025
Cl4 0.00013 -0.00037 0.00080
Cl5 -0.00027 -0.00074 0.00117
Cl6 0.00048 0.00058 -0.00018
Cl7 -0.00023 -0.00020 -0.00067
Cl8 0.00424 0.00206 -0.00123
Cl9 -0.00171 -0.00104 0.00055
Cl10 0.00039 0.00072 0.00039
Cl11 -0.00077 0.00017 -0.00002
Cl12 0.00055 -0.00068 -0.00019
Cl13 0.00187 0.00157 0.00155
Cl14 -0.00020 0.00003 0.00042
Cl15 -0.00057 -0.00103 -0.00044
Cl16 -0.00214 0.00285 0.00239
Cl17 -0.00083 0.00136 0.00029
Cl18 -0.00110 0.00059 0.00037
Au1 -0.00004 -0.00008 0.00062
Au2 0.00076 0.00042 -0.00025
Au3 0.00034 0.00001 0.00011
Au4 0.00004 -0.00040 -0.00053
Au5 0.00018 0.00109 -0.00051
Au6 -0.00040 0.00014 0.00048
F1 0.01063 0.01006 0.00171
F2 -0.00086 -0.00011 -0.00181
F3 -0.00018 -0.00134 0.00045
F4 0.00722 0.00067 0.00003
F5 -0.00211 -0.00033 -0.00009
F6 0.00096 0.00103 -0.00109
F7 0.00027 -0.00152 0.00013
F8 -0.00256 -0.00125 -0.00032
F9 0.00175 -0.00302 -0.00054
Tl1 0.00095 -0.00185 -0.00118
Tl2 -0.00038 0.00059 -0.00020
Tl3 -0.03095 -0.01764 -0.00785
Tl4 -0.00313 0.00061 -0.00091
Tl5 -0.00433 -0.00018 0.00343
K1 -0.00029 -0.00035 0.00008
K2 0.00413 -0.00091 -0.00215
K3 0.00573 0.00757 0.00030
K4 0.00112 -0.00528 0.00233
K5 0.00034 0.00156 0.00698

Tl3 moved by -0.01500 0.00001 0.00000; energy -218873.534492
Rb1 -0.00171 0.00142 -0.00006
Rb2 0.00138 -0.00012 0.00008
Rb3 0.00128 -0.00059 0.00220
Rb4 -0.00022 -0.00044 0.00034
Rb5 0.00043 0.00061 -0.00138
Rb6 0.00012 0.00000 -0.00119
Cs1 -0.00001 -0.00005 0.00046
Cs2 -0.00497 -0.00080 -0.00341
Cs3 -0.00168 -0.00515 0.00271
Cs4 0.00170 -0.00075 0.00041
Cs5 -0.00404 -0.00085 -0.00071
Cl1 0.00140 0.00113 0.00123
Cl2 -0.00032 -0.00002 0.00050
Cl3 -0.00105 -0.00048 -0.00014
Cl4 0.00000 -0.00017 0.00063
Cl5 -0.00032 -0.00057 0.00056
Cl6 0.00018 -0.00085 0.00027
Cl7 -0.00025 0.00055 -0.00021
Cl8 -0.00435 -0.00200 0.00133
Cl9 0.00042 -0.00079 -0.00016
Cl10 0.00011 0.00015 -0.00011
Cl11 0.00067 0.00031 0.00026
Cl12 0.00065 -0.00076 -0.00055
Cl13 -0.00153 -0.00063 -0.00106
Cl14 0.00009 0.00044 0.00052
Cl15 0.00021 -0.00063 -0.00040
Cl16 -0.00122 0.00263 0.00290
Cl17 -0.00140 -0.00118 -0.00167
Cl18 -0.00044 0.00115 -0.00075
Au1 0.00003 0.00017 0.00061
Au2 0.00110 0.00035 0.00012
Au3 0.00035 0.00020 0.00033
Au4 -0.00043 -0.00060 -0.00044
Au5 0.00034 0.00106 -0.00040
Au6 -0.00107 -0.00002 0.00013
F1 -0.01156 -0.00911 -0.00192
F2 0.00093 -0.00229 0.00169
F3 0.00031 -0.00107 0.00066
F4 -0.00704 0.00012 0.00000
F5 0.00297 0.00050 -0.00029
F6 -0.00048 0.00067 0.00058
F7 -0.00214 0.00138 0.00042
F8 0.00387 0.00211 0.00300
F9 -0.00181 0.00199 0.00139
Tl1 0.00031 -0.00072 -0.00296
Tl2 -0.00073 0.00074 -0.00083
Tl3 0.03202 0.01659 0.00669
Tl4 0.00266 0.00001 -0.00143
Tl5 0.00447 0.00007 -0.00235
K1 0.00000 -0.00018 0.00070
K2 -0.00378 0.00223 0.00286
K3 -0.00628 -0.01008 -0.00134
K4 0.00134 0.00482 -0.00291
K5 -0.00049 -0.00049 -0.00695

Tl3 moved by -0.00006 0.01500 0.00002; energy -218873.534128
Rb1 -0.00093 0.00037 0.00019
Rb2 0.00099 0.00195 -0.00017
Rb3 0.00079 -0.00213 -0.00145
Rb4 -0.00021 -0.00013 -0.00036
Rb5 0.00120 0.00121 -0.00125
Rb6 0.00058 0.00041 -0.00023
Cs1 0.00060 0.00135 0.00130
Cs2 0.00198 -0.00240 0.00041
Cs3 0.00550 0.00525 -0.00329
Cs4 0.00091 0.00301 -0.00581
Cs5 -0.00030 -0.00138 -0.00041
Cl1 -0.00020 0.00061 -0.00001
Cl2 -0.00033 0.00033 -0.00060
Cl3 -0.00052 -0.00316 0.00026
Cl4 0.00022 -0.00038 0.00141
Cl5 -0.00044 -0.00099 0.00115
Cl6 0.00104 -0.00135 0.00046
Cl7 -0.00042 -0.00124 -0.00069
Cl8 0.00344 0.00253 -0.00192
Cl9 -0.00095 -0.00070 0.00077
Cl10 0.00067 0.00045 -0.00070
Cl11 -0.00017 0.00021 -0.00021
Cl12 0.00080 -0.00121 -0.00049
Cl13 -0.00114 0.00407 0.00369
Cl14 -0.00009 -0.00011 0.00054
Cl15 -0.00037 -0.00122 -0.00031
Cl16 -0.00145 0.00263 0.00293
Cl17 0.00011 -0.00106 -0.00122
Cl18 -0.00115 0.00085 0.00064
Au1 -0.00021 -0.00007 0.00077
Au2 0.00083 0.00042 -0.00066
Au3 0.00062 0.00144 0.00024
Au4 -0.00013 -0.00057 -0.00045
Au5 0.00028 0.00125 -0.00058
Au6 -0.00081 0.00001 0.00038
F1 0.01293 0.03109 0.00696
F2 0.00077 -0.00093 0.00073
F3 0.00006 -0.00160 0.00038
F4 0.00077 0.02565 -0.02196
F5 -0.00011 0.00054 -0.00002
F6 0.00052 0.00099 -0.00023
F7 -0.00077 -0.00272 0.00056
F8 -0.00478 0.00826 -0.00091
F9 -0.00039 -0.00365 -0.00202
Tl1 0.00045 -0.00112 -0.00281
Tl2 -0.00062 0.00097 -0.00076
Tl3 -0.01608 -0.08003 0.01632
Tl4 -0.00311 0.00596 0.00025
Tl5 -0.00407 0.00291 0.00883
K1 -0.00050 -0.00009 0.00080
K2 -0.00020 -0.00021 0.00057
K3 0.00793 0.00299 0.00044
K4 -0.00381 0.00373 -0.00319
K5 0.00028 -0.00298 0.00173

Tl3 moved by 0.00006 -0.01500 -0.00002; energy -218873.534138
Rb1 0.00015 -0.00045 -0.00048
Rb2 0.00088 -0.00162 0.00017
Rb3 -0.00109 0.00145 0.00083
Rb4 -0.00014 -0.00072 -0.00015
Rb5 0.00103 0.00026 -0.00139
Rb6 0.00014 0.00003 -0.00111
Cs1 -0.00042 -0.00060 0.00022
Cs2 -0.00215 0.00165 -0.00026
Cs3 -0.00620 -0.00532 0.00361
Cs4 0.00044 -0.00333 0.00522
Cs5 -0.00005 -0.00028 -0.00042
Cl1 0.00062 0.00055 0.00121
Cl2 0.00013 -0.00034 0.00069
Cl3 -0.00025 0.00213 -0.00016
Cl4 -0.00008 -0.00016 0.00001
Cl5 -0.00015 -0.00031 0.00059
Cl6 -0.00035 0.00107 -0.00036
Cl7 -0.00005 0.00158 -0.00019
Cl8 -0.00295 -0.00241 0.00172
Cl9 -0.00033 -0.00111 -0.00040
Cl10 -0.00017 0.00044 0.00098
Cl11 0.00007 0.00026 0.00044
Cl12 0.00041 -0.00023 -0.00026
Cl13 0.00146 -0.00311 -0.00324
Cl14 -0.00002 0.00058 0.00040
Cl15 0.00001 -0.00045 -0.00053
Cl16 -0.00191 0.00285 0.00236
Cl17 -0.00237 0.00122 -0.00017
Cl18 -0.00039 0.00089 -0.00102
Au1 0.00019 0.00015 0.00046
Au2 0.00104 0.00035 0.00055
Au3 0.00009 -0.00123 0.00020
Au4 -0.00026 -0.00042 -0.00052
Au5 0.00026 0.00090 -0.00032
Au6 -0.00066 0.00012 0.00024
F1 -0.01492 -0.03152 -0.00805
F2 -0.00070 -0.00150 -0.00082
F3 0.00007 -0.00082 0.00074
F4 -0.00066 -0.02563 0.02351
F5 0.00099 -0.00040 -0.00036
F6 -0.00004 0.00071 -0.00026
F7 -0.00112 0.00255 -0.00003
F8 0.00577 -0.00724 0.00352
F9 0.00029 0.00262 0.00285
Tl1 0.00080 -0.00144 -0.00135
Tl2 -0.00050 0.00035 -0.00029
Tl3 0.01806 0.08098 -0.01752
Tl4 0.00258 -0.00520 -0.00251
Tl5 0.00427 -0.00306 -0.00786
K1 0.00021 -0.00044 -0.00001
K2 0.00048 0.00158 0.00021
K3 -0.00846 -0.00574 -0.00148
K4 0.00638 -0.00414 0.00262
K5 -0.00040 0.00400 -0.00186

Tl3 moved by -0.00527 -0.00657 0.01242; energy -218873.534149
Rb1 -0.00083 0.00091 -0.00030
Rb2 0.00099 -0.00043 -0.00025
Rb3 -0.00281 0.00131 0.00658
Rb4 -0.00074 -0.00090 0.00107
Rb5 0.00077 0.00045 -0.00160
Rb6 0.00057 0.00052 -0.00051
Cs1 0.00007 0.00007 0.00070
Cs2 0.00068 0.00015 -0.00155
Cs3 -0.00574 -0.00716 -0.00029
Cs4 0.00080 -0.00596 0.00588
Cs5 -0.00127 -0.00078 -0.00051
Cl1 0.00024 0.00019 0.00088
Cl2 -0.00035 -0.00008 -0.00049
Cl3 -0.00046 0.00138 -0.00005
Cl4 -0.00017 0.00020 -0.00063
Cl5 -0.00002 -0.00031 0.00011
Cl6 -0.00037 0.00065 0.00014
Cl7 -0.00035 0.00060 0.00002
Cl8 -0.00495 -0.00270 0.00501
Cl9 -0.00012 -0.00076 -0.00014
Cl10 0.00048 -0.00017 -0.00033
Cl11 0.00042 0.00007 -0.00009
Cl12 0.00062 -0.00042 -0.00065
Cl13 0.00054 -0.00192 -0.00234
Cl14 -0.00016 0.00042 0.00020
Cl15 0.00004 -0.00063 -0.00041
Cl16 -0.00201 0.00298 0.00242
Cl17 -0.00103 -0.00040 0.00019
Cl18 -0.00018 0.00142 -0.00124
Au1 -0.00017 0.00007 0.00099
Au2 0.00102 0.00031 0.00091
Au3 0.00008 -0.00042 0.00042
Au4 -0.00028 -0.00062 -0.00047
Au5 0.00037 0.00099 -0.00037
Au6 -0.00074 -0.00002 0.00019
F1 -0.00645 -0.00999 0.00189
F2 -0.00134 -0.00048 -0.00148
F3 0.00012 -0.00128 0.00044
F4 -0.00259 -0.02924 0.03827
F5 0.00158 -0.00006 0.00075
F6 -0.00058 0.00054 -0.00206
F7 -0.00145 0.00271 0.00139
F8 0.00461 -0.00382 0.00826
F9 -0.00001 -0.00042 0.00311
Tl1 0.00111 -0.00193 -0.00081
Tl2 -0.00024 0.00026 0.00047
Tl3 0.01317 0.05570 -0.05994
Tl4 0.00159 -0.00126 -0.00355
Tl5 0.00199 0.00403 0.00070
K1 -0.00034 0.00034 0.00085
K2 -0.00226 0.00182 0.00009
K3 -0.00573 -0.00559 -0.00324
K4 0.00711 -0.00435 -0.00083
K5 0.00482 0.00406 0.00216

Tl3 moved by 0.00527 0.00657 -0.01242; energy -218873.534177
Rb1 0.00006 -0.00099 0.00000
Rb2 0.00087 0.00075 0.00026
Rb3 0.00245 -0.00195 -0.00708
Rb4 0.00040 0.00005 -0.00160
Rb5 0.00146 0.00102 -0.00105
Rb6 0.00015 -0.00008 -0.00082
Cs1 0.00011 0.00067 0.00081
Cs2 -0.00080 -0.00091 0.00172
Cs3 0.00505 0.00705 0.00052
Cs4 0.00052 0.00575 -0.00649
Cs5 0.00093 -0.00088 -0.00032
Cl1 0.00019 0.00096 0.00032
Cl2 0.00016 0.00008 0.00057
Cl3 -0.00030 -0.00237 0.00016
Cl4 0.00030 -0.00074 0.00204
Cl5 -0.00057 -0.00100 0.00161
Cl6 0.00105 -0.00092 -0.00005
Cl7 -0.00012 -0.00025 -0.00091
Cl8 0.00506 0.00279 -0.00501
Cl9 -0.00117 -0.00106 0.00050
Cl10 0.00002 0.00104 0.00061
Cl11 -0.00054 0.00041 0.00033
Cl12 0.00058 -0.00101 -0.00010
Cl13 -0.00021 0.00291 0.00282
Cl14 0.00005 0.00004 0.00074
Cl15 -0.00040 -0.00104 -0.00043
Cl16 -0.00135 0.00250 0.00288
Cl17 -0.00120 0.00057 -0.00159
Cl18 -0.00135 0.00032 0.00087
Au1 0.00016 0.00001 0.00024
Au2 0.00085 0.00046 -0.00101
Au3 0.00062 0.00063 0.00002
Au4 -0.00010 -0.00038 -0.00050
Au5 0.00016 0.00115 -0.00053
Au6 -0.00074 0.00015 0.00042
F1 0.00565 0.01148 -0.00191
F2 0.00140 -0.00194 0.00138
F3 0.00002 -0.00114 0.00067
F4 0.00288 0.02758 -0.03494
F5 -0.00072 0.00021 -0.00113
F6 0.00104 0.00115 0.00155
F7 -0.00043 -0.00286 -0.00088
F8 -0.00378 0.00484 -0.00573
F9 -0.00006 -0.00056 -0.00223
Tl1 0.00015 -0.00062 -0.00334
Tl2 -0.00087 0.00108 -0.00152
Tl3 -0.01197 -0.05504 0.05564
Tl4 -0.00204 0.00184 0.00123
Tl5 -0.00188 -0.00419 0.00041
K1 0.00005 -0.00087 -0.00006
K2 0.00257 -0.00047 0.00069
K3 0.00507 0.00286 0.00223
K4 -0.00454 0.00391 0.00020
K5 -0.00487 -0.00295 -0.00223

Tl4 moved by 0.01500 -0.00001 0.00000; energy -218873.534062
Rb1 0.00983 0.00166 -0.00092
Rb2 -0.00095 0.00393 -0.00181
Rb3 -0.00149 -0.00030 -0.00053
Rb4 -0.00093 -0.00126 -0.00150
Rb5 0.00184 0.00065 -0.00113
Rb6 0.00100 -0.00008 0.00065
Cs1 0.00504 0.00545 0.00510
Cs2 0.00005 0.00007 0.00055
Cs3 -0.00089 -0.00036 0.00012
Cs4 -0.00087 -0.00115 -0.00329
Cs5 0.00091 -0.00101 -0.00051
Cl1 -0.00263 0.00088 0.00006
Cl2 -0.00084 -0.00023 0.00028
Cl3 0.00433 0.00232 0.00034
Cl4 0.00000 -0.00031 0.00058
Cl5 -0.00058 -0.00087 0.00143
Cl6 0.00049 0.00047 -0.00113
Cl7 -0.00003 0.00125 -0.00084
Cl8 0.00047 -0.00302 -0.00049
Cl9 -0.00154 -0.00087 0.00044
Cl10 -0.00071 -0.00064 0.00150
Cl11 0.00025 -0.00004 -0.00070
Cl12 -0.00054 -0.00016 0.00068
Cl13 0.00012 0.00108 0.00083
Cl14 -0.00010 0.00006 0.00025
Cl15 -0.00166 -0.00114 -0.00025
Cl16 -0.00251 0.00248 0.00238
Cl17 -0.00120 -0.00018 -0.00056
Cl18 -0.00078 0.00108 0.00022
Au1 0.00100 0.00042 -0.00061
Au2 0.00085 0.00037 -0.00005
Au3 0.00020 -0.00170 0.00059
Au4 0.00084 0.00010 -0.00043
Au5 0.00071 0.00138 -0.00055
Au6 -0.00041 -0.00023 0.00041
F1 0.00055 0.00276 0.00115
F2 -0.00066 -0.00003 -0.00084
F3 -0.00045 -0.00110 0.00031
F4 0.00097 0.00131 -0.00036
F5 -0.00009 0.00005 -0.00027
F6 0.00037 0.00225 -0.00236
F7 0.02733 -0.00170 -0.01748
F8 0.00008 0.00213 0.00178
F9 0.04241 -0.02070 0.01842
Tl1 0.00093 -0.00158 -0.00123
Tl2 0.00070 -0.00033 0.00050
Tl3 -0.00232 -0.00357 -0.00110
Tl4 -0.09016 0.02084 0.00205
Tl5 -0.00008 -0.00057 -0.00014
K1 -0.00062 -0.00012 0.00045
K2 0.00053 0.00048 0.00024
K3 0.00854 -0.00592 -0.00357
K4 0.00133 -0.00071 -0.00020
K5 0.00136 -0.00354 0.00154

Tl4 moved by -0.01500 0.00001 0.00000; energy -218873.534086
Rb1 -0.01090 -0.00180 0.00065
Rb2 0.00277 -0.00364 0.00187
Rb3 0.00118 -0.00037 -0.00006
Rb4 0.00060 0.00040 0.00095
Rb5 0.00039 0.00082 -0.00151
Rb6 -0.00029 0.00052 -0.00198
Cs1 -0.00484 -0.00464 -0.00354
Cs2 -0.00022 -0.00084 -0.00041
Cs3 0.00028 0.00031 0.00015
Cs4 0.00221 0.00080 0.00282
Cs5 -0.00125 -0.00066 -0.00032
Cl1 0.00306 0.00027 0.00113
Cl2 0.00065 0.00023 -0.00020
Cl3 -0.00505 -0.00315 -0.00020
Cl4 0.00014 -0.00023 0.00085
Cl5 0.00000 -0.00043 0.00030
Cl6 0.00016 -0.00076 0.00121
Cl7 -0.00045 -0.00090 -0.00004
Cl8 -0.00005 0.00313 0.00033
Cl9 0.00025 -0.00094 -0.00006
Cl10 0.00120 0.00152 -0.00123
Cl11 -0.00035 0.00052 0.00094
Cl12 0.00174 -0.00129 -0.00144
Cl13 0.00018 -0.00013 -0.00031
Cl14 -0.00001 0.00041 0.00069
Cl15 0.00130 -0.00053 -0.00057
Cl16 -0.00085 0.00300 0.00292
Cl17 -0.00104 0.00035 -0.00084
Cl18 -0.00076 0.00066 -0.00059
Au1 -0.00102 -0.00034 0.00185
Au2 0.00101 0.00041 -0.00007
Au3 0.00051 0.00192 -0.00015
Au4 -0.00122 -0.00109 -0.00055
Au5 -0.00019 0.00076 -0.00037
Au6 -0.00107 0.00036 0.00020
F1 -0.00142 -0.00133 -0.00109
F2 0.00073 -0.00238 0.00075
F3 0.00058 -0.00132 0.00081
F4 -0.00080 -0.00064 0.00054
F5 0.00096 0.00010 -0.00011
F6 0.00010 -0.00056 0.00186
F7 -0.02808 0.00152 0.01651
F8 0.00071 -0.00112 0.00078
F9 -0.04020 0.01809 -0.01607
Tl1 0.00032 -0.00098 -0.00292
Tl2 -0.00182 0.00166 -0.00154
Tl3 0.00347 0.00214 -0.00002
Tl4 0.08644 -0.01865 -0.00443
Tl5 0.00026 0.00041 0.00117
K1 0.00033 -0.00041 0.00033
K2 -0.00023 0.00087 0.00052
K3 -0.00912 0.00311 0.00246
K4 0.00118 0.00027 -0.00040
K5 -0.00147 0.00458 -0.00159

Tl4 moved by -0.00006 0.01500 0.00002; energy -218873.534556
Rb1 -0.00002 -0.00136 0.00006
Rb2 0.00287 0.00252 -0.00459
Rb3 0.00041 0.00091 -0.00170
Rb4 -0.00082 -0.00036 0.00180
Rb5 0.00097 0.00101 -0.00143
Rb6 0.00010 0.00018 -0.00135
Cs1 0.00137 -0.00267 0.00166
Cs2 0.00034 -0.00021 0.00061
Cs3 -0.00065 0.00214 -0.00022
Cs4 0.00068 -0.00083 0.00062
Cs5 -0.00019 -0.00043 -0.00057
Cl1 0.00127 0.00102 0.00093
Cl2 0.00007 0.00007 -0.00036
Cl3 0.00031 -0.00029 -0.00061
Cl4 0.00001 -0.00047 0.00030
Cl5 -0.00038 -0.00059 0.00123
Cl6 0.00114 0.00064 0.00178
Cl7 0.00009 0.00008 -0.00005
Cl8 -0.00106 -0.00024 -0.00004
Cl9 -0.00047 -0.00075 -0.00026
Cl10 0.00021 0.00092 -0.00006
Cl11 -0.00018 0.00053 -0.00014
Cl12 0.00035 0.00023 -0.00063
Cl13 0.00058 0.00009 -0.00097
Cl14 -0.00017 0.00006 0.00084
Cl15 -0.00008 -0.00055 -0.00037
Cl16 -0.00178 0.00260 0.00251
Cl17 -0.00146 -0.00057 -0.00024
Cl18 -0.00081 0.00055 -0.00034
Au1 -0.00042 -0.00010 0.00135
Au2 0.00100 0.00022 0.00031
Au3 0.00073 -0.00019 0.00044
Au4 -0.00021 -0.00023 -0.00065
Au5 0.00026 0.00103 -0.00053
Au6 -0.00064 0.00020 0.00044
F1 -0.00180 -0.00267 -0.00163
F2 0.00028 -0.00221 0.00045
F3 0.00027 -0.00127 0.00091
F4 -0.00004 -0.00206 0.00143
F5 0.00040 -0.00047 -0.00028
F6 0.00056 -0.00006 0.00155
F7 -0.00213 0.00522 -0.00059
F8 0.00192 -0.00065 0.00131
F9 -0.01819 0.01331 -0.00924
Tl1 0.00063 -0.00094 -0.00225
Tl2 -0.00104 0.00122 -0.00143
Tl3 0.00090 0.00484 0.00063
Tl4 0.01947 -0.02433 0.00818
Tl5 -0.00017 0.00075 0.00108
K1 -0.00004 -0.00033 -0.00028
K2 -0.00010 0.00104 0.00068
K3 -0.00415 -0.00168 0.00156
K4 0.00162 0.00188 -0.00042
K5 -0.00179 0.00327 -0.00143

Tl4 moved by 0.00006 -0.01500 -0.00002; energy -218873.534547
Rb1 -0.00072 0.00128 -0.00037
Rb2 -0.00096 -0.00222 0.00452
Rb3 -0.00073 -0.00158 0.00112
Rb4 0.00046 -0.00049 -0.00228
Rb5 0.00126 0.00046 -0.00121
Rb6 0.00062 0.00026 0.00001
Cs1 -0.00119 0.00336 -0.00016
Cs2 -0.00051 -0.00055 -0.00046
Cs3 0.00001 -0.00216 0.00048
Cs4 0.00066 0.00050 -0.00105
Cs5 -0.00014 -0.00123 -0.00025
Cl1 -0.00084 0.00013 0.00027
Cl2 -0.00026 -0.00008 0.00044
Cl3 -0.00099 -0.00046 0.00076
Cl4 0.00012 -0.00008 0.00111
Cl5 -0.00020 -0.00071 0.00049
Cl6 -0.00051 -0.00089 -0.00174
Cl7 -0.00056 0.00029 -0.00083
Cl8 0.00146 0.00023 -0.00012
Cl9 -0.00082 -0.00107 0.00062
Cl10 0.00029 -0.00003 0.00035
Cl11 0.00007 -0.00005 0.00037
Cl12 0.00084 -0.00165 -0.00012
Cl13 -0.00028 0.00086 0.00149
Cl14 0.00007 0.00041 0.00011
Cl15 -0.00028 -0.00111 -0.00047
Cl16 -0.00159 0.00288 0.00278
Cl17 -0.00079 0.00074 -0.00114
Cl18 -0.00072 0.00118 -0.00004
Au1 0.00040 0.00018 -0.00011
Au2 0.00087 0.00056 -0.00041
Au3 -0.00001 0.00035 0.00002
Au4 -0.00018 -0.00077 -0.00033
Au5 0.00026 0.00110 -0.00037
Au6 -0.00084 -0.00007 0.00018
F1 0.00095 0.00412 0.00171
F2 -0.00022 -0.00021 -0.00056
F3 -0.00013 -0.00114 0.00020
F4 0.00021 0.00271 -0.00126
F5 0.00047 0.00062 -0.00010
F6 -0.00009 0.00176 -0.00205
F7 0.00014 -0.00531 0.00120
F8 -0.00115 0.00163 0.00125
F9 0.01884 -0.01441 0.01054
Tl1 0.00063 -0.00162 -0.00189
Tl2 -0.00008 0.00010 0.00040
Tl3 0.00027 -0.00634 -0.00177
Tl4 -0.02061 0.02483 -0.01100
Tl5 0.00035 -0.00091 -0.00007
K1 -0.00025 -0.00020 0.00106
K2 0.00041 0.00032 0.00008
K3 0.00343 -0.00101 -0.00262
K4 0.00091 -0.00229 -0.00018
K5 0.00170 -0.00219 0.00138

Tl4 moved by -0.00527 -0.00657 0.01242; energy -218873.534330
Rb1 -0.00517 0.00005 -0.00136
Rb2 -0.00036 -0.00763 0.00468
Rb3 -0.00030 -0.00230 0.00111
Rb4 -0.00015 0.00114 0.00038
Rb5 0.00100 0.00038 -0.00160
Rb6 0.00058 -0.00003 0.00006
Cs1 0.00127 0.00246 -0.00052
Cs2 -0.00009 -0.00029 -0.00027
Cs3 0.00000 -0.00083 -0.00003
Cs4 0.00102 0.00223 0.00510
Cs5 -0.00052 -0.00114 -0.00044
Cl1 -0.00008 0.00054 0.00080
Cl2 -0.00012 -0.00004 -0.00025
Cl3 -0.00224 -0.00227 0.00244
Cl4 -0.00003 -0.00034 0.00063
Cl5 0.00020 -0.00023 -0.00021
Cl6 0.00121 0.00156 0.00264
Cl7 -0.00068 0.00039 -0.00054
Cl8 0.00085 0.00194 0.00111
Cl9 -0.00048 -0.00116 0.00029
Cl10 0.00162 0.00125 -0.00063
Cl11 -0.00033 -0.00018 -0.00062
Cl12 0.00111 -0.00135 -0.00029
Cl13 0.00026 -0.00018 0.00027
Cl14 0.00031 0.00109 -0.00025
Cl15 0.00058 -0.00085 0.00010
Cl16 -0.00150 0.00258 0.00274
Cl17 -0.00069 0.00095 -0.00096
Cl18 -0.00067 0.00084 -0.00078
Au1 -0.00030 0.00009 0.00085
Au2 0.00095 0.00050 0.00001
Au3 0.00040 -0.00104 0.00052
Au4 -0.00133 -0.00183 -0.00004
Au5 -0.00053 0.00069 -0.00048
Au6 -0.00073 0.00027 0.00027
F1 -0.00032 0.00100 -0.00009
F2 -0.00007 -0.00052 -0.00054
F3 0.00005 -0.00067 0.00009
F4 -0.00015 0.00075 0.00122
F5 0.00063 0.00045 0.00001
F6 -0.00044 0.00225 -0.00217
F7 -0.02581 -0.00244 0.02499
F8 0.00017 0.00037 0.00178
F9 0.00616 -0.00712 0.01089
Tl1 0.00058 -0.00142 -0.00147
Tl2 -0.00053 -0.00012 0.00071
Tl3 0.00167 -0.00101 -0.00258
Tl4 0.02374 0.01209 -0.04723
Tl5 0.00023 -0.00021 0.00103
K1 -0.00007 -0.00082 0.00186
K2 -0.00003 0.00071 0.00041
K3 -0.00336 0.00194 -0.00351
K4 0.00113 -0.00083 -0.00046
K5 0.00137 -0.00166 0.00028

Tl4 moved by 0.00527 0.00657 -0.01242; energy -218873.534347
Rb1 0.00437 -0.00010 0.00104
Rb2 0.00226 0.00810 -0.00475
Rb3 -0.00002 0.00160 -0.00169
Rb4 -0.00020 -0.00199 -0.00092
Rb5 0.00124 0.00109 -0.00103
Rb6 0.00013 0.00047 -0.00140
Cs1 -0.00113 -0.00173 0.00201
Cs2 -0.00007 -0.00047 0.00041
Cs3 -0.00063 0.00079 0.00029
Cs4 0.00031 -0.00261 -0.00564
Cs5 0.00018 -0.00053 -0.00039
Cl1 0.00052 0.00060 0.00039
Cl2 -0.00008 0.00003 0.00035
Cl3 0.00152 0.00137 -0.00232
Cl4 0.00016 -0.00021 0.00080
Cl5 -0.00080 -0.00107 0.00193
Cl6 -0.00056 -0.00187 -0.00258
Cl7 0.00021 -0.00003 -0.00035
Cl8 -0.00042 -0.00186 -0.00125
Cl9 -0.00081 -0.00066 0.00008
Cl10 -0.00113 -0.00038 0.00095
Cl11 0.00022 0.00065 0.00086
Cl12 0.00007 -0.00009 -0.00044
Cl13 0.00004 0.00113 0.00025
Cl14 -0.00041 -0.00062 0.00119
Cl15 -0.00095 -0.00081 -0.00095
Cl16 -0.00186 0.00290 0.00255
Cl17 -0.00156 -0.00079 -0.00044
Cl18 -0.00086 0.00090 0.00041
Au1 0.00029 -0.00001 0.00037
Au2 0.00091 0.00028 -0.00012
Au3 0.00030 0.00126 -0.00008
Au4 0.00094 0.00083 -0.00093
Au5 0.00107 0.00145 -0.00042
Au6 -0.00075 -0.00015 0.00034
F1 -0.00054 0.00043 0.00015
F2 0.00014 -0.00190 0.00044
F3 0.00008 -0.00174 0.00102
F4 0.00031 -0.00009 -0.00104
F5 0.00023 -0.00030 -0.00040
F6 0.00090 -0.00054 0.00166
F7 0.02601 0.00216 -0.02652
F8 0.00061 0.00062 0.00078
F9 -0.00610 0.00610 -0.01012
Tl1 0.00068 -0.00114 -0.00268
Tl2 -0.00058 0.00144 -0.00175
Tl3 -0.00052 -0.00041 0.00147
Tl4 -0.02641 -0.01150 0.04717
Tl5 -0.00006 0.00006 0.00000
K1 -0.00021 0.00029 -0.00107
K2 0.00034 0.00064 0.00035
K3 0.00268 -0.00470 0.00249
K4 0.00138 0.00039 -0.00014
K5 -0.00147 0.00274 -0.00034

Tl5 moved by 0.01500 -0.00001 0.00000; energy -218873.534484
Rb1 -0.00032 0.00010 -0.00020
Rb2 -0.00121 -0.00070 0.00026
Rb3 -0.00014 -0.00060 -0.00089
Rb4 0.00045 0.00017 -0.00233
Rb5 0.00288 0.00051 -0.00094
Rb6 0.00216 0.00137 -0.00002
Cs1 0.00075 0.00030 0.00130
Cs2 0.00397 -0.00213 -0.00073
Cs3 0.00051 0.00073 -0.00254
Cs4 -0.00041 0.00052 0.00005
Cs5 0.00019 -0.00077 -0.00024
Cl1 0.00028 0.00020 0.00017
Cl2 0.00457 -0.00256 0.00088
Cl3 0.00013 -0.00042 0.00008
Cl4 -0.00019 -0.00044 0.00082
Cl5 -0.00038 -0.00026 0.00098
Cl6 0.00039 -0.00043 -0.00013
Cl7 0.00037 -0.00106 -0.00078
Cl8 0.00022 0.00057 0.00056
Cl9 -0.00128 -0.00092 0.00002
Cl10 0.00134 0.00094 -0.00003
Cl11 -0.00226 0.00002 0.00047
Cl12 0.00115 -0.00061 -0.00071
Cl13 0.00923 0.01088 -0.00022
Cl14 0.00050 0.00036 0.00023
Cl15 -0.00045 -0.00062 -0.00077
Cl16 -0.00217 0.00302 0.00207
Cl17 0.00309 0.00068 0.00151
Cl18 -0.00056 0.00087 0.00041
Au1 -0.00184 -0.00026 0.00242
Au2 0.00104 0.00044 -0.00002
Au3 0.00037 0.00134 0.00049
Au4 -0.00080 -0.00132 -0.00041
Au5 0.00041 0.00072 -0.00014
Au6 -0.00072 -0.00022 0.00036
F1 0.01209 -0.00354 -0.00958
F2 -0.00019 -0.00112 -0.00049
F3 -0.00138 -0.00091 0.00064
F4 0.00070 0.00051 0.00076
F5 -0.00149 -0.00029 -0.00010
F6 -0.00034 0.00118 -0.00005
F7 -0.00069 0.00024 -0.00024
F8 0.00123 -0.00061 0.00016
F9 0.00005 -0.00042 0.00061
Tl1 0.00104 -0.00168 -0.00182
Tl2 -0.00008 0.00053 -0.00039
Tl3 -0.00382 -0.00492 -0.00232
Tl4 -0.00041 0.00007 -0.00120
Tl5 -0.03372 0.00053 0.01026
K1 0.00254 -0.00208 -0.00123
K2 0.00354 0.00224 0.00194
K3 -0.00063 -0.00125 0.00003
K4 0.00047 0.00039 0.00109
K5 -0.00014 0.00071 -0.00009

Tl5 moved by -0.01500 0.00001 0.00000; energy -218873.534482
Rb1 -0.00044 -0.00017 -0.00010
Rb2 0.00305 0.00105 -0.00027
Rb3 -0.00019 -0.00007 0.00031
Rb4 -0.00080 -0.00102 0.00181
Rb5 -0.00063 0.00095 -0.00170
Rb6 -0.00145 -0.00095 -0.00133
Cs1 -0.00057 0.00044 0.00021
Cs2 -0.00416 0.00139 0.00089
Cs3 -0.00114 -0.00076 0.00281
Cs4 0.00175 -0.00088 -0.00053
Cs5 -0.00052 -0.00089 -0.00058
Cl1 0.00014 0.00095 0.00102
Cl2 -0.00494 0.00271 -0.00096
Cl3 -0.00089 -0.00059 0.00003
Cl4 0.00033 -0.00011 0.00060
Cl5 -0.00021 -0.00105 0.00075
Cl6 0.00028 0.00016 0.00023
Cl7 -0.00088 0.00140 -0.00008
Cl8 0.00020 -0.00049 -0.00072
Cl9 -0.00001 -0.00090 0.00035
Cl10 -0.00083 -0.00006 0.00030
Cl11 0.00215 0.00045 -0.00023
Cl12 0.00005 -0.00083 -0.00003
Cl13 -0.00878 -0.00949 0.00073
Cl14 -0.00061 0.00010 0.00071
Cl15 0.00009 -0.00104 -0.00007
Cl16 -0.00120 0.00246 0.00322
Cl17 -0.00506 -0.00060 -0.00269
Cl18 -0.00097 0.00087 -0.00079
Au1 0.00184 0.00034 -0.00119
Au2 0.00083 0.00034 -0.00009
Au3 0.00033 -0.00115 -0.00005
Au4 0.00042 0.00033 -0.00057
Au5 0.00012 0.00142 -0.00076
Au6 -0.00075 0.00035 0.00026
F1 -0.01313 0.00533 0.01024
F2 0.00025 -0.00130 0.00039
F3 0.00151 -0.00150 0.00048
F4 -0.00053 0.00014 -0.00059
F5 0.00235 0.00044 -0.00029
F6 0.00081 0.00053 -0.00045
F7 -0.00120 -0.00038 0.00077
F8 -0.00044 0.00160 0.00239
F9 -0.00013 -0.00060 0.00025
Tl1 0.00023 -0.00088 -0.00233
Tl2 -0.00104 0.00079 -0.00065
Tl3 0.00497 0.00345 0.00117
Tl4 -0.00006 0.00058 -0.00113
Tl5 0.03386 -0.00151 -0.00984
K1 -0.00280 0.00152 0.00199
K2 -0.00321 -0.00085 -0.00116
K3 -0.00006 -0.00149 -0.00110
K4 0.00204 -0.00081 -0.00169
K5 0.00004 0.00035 0.00003

Tl5 moved by -0.00006 0.01500 0.00002; energy -218873.534329
Rb1 -0.00026 -0.00005 0.00030
Rb2 0.00039 0.00750 -0.00387
Rb3 -0.00075 0.00042 0.00066
Rb4 0.00097 -0.00070 -0.00248
Rb5 0.00061 0.00056 -0.00194
Rb6 0.00163 -0.00030 0.00008
Cs1 -0.00005 0.00029 0.00037
Cs2 -0.00248 -0.00016 0.00041
Cs3 -0.00076 -0.00143 0.00047
Cs4 -0.00014 0.00321 -0.00009
Cs5 -0.00006 -0.00058 0.00026
Cl1 -0.00036 0.00081 -0.00005
Cl2 -0.00460 0.00466 -0.00276
Cl3 -0.00079 -0.00070 0.00140
Cl4 -0.00019 -0.00063 0.00072
Cl5 0.00004 -0.00160 0.00090
Cl6 0.00059 -0.00133 -0.00017
Cl7 -0.00124 -0.00111 0.00019
Cl8 0.00151 -0.00044 -0.00133
Cl9 -0.00083 -0.00135 0.00005
Cl10 -0.00012 0.00009 -0.00039
Cl11 -0.00037 0.00125 0.00036
Cl12 0.00045 -0.00067 0.00025
Cl13 0.01267 0.02704 0.00019
Cl14 -0.00028 -0.00050 0.00039
Cl15 -0.00009 -0.00111 -0.00010
Cl16 -0.00133 0.00268 0.00302
Cl17 0.00129 0.00157 0.00099
Cl18 -0.00055 0.00039 0.00014
Au1 0.00068 0.00013 -0.00054
Au2 0.00105 0.00057 -0.00012
Au3 0.00018 0.00171 0.00040
Au4 0.00089 0.00026 -0.00063
Au5 0.00009 0.00134 -0.00082
Au6 -0.00109 0.00004 0.00015
F1 -0.00934 0.01323 0.01375
F2 -0.00008 -0.00142 -0.00003
F3 0.00027 -0.00198 0.00021
F4 0.00000 0.00157 -0.00193
F5 0.00082 0.00106 -0.00064
F6 0.00052 0.00049 -0.00066
F7 -0.00088 -0.00195 0.00014
F8 -0.00073 0.00091 0.00002
F9 0.00011 -0.00111 0.00000
Tl1 0.00075 -0.00069 -0.00218
Tl2 -0.00062 0.00160 -0.00018
Tl3 0.00045 0.00225 0.00595
Tl4 -0.00072 0.00115 -0.00109
Tl5 0.00095 -0.05444 -0.01278
K1 -0.00245 -0.00017 0.00122
K2 0.00206 -0.00128 0.00174
K3 0.00014 -0.00039 0.00002
K4 0.00184 -0.00141 -0.00085
K5 0.00024 0.00073 0.00082

Tl5 moved by 0.00006 -0.01500 -0.00002; energy -218873.534339
Rb1 -0.00051 -0.00002 -0.00060
Rb2 0.00149 -0.00735 0.00400
Rb3 0.00044 -0.00110 -0.00125
Rb4 -0.00132 -0.00016 0.00195
Rb5 0.00162 0.00091 -0.00070
Rb6 -0.00091 0.00075 -0.00141
Cs1 0.00024 0.00046 0.00115
Cs2 0.00233 -0.00062 -0.00027
Cs3 0.00014 0.00141 -0.00023
Cs4 0.00147 -0.00355 -0.00039
Cs5 -0.00027 -0.00109 -0.00109
Cl1 0.00079 0.00033 0.00125
Cl2 0.00429 -0.00461 0.00272
Cl3 0.00003 -0.00031 -0.00130
Cl4 0.00032 0.00009 0.00070
Cl5 -0.00063 0.00030 0.00082
Cl6 0.00008 0.00106 0.00026
Cl7 0.00078 0.00144 -0.00108
Cl8 -0.00108 0.00052 0.00118
Cl9 -0.00046 -0.00046 0.00033
Cl10 0.00063 0.00078 0.00067
Cl11 0.00026 -0.00077 -0.00013
Cl12 0.00075 -0.00077 -0.00100
Cl13 -0.01144 -0.02463 0.00026
Cl14 0.00017 0.00096 0.00055
Cl15 -0.00027 -0.00056 -0.00074
Cl16 -0.00204 0.00280 0.00227
Cl17 -0.00353 -0.00144 -0.00240
Cl18 -0.00098 0.00135 -0.00051
Au1 -0.00071 -0.00005 0.00177
Au2 0.00082 0.00020 0.00001
Au3 0.00052 -0.00151 0.00004
Au4 -0.00128 -0.00126 -0.00036
Au5 0.00045 0.00080 -0.00007
Au6 -0.00039 0.00008 0.00046
F1 0.00817 -0.01161 -0.01311
F2 0.00015 -0.00099 -0.00007
F3 -0.00013 -0.00044 0.00090
F4 0.00017 -0.00090 0.00210
F5 0.00004 -0.00090 0.00026
F6 -0.00005 0.00120 0.00015
F7 -0.00102 0.00183 0.00039
F8 0.00151 0.00009 0.00253
F9 -0.00019 0.00008 0.00086
Tl1 0.00051 -0.00187 -0.00197
Tl2 -0.00049 -0.00028 -0.00086
Tl3 0.00066 -0.00375 -0.00705
Tl4 0.00025 -0.00051 -0.00123
Tl5 -0.00129 0.05283 0.01335
K1 0.00217 -0.00035 -0.00043
K2 -0.00175 0.00263 -0.00098
K3 -0.00083 -0.00235 -0.00109
K4 0.00067 0.00098 0.00024
K5 -0.00034 0.00033 -0.00087

Tl5 moved by -0.00527 -0.00657 0.01242; energy -218873.534451
Rb1 -0.00057 0.00029 0.00057
Rb2 0.00196 -0.00561 0.00125
Rb3 -0.00051 0.00002 0.00041
Rb4 -0.00189 -0.00137 0.00205
Rb5 0.00105 0.00039 -0.00076
Rb6 0.00030 0.00066 -0.00174
Cs1 0.00072 0.00047 0.00143
Cs2 -0.00258 0.00104 -0.00132
Cs3 -0.00256 -0.00108 0.00420
Cs4 0.00148 -0.00186 -0.00120
Cs5 -0.00026 -0.00066 0.00002
Cl1 -0.00017 0.00017 0.00027
Cl2 0.00221 -0.00253 0.00220
Cl3 -0.00040 0.00051 -0.00143
Cl4 0.00024 0.00005 0.00055
Cl5 -0.00024 -0.00044 0.00120
Cl6 0.00026 0.00041 0.00027
Cl7 -0.00055 0.00144 0.00024
Cl8 0.00077 -0.00072 -0.00088
Cl9 -0.00023 -0.00091 0.00040
Cl10 -0.00138 -0.00062 0.00156
Cl11 0.00090 0.00002 0.00048
Cl12 0.00096 -0.00028 -0.00156
Cl13 -0.00839 -0.01364 0.00362
Cl14 -0.00052 0.00014 0.00097
Cl15 -0.00026 -0.00067 -0.00064
Cl16 -0.00235 0.00313 0.00211
Cl17 -0.00160 -0.00054 0.00209
Cl18 -0.00053 0.00136 -0.00084
Au1 -0.00043 -0.00046 0.00229
Au2 0.00079 0.00026 -0.00013
Au3 0.00045 -0.00147 0.00009
Au4 0.00101 0.00109 -0.00056
Au5 0.00028 0.00084 -0.00048
Au6 -0.00053 -0.00033 0.00044
F1 -0.01183 0.00449 0.01612
F2 -0.00027 -0.00098 -0.00063
F3 0.00039 -0.00085 0.00123
F4 -0.00008 -0.00061 -0.00111
F5 0.00127 -0.00028 -0.00034
F6 0.00038 0.00058 -0.00021
F7 -0.00097 0.00034 0.00047
F8 -0.00079 0.00020 0.00163
F9 -0.00038 -0.00104 -0.00009
Tl1 0.00091 -0.00168 -0.00196
Tl2 -0.00069 0.00034 -0.00096
Tl3 0.00457 0.00636 0.00203
Tl4 -0.00050 0.00052 -0.00065
Tl5 0.01996 0.01167 -0.03189
K1 -0.00123 0.00084 -0.00054
K2 -0.00104 0.00182 -0.00139
K3 0.00014 -0.00134 -0.00086
K4 0.00242 -0.00018 0.00148
K5 0.00030 0.00073 0.00046

Tl5 moved by 0.00527 0.00657 -0.01242; energy -218873.534440
Rb1 -0.00021 -0.00037 -0.00087
Rb2 -0.00006 0.00583 -0.00123
Rb3 0.00019 -0.00069 -0.00099
Rb4 0.00155 0.00053 -0.00258
Rb5 0.00117 0.00108 -0.00188
Rb6 0.00043 -0.00022 0.00041
Cs1 -0.00054 0.00028 0.00007
Cs2 0.00241 -0.00179 0.00146
Cs3 0.00191 0.00105 -0.00390
Cs4 -0.00015 0.00152 0.00072
Cs5 -0.00007 -0.00100 -0.00084
Cl1 0.00060 0.00098 0.00092
Cl2 -0.00250 0.00257 -0.00216
Cl3 -0.00036 -0.00151 0.00154
Cl4 -0.00010 -0.00059 0.00086
Cl5 -0.00035 -0.00087 0.00052
Cl6 0.00041 -0.00068 -0.00017
Cl7 0.00003 -0.00112 -0.00110
Cl8 -0.00034 0.00080 0.00071
Cl9 -0.00105 -0.00091 -0.00003
Cl10 0.00193 0.00149 -0.00134
Cl11 -0.00101 0.00046 -0.00025
Cl12 0.00024 -0.00116 0.00082
Cl13 0.00904 0.01525 -0.00302
Cl14 0.00041 0.00033 -0.00003
Cl15 -0.00010 -0.00100 -0.00019
Cl16 -0.00101 0.00235 0.00319
Cl17 -0.00059 0.00069 -0.00343
Cl18 -0.00100 0.00038 0.00046
Au1 0.00041 0.00055 -0.00107
Au2 0.00107 0.00051 0.00003
Au3 0.00025 0.00166 0.00035
Au4 -0.00140 -0.00212 -0.00043
Au5 0.00025 0.00130 -0.00043
Au6 -0.00095 0.00046 0.00017
F1 0.01041 -0.00236 -0.01522
F2 0.00033 -0.00143 0.00052
F3 -0.00025 -0.00157 -0.00012
F4 0.00025 0.00126 0.00127
F5 -0.00040 0.00044 -0.00004
F6 0.00009 0.00111 -0.00030
F7 -0.00092 -0.00048 0.00007
F8 0.00156 0.00080 0.00094
F9 0.00029 0.00002 0.00095
Tl1 0.00035 -0.00088 -0.00219
Tl2 -0.00043 0.00099 -0.00008
Tl3 -0.00341 -0.00779 -0.00316
Tl4 0.00003 0.00012 -0.00168
Tl5 -0.01955 -0.01307 0.03199
K1 0.00092 -0.00138 0.00133
K2 0.00133 -0.00048 0.00216
K3 -0.00082 -0.00140 -0.00021
K4 0.00011 -0.00025 -0.00208
K5 -0.00040 0.00033 -0.00052

K1 moved by 0.01500 -0.00001 0.00000; energy -218873.534376
Rb1 -0.00005 -0.00017 0.00056
Rb2 0.00205 0.00109 -0.00112
Rb3 -0.00184 0.00057 0.00036
Rb4 -0.00108 -0.00102 -0.00016
Rb5 0.00085 0.00081 0.00139
Rb6 0.00762 0.00046 -0.00230
Cs1 0.00053 0.00088 -0.00009
Cs2 0.00070 -0.00003 0.00052
Cs3 -0.00005 0.00016 0.00014
Cs4 0.00094 -0.00009 -0.00036
Cs5 0.00002 -0.00067 -0.00016
Cl1 -0.00088 0.00071 0.00087
Cl2 -0.00103 0.00019 -0.00022
Cl3 -0.00037 -0.00062 0.00045
Cl4 0.00035 -0.00008 0.00110
Cl5 0.00187 0.00092 0.00133
Cl6 0.00003 0.00014 -0.00014
Cl7 -0.00102 0.00014 -0.00071
Cl8 0.00014 -0.00014 -0.00051
Cl9 -0.00052 -0.00084 -0.00013
Cl10 0.00412 -0.00109 0.00502
Cl11 0.00535 0.00571 -0.00045
Cl12 0.00058 -0.00048 -0.00062
Cl13 0.00044 0.00165 0.00036
Cl14 -0.00120 -0.00032 0.00079
Cl15 0.00011 -0.00073 -0.00031
Cl16 -0.00177 0.00278 0.00270
Cl17 0.00165 -0.00061 -0.00452
Cl18 -0.00084 0.00080 -0.00028
Au1 0.00012 -0.00017 0.00060
Au2 0.00082 0.00037 -0.00003
Au3 0.00036 -0.00008 0.00020
Au4 0.00138 0.00054 -0.00091
Au5 -0.00067 0.00106 -0.00154
Au6 -0.00062 -0.00001 0.00042
F1 -0.00144 0.00185 0.00167
F2 -0.00023 -0.00096 0.00024
F3 0.01823 -0.00431 0.01141
F4 0.00029 0.00033 0.00034
F5 0.00050 -0.00049 -0.00092
F6 0.00708 -0.00235 -0.00497
F7 -0.00074 -0.00025 0.00042
F8 0.00054 0.00078 0.00162
F9 0.00034 -0.00067 0.00147
Tl1 0.00118 -0.00147 -0.00246
Tl2 0.00191 -0.00894 0.00093
Tl3 0.00043 -0.00108 -0.00105
Tl4 -0.00071 0.00043 -0.00122
Tl5 0.00275 -0.00236 -0.00086
K1 -0.04810 0.00914 -0.00639
K2 -0.00126 0.00050 0.00066
K3 -0.00044 -0.00142 -0.00076
K4 0.00130 -0.00046 -0.00096
K5 0.00030 -0.00009 -0.00145

K1 moved by -0.01500 0.00001 0.00000; energy -218873.534386
Rb1 -0.00072 0.00010 -0.00086
Rb2 -0.00019 -0.00079 0.00114
Rb3 0.00153 -0.00123 -0.00093
Rb4 0.00073 0.00016 -0.00035
Rb5 0.00138 0.00066 -0.00402
Rb6 -0.00681 -0.00001 0.00094
Cs1 -0.00035 -0.00013 0.00160
Cs2 -0.00087 -0.00072 -0.00038
Cs3 -0.00058 -0.00020 0.00013
Cs4 0.00039 -0.00025 -0.00012
Cs5 -0.00035 -0.00100 -0.00067
Cl1 0.00131 0.00043 0.00034
Cl2 0.00084 -0.00020 0.00031
Cl3 -0.00040 -0.00039 -0.00034
Cl4 -0.00021 -0.00046 0.00032
Cl5 -0.00247 -0.00229 0.00040
Cl6 0.00064 -0.00041 0.00023
Cl7 0.00055 0.00022 -0.00019
Cl8 0.00029 0.00022 0.00035
Cl9 -0.00076 -0.00098 0.00050
Cl10 -0.00384 0.00201 -0.00500
Cl11 -0.00535 -0.00499 0.00066
Cl12 0.00062 -0.00097 -0.00012
Cl13 -0.00015 -0.00071 0.00016
Cl14 0.00109 0.00080 0.00015
Cl15 -0.00047 -0.00093 -0.00052
Cl16 -0.00160 0.00270 0.00260
Cl17 -0.00391 0.00080 0.00324
Cl18 -0.00069 0.00094 -0.00010
Au1 -0.00013 0.00025 0.00063
Au2 0.00105 0.00040 -0.00008
Au3 0.00034 0.00028 0.00024
Au4 -0.00178 -0.00153 -0.00007
Au5 0.00120 0.00110 0.00063
Au6 -0.00085 0.00013 0.00019
F1 0.00060 -0.00041 -0.00163
F2 0.00030 -0.00145 -0.00034
F3 -0.01704 0.00136 -0.00948
F4 -0.00012 0.00033 -0.00018
F5 0.00037 0.00064 0.00054
F6 -0.00639 0.00372 0.00422
F7 -0.00115 0.00011 0.00011
F8 0.00023 0.00022 0.00094
F9 -0.00042 -0.00035 -0.00061
Tl1 0.00007 -0.00109 -0.00169
Tl2 -0.00303 0.01019 -0.00198
Tl3 0.00072 -0.00037 -0.00006
Tl4 0.00025 0.00022 -0.00110
Tl5 -0.00259 0.00224 0.00191
K1 0.04662 -0.00900 0.00679
K2 0.00156 0.00083 0.00008
K3 -0.00024 -0.00132 -0.00031
K4 0.00122 0.00003 0.00035
K5 -0.00041 0.00115 0.00140

K1 moved by -0.00006 0.01500 0.00002; energy -218873.534449
Rb1 -0.00060 0.00008 -0.00046
Rb2 0.00155 -0.00056 -0.00075
Rb3 0.00114 0.00138 0.00342
Rb4 -0.00094 0.00170 -0.00171
Rb5 0.00121 -0.00063 -0.00166
Rb6 0.00035 -0.00204 -0.00068
Cs1 0.00086 0.00027 -0.00049
Cs2 0.00052 0.00020 0.00077
Cs3 -0.00031 0.00006 0.00040
Cs4 0.00097 0.00068 -0.00023
Cs5 -0.00024 -0.00067 -0.00001
Cl1 0.00022 0.00079 0.00069
Cl2 -0.00023 -0.00018 0.00047
Cl3 -0.00033 -0.00055 0.00050
Cl4 0.00005 -0.00107 0.00054
Cl5 0.00178 0.00358 0.00132
Cl6 0.00060 -0.00050 0.00030
Cl7 -0.00001 0.00065 -0.00041
Cl8 0.00009 0.00003 -0.00059
Cl9 -0.00057 -0.00165 0.00031
Cl10 -0.00016 0.00171 -0.00096
Cl11 0.00515 0.01052 -0.00081
Cl12 0.00073 -0.00076 -0.00005
Cl13 0.00144 -0.00075 -0.00027
Cl14 0.00007 0.00058 0.00023
Cl15 0.00014 -0.00093 0.00061
Cl16 -0.00178 0.00255 0.00249
Cl17 -0.00145 0.00187 0.00065
Cl18 -0.00097 0.00047 -0.00031
Au1 0.00009 0.00013 0.00033
Au2 0.00093 0.00082 -0.00017
Au3 0.00036 0.00007 0.00019
Au4 -0.00063 -0.00114 0.00018
Au5 -0.00041 0.00212 -0.00267
Au6 -0.00054 0.00020 0.00033
F1 -0.00029 0.00025 -0.00084
F2 0.00032 -0.00155 -0.00028
F3 -0.00664 0.00309 -0.00371
F4 0.00033 0.00010 -0.00090
F5 -0.00007 0.00022 -0.00121
F6 -0.00363 0.00754 0.00506
F7 -0.00177 -0.00032 0.00096
F8 0.00070 0.00004 0.00052
F9 -0.00005 0.00006 0.00064
Tl1 0.00031 -0.00072 -0.00179
Tl2 -0.00598 0.00767 -0.00313
Tl3 0.00048 -0.00055 0.00023
Tl4 -0.00008 0.00025 -0.00180
Tl5 -0.00173 0.00000 0.00114
K1 0.00864 -0.03803 -0.00027
K2 0.00006 0.00311 0.00326
K3 -0.00017 -0.00085 -0.00080
K4 0.00113 0.00006 0.00023
K5 -0.00068 0.00060 0.00120

K1 moved by 0.00006 -0.01500 -0.00002; energy -218873.534456
Rb1 -0.00016 -0.00015 0.00016
Rb2 0.00031 0.00088 0.00075
Rb3 -0.00147 -0.00206 -0.00403
Rb4 0.00058 -0.00254 0.00117
Rb5 0.00102 0.00210 -0.00101
Rb6 0.00034 0.00247 -0.00065
Cs1 -0.00068 0.00048 0.00200
Cs2 -0.00068 -0.00096 -0.00063
Cs3 -0.00032 -0.00010 -0.00014
Cs4 0.00036 -0.00103 -0.00025
Cs5 -0.00009 -0.00100 -0.00080
Cl1 0.00020 0.00036 0.00050
Cl2 0.00003 0.00018 -0.00039
Cl3 -0.00043 -0.00046 -0.00038
Cl4 0.00008 0.00052 0.00088
Cl5 -0.00255 -0.00524 0.00045
Cl6 0.00007 0.00022 -0.00021
Cl7 -0.00046 -0.00030 -0.00048
Cl8 0.00034 0.00005 0.00044
Cl9 -0.00072 -0.00017 0.00006
Cl10 0.00068 -0.00085 0.00127
Cl11 -0.00482 -0.00941 0.00096
Cl12 0.00047 -0.00068 -0.00070
Cl13 -0.00111 0.00169 0.00078
Cl14 -0.00018 -0.00012 0.00072
Cl15 -0.00051 -0.00073 -0.00145
Cl16 -0.00159 0.00292 0.00281
Cl17 -0.00080 -0.00171 -0.00205
Cl18 -0.00057 0.00127 -0.00006
Au1 -0.00010 -0.00005 0.00090
Au2 0.00094 -0.00005 0.00006
Au3 0.00034 0.00014 0.00025
Au4 0.00025 0.00015 -0.00115
Au5 0.00094 -0.00001 0.00179
Au6 -0.00094 -0.00008 0.00029
F1 -0.00057 0.00120 0.00092
F2 -0.00025 -0.00086 0.00018
F3 0.00691 -0.00547 0.00489
F4 -0.00017 0.00056 0.00107
F5 0.00093 -0.00006 0.00082
F6 0.00449 -0.00617 -0.00591
F7 -0.00012 0.00017 -0.00042
F8 0.00008 0.00095 0.00203
F9 -0.00004 -0.00108 0.00022
Tl1 0.00095 -0.00182 -0.00237
Tl2 0.00495 -0.00638 0.00211
Tl3 0.00066 -0.00091 -0.00134
Tl4 -0.00038 0.00039 -0.00052
Tl5 0.00190 -0.00018 -0.00011
K1 -0.00978 0.03761 0.00135
K2 0.00025 -0.00175 -0.00246
K3 -0.00052 -0.00190 -0.00027
K4 0.00139 -0.00049 -0.00083
K5 0.00058 0.00047 -0.00126

K1 moved by -0.00527 -0.00657 0.01242; energy -218873.534509
Rb1 -0.00004 -0.00024 0.00026
Rb2 -0.00081 -0.00074 0.00098
Rb3 0.00084 0.00160 -0.00014
Rb4 0.00064 -0.00217 0.00038
Rb5 0.00286 0.00102 0.00064
Rb6 -0.00303 0.00102 -0.00165
Cs1 -0.00102 -0.00049 0.00208
Cs2 -0.00039 -0.00049 -0.00052
Cs3 -0.00033 0.00013 0.00033
Cs4 0.00028 -0.00057 -0.00023
Cs5 -0.00012 -0.00057 -0.00018
Cl1 0.00065 0.00052 0.00011
Cl2 0.00051 -0.00010 0.00030
Cl3 -0.00015 0.00001 -0.00074
Cl4 0.00010 -0.00002 0.00092
Cl5 -0.00217 -0.00360 0.00154
Cl6 0.00030 -0.00011 -0.00011
Cl7 -0.00020 0.00016 -0.00028
Cl8 0.00017 -0.00009 -0.00031
Cl9 -0.00086 -0.00062 0.00026
Cl10 0.00202 -0.00104 0.00389
Cl11 -0.00446 -0.00651 0.00250
Cl12 0.00040 -0.00053 -0.00070
Cl13 -0.00033 0.00026 0.00076
Cl14 -0.00009 -0.00023 0.00086
Cl15 -0.00046 -0.00042 -0.00118
Cl16 -0.00176 0.00284 0.00229
Cl17 -0.00440 0.00104 0.00946
Cl18 -0.00081 0.00095 -0.00011
Au1 0.00005 -0.00008 0.00078
Au2 0.00099 0.00015 -0.00026
Au3 0.00035 -0.00001 0.00015
Au4 0.00041 0.00050 -0.00128
Au5 0.00049 -0.00057 0.00123
Au6 -0.00063 0.00004 0.00037
F1 -0.00011 0.00020 -0.00035
F2 0.00014 -0.00158 -0.00011
F3 0.00479 -0.00318 0.00675
F4 0.00023 -0.00005 -0.00036
F5 -0.00008 -0.00064 -0.00009
F6 -0.00238 0.00066 0.00581
F7 -0.00002 0.00041 -0.00078
F8 0.00052 0.00002 0.00089
F9 0.00009 -0.00031 -0.00168
Tl1 0.00062 -0.00130 -0.00219
Tl2 0.00086 -0.00042 -0.00372
Tl3 0.00040 -0.00035 -0.00021
Tl4 -0.00008 -0.00024 0.00032
Tl5 -0.00139 0.00138 -0.00042
K1 0.00709 0.01233 -0.02777
K2 0.00090 0.00193 -0.00035
K3 -0.00070 -0.00171 0.00017
K4 0.00097 0.00024 0.00059
K5 -0.00082 0.00160 0.00104

K1 moved by 0.00527 0.00657 -0.01242; energy -218873.534496
Rb1 -0.00072 0.00017 -0.00056
Rb2 0.00265 0.00104 -0.00097
Rb3 -0.00116 -0.00227 -0.00041
Rb4 -0.00100 0.00133 -0.00089
Rb5 -0.00060 0.00046 -0.00328
Rb6 0.00374 -0.00060 0.00035
Cs1 0.00121 0.00126 -0.00058
Cs2 0.00023 -0.00027 0.00066
Cs3 -0.00030 -0.00016 -0.00007
Cs4 0.00106 0.00022 -0.00025
Cs5 -0.00021 -0.00110 -0.00064
Cl1 -0.00023 0.00063 0.00108
Cl2 -0.00071 0.00009 -0.00022
Cl3 -0.00061 -0.00103 0.00085
Cl4 0.00003 -0.00053 0.00049
Cl5 0.00151 0.00213 0.00020
Cl6 0.00037 -0.00017 0.00020
Cl7 -0.00027 0.00019 -0.00060
Cl8 0.00026 0.00017 0.00015
Cl9 -0.00043 -0.00119 0.00011
Cl10 -0.00161 0.00192 -0.00364
Cl11 0.00456 0.00734 -0.00225
Cl12 0.00081 -0.00091 -0.00005
Cl13 0.00062 0.00070 -0.00024
Cl14 -0.00002 0.00070 0.00008
Cl15 0.00010 -0.00124 0.00034
Cl16 -0.00160 0.00263 0.00300
Cl17 0.00192 -0.00071 -0.01031
Cl18 -0.00072 0.00078 -0.00026
Au1 -0.00006 0.00016 0.00045
Au2 0.00088 0.00063 0.00015
Au3 0.00036 0.00022 0.00029
Au4 -0.00079 -0.00149 0.00030
Au5 0.00004 0.00267 -0.00211
Au6 -0.00085 0.00009 0.00025
F1 -0.00075 0.00125 0.00042
F2 -0.00007 -0.00083 0.00000
F3 -0.00457 0.00075 -0.00566
F4 -0.00006 0.00070 0.00052
F5 0.00095 0.00079 -0.00029
F6 0.00295 0.00090 -0.00636
F7 -0.00187 -0.00055 0.00132
F8 0.00026 0.00098 0.00167
F9 -0.00018 -0.00071 0.00257
Tl1 0.00063 -0.00124 -0.00196
Tl2 -0.00199 0.00182 0.00264
Tl3 0.00074 -0.00111 -0.00091
Tl4 -0.00038 0.00089 -0.00265
Tl5 0.00157 -0.00153 0.00143
K1 -0.00734 -0.01308 0.02804
K2 -0.00060 -0.00059 0.00110
K3 0.00002 -0.00104 -0.00124
K4 0.00155 -0.00067 -0.00119
K5 0.00072 -0.00055 -0.00109

K2 moved by 0.01500 -0.00001 0.00000; energy -218873.534431
Rb1 -0.00020 0.00025 0.00018
Rb2 0.00132 0.00072 -0.00004
Rb3 -0.00004 -0.00029 -0.00045
Rb4 -0.00105 -0.00046 0.00047
Rb5 0.00071 -0.00250 -0.00056
Rb6 0.00096 -0.00022 -0.00109
Cs1 0.00019 0.00033 0.00024
Cs2 0.00714 0.00139 -0.00138
Cs3 0.00092 -0.00011 0.00040
Cs4 0.00122 -0.00103 -0.00005
Cs5 -0.00168 0.00035 0.00332
Cl1 0.00043 0.00048 0.00064
Cl2 -0.00094 0.00021 0.00001
Cl3 -0.00054 -0.00068 0.00030
Cl4 0.00018 -0.00038 0.00122
Cl5 -0.00006 -0.00077 0.00085
Cl6 0.00010 -0.00034 0.00003
Cl7 -0.00063 0.00022 -0.00034
Cl8 -0.00150 -0.00039 -0.00031
Cl9 0.00249 0.00495 0.00144
Cl10 0.00031 0.00034 -0.00014
Cl11 0.00221 0.00006 -0.00006
Cl12 0.00050 -0.00065 -0.00052
Cl13 0.00770 -0.00303 0.00544
Cl14 -0.00030 0.00012 0.00038
Cl15 0.00010 -0.00081 -0.00042
Cl16 -0.00144 0.00281 0.00260
Cl17 0.00366 0.00690 -0.00158
Cl18 -0.00087 0.00099 -0.00049
Au1 0.00006 0.00008 0.00066
Au2 0.00076 0.00064 -0.00123
Au3 0.00020 0.00017 0.00021
Au4 -0.00007 -0.00041 -0.00049
Au5 0.00007 0.00128 -0.00061
Au6 -0.00064 0.00000 0.00037
F1 -0.00250 0.00073 0.00012
F2 0.00066 -0.00136 0.00059
F3 0.00029 -0.00024 0.00096
F4 -0.00075 -0.00007 0.00098
F5 0.00991 -0.00291 0.00301
F6 0.00038 0.00089 0.00018
F7 -0.00107 0.00025 0.00048
F8 0.00560 -0.00045 -0.00176
F9 -0.00014 0.00001 0.00081
Tl1 0.00071 -0.00104 -0.00246
Tl2 -0.00076 0.00058 -0.00070
Tl3 0.00451 -0.00105 -0.00196
Tl4 0.00016 0.00007 -0.00136
Tl5 0.00345 0.00183 0.00151
K1 -0.00155 -0.00036 0.00065
K2 -0.04098 -0.00527 -0.00490
K3 -0.00092 -0.00313 -0.00113
K4 0.00178 0.00118 -0.00293
K5 -0.00006 0.00019 -0.00115

K2 moved by -0.01500 0.00001 0.00000; energy -218873.534427
Rb1 -0.00057 -0.00032 -0.00048
Rb2 0.00055 -0.00041 0.00005
Rb3 -0.00028 -0.00038 -0.00013
Rb4 0.00070 -0.00040 -0.00098
Rb5 0.00151 0.00395 -0.00208
Rb6 -0.00024 0.00066 -0.00025
Cs1 -0.00001 0.00043 0.00127
Cs2 -0.00719 -0.00212 0.00149
Cs3 -0.00155 0.00006 -0.00013
Cs4 0.00012 0.00069 -0.00044
Cs5 0.00132 -0.00201 -0.00413
Cl1 -0.00001 0.00067 0.00056
Cl2 0.00073 -0.00021 0.00008
Cl3 -0.00022 -0.00033 -0.00020
Cl4 -0.00004 -0.00016 0.00019
Cl5 -0.00053 -0.00053 0.00087
Cl6 0.00057 0.00007 0.00006
Cl7 0.00016 0.00014 -0.00055
Cl8 0.00193 0.00047 0.00014
Cl9 -0.00378 -0.00665 -0.00106
Cl10 0.00019 0.00054 0.00043
Cl11 -0.00227 0.00040 0.00022
Cl12 0.00070 -0.00080 -0.00022
Cl13 -0.00785 0.00418 -0.00529
Cl14 0.00019 0.00035 0.00056
Cl15 -0.00046 -0.00085 -0.00042
Cl16 -0.00192 0.00266 0.00270
Cl17 -0.00594 -0.00694 0.00020
Cl18 -0.00067 0.00075 0.00011
Au1 -0.00007 0.00001 0.00057
Au2 0.00111 0.00013 0.00113
Au3 0.00050 0.00003 0.00023
Au4 -0.00031 -0.00058 -0.00048
Au5 0.00046 0.00086 -0.00029
Au6 -0.00084 0.00013 0.00024
F1 0.00163 0.00072 -0.00005
F2 -0.00060 -0.00105 -0.00069
F3 -0.00015 -0.00217 0.00016
F4 0.00092 0.00074 -0.00082
F5 -0.00828 0.00273 -0.00292
F6 0.00009 0.00081 -0.00069
F7 -0.00083 -0.00039 0.00006
F8 -0.00497 0.00157 0.00462
F9 0.00005 -0.00104 0.00005
Tl1 0.00054 -0.00150 -0.00170
Tl2 -0.00035 0.00075 -0.00036
Tl3 -0.00339 -0.00040 0.00086
Tl4 -0.00061 0.00057 -0.00096
Tl5 -0.00329 -0.00200 -0.00051
K1 0.00126 -0.00016 0.00015
K2 0.04105 0.00674 0.00532
K3 0.00025 0.00038 0.00006
K4 0.00075 -0.00162 0.00234
K5 -0.00004 0.00088 0.00110

K2 moved by -0.00006 0.01500 0.00002; energy -218873.534401
Rb1 -0.00003 0.00042 0.00043
Rb2 0.00156 0.00121 0.00007
Rb3 -0.00030 -0.00012 -0.00012
Rb4 -0.00012 -0.00094 -0.00077
Rb5 -0.00106 0.00448 -0.00278
Rb6 -0.00003 0.00056 -0.00023
Cs1 0.00001 0.00070 0.00098
Cs2 0.00042 -0.00227 0.00013
Cs3 -0.00060 -0.00028 -0.00017
Cs4 0.00032 0.00027 -0.00049
Cs5 0.00058 -0.00260 0.00000
Cl1 0.00012 0.00032 -0.00004
Cl2 -0.00027 0.00029 -0.00021
Cl3 -0.00069 -0.00082 0.00047
Cl4 -0.00006 -0.00058 0.00165
Cl5 -0.00021 -0.00119 0.00081
Cl6 0.00006 -0.00058 0.00002
Cl7 -0.00013 -0.00024 -0.00053
Cl8 0.00037 0.00027 -0.00036
Cl9 0.00564 0.01317 0.00290
Cl10 0.00003 0.00032 -0.00013
Cl11 0.00001 0.00209 -0.00006
Cl12 0.00068 -0.00088 -0.00026
Cl13 -0.00237 0.00367 -0.00178
Cl14 -0.00015 0.00006 0.00045
Cl15 -0.00020 -0.00162 -0.00051
Cl16 -0.00146 0.00275 0.00344
Cl17 0.00480 0.01498 -0.00260
Cl18 -0.00061 0.00094 0.00000
Au1 -0.00003 0.00005 0.00062
Au2 0.00071 0.00144 -0.00264
Au3 0.00036 0.00066 0.00025
Au4 -0.00005 -0.00042 -0.00053
Au5 0.00013 0.00159 -0.00049
Au6 -0.00116 -0.00007 0.00019
F1 -0.00059 0.00179 0.00053
F2 0.00002 -0.00099 0.00019
F3 0.00114 -0.00390 -0.00058
F4 0.00015 0.00102 -0.00012
F5 -0.00153 0.00486 -0.00122
F6 0.00074 0.00009 -0.00045
F7 -0.00055 -0.00078 0.00030
F8 -0.00066 0.00528 0.00350
F9 0.00033 -0.00089 0.00002
Tl1 0.00115 -0.00132 -0.00265
Tl2 -0.00107 0.00266 -0.00016
Tl3 -0.00101 -0.00164 -0.00032
Tl4 -0.00042 0.00068 -0.00101
Tl5 0.00162 -0.00202 0.00151
K1 -0.00030 0.00216 0.00311
K2 -0.00568 -0.04542 0.00016
K3 -0.00184 0.00147 0.00122
K4 0.00251 -0.00121 -0.00243
K5 -0.00028 0.00058 0.00064

K2 moved by 0.00006 -0.01500 -0.00002; energy -218873.534380
Rb1 -0.00074 -0.00049 -0.00073
Rb2 0.00030 -0.00090 -0.00006
Rb3 -0.00002 -0.00055 -0.00047
Rb4 -0.00024 0.00008 0.00025
Rb5 0.00333 -0.00304 0.00016
Rb6 0.00075 -0.00011 -0.00111
Cs1 0.00017 0.00005 0.00053
Cs2 -0.00062 0.00149 0.00002
Cs3 -0.00003 0.00024 0.00043
Cs4 0.00101 -0.00062 0.00001
Cs5 -0.00092 0.00091 -0.00085
Cl1 0.00030 0.00083 0.00124
Cl2 0.00007 -0.00030 0.00029
Cl3 -0.00007 -0.00018 -0.00037
Cl4 0.00019 0.00003 -0.00023
Cl5 -0.00037 -0.00011 0.00092
Cl6 0.00061 0.00031 0.00007
Cl7 -0.00035 0.00058 -0.00036
Cl8 0.00006 -0.00019 0.00021
Cl9 -0.00651 -0.01417 -0.00245
Cl10 0.00046 0.00056 0.00042
Cl11 -0.00011 -0.00161 0.00029
Cl12 0.00052 -0.00056 -0.00049
Cl13 0.00265 -0.00275 0.00229
Cl14 0.00005 0.00041 0.00049
Cl15 -0.00016 -0.00004 -0.00034
Cl16 -0.00190 0.00273 0.00185
Cl17 -0.00759 -0.01573 0.00129
Cl18 -0.00093 0.00080 -0.00037
Au1 0.00002 0.00003 0.00060
Au2 0.00117 -0.00064 0.00251
Au3 0.00035 -0.00046 0.00019
Au4 -0.00034 -0.00057 -0.00044
Au5 0.00040 0.00056 -0.00041
Au6 -0.00031 0.00020 0.00042
F1 -0.00027 -0.00034 -0.00046
F2 0.00005 -0.00142 -0.00029
F3 -0.00102 0.00150 0.00171
F4 0.00002 -0.00037 0.00029
F5 0.00248 -0.00471 0.00089
F6 -0.00027 0.00160 -0.00005
F7 -0.00134 0.00064 0.00024
F8 0.00137 -0.00427 -0.00085
F9 -0.00041 -0.00013 0.00084
Tl1 0.00010 -0.00122 -0.00151
Tl2 -0.00005 -0.00133 -0.00090
Tl3 0.00216 0.00017 -0.00080
Tl4 -0.00003 -0.00004 -0.00131
Tl5 -0.00145 0.00189 -0.00049
K1 0.00001 -0.00270 -0.00236
K2 0.00613 0.04687 0.00033
K3 0.00114 -0.00418 -0.00225
K4 0.00001 0.00080 0.00183
K5 0.00018 0.00048 -0.00070

K2 moved by -0.00527 -0.00657 0.01242; energy -218873.534474
Rb1 -0.00047 0.00003 -0.00052
Rb2 0.00050 -0.00045 -0.00009
Rb3 -0.00014 -0.00033 0.00015
Rb4 0.00071 -0.00088 0.00160
Rb5 0.00273 -0.00143 -0.00165
Rb6 -0.00027 0.00082 -0.00046
Cs1 -0.00032 0.00036 0.00163
Cs2 -0.00337 -0.00017 -0.00136
Cs3 -0.00037 -0.00022 0.00019
Cs4 0.00087 -0.00044 -0.00036
Cs5 0.00229 0.00064 0.00310
Cl1 0.00023 -0.00015 0.00021
Cl2 0.00042 -0.00011 -0.00016
Cl3 -0.00010 0.00001 -0.00054
Cl4 0.00029 0.00025 -0.00003
Cl5 -0.00046 -0.00040 0.00094
Cl6 0.00053 0.00002 0.00011
Cl7 -0.00021 0.00030 -0.00028
Cl8 0.00043 -0.00019 0.00013
Cl9 -0.00386 -0.00789 -0.00036
Cl10 0.00001 0.00026 0.00013
Cl11 -0.00092 -0.00022 0.00222
Cl12 0.00047 -0.00060 -0.00058
Cl13 0.00242 -0.00178 0.00378
Cl14 0.00001 0.00022 0.00030
Cl15 -0.00023 -0.00049 -0.00032
Cl16 -0.00200 0.00312 0.00176
Cl17 -0.00611 -0.01044 0.00193
Cl18 -0.00104 0.00097 -0.00042
Au1 -0.00005 -0.00002 0.00086
Au2 0.00081 -0.00079 0.00111
Au3 0.00038 -0.00011 0.00025
Au4 -0.00008 -0.00045 -0.00055
Au5 0.00037 0.00075 -0.00052
Au6 -0.00026 0.00014 0.00040
F1 0.00036 0.00082 0.00073
F2 0.00007 -0.00056 -0.00201
F3 -0.00031 -0.00093 0.00146
F4 0.00113 -0.00005 -0.00032
F5 0.00104 -0.00239 0.00413
F6 0.00016 0.00073 -0.00087
F7 -0.00089 -0.00009 0.00038
F8 -0.00337 0.00043 0.00952
F9 0.00012 -0.00107 0.00016
Tl1 0.00017 -0.00183 -0.00071
Tl2 -0.00020 -0.00011 -0.00067
Tl3 -0.00221 -0.00007 -0.00128
Tl4 -0.00040 0.00050 -0.00105
Tl5 -0.00049 0.00124 -0.00092
K1 0.00066 0.00108 -0.00026
K2 0.01315 0.02295 -0.02455
K3 -0.00003 -0.00007 -0.00120
K4 -0.00151 -0.00218 0.00347
K5 -0.00065 0.00129 0.00137

K2 moved by 0.00527 0.00657 -0.01242; energy -218873.534477
Rb1 -0.00030 -0.00010 0.00022
Rb2 0.00136 0.00076 0.00010
Rb3 -0.00019 -0.00034 -0.00073
Rb4 -0.00107 0.00003 -0.00213
Rb5 -0.00048 0.00290 -0.00100
Rb6 0.00098 -0.00038 -0.00087
Cs1 0.00050 0.00039 -0.00012
Cs2 0.00321 -0.00060 0.00153
Cs3 -0.00026 0.00019 0.00007
Cs4 0.00047 0.00009 -0.00012
Cs5 -0.00259 -0.00230 -0.00392
Cl1 0.00019 0.00129 0.00099
Cl2 -0.00062 0.00011 0.00024
Cl3 -0.00065 -0.00101 0.00065
Cl4 -0.00015 -0.00080 0.00145
Cl5 -0.00013 -0.00091 0.00079
Cl6 0.00014 -0.00030 -0.00001
Cl7 -0.00026 0.00005 -0.00061
Cl8 0.00000 0.00027 -0.00028
Cl9 0.00264 0.00625 0.00079
Cl10 0.00049 0.00062 0.00015
Cl11 0.00095 0.00063 -0.00225
Cl12 0.00073 -0.00084 -0.00017
Cl13 -0.00217 0.00272 -0.00325
Cl14 -0.00012 0.00025 0.00064
Cl15 -0.00013 -0.00118 -0.00052
Cl16 -0.00137 0.00236 0.00353
Cl17 0.00366 0.01019 -0.00338
Cl18 -0.00049 0.00076 0.00004
Au1 0.00003 0.00010 0.00037
Au2 0.00107 0.00159 -0.00121
Au3 0.00032 0.00032 0.00019
Au4 -0.00030 -0.00054 -0.00042
Au5 0.00017 0.00139 -0.00038
Au6 -0.00121 -0.00001 0.00022
F1 -0.00122 0.00062 -0.00066
F2 -0.00001 -0.00185 0.00190
F3 0.00045 -0.00150 -0.00036
F4 -0.00095 0.00070 0.00049
F5 -0.00011 0.00254 -0.00451
F6 0.00032 0.00097 0.00036
F7 -0.00100 -0.00005 0.00016
F8 0.00379 0.00084 -0.00644
F9 -0.00021 0.00004 0.00071
Tl1 0.00109 -0.00072 -0.00344
Tl2 -0.00091 0.00146 -0.00038
Tl3 0.00335 -0.00138 0.00015
Tl4 -0.00006 0.00014 -0.00128
Tl5 0.00068 -0.00139 0.00194
K1 -0.00096 -0.00160 0.00106
K2 -0.01251 -0.02159 0.02501
K3 -0.00066 -0.00268 0.00013
K4 0.00398 0.00173 -0.00403
K5 0.00055 -0.00021 -0.00143

K3 moved by 0.01500 -0.00001 0.00000; energy -218873.534363
Rb1 0.00290 0.00048 0.00055
Rb2 0.00071 -0.00112 0.00075
Rb3 0.00016 0.00001 -0.00105
Rb4 -0.00026 -0.00074 -0.00060
Rb5 0.00139 0.00106 -0.00133
Rb6 0.00011 0.00028 -0.00044
Cs1 -0.00196 -0.00042 0.00000
Cs2 0.00108 -0.00065 0.00019
Cs3 0.00023 0.00028 -0.00007
Cs4 0.00138 -0.00021 0.00280
Cs5 0.00074 -0.00255 0.00036
Cl1 0.00310 0.00038 0.00202
Cl2 -0.00018 -0.00010 -0.00008
Cl3 -0.00020 0.00043 0.00043
Cl4 0.00013 -0.00056 0.00177
Cl5 0.00031 -0.00065 0.00126
Cl6 -0.00055 -0.00026 -0.00030
Cl7 -0.00044 0.00016 -0.00056
Cl8 -0.00165 0.00006 0.00035
Cl9 0.00966 -0.00429 -0.00424
Cl10 -0.00020 0.00020 0.00024
Cl11 0.00002 0.00051 0.00053
Cl12 0.00010 -0.00070 -0.00029
Cl13 0.00087 0.00006 -0.00040
Cl14 -0.00024 0.00041 0.00015
Cl15 0.00358 0.00282 0.00035
Cl16 -0.00162 0.00279 0.00257
Cl17 -0.00054 -0.00001 -0.00067
Cl18 -0.00084 0.00087 -0.00039
Au1 0.00006 0.00013 0.00057
Au2 0.00035 0.00106 -0.00241
Au3 0.00025 0.00013 0.00025
Au4 0.00017 -0.00044 -0.00033
Au5 -0.00094 0.00254 -0.00263
Au6 -0.00061 0.00013 0.00033
F1 -0.00170 -0.00211 -0.00187
F2 0.00052 -0.00138 0.00007
F3 0.00001 -0.00152 0.00062
F4 0.00012 -0.00100 0.00191
F5 -0.00007 0.00040 -0.00007
F6 0.00054 0.00046 0.00069
F7 0.00766 -0.00528 0.00395
F8 0.00468 0.00163 0.00111
F9 0.00763 -0.00109 -0.00715
Tl1 0.00096 -0.00130 -0.00222
Tl2 -0.00057 0.00124 -0.00090
Tl3 0.00651 0.00739 -0.00020
Tl4 0.00855 -0.00340 -0.00303
Tl5 -0.00019 0.00041 0.00122
K1 -0.00025 -0.00009 0.00001
K2 -0.00044 -0.00081 -0.00027
K3 -0.04935 0.00163 0.00943
K4 0.00066 -0.00004 -0.00047
K5 -0.00236 0.00280 -0.00252

K3 moved by -0.01500 0.00001 0.00000; energy -218873.534371
Rb1 -0.00364 -0.00054 -0.00084
Rb2 0.00115 0.00144 -0.00074
Rb3 -0.00047 -0.00068 0.00047
Rb4 -0.00010 -0.00012 0.00008
Rb5 0.00085 0.00041 -0.00131
Rb6 0.00061 0.00016 -0.00090
Cs1 0.00215 0.00116 0.00149
Cs2 -0.00125 -0.00011 -0.00005
Cs3 -0.00087 -0.00032 0.00034
Cs4 -0.00005 -0.00015 -0.00330
Cs5 -0.00109 0.00087 -0.00118
Cl1 -0.00260 0.00078 -0.00068
Cl2 -0.00002 0.00009 0.00016
Cl3 -0.00057 -0.00144 -0.00033
Cl4 0.00000 0.00001 -0.00035
Cl5 -0.00090 -0.00065 0.00046
Cl6 0.00122 -0.00001 0.00040
Cl7 -0.00003 0.00019 -0.00032
Cl8 0.00207 0.00003 -0.00050
Cl9 -0.01047 0.00231 0.00424
Cl10 0.00070 0.00068 0.00004
Cl11 -0.00012 -0.00003 -0.00029
Cl12 0.00111 -0.00074 -0.00046
Cl13 -0.00058 0.00089 0.00092
Cl14 0.00013 0.00005 0.00079
Cl15 -0.00384 -0.00430 -0.00120
Cl16 -0.00175 0.00269 0.00273
Cl17 -0.00171 0.00017 -0.00072
Cl18 -0.00070 0.00087 0.00001
Au1 -0.00008 -0.00005 0.00066
Au2 0.00153 -0.00029 0.00229
Au3 0.00046 0.00007 0.00019
Au4 -0.00056 -0.00055 -0.00065
Au5 0.00146 -0.00040 0.00173
Au6 -0.00086 0.00000 0.00029
F1 0.00084 0.00356 0.00195
F2 -0.00045 -0.00104 -0.00016
F3 0.00012 -0.00090 0.00050
F4 0.00004 0.00166 -0.00175
F5 0.00094 -0.00025 -0.00032
F6 -0.00007 0.00123 -0.00119
F7 -0.01014 0.00567 -0.00374
F8 -0.00392 -0.00064 0.00145
F9 -0.00812 0.00020 0.00857
Tl1 0.00030 -0.00124 -0.00194
Tl2 -0.00055 0.00011 -0.00016
Tl3 -0.00550 -0.00903 -0.00094
Tl4 -0.00912 0.00411 0.00075
Tl5 0.00037 -0.00056 -0.00020
K1 -0.00004 -0.00044 0.00078
K2 0.00073 0.00217 0.00104
K3 0.04922 -0.00494 -0.01046
K4 0.00186 -0.00038 -0.00014
K5 0.00229 -0.00172 0.00243

K3 moved by -0.00006 0.01500 0.00002; energy -218873.534418
Rb1 -0.00004 -0.00111 0.00002
Rb2 0.00010 0.00180 -0.00067
Rb3 0.00019 -0.00052 -0.00117
Rb4 -0.00038 -0.00028 0.00027
Rb5 0.00136 0.00197 -0.00124
Rb6 0.00051 0.00020 -0.00077
Cs1 0.00004 0.00244 0.00437
Cs2 -0.00004 -0.00029 0.00053
Cs3 -0.00008 0.00078 -0.00001
Cs4 0.00033 -0.00163 -0.00113
Cs5 -0.00226 0.00034 -0.00176
Cl1 0.00041 0.00281 0.00111
Cl2 -0.00029 0.00001 -0.00030
Cl3 0.00010 -0.00153 -0.00018
Cl4 0.00003 -0.00016 0.00056
Cl5 -0.00007 -0.00083 0.00191
Cl6 0.00052 0.00036 0.00023
Cl7 -0.00023 -0.00008 -0.00041
Cl8 -0.00066 0.00054 0.00062
Cl9 -0.00359 0.00045 0.00099
Cl10 0.00042 0.00053 0.00001
Cl11 0.00026 0.00001 -0.00074
Cl12 0.00064 -0.00089 -0.00069
Cl13 -0.00049 -0.00028 -0.00119
Cl14 0.00001 0.00023 0.00069
Cl15 0.00385 0.00517 0.00056
Cl16 -0.00183 0.00227 0.00257
Cl17 -0.00107 -0.00131 -0.00090
Cl18 -0.00082 0.00081 -0.00007
Au1 -0.00011 -0.00005 0.00080
Au2 0.00127 0.00014 0.00084
Au3 0.00036 0.00003 0.00016
Au4 -0.00029 -0.00048 -0.00052
Au5 0.00101 0.00487 -0.00466
Au6 -0.00063 0.00011 0.00045
F1 -0.00088 -0.00121 -0.00108
F2 0.00035 -0.00235 0.00141
F3 -0.00046 -0.00154 0.00102
F4 -0.00099 -0.00053 0.00099
F5 0.00106 -0.00087 -0.00038
F6 0.00000 0.00081 0.00099
F7 -0.00530 0.00693 -0.00291
F8 -0.00128 0.00926 0.00045
F9 -0.00137 0.00291 0.00191
Tl1 0.00047 -0.00086 -0.00276
Tl2 0.00017 0.00056 -0.00178
Tl3 0.00930 0.00362 0.00039
Tl4 -0.00477 -0.00003 0.00075
Tl5 0.00021 0.00090 0.00111
K1 -0.00019 0.00026 0.00025
K2 -0.00159 0.00348 0.00269
K3 0.00320 -0.04101 0.00398
K4 0.00152 0.00187 -0.00081
K5 0.00203 0.00140 -0.00654

K3 moved by 0.00006 -0.01500 -0.00002; energy -218873.534456
Rb1 -0.00075 0.00104 -0.00032
Rb2 0.00175 -0.00149 0.00067
Rb3 -0.00051 -0.00015 0.00058
Rb4 0.00003 -0.00057 -0.00080
Rb5 0.00088 -0.00051 -0.00140
Rb6 0.00021 0.00023 -0.00057
Cs1 0.00014 -0.00170 -0.00283
Cs2 -0.00012 -0.00047 -0.00039
Cs3 -0.00055 -0.00082 0.00027
Cs4 0.00101 0.00128 0.00066
Cs5 0.00195 -0.00201 0.00096
Cl1 0.00001 -0.00167 0.00007
Cl2 0.00010 -0.00001 0.00038
Cl3 -0.00085 0.00052 0.00029
Cl4 0.00010 -0.00038 0.00086
Cl5 -0.00052 -0.00048 -0.00018
Cl6 0.00015 -0.00064 -0.00014
Cl7 -0.00025 0.00044 -0.00048
Cl8 0.00110 -0.00047 -0.00078
Cl9 0.00228 -0.00223 -0.00061
Cl10 0.00008 0.00035 0.00028
Cl11 -0.00037 0.00046 0.00098
Cl12 0.00056 -0.00055 -0.00006
Cl13 0.00080 0.00124 0.00172
Cl14 -0.00012 0.00023 0.00026
Cl15 -0.00392 -0.00649 -0.00140
Cl16 -0.00154 0.00321 0.00272
Cl17 -0.00118 0.00148 -0.00049
Cl18 -0.00071 0.00093 -0.00031
Au1 0.00010 0.00013 0.00042
Au2 0.00060 0.00063 -0.00094
Au3 0.00034 0.00017 0.00028
Au4 -0.00009 -0.00051 -0.00046
Au5 -0.00043 -0.00262 0.00365
Au6 -0.00084 0.00002 0.00017
F1 0.00002 0.00265 0.00115
F2 -0.00029 -0.00006 -0.00153
F3 0.00059 -0.00087 0.00010
F4 0.00117 0.00119 -0.00082
F5 -0.00020 0.00103 0.00000
F6 0.00047 0.00088 -0.00150
F7 0.00301 -0.00686 0.00326
F8 0.00207 -0.00946 0.00224
F9 0.00128 -0.00396 -0.00108
Tl1 0.00078 -0.00169 -0.00139
Tl2 -0.00128 0.00077 0.00073
Tl3 -0.00831 -0.00511 -0.00153
Tl4 0.00434 0.00064 -0.00307
Tl5 -0.00004 -0.00106 -0.00009
K1 -0.00009 -0.00079 0.00054
K2 0.00192 -0.00217 -0.00196
K3 -0.00370 0.03890 -0.00491
K4 0.00099 -0.00232 0.00021
K5 -0.00215 -0.00030 0.00655

K3 moved by -0.00527 -0.00657 0.01242; energy -218873.534389
Rb1 -0.00109 0.00039 -0.00123
Rb2 0.00176 -0.00062 -0.00016
Rb3 -0.00082 -0.00077 0.00074
Rb4 -0.00018 -0.00012 0.00006
Rb5 0.00077 -0.00010 -0.00155
Rb6 0.00021 0.00012 0.00045
Cs1 0.00078 0.00322 0.00124
Cs2 -0.00076 -0.00004 -0.00013
Cs3 -0.00061 -0.00044 0.00020
Cs4 0.00235 0.00024 0.00094
Cs5 0.00136 -0.00185 -0.00057
Cl1 0.00031 -0.00040 0.00406
Cl2 -0.00024 -0.00014 -0.00016
Cl3 -0.00042 -0.00082 0.00025
Cl4 0.00018 -0.00011 -0.00013
Cl5 -0.00054 -0.00014 -0.00013
Cl6 0.00064 -0.00003 0.00043
Cl7 -0.00021 0.00036 -0.00045
Cl8 0.00093 -0.00007 -0.00017
Cl9 -0.00775 0.00115 0.00390
Cl10 0.00024 0.00046 0.00000
Cl11 0.00012 -0.00010 -0.00032
Cl12 0.00078 -0.00078 -0.00025
Cl13 -0.00056 -0.00047 0.00043
Cl14 -0.00011 0.00061 0.00007
Cl15 -0.00294 -0.00451 -0.00024
Cl16 -0.00183 0.00276 0.00265
Cl17 -0.00147 0.00088 -0.00049
Cl18 -0.00087 0.00085 -0.00048
Au1 0.00008 0.00013 0.00054
Au2 0.00107 0.00016 0.00150
Au3 0.00038 -0.00004 0.00025
Au4 0.00003 -0.00075 -0.00020
Au5 -0.00062 -0.00383 0.00306
Au6 -0.00060 0.00015 0.00029
F1 0.00027 0.00263 0.00124
F2 -0.00057 0.00059 -0.00154
F3 0.00068 -0.00041 0.00006
F4 0.00109 0.00118 0.00005
F5 0.00039 0.00035 0.00032
F6 0.00056 0.00162 -0.00270
F7 0.00002 -0.00345 0.00484
F8 -0.00031 -0.00486 0.00483
F9 -0.00732 -0.00136 0.01358
Tl1 0.00037 -0.00180 -0.00089
Tl2 -0.00112 -0.00023 0.00100
Tl3 -0.00473 -0.00474 -0.00316
Tl4 -0.00384 0.00353 -0.00450
Tl5 0.00060 -0.00021 0.00011
K1 -0.00027 -0.00078 0.00110
K2 0.00063 0.00141 -0.00051
K3 0.02391 0.01869 -0.03637
K4 0.00126 -0.00150 -0.00020
K5 -0.00199 -0.00594 0.00830

K3 moved by 0.00527 0.00657 -0.01242; energy -218873.534384
Rb1 0.00032 -0.00047 0.00093
Rb2 0.00010 0.00093 0.00017
Rb3 0.00049 0.00009 -0.00132
Rb4 -0.00017 -0.00074 -0.00058
Rb5 0.00147 0.00157 -0.00108
Rb6 0.00051 0.00033 -0.00177
Cs1 -0.00059 -0.00246 0.00026
Cs2 0.00060 -0.00072 0.00028
Cs3 -0.00002 0.00041 0.00007
Cs4 -0.00102 -0.00060 -0.00141
Cs5 -0.00169 0.00019 -0.00026
Cl1 0.00020 0.00155 -0.00273
Cl2 0.00005 0.00014 0.00025
Cl3 -0.00034 -0.00019 -0.00014
Cl4 -0.00005 -0.00043 0.00155
Cl5 -0.00005 -0.00117 0.00186
Cl6 0.00003 -0.00024 -0.00034
Cl7 -0.00026 -0.00001 -0.00044
Cl8 -0.00050 0.00014 0.00002
Cl9 0.00675 -0.00309 -0.00367
Cl10 0.00026 0.00042 0.00028
Cl11 -0.00023 0.00058 0.00056
Cl12 0.00042 -0.00066 -0.00049
Cl13 0.00086 0.00142 0.00009
Cl14 0.00000 -0.00014 0.00087
Cl15 0.00268 0.00300 -0.00057
Cl16 -0.00153 0.00272 0.00264
Cl17 -0.00077 -0.00072 -0.00091
Cl18 -0.00066 0.00089 0.00010
Au1 -0.00009 -0.00005 0.00068
Au2 0.00080 0.00061 -0.00160
Au3 0.00032 0.00025 0.00019
Au4 -0.00041 -0.00025 -0.00078
Au5 0.00121 0.00618 -0.00409
Au6 -0.00087 -0.00002 0.00033
F1 -0.00113 -0.00119 -0.00117
F2 0.00062 -0.00299 0.00143
F3 -0.00055 -0.00201 0.00106
F4 -0.00092 -0.00052 0.00014
F5 0.00047 -0.00020 -0.00070
F6 -0.00008 0.00008 0.00217
F7 -0.00199 0.00334 -0.00429
F8 0.00109 0.00551 -0.00227
F9 0.00654 0.00057 -0.01198
Tl1 0.00089 -0.00075 -0.00327
Tl2 0.00002 0.00156 -0.00205
Tl3 0.00585 0.00327 0.00199
Tl4 0.00340 -0.00287 0.00214
Tl5 -0.00043 0.00006 0.00091
K1 -0.00002 0.00025 -0.00032
K2 -0.00033 -0.00004 0.00129
K3 -0.02432 -0.02146 0.03457
K4 0.00125 0.00107 -0.00041
K5 0.00186 0.00686 -0.00819

K4 moved by 0.01500 -0.00001 0.00000; energy -218873.534421
Rb1 0.00000 -0.00009 -0.00027
Rb2 0.00050 0.00056 0.00087
Rb3 0.00094 -0.00134 -0.00188
Rb4 0.00029 -0.00013 -0.00082
Rb5 0.00269 -0.00016 -0.00237
Rb6 0.00032 0.00021 -0.00055
Cs1 -0.00083 0.00000 0.00062
Cs2 0.00062 -0.00037 0.00031
Cs3 0.00512 0.00072 0.00076
Cs4 0.00076 -0.00029 0.00033
Cs5 0.00354 0.00177 -0.00011
Cl1 0.00041 0.00013 0.00043
Cl2 -0.00009 0.00028 -0.00025
Cl3 0.00170 -0.00055 0.00014
Cl4 0.00100 -0.00042 0.00192
Cl5 -0.00019 -0.00060 0.00108
Cl6 0.00019 -0.00021 -0.00029
Cl7 -0.00048 -0.00014 -0.00073
Cl8 -0.00116 0.00040 0.00002
Cl9 -0.00067 -0.00111 0.00078
Cl10 0.00006 0.00050 0.00020
Cl11 -0.00001 0.00012 0.00038
Cl12 -0.00002 -0.00062 -0.00003
Cl13 0.00050 0.00035 0.00007
Cl14 -0.00024 0.00003 0.00024
Cl15 -0.00011 -0.00061 -0.00024
Cl16 0.00554 -0.00412 0.00555
Cl17 0.00127 -0.00060 -0.00238
Cl18 -0.00200 0.00060 -0.00023
Au1 0.00025 -0.00016 0.00056
Au2 0.00078 0.00049 -0.00109
Au3 0.00034 0.00029 0.00020
Au4 -0.00003 -0.00041 -0.00057
Au5 0.00012 0.00102 -0.00067
Au6 0.00152 0.00029 0.00117
F1 -0.00120 0.00120 -0.00245
F2 0.00435 0.00119 0.00183
F3 -0.00013 -0.00101 0.00092
F4 0.01773 -0.01147 -0.00472
F5 -0.00168 -0.00012 0.00070
F6 0.00060 0.00100 0.00013
F7 -0.00063 0.00005 0.00000
F8 0.00509 0.00035 0.00125
F9 0.00049 -0.00028 0.00068
Tl1 0.00024 -0.00218 0.00176
Tl2 -0.00058 0.00059 -0.00074
Tl3 0.00048 -0.00581 0.00373
Tl4 -0.00015 0.00067 -0.00109
Tl5 -0.00069 0.00051 0.00188
K1 -0.00011 -0.00039 -0.00001
K2 0.00066 0.00193 -0.00205
K3 -0.00095 -0.00111 -0.00064
K4 -0.04326 0.01854 -0.00405
K5 -0.00285 0.00055 -0.00031

K4 moved by -0.01500 0.00001 0.00000; energy -218873.534380
Rb1 -0.00077 0.00002 -0.00003
Rb2 0.00137 -0.00025 -0.00086
Rb3 -0.00126 0.00068 0.00131
Rb4 -0.00064 -0.00073 0.00030
Rb5 -0.00044 0.00162 -0.00029
Rb6 0.00040 0.00023 -0.00079
Cs1 0.00101 0.00075 0.00088
Cs2 -0.00079 -0.00038 -0.00018
Cs3 -0.00583 -0.00077 -0.00051
Cs4 0.00058 -0.00006 -0.00080
Cs5 -0.00385 -0.00339 -0.00070
Cl1 0.00002 0.00101 0.00076
Cl2 -0.00011 -0.00028 0.00034
Cl3 -0.00253 -0.00057 -0.00002
Cl4 -0.00086 -0.00012 -0.00050
Cl5 -0.00040 -0.00071 0.00065
Cl6 0.00048 -0.00006 0.00038
Cl7 0.00001 0.00049 -0.00015
Cl8 0.00159 -0.00034 -0.00017
Cl9 -0.00062 -0.00071 -0.00041
Cl10 0.00044 0.00038 0.00009
Cl11 -0.00009 0.00036 -0.00014
Cl12 0.00123 -0.00082 -0.00072
Cl13 -0.00020 0.00061 0.00045
Cl14 0.00014 0.00044 0.00069
Cl15 -0.00025 -0.00105 -0.00060
Cl16 -0.00854 0.00927 -0.00004
Cl17 -0.00353 0.00076 0.00095
Cl18 0.00047 0.00114 -0.00015
Au1 -0.00027 0.00024 0.00066
Au2 0.00108 0.00029 0.00099
Au3 0.00037 -0.00009 0.00024
Au4 -0.00035 -0.00059 -0.00040
Au5 0.00041 0.00113 -0.00023
Au6 -0.00299 -0.00018 -0.00056
F1 0.00034 0.00023 0.00255
F2 -0.00421 -0.00351 -0.00173
F3 0.00027 -0.00140 0.00019
F4 -0.01850 0.01313 0.00511
F5 0.00254 0.00026 -0.00107
F6 -0.00013 0.00070 -0.00063
F7 -0.00126 -0.00019 0.00054
F8 -0.00431 0.00073 0.00129
F9 -0.00057 -0.00074 0.00018
Tl1 0.00100 -0.00036 -0.00592
Tl2 -0.00053 0.00075 -0.00032
Tl3 0.00070 0.00439 -0.00487
Tl4 -0.00030 -0.00003 -0.00123
Tl5 0.00089 -0.00067 -0.00086
K1 -0.00018 -0.00014 0.00080
K2 -0.00038 -0.00057 0.00281
K3 0.00026 -0.00163 -0.00042
K4 0.04639 -0.01970 0.00287
K5 0.00275 0.00047 0.00023

K4 moved by -0.00006 0.01500 0.00002; energy -218873.534411
Rb1 -0.00031 0.00055 -0.00012
Rb2 0.00151 0.00149 0.00168
Rb3 -0.00149 0.00002 0.00117
Rb4 0.00030 -0.00026 -0.00126
Rb5 0.00013 0.00061 -0.00072
Rb6 0.00039 0.00055 -0.00032
Cs1 -0.00042 0.00269 0.00007
Cs2 -0.00032 -0.00057 -0.00037
Cs3 -0.00043 -0.00236 0.00023
Cs4 0.00071 0.00022 -0.00071
Cs5 0.00292 -0.00088 -0.00007
Cl1 -0.00026 -0.00063 0.00021
Cl2 -0.00021 -0.00007 0.00037
Cl3 -0.00054 0.00030 0.00013
Cl4 0.00012 0.00004 0.00116
Cl5 -0.00027 -0.00075 0.00054
Cl6 0.00030 -0.00048 -0.00003
Cl7 -0.00040 0.00014 -0.00064
Cl8 0.00110 -0.00028 -0.00033
Cl9 -0.00075 -0.00125 0.00069
Cl10 0.00022 0.00014 0.00010
Cl11 -0.00004 0.00022 0.00062
Cl12 0.00057 -0.00098 -0.00033
Cl13 0.00013 0.00097 0.00132
Cl14 -0.00016 0.00022 0.00024
Cl15 -0.00009 -0.00127 -0.00066
Cl16 -0.00676 0.00831 0.00093
Cl17 -0.00204 0.00267 0.00115
Cl18 -0.00012 0.00129 0.00012
Au1 -0.00005 0.00018 0.00034
Au2 0.00074 0.00074 -0.00047
Au3 0.00037 0.00037 0.00029
Au4 -0.00005 -0.00047 -0.00050
Au5 0.00039 0.00120 -0.00029
Au6 -0.00245 -0.00038 -0.00054
F1 0.00013 0.00247 0.00139
F2 0.00108 0.00504 0.00140
F3 0.00023 -0.00152 0.00009
F4 -0.01344 0.01326 0.00425
F5 0.00012 0.00105 0.00010
F6 0.00054 0.00064 -0.00201
F7 -0.00070 -0.00121 0.00017
F8 0.00108 0.00419 0.00170
F9 0.00078 -0.00262 0.00058
Tl1 0.00106 -0.00381 -0.00136
Tl2 -0.00049 0.00056 0.00035
Tl3 -0.00451 0.00322 -0.00566
Tl4 -0.00072 0.00240 -0.00100
Tl5 0.00070 -0.00127 0.00018
K1 -0.00039 0.00001 0.00098
K2 0.00155 -0.00034 -0.00190
K3 -0.00017 0.00073 -0.00091
K4 0.02074 -0.04324 -0.00709
K5 -0.00027 0.00818 0.00470

K4 moved by 0.00006 -0.01500 -0.00002; energy -218873.534422
Rb1 -0.00046 -0.00062 -0.00018
Rb2 0.00035 -0.00119 -0.00169
Rb3 0.00116 -0.00070 -0.00175
Rb4 -0.00066 -0.00059 0.00074
Rb5 0.00211 0.00087 -0.00192
Rb6 0.00033 -0.00011 -0.00101
Cs1 0.00061 -0.00196 0.00145
Cs2 0.00015 -0.00019 0.00051
Cs3 -0.00018 0.00233 0.00004
Cs4 0.00062 -0.00057 0.00022
Cs5 -0.00324 -0.00081 -0.00075
Cl1 0.00068 0.00177 0.00098
Cl2 0.00001 0.00006 -0.00029
Cl3 -0.00037 -0.00156 -0.00001
Cl4 0.00002 -0.00059 0.00027
Cl5 -0.00032 -0.00055 0.00119
Cl6 0.00037 0.00021 0.00012
Cl7 -0.00007 0.00021 -0.00024
Cl8 -0.00066 0.00036 0.00017
Cl9 -0.00053 -0.00057 -0.00031
Cl10 0.00028 0.00073 0.00019
Cl11 -0.00006 0.00025 -0.00039
Cl12 0.00064 -0.00046 -0.00041
Cl13 0.00017 -0.00002 -0.00079
Cl14 0.00005 0.00025 0.00070
Cl15 -0.00027 -0.00039 -0.00017
Cl16 0.00364 -0.00292 0.00448
Cl17 -0.00020 -0.00251 -0.00261
Cl18 -0.00141 0.00045 -0.00050
Au1 0.00004 -0.00010 0.00088
Au2 0.00112 0.00004 0.00035
Au3 0.00034 -0.00017 0.00015
Au4 -0.00033 -0.00052 -0.00048
Au5 0.00014 0.00095 -0.00062
Au6 0.00098 0.00049 0.00116
F1 -0.00099 -0.00100 -0.00132
F2 -0.00091 -0.00740 -0.00130
F3 -0.00010 -0.00090 0.00102
F4 0.01281 -0.01213 -0.00395
F5 0.00075 -0.00089 -0.00049
F6 -0.00007 0.00106 0.00149
F7 -0.00119 0.00107 0.00037
F8 -0.00011 -0.00255 0.00062
F9 -0.00085 0.00158 0.00029
Tl1 0.00019 0.00128 -0.00283
Tl2 -0.00062 0.00077 -0.00140
Tl3 0.00558 -0.00465 0.00449
Tl4 0.00025 -0.00176 -0.00132
Tl5 -0.00052 0.00112 0.00085
K1 0.00010 -0.00054 -0.00019
K2 -0.00124 0.00167 0.00266
K3 -0.00051 -0.00346 -0.00017
K4 -0.01776 0.04190 0.00633
K5 0.00017 -0.00701 -0.00467

K4 moved by -0.00527 -0.00657 0.01242; energy -218873.534570
Rb1 -0.00048 -0.00028 -0.00009
Rb2 0.00151 0.00088 -0.00060
Rb3 -0.00076 0.00054 -0.00033
Rb4 -0.00090 -0.00117 0.00056
Rb5 0.00007 0.00167 -0.00156
Rb6 0.00043 0.00032 -0.00060
Cs1 0.00059 -0.00104 0.00097
Cs2 -0.00005 -0.00067 0.00047
Cs3 -0.00153 0.00083 -0.00132
Cs4 0.00078 -0.00044 0.00017
Cs5 -0.00200 -0.00138 -0.00212
Cl1 0.00017 0.00108 0.00093
Cl2 -0.00040 0.00038 -0.00051
Cl3 -0.00133 -0.00129 0.00162
Cl4 -0.00045 -0.00016 -0.00162
Cl5 -0.00018 -0.00096 0.00067
Cl6 0.00029 -0.00006 -0.00015
Cl7 -0.00025 -0.00002 -0.00030
Cl8 -0.00015 0.00005 0.00038
Cl9 -0.00057 -0.00034 -0.00107
Cl10 0.00031 0.00045 -0.00005
Cl11 0.00021 0.00061 -0.00066
Cl12 0.00071 -0.00051 -0.00036
Cl13 0.00004 0.00107 -0.00076
Cl14 -0.00029 -0.00007 0.00055
Cl15 -0.00013 -0.00086 -0.00031
Cl16 0.00120 0.00025 0.00393
Cl17 -0.00372 0.00136 0.00538
Cl18 -0.00075 0.00082 -0.00036
Au1 -0.00003 -0.00006 0.00085
Au2 0.00160 -0.00003 0.00204
Au3 0.00031 0.00020 0.00022
Au4 -0.00014 -0.00042 -0.00059
Au5 0.00027 0.00130 -0.00047
Au6 -0.00030 -0.00004 0.00082
F1 -0.00162 0.00058 -0.00029
F2 0.00001 -0.00110 0.00371
F3 0.00052 -0.00214 0.00015
F4 -0.00293 0.00097 0.00273
F5 0.00215 -0.00002 -0.00027
F6 0.00028 0.00034 -0.00019
F7 -0.00120 0.00027 0.00046
F8 -0.00178 -0.00024 0.00424
F9 -0.00037 0.00015 0.00069
Tl1 0.00272 -0.00159 0.00123
Tl2 -0.00073 0.00161 -0.00004
Tl3 0.00497 -0.00305 -0.00069
Tl4 0.00004 -0.00081 -0.00144
Tl5 0.00125 -0.00021 0.00220
K1 -0.00059 0.00009 0.00117
K2 -0.00280 -0.00109 0.00410
K3 -0.00035 -0.00280 -0.00051
K4 0.00558 0.00607 -0.02030
K5 0.00080 0.00099 -0.00272

K4 moved by 0.00527 0.00657 -0.01242; energy -218873.534585
Rb1 -0.00029 0.00021 -0.00021
Rb2 0.00035 -0.00056 0.00062
Rb3 0.00045 -0.00122 -0.00027
Rb4 0.00054 0.00031 -0.00108
Rb5 0.00217 -0.00021 -0.00108
Rb6 0.00028 0.00012 -0.00073
Cs1 -0.00041 0.00178 0.00053
Cs2 -0.00011 -0.00009 -0.00033
Cs3 0.00092 -0.00085 0.00158
Cs4 0.00055 0.00009 -0.00065
Cs5 0.00166 -0.00029 0.00132
Cl1 0.00026 0.00007 0.00026
Cl2 0.00021 -0.00038 0.00060
Cl3 0.00048 0.00014 -0.00150
Cl4 0.00057 -0.00039 0.00306
Cl5 -0.00040 -0.00035 0.00106
Cl6 0.00038 -0.00021 0.00024
Cl7 -0.00022 0.00037 -0.00059
Cl8 0.00058 0.00003 -0.00054
Cl9 -0.00071 -0.00149 0.00143
Cl10 0.00019 0.00043 0.00034
Cl11 -0.00031 -0.00013 0.00090
Cl12 0.00049 -0.00093 -0.00039
Cl13 0.00027 -0.00012 0.00129
Cl14 0.00019 0.00054 0.00039
Cl15 -0.00023 -0.00081 -0.00053
Cl16 -0.00453 0.00524 0.00134
Cl17 0.00155 -0.00137 -0.00711
Cl18 -0.00078 0.00092 -0.00001
Au1 0.00002 0.00014 0.00038
Au2 0.00027 0.00080 -0.00214
Au3 0.00039 0.00001 0.00022
Au4 -0.00025 -0.00058 -0.00039
Au5 0.00026 0.00085 -0.00044
Au6 -0.00118 0.00016 -0.00021
F1 0.00077 0.00087 0.00035
F2 0.00012 -0.00128 -0.00375
F3 -0.00039 -0.00027 0.00097
F4 0.00321 -0.00036 -0.00264
F5 -0.00130 0.00018 -0.00012
F6 0.00020 0.00135 -0.00031
F7 -0.00069 -0.00041 0.00007
F8 0.00272 0.00172 -0.00187
F9 0.00029 -0.00117 0.00017
Tl1 -0.00144 -0.00094 -0.00539
Tl2 -0.00039 -0.00027 -0.00102
Tl3 -0.00387 0.00158 -0.00039
Tl4 -0.00049 0.00146 -0.00088
Tl5 -0.00108 0.00005 -0.00118
K1 0.00030 -0.00063 -0.00039
K2 0.00315 0.00247 -0.00339
K3 -0.00034 0.00007 -0.00055
K4 -0.00345 -0.00665 0.02025
K5 -0.00091 0.00003 0.00265

K5 moved by 0.01500 -0.00001 0.00000; energy -218873.534406
Rb1 0.00069 0.00015 -0.00055
Rb2 0.00092 0.00005 0.00021
Rb3 0.00897 0.00175 -0.00350
Rb4 -0.00005 -0.00046 -0.00031
Rb5 0.00122 0.00052 -0.00156
Rb6 -0.00078 0.00098 0.00109
Cs1 -0.00105 0.00053 0.00061
Cs2 0.00035 -0.00031 0.00023
Cs3 0.00062 0.00075 0.00041
Cs4 0.00080 -0.00035 0.00018
Cs5 0.00631 -0.00320 -0.00313
Cl1 0.00755 0.00519 0.00054
Cl2 -0.00021 -0.00007 -0.00019
Cl3 -0.00010 -0.00039 0.00014
Cl4 0.00060 -0.00076 0.00133
Cl5 -0.00033 -0.00074 0.00148
Cl6 0.00023 -0.00025 -0.00017
Cl7 -0.00025 0.00018 -0.00063
Cl8 -0.00162 0.00003 -0.00059
Cl9 -0.00069 -0.00106 0.00086
Cl10 -0.00073 0.00048 0.00034
Cl11 0.00022 0.00039 0.00029
Cl12 0.00031 -0.00071 -0.00022
Cl13 0.00042 0.00032 -0.00006
Cl14 -0.00087 0.00021 -0.00024
Cl15 -0.00005 -0.00099 0.00003
Cl16 -0.00180 0.00307 0.00266
Cl17 -0.00099 0.00025 -0.00047
Cl18 -0.00141 0.00061 -0.00028
Au1 0.00015 0.00010 0.00055
Au2 0.00087 0.00043 -0.00068
Au3 0.00027 0.00010 0.00026
Au4 0.00061 -0.00006 -0.00047
Au5 -0.00003 0.00105 -0.00088
Au6 -0.00033 0.00012 0.00045
F1 -0.00094 -0.00052 -0.00099
F2 0.00750 -0.01159 0.00193
F3 0.00039 -0.00108 0.00098
F4 0.00489 0.00289 -0.00054
F5 -0.00023 0.00059 0.00087
F6 0.00717 -0.00178 -0.00814
F7 -0.00037 0.00004 -0.00022
F8 0.00491 -0.00045 -0.00068
F9 0.00373 -0.00514 0.00131
Tl1 0.00065 -0.00360 0.00059
Tl2 -0.00185 0.00194 -0.00249
Tl3 0.00100 -0.00039 0.00563
Tl4 0.00120 -0.00142 0.00023
Tl5 0.00000 0.00021 0.00105
K1 0.00021 -0.00090 -0.00071
K2 0.00014 0.00045 -0.00047
K3 -0.00269 0.00070 -0.00272
K4 -0.00154 -0.00042 -0.00057
K5 -0.04395 0.01259 0.00720

K5 moved by -0.01500 0.00001 0.00000; energy -218873.534408
Rb1 -0.00146 -0.00022 0.00025
Rb2 0.00095 0.00026 -0.00020
Rb3 -0.00948 -0.00248 0.00300
Rb4 -0.00030 -0.00039 -0.00021
Rb5 0.00101 0.00094 -0.00109
Rb6 0.00148 -0.00055 -0.00244
Cs1 0.00122 0.00021 0.00090
Cs2 -0.00052 -0.00045 -0.00009
Cs3 -0.00124 -0.00079 -0.00015
Cs4 0.00054 0.00000 -0.00065
Cs5 -0.00655 0.00148 0.00226
Cl1 -0.00670 -0.00367 0.00066
Cl2 0.00001 0.00006 0.00027
Cl3 -0.00066 -0.00062 -0.00004
Cl4 -0.00046 0.00021 0.00009
Cl5 -0.00026 -0.00056 0.00024
Cl6 0.00044 -0.00003 0.00026
Cl7 -0.00022 0.00017 -0.00026
Cl8 0.00204 0.00004 0.00045
Cl9 -0.00060 -0.00076 -0.00048
Cl10 0.00123 0.00039 -0.00006
Cl11 -0.00032 0.00009 -0.00005
Cl12 0.00089 -0.00073 -0.00052
Cl13 -0.00012 0.00064 0.00058
Cl14 0.00076 0.00026 0.00117
Cl15 -0.00031 -0.00067 -0.00087
Cl16 -0.00156 0.00241 0.00264
Cl17 -0.00125 -0.00008 -0.00093
Cl18 -0.00012 0.00113 -0.00010
Au1 -0.00016 -0.00002 0.00068
Au2 0.00100 0.00034 0.00057
Au3 0.00043 0.00011 0.00018
Au4 -0.00100 -0.00093 -0.00050
Au5 0.00056 0.00109 -0.00002
Au6 -0.00115 0.00000 0.00016
F1 0.00008 0.00197 0.00105
F2 -0.00736 0.00875 -0.00190
F3 -0.00026 -0.00133 0.00014
F4 -0.00503 -0.00254 0.00050
F5 0.00110 -0.00043 -0.00124
F6 -0.00670 0.00352 0.00793
F7 -0.00153 -0.00018 0.00076
F8 -0.00415 0.00142 0.00319
F9 -0.00379 0.00426 -0.00050
Tl1 0.00060 0.00105 -0.00475
Tl2 0.00073 -0.00059 0.00141
Tl3 0.00017 -0.00107 -0.00679
Tl4 -0.00163 0.00206 -0.00256
Tl5 0.00018 -0.00036 -0.00002
K1 -0.00050 0.00036 0.00150
K2 0.00016 0.00090 0.00123
K3 0.00197 -0.00346 0.00169
K4 0.00406 0.00004 -0.00001
K5 0.04379 -0.01124 -0.00739

K5 moved by -0.00006 0.01500 0.00002; energy -218873.534298
Rb1 -0.00009 -0.00015 -0.00051
Rb2 0.00104 0.00061 -0.00015
Rb3 0.00187 -0.00305 -0.00137
Rb4 -0.00025 0.00022 -0.00012
Rb5 0.00098 0.00111 -0.00102
Rb6 0.00144 0.00068 0.00249
Cs1 0.00088 0.00414 0.00107
Cs2 -0.00007 -0.00024 0.00025
Cs3 0.00031 0.00058 0.00058
Cs4 0.00053 -0.00043 -0.00075
Cs5 -0.00352 -0.00220 0.00060
Cl1 0.00353 0.00552 0.00084
Cl2 -0.00036 -0.00044 -0.00014
Cl3 -0.00049 -0.00208 0.00005
Cl4 -0.00019 -0.00092 0.00207
Cl5 -0.00030 -0.00050 0.00101
Cl6 0.00053 0.00026 0.00074
Cl7 -0.00027 0.00015 -0.00067
Cl8 0.00020 0.00078 -0.00009
Cl9 -0.00073 -0.00078 0.00085
Cl10 0.00054 0.00060 -0.00010
Cl11 0.00021 -0.00058 -0.00067
Cl12 0.00081 -0.00113 -0.00054
Cl13 0.00003 0.00029 0.00013
Cl14 0.00025 0.00102 0.00041
Cl15 -0.00034 -0.00115 0.00006
Cl16 -0.00123 0.00188 0.00263
Cl17 -0.00108 -0.00036 -0.00156
Cl18 -0.00077 0.00077 -0.00012
Au1 -0.00003 0.00016 0.00058
Au2 0.00068 0.00045 -0.00108
Au3 0.00039 -0.00001 0.00018
Au4 -0.00012 -0.00093 0.00002
Au5 0.00004 0.00108 -0.00064
Au6 -0.00097 0.00023 0.00024
F1 -0.00020 0.00117 -0.00027
F2 -0.00930 0.01610 -0.00271
F3 0.00014 -0.00027 0.00010
F4 0.00072 0.00570 -0.00075
F5 0.00068 -0.00013 -0.00067
F6 -0.00110 0.00432 0.00113
F7 -0.00082 -0.00042 0.00180
F8 -0.00082 0.00522 0.00320
F9 -0.00322 0.01408 -0.00210
Tl1 -0.00105 0.00266 -0.00685
Tl2 -0.00007 -0.00129 -0.00092
Tl3 0.00162 -0.00422 0.00228
Tl4 -0.00431 0.00305 -0.00412
Tl5 0.00027 0.00013 0.00094
K1 -0.00077 -0.00021 0.00146
K2 -0.00020 0.00073 0.00118
K3 0.00194 -0.00053 -0.00686
K4 0.00131 0.00733 0.00427
K5 0.01176 -0.05895 0.00357

K5 moved by 0.00006 -0.01500 -0.00002; energy -218873.534281
Rb1 -0.00068 0.00008 0.00021
Rb2 0.00082 -0.00029 0.00015
Rb3 -0.00213 0.00240 0.00077
Rb4 -0.00011 -0.00107 -0.00040
Rb5 0.00126 0.00036 -0.00162
Rb6 -0.00072 -0.00027 -0.00381
Cs1 -0.00069 -0.00334 0.00044
Cs2 -0.00009 -0.00052 -0.00010
Cs3 -0.00095 -0.00061 -0.00031
Cs4 0.00081 0.00008 0.00027
Cs5 0.00318 0.00056 -0.00143
Cl1 -0.00287 -0.00422 0.00036
Cl2 0.00016 0.00043 0.00022
Cl3 -0.00026 0.00107 0.00006
Cl4 0.00033 0.00038 -0.00067
Cl5 -0.00029 -0.00080 0.00072
Cl6 0.00015 -0.00053 -0.00065
Cl7 -0.00020 0.00020 -0.00021
Cl8 0.00023 -0.00070 -0.00007
Cl9 -0.00056 -0.00104 -0.00049
Cl10 -0.00004 0.00028 0.00039
Cl11 -0.00031 0.00105 0.00089
Cl12 0.00040 -0.00031 -0.00020
Cl13 0.00028 0.00066 0.00039
Cl14 -0.00035 -0.00056 0.00053
Cl15 -0.00003 -0.00051 -0.00089
Cl16 -0.00214 0.00360 0.00266
Cl17 -0.00116 0.00053 0.00017
Cl18 -0.00077 0.00097 -0.00026
Au1 0.00002 -0.00008 0.00065
Au2 0.00119 0.00033 0.00098
Au3 0.00031 0.00022 0.00026
Au4 -0.00027 -0.00007 -0.00100
Au5 0.00049 0.00106 -0.00026
Au6 -0.00050 -0.00010 0.00038
F1 -0.00066 0.00026 0.00034
F2 0.01027 -0.01978 0.00308
F3 0.00000 -0.00215 0.00103
F4 -0.00080 -0.00524 0.00075
F5 0.00019 0.00028 0.00028
F6 0.00161 -0.00266 -0.00169
F7 -0.00108 0.00028 -0.00126
F8 0.00161 -0.00422 -0.00071
F9 0.00261 -0.01389 0.00251
Tl1 0.00233 -0.00525 0.00274
Tl2 -0.00106 0.00264 -0.00016
Tl3 -0.00044 0.00278 -0.00335
Tl4 0.00380 -0.00238 0.00177
Tl5 -0.00009 -0.00028 0.00008
K1 0.00048 -0.00033 -0.00068
K2 0.00050 0.00063 -0.00041
K3 -0.00260 -0.00224 0.00574
K4 0.00120 -0.00786 -0.00496
K5 -0.01238 0.06017 -0.00324

K5 moved by -0.00527 -0.00657 0.01242; energy -218873.534285
Rb1 -0.00082 -0.00030 0.00011
Rb2 0.00090 0.00004 0.00031
Rb3 -0.00744 -0.00076 -0.00103
Rb4 -0.00038 -0.00076 -0.00037
Rb5 0.00104 0.00101 -0.00099
Rb6 0.00206 0.00214 -0.00035
Cs1 0.00001 -0.00129 0.00006
Cs2 0.00013 -0.00042 0.00044
Cs3 -0.00042 0.00005 -0.00031
Cs4 0.00079 -0.00052 0.00045
Cs5 -0.00270 0.00114 -0.00126
Cl1 -0.00349 -0.00274 0.00228
Cl2 -0.00016 0.00013 0.00019
Cl3 -0.00042 0.00006 0.00016
Cl4 0.00017 0.00086 -0.00029
Cl5 0.00013 -0.00052 0.00027
Cl6 -0.00007 0.00025 -0.00054
Cl7 -0.00042 0.00003 -0.00061
Cl8 -0.00005 -0.00015 0.00082
Cl9 -0.00030 -0.00056 -0.00125
Cl10 0.00067 0.00012 0.00029
Cl11 -0.00008 -0.00005 0.00011
Cl12 0.00053 -0.00051 -0.00028
Cl13 0.00025 0.00034 -0.00044
Cl14 -0.00059 -0.00013 0.00062
Cl15 0.00000 -0.00038 -0.00117
Cl16 -0.00176 0.00307 0.00301
Cl17 -0.00099 -0.00037 -0.00097
Cl18 -0.00046 0.00110 -0.00011
Au1 -0.00003 -0.00004 0.00057
Au2 0.00116 0.00018 0.00130
Au3 0.00032 -0.00002 0.00030
Au4 -0.00039 -0.00020 -0.00088
Au5 0.00070 0.00101 0.00000
Au6 -0.00086 -0.00009 0.00031
F1 -0.00105 -0.00121 -0.00082
F2 0.00438 -0.01000 0.00345
F3 0.00004 -0.00211 -0.00063
F4 -0.00159 -0.00181 0.00346
F5 0.00083 -0.00038 -0.00057
F6 -0.01014 0.00480 0.01819
F7 -0.00155 0.00096 -0.00076
F8 -0.00358 0.00106 0.00936
F9 0.00081 -0.00856 0.00432
Tl1 0.00224 -0.00397 -0.00015
Tl2 0.00052 -0.00154 0.00589
Tl3 0.00573 0.00217 0.00147
Tl4 0.00234 -0.00141 -0.00011
Tl5 -0.00001 0.00043 0.00097
K1 -0.00118 0.00095 0.00142
K2 -0.00062 0.00128 0.00163
K3 -0.00255 -0.00784 0.00743
K4 0.00200 0.00045 -0.00294
K5 0.01636 0.02503 -0.05241

K5 moved by 0.00527 0.00657 -0.01242; energy -218873.534293
Rb1 0.00006 0.00023 -0.00041
Rb2 0.00096 0.00028 -0.00030
Rb3 0.00705 0.00009 0.00041
Rb4 0.00002 -0.00010 -0.00015
Rb5 0.00120 0.00046 -0.00165
Rb6 -0.00133 -0.00170 -0.00100
Cs1 0.00017 0.00203 0.00145
Cs2 -0.00030 -0.00034 -0.00030
Cs3 -0.00021 -0.00008 0.00058
Cs4 0.00054 0.00017 -0.00093
Cs5 0.00235 -0.00282 0.00046
Cl1 0.00409 0.00402 -0.00105
Cl2 -0.00004 -0.00014 -0.00010
Cl3 -0.00034 -0.00108 -0.00005
Cl4 -0.00003 -0.00138 0.00170
Cl5 -0.00071 -0.00078 0.00146
Cl6 0.00074 -0.00052 0.00063
Cl7 -0.00006 0.00032 -0.00028
Cl8 0.00048 0.00023 -0.00098
Cl9 -0.00099 -0.00126 0.00162
Cl10 -0.00017 0.00076 0.00000
Cl11 -0.00003 0.00053 0.00013
Cl12 0.00067 -0.00093 -0.00046
Cl13 0.00005 0.00061 0.00097
Cl14 0.00048 0.00060 0.00033
Cl15 -0.00037 -0.00129 0.00033
Cl16 -0.00160 0.00241 0.00229
Cl17 -0.00126 0.00054 -0.00043
Cl18 -0.00107 0.00064 -0.00026
Au1 0.00002 0.00012 0.00065
Au2 0.00070 0.00060 -0.00140
Au3 0.00038 0.00023 0.00014
Au4 0.00000 -0.00079 -0.00010
Au5 -0.00017 0.00114 -0.00090
Au6 -0.00062 0.00021 0.00031
F1 0.00019 0.00266 0.00089
F2 -0.00411 0.00736 -0.00356
F3 0.00010 -0.00032 0.00174
F4 0.00173 0.00246 -0.00333
F5 0.00003 0.00053 0.00018
F6 0.00997 -0.00275 -0.01738
F7 -0.00032 -0.00111 0.00130
F8 0.00458 -0.00033 -0.00748
F9 -0.00110 0.00791 -0.00351
Tl1 -0.00096 0.00141 -0.00402
Tl2 -0.00163 0.00286 -0.00685
Tl3 -0.00462 -0.00366 -0.00256
Tl4 -0.00280 0.00205 -0.00220
Tl5 0.00018 -0.00058 0.00004
K1 0.00089 -0.00147 -0.00063
K2 0.00093 0.00006 -0.00087
K3 0.00190 0.00524 -0.00865
K4 0.00052 -0.00082 0.00236
K5 -0.01615 -0.02448 0.05184
```

The force constants are Φ(iα, jβ) = −ΔF(jβ)/Δu(iα), with the forces at rest taken off. In the first cell the force on Rb1 changes by -0.03868 eV/Å along its shift, so its spring that way is 0.03868/0.015 = 2.578 eV/Å² from this one sense. The two senses are averaged, and symmetry supplies the other atoms.

An exact Φ is symmetric, and each row sums to zero over the atoms, since moving the whole crystal costs nothing. The raw one is asymmetric by 0.00024 eV/Å² in root mean square and 0.0092 at most, and its sums miss zero by up to 0.00085. Both faults were taken out. That repair, weighted by the masses and applied to a mode's eigenvector, measures the mode's noise, which is taken as no less than the root-mean-square asymmetry divided by the mode's mean mass, weighted by the squared displacements. For the lowest mode its size is 7.84e-06 eV/Å²/amu, which is worth 521.47 × √7.84e-06 = 1.5 cm⁻¹. A mode whose frequency is under its own noise can't be told from zero.

Each site's own block of Φ gives the springs that hold it when all other atoms stand still, and the frequencies at which it would rattle alone:

| Site | Atoms | Principal springs (eV/Å²) | Lone frequencies (cm⁻¹) |
| --- | --- | --- | --- |
| Rb1 | 1 | 1.44 2.26 3.12 | 68 85 100 |
| Rb2 | 1 | 1.69 2.90 3.18 | 73 96 101 |
| Rb3 | 1 | 1.19 2.35 4.15 | 62 86 115 |
| Rb4 | 1 | 1.11 1.73 2.21 | 59 74 84 |
| Rb5 | 1 | 1.34 3.17 3.77 | 65 100 109 |
| Rb6 | 1 | 1.33 1.37 2.85 | 65 66 95 |
| Cs1 | 1 | 1.62 2.17 2.66 | 58 67 74 |
| Cs2 | 1 | 1.40 2.06 2.69 | 54 65 74 |
| Cs3 | 1 | 1.17 2.59 2.96 | 49 73 78 |
| Cs4 | 1 | 1.63 1.90 3.07 | 58 62 79 |
| Cs5 | 1 | 1.32 2.33 3.06 | 52 69 79 |
| Cl1 | 1 | 1.62 2.21 2.78 | 111 130 146 |
| Cl2 | 1 | 0.99 1.63 11.49 | 87 112 297 |
| Cl3 | 1 | 0.87 1.80 2.22 | 82 118 130 |
| Cl4 | 1 | 1.01 1.86 11.47 | 88 119 297 |
| Cl5 | 1 | 1.24 2.35 13.08 | 98 134 317 |
| Cl6 | 1 | 1.23 2.05 12.13 | 97 125 305 |
| Cl7 | 1 | 1.85 2.46 11.79 | 119 137 301 |
| Cl8 | 1 | 1.30 2.10 3.02 | 100 127 152 |
| Cl9 | 1 | 2.22 2.37 11.51 | 131 135 297 |
| Cl10 | 1 | 1.12 1.87 10.96 | 93 120 290 |
| Cl11 | 1 | 1.43 1.50 1.73 | 105 107 115 |
| Cl12 | 1 | 1.44 2.20 11.10 | 105 130 292 |
| Cl13 | 1 | 1.48 1.89 2.62 | 107 120 142 |
| Cl14 | 1 | 0.99 1.31 11.38 | 87 100 296 |
| Cl15 | 1 | 1.36 2.44 13.11 | 102 137 317 |
| Cl16 | 1 | 1.61 2.47 11.70 | 111 138 300 |
| Cl17 | 1 | 1.14 2.07 3.17 | 93 126 156 |
| Cl18 | 1 | 0.88 2.74 12.15 | 82 145 305 |
| Au1 | 1 | 2.31 3.33 19.76 | 56 68 165 |
| Au2 | 1 | 1.74 2.06 20.40 | 49 53 168 |
| Au3 | 1 | 1.98 2.52 21.11 | 52 59 171 |
| Au4 | 1 | 1.88 2.12 19.95 | 51 54 166 |
| Au5 | 1 | 2.01 2.80 22.15 | 53 62 175 |
| Au6 | 1 | 2.25 3.41 20.61 | 56 69 169 |
| F1 | 1 | 1.06 2.72 4.07 | 123 197 241 |
| F2 | 1 | 1.54 1.84 7.84 | 149 162 335 |
| F3 | 1 | 1.93 3.49 5.79 | 166 224 288 |
| F4 | 1 | 1.91 4.13 4.34 | 165 243 249 |
| F5 | 1 | 1.31 2.20 3.19 | 137 177 214 |
| F6 | 1 | 1.41 2.72 4.90 | 142 197 265 |
| F7 | 1 | 1.66 2.89 3.73 | 154 203 231 |
| F8 | 1 | 1.08 2.00 3.04 | 124 169 208 |
| F9 | 1 | 1.39 1.97 5.62 | 141 168 284 |
| Tl1 | 1 | 0.73 1.60 7.03 | 31 46 97 |
| Tl2 | 1 | 2.21 3.35 6.97 | 54 67 96 |
| Tl3 | 1 | 1.49 4.03 6.22 | 45 73 91 |
| Tl4 | 1 | 1.06 3.57 6.26 | 38 69 91 |
| Tl5 | 1 | 1.66 2.70 4.21 | 47 60 75 |
| K1 | 1 | 1.97 2.53 3.63 | 117 133 159 |
| K2 | 1 | 1.96 2.62 3.38 | 117 135 153 |
| K3 | 1 | 1.88 2.83 3.65 | 114 140 159 |
| K4 | 1 | 1.29 2.30 4.19 | 95 127 171 |
| K5 | 1 | 2.31 4.05 4.40 | 127 168 175 |

### The modes

Dividing Φ by the square roots of the two masses gives the dynamical matrix, whose eigenvalues are the squared frequencies. Three are the crystal's rigid translations, which leaves 159 optical modes. The matrix was first split by the point group's representations, so that each mode has a label however close two frequencies lie. By symmetry the optical modes are 159A, allowed in both Raman and infrared spectra.

For the highest mode the eigenvalue is 0.4536 eV/Å²/amu, and 521.47 × √0.4536 = 351.2 cm⁻¹. These are transverse frequencies, without the field of a long polar wave. The number of atoms that take part is the inverse of the sum of the squares of their shares of the kinetic energy.

| Mode | cm⁻¹ | THz | Symmetry | Allowed in | Atoms taking part | Kinetic energy and motion |
| --- | --- | --- | --- | --- | --- | --- |
| 1 | 15.2 | 0.46 | A | Raman and infrared | 5.6 | Tl 39%, Au 31% |
| 2 | 16.2 | 0.49 | A | Raman and infrared | 9.8 | Au 48%, Cl 22% |
| 3 | 19.0 | 0.57 | A | Raman and infrared | 6.7 | Au 49%, Cl 21% |
| 4 | 20.3 | 0.61 | A | Raman and infrared | 6.2 | Au 49%, Cl 21%, Tl 17% |
| 5 | 20.4 | 0.61 | A | Raman and infrared | 15.5 | Tl 42%, Au 27% |
| 6 | 23.1 | 0.69 | A | Raman and infrared | 17.6 | Au 34%, Tl 25%, Cs 16% |
| 7 | 25.1 | 0.75 | A | Raman and infrared | 14.4 | Tl 33%, Au 28%, Cs 17% |
| 8 | 25.5 | 0.76 | A | Raman and infrared | 15.9 | Tl 37%, Au 19%, Cs 19% |
| 9 | 27.4 | 0.82 | A | Raman and infrared | 18.7 | Tl 41%, Au 21%, Cs 18% |
| 10 | 27.6 | 0.83 | A | Raman and infrared | 16.5 | Tl 24%, Au 24%, Cs 21% |
| 11 | 29.1 | 0.87 | A | Raman and infrared | 14.2 | Tl 34%, Au 30% |
| 12 | 29.4 | 0.88 | A | Raman and infrared | 14.4 | Au 37%, Tl 24%, Cl 16% |
| 13 | 30.0 | 0.90 | A | Raman and infrared | 13.5 | Au 32%, Tl 30%, Cs 17% |
| 14 | 30.2 | 0.90 | A | Raman and infrared | 16.2 | Au 34%, Cs 29%, Cl 15% |
| 15 | 31.8 | 0.95 | A | Raman and infrared | 8.7 | Tl 47%, Au 21% |
| 16 | 32.4 | 0.97 | A | Raman and infrared | 15.7 | Au 41%, Tl 25% |
| 17 | 32.7 | 0.98 | A | Raman and infrared | 12.2 | Tl 44%, Au 25% |
| 18 | 33.6 | 1.01 | A | Raman and infrared | 16.2 | Au 40%, Tl 17% |
| 19 | 34.9 | 1.05 | A | Raman and infrared | 16.7 | Au 25%, Cs 22%, Rb 20% |
| 20 | 35.1 | 1.05 | A | Raman and infrared | 18.2 | Cs 26%, Tl 25%, Au 20% |
| 21 | 35.9 | 1.08 | A | Raman and infrared | 12.6 | Tl 38%, Au 27%, Cs 16% |
| 22 | 37.2 | 1.11 | A | Raman and infrared | 15.9 | Au 34%, Tl 26% |
| 23 | 37.9 | 1.14 | A | Raman and infrared | 7.9 | Au 40%, Tl 25%, Cs 17% |
| 24 | 39.1 | 1.17 | A | Raman and infrared | 12.6 | Au 37%, Tl 25% |
| 25 | 39.8 | 1.19 | A | Raman and infrared | 19.7 | Tl 30%, Au 30%, Cs 18% |
| 26 | 40.8 | 1.22 | A | Raman and infrared | 15.6 | Cs 27%, Tl 20%, Rb 18% |
| 27 | 41.6 | 1.25 | A | Raman and infrared | 15.4 | Au 31%, Tl 26%, Cs 23% |
| 28 | 41.8 | 1.25 | A | Raman and infrared | 16.8 | Au 28%, Tl 21%, Cs 21% |
| 29 | 43.3 | 1.30 | A | Raman and infrared | 22.5 | Tl 27%, Au 19%, Rb 16% |
| 30 | 43.6 | 1.31 | A | Raman and infrared | 15.2 | Tl 37%, Cs 22%, Au 16% |
| 31 | 45.0 | 1.35 | A | Raman and infrared | 16.9 | Au 37%, Rb 23%, Cl 16% |
| 32 | 45.7 | 1.37 | A | Raman and infrared | 16.7 | Cs 32%, Au 19%, Tl 17% |
| 33 | 46.4 | 1.39 | A | Raman and infrared | 10.9 | Au 31%, Cs 28%, Tl 15% |
| 34 | 47.6 | 1.43 | A | Raman and infrared | 16.8 | Tl 25%, Cs 22%, Rb 16% |
| 35 | 48.8 | 1.46 | A | Raman and infrared | 20.8 | Rb 23%, Tl 22%, Cs 19% |
| 36 | 49.2 | 1.48 | A | Raman and infrared | 15.9 | Tl 28%, Cs 21%, Rb 19% |
| 37 | 50.5 | 1.51 | A | Raman and infrared | 15.1 | Cs 33%, Rb 23% |
| 38 | 51.0 | 1.53 | A | Raman and infrared | 15.1 | Au 30%, Rb 25%, Tl 19% |
| 39 | 51.8 | 1.55 | A | Raman and infrared | 19.7 | Rb 32%, Au 23%, Cs 15% |
| 40 | 53.0 | 1.59 | A | Raman and infrared | 18.1 | Rb 27%, Cs 21%, Tl 20% |
| 41 | 53.1 | 1.59 | A | Raman and infrared | 17.7 | Au 28%, Rb 25%, Cs 22% |
| 42 | 55.0 | 1.65 | A | Raman and infrared | 11.5 | Rb 38%, Cl 18%, Cs 18% |
| 43 | 55.8 | 1.67 | A | Raman and infrared | 20.1 | Tl 26%, Rb 24%, Au 15% |
| 44 | 57.0 | 1.71 | A | Raman and infrared | 15.4 | Rb 31%, Tl 22%, Au 16% |
| 45 | 57.6 | 1.73 | A | Raman and infrared | 17.7 | Rb 34%, Cs 31% |
| 46 | 58.3 | 1.75 | A | Raman and infrared | 20.1 | Rb 33%, Cs 22%, Au 16% |
| 47 | 59.1 | 1.77 | A | Raman and infrared | 18.9 | Rb 23%, Cs 21%, Tl 20% |
| 48 | 60.1 | 1.80 | A | Raman and infrared | 17.3 | Cs 30%, Rb 25% |
| 49 | 60.4 | 1.81 | A | Raman and infrared | 23.0 | Rb 22%, Tl 19%, Cl 19% |
| 50 | 63.6 | 1.91 | A | Raman and infrared | 18.1 | Cs 25%, Au 20%, Rb 20% |
| 51 | 64.9 | 1.95 | A | Raman and infrared | 17.1 | Cs 43%, Rb 20% |
| 52 | 65.3 | 1.96 | A | Raman and infrared | 17.1 | Rb 27%, Cs 24%, Au 19% |
| 53 | 66.3 | 1.99 | A | Raman and infrared | 14.8 | Rb 40%, Cl 17%, Cs 16% |
| 54 | 67.8 | 2.03 | A | Raman and infrared | 17.5 | Cs 36%, Rb 20% |
| 55 | 68.4 | 2.05 | A | Raman and infrared | 27.0 | Cl 26%, Cs 20%, Rb 20% |
| 56 | 70.2 | 2.11 | A | Raman and infrared | 13.3 | Rb 43%, Cs 19% |
| 57 | 71.1 | 2.13 | A | Raman and infrared | 21.3 | Cl 30%, Cs 22%, Rb 18% |
| 58 | 72.6 | 2.18 | A | Raman and infrared | 11.0 | Rb 41%, Cl 16% |
| 59 | 73.5 | 2.20 | A | Raman and infrared | 19.7 | Rb 35%, Cs 25%, Cl 17% |
| 60 | 74.5 | 2.23 | A | Raman and infrared | 18.9 | Cl 42%, K 20%, Rb 17% |
| 61 | 75.5 | 2.26 | A | Raman and infrared | 9.9 | Cl 48%, Rb 26% |
| 62 | 77.2 | 2.32 | A | Raman and infrared | 26.7 | Cl 28%, Cs 20%, Rb 17% |
| 63 | 78.5 | 2.35 | A | Raman and infrared | 23.7 | Cl 39% |
| 64 | 80.1 | 2.40 | A | Raman and infrared | 20.6 | Cl 36%, Rb 23%, K 20% |
| 65 | 80.9 | 2.42 | A | Raman and infrared | 23.8 | Cl 38%, Rb 24%, Cs 16% |
| 66 | 82.7 | 2.48 | A | Raman and infrared | 15.8 | Cl 34%, Cs 24% |
| 67 | 83.7 | 2.51 | A | Raman and infrared | 21.1 | Cl 40% |
| 68 | 85.2 | 2.55 | A | Raman and infrared | 19.0 | Cl 45%, Rb 16% |
| 69 | 85.4 | 2.56 | A | Raman and infrared | 12.5 | Cl 48%, Cs 17% |
| 70 | 87.3 | 2.62 | A | Raman and infrared | 8.6 | Cl 40%, Rb 30%, K 16% |
| 71 | 89.3 | 2.68 | A | Raman and infrared | 22.2 | Cl 45% |
| 72 | 90.3 | 2.71 | A | Raman and infrared | 14.8 | Cl 61% |
| 73 | 91.4 | 2.74 | A | Raman and infrared | 14.1 | Cl 46%, Rb 24% |
| 74 | 93.1 | 2.79 | A | Raman and infrared | 28.3 | Cl 39%, Rb 20%, K 19% |
| 75 | 94.1 | 2.82 | A | Raman and infrared | 18.9 | Cl 45%, Rb 25%, K 15% |
| 76 | 94.5 | 2.83 | A | Raman and infrared | 18.5 | Cl 31%, Rb 21%, K 20% |
| 77 | 97.5 | 2.92 | A | Raman and infrared | 23.6 | Cl 51%, Rb 20% |
| 78 | 98.6 | 2.96 | A | Raman and infrared | 22.9 | Cl 52%, Rb 19%, K 18% |
| 79 | 99.5 | 2.98 | A | Raman and infrared | 14.7 | Cl 69% |
| 80 | 101.6 | 3.05 | A | Raman and infrared | 11.7 | Cl 59%, Rb 21% |
| 81 | 103.3 | 3.10 | A | Raman and infrared | 16.0 | Cl 58%, Rb 17% |
| 82 | 104.5 | 3.13 | A | Raman and infrared | 8.8 | Cl 44%, K 27% |
| 83 | 106.5 | 3.19 | A | Raman and infrared | 20.7 | Cl 53%, K 19% |
| 84 | 108.8 | 3.26 | A | Raman and infrared | 2.9 | Cl 74% |
| 85 | 109.5 | 3.28 | A | Raman and infrared | 7.5 | Cl 47%, K 30% |
| 86 | 110.5 | 3.31 | A | Raman and infrared | 17.4 | Cl 52%, K 16% |
| 87 | 112.7 | 3.38 | A | Raman and infrared | 13.0 | Cl 72% |
| 88 | 113.7 | 3.41 | A | Raman and infrared | 18.6 | Cl 40%, K 28%, F 18% |
| 89 | 116.0 | 3.48 | A | Raman and infrared | 21.4 | Cl 41%, K 19%, F 17% |
| 90 | 116.9 | 3.50 | A | Raman and infrared | 16.6 | Cl 43%, K 22% |
| 91 | 117.3 | 3.52 | A | Raman and infrared | 11.1 | Cl 62%, Rb 17% |
| 92 | 118.9 | 3.57 | A | Raman and infrared | 19.0 | Cl 58% |
| 93 | 121.1 | 3.63 | A | Raman and infrared | 19.5 | Cl 57% |
| 94 | 121.7 | 3.65 | A | Raman and infrared | 4.9 | Cl 63% |
| 95 | 123.0 | 3.69 | A | Raman and infrared | 12.7 | Cl 43%, F 28%, K 19% |
| 96 | 123.7 | 3.71 | A | Raman and infrared | 9.9 | Cl 61% |
| 97 | 126.5 | 3.79 | A | Raman and infrared | 20.1 | Cl 48%, F 25% |
| 98 | 126.8 | 3.80 | A | Raman and infrared | 18.5 | Cl 44%, F 27% |
| 99 | 127.6 | 3.83 | A | Raman and infrared | 6.2 | Cl 77% |
| 100 | 129.7 | 3.89 | A | Raman and infrared | 15.8 | Cl 63%, F 17% |
| 101 | 131.7 | 3.95 | A | Raman and infrared | 7.8 | Cl 64%, F 18% |
| 102 | 132.8 | 3.98 | A | Raman and infrared | 19.3 | Cl 48%, K 27%, F 16% |
| 103 | 135.3 | 4.06 | A | Raman and infrared | 15.2 | Cl 59%, F 20% |
| 104 | 136.5 | 4.09 | A | Raman and infrared | 7.3 | Cl 62%, F 17% |
| 105 | 138.3 | 4.15 | A | Raman and infrared | 13.1 | Cl 68% |
| 106 | 140.0 | 4.20 | A | Raman and infrared | 18.5 | Cl 62%, F 19% |
| 107 | 140.7 | 4.22 | A | Raman and infrared | 13.5 | Cl 55%, K 25% |
| 108 | 141.6 | 4.24 | A | Raman and infrared | 16.1 | Cl 60%, F 20% |
| 109 | 142.9 | 4.28 | A | Raman and infrared | 16.1 | Cl 57%, K 18%, F 16% |
| 110 | 143.5 | 4.30 | A | Raman and infrared | 10.9 | Cl 66%, F 17% |
| 111 | 144.3 | 4.33 | A | Raman and infrared | 8.9 | Cl 71% |
| 112 | 146.4 | 4.39 | A | Raman and infrared | 10.4 | Cl 51%, K 29% |
| 113 | 148.4 | 4.45 | A | Raman and infrared | 4.6 | Cl 65%, F 20% |
| 114 | 149.8 | 4.49 | A | Raman and infrared | 15.3 | Cl 51%, F 21%, K 16% |
| 115 | 151.2 | 4.53 | A | Raman and infrared | 12.5 | Cl 52%, F 25% |
| 116 | 151.3 | 4.54 | A | Raman and infrared | 8.0 | Cl 55%, K 20%, F 17% |
| 117 | 153.7 | 4.61 | A | Raman and infrared | 14.6 | Cl 62%, K 19% |
| 118 | 154.9 | 4.64 | A | Raman and infrared | 5.0 | Cl 74% |
| 119 | 156.9 | 4.70 | A | Raman and infrared | 9.1 | Cl 59%, K 20% |
| 120 | 157.6 | 4.72 | A | Raman and infrared | 16.2 | Cl 51%, F 24%, K 17% |
| 121 | 159.3 | 4.77 | A | Raman and infrared | 13.5 | F 54%, Cl 25% |
| 122 | 161.4 | 4.84 | A | Raman and infrared | 12.8 | Cl 58%, F 21% |
| 123 | 163.4 | 4.90 | A | Raman and infrared | 13.8 | F 40%, K 28%, Cl 27% |
| 124 | 165.3 | 4.96 | A | Raman and infrared | 6.5 | K 38%, Cl 37% |
| 125 | 168.9 | 5.06 | A | Raman and infrared | 5.7 | K 40%, F 38%, Cl 19% |
| 126 | 172.3 | 5.17 | A | Raman and infrared | 9.6 | F 55%, Cl 20%, K 19% |
| 127 | 175.3 | 5.25 | A | Raman and infrared | 9.6 | F 52%, K 24%, Cl 18% |
| 128 | 176.6 | 5.30 | A | Raman and infrared | 8.1 | F 67%, K 21% |
| 129 | 186.1 | 5.58 | A | Raman and infrared | 7.0 | F 59%, K 19%, Cl 18% |
| 130 | 189.2 | 5.67 | A | Raman and infrared | 5.0 | K 38%, Cl 35%, F 24% |
| 131 | 189.5 | 5.68 | A | Raman and infrared | 7.0 | F 55%, K 36% |
| 132 | 193.7 | 5.81 | A | Raman and infrared | 5.1 | F 68%, K 20% |
| 133 | 202.7 | 6.08 | A | Raman and infrared | 4.0 | F 80% |
| 134 | 205.8 | 6.17 | A | Raman and infrared | 7.7 | F 70%, K 22% |
| 135 | 208.3 | 6.24 | A | Raman and infrared | 6.0 | F 74%, K 18% |
| 136 | 221.8 | 6.65 | A | Raman and infrared | 5.0 | F 85% |
| 137 | 223.0 | 6.68 | A | Raman and infrared | 3.3 | F 88% |
| 138 | 228.8 | 6.86 | A | Raman and infrared | 5.6 | F 75%, K 21% |
| 139 | 234.0 | 7.02 | A | Raman and infrared | 1.9 | F 91%; stretches Tl–F |
| 140 | 242.8 | 7.28 | A | Raman and infrared | 2.8 | F 91%; stretches Tl–F |
| 141 | 249.2 | 7.47 | A | Raman and infrared | 3.7 | F 82% |
| 142 | 267.6 | 8.02 | A | Raman and infrared | 2.9 | F 90%; stretches Tl–F |
| 143 | 270.6 | 8.11 | A | Raman and infrared | 4.2 | F 86% |
| 144 | 274.8 | 8.24 | A | Raman and infrared | 4.8 | F 83% |
| 145 | 297.5 | 8.92 | A | Raman and infrared | 2.4 | F 79%; stretches Tl–F |
| 146 | 303.1 | 9.09 | A | Raman and infrared | 3.8 | F 65%, Cl 30% |
| 147 | 304.0 | 9.11 | A | Raman and infrared | 3.7 | Cl 89%; stretches Au–Cl |
| 148 | 305.6 | 9.16 | A | Raman and infrared | 2.2 | Cl 97%; stretches Au–Cl |
| 149 | 310.2 | 9.30 | A | Raman and infrared | 4.0 | Cl 80%, F 19%; stretches Au–Cl |
| 150 | 313.6 | 9.40 | A | Raman and infrared | 3.0 | Cl 98%; stretches Au–Cl |
| 151 | 315.9 | 9.47 | A | Raman and infrared | 3.0 | Cl 88%; stretches Au–Cl |
| 152 | 324.8 | 9.74 | A | Raman and infrared | 3.3 | Cl 76%, Au 23%; stretches Au–Cl |
| 153 | 326.9 | 9.80 | A | Raman and infrared | 3.0 | Cl 75%, Au 24%; stretches Au–Cl |
| 154 | 329.7 | 9.88 | A | Raman and infrared | 2.7 | Cl 96%; stretches Au–Cl |
| 155 | 330.5 | 9.91 | A | Raman and infrared | 3.5 | Cl 76%, Au 24%; stretches Au–Cl |
| 156 | 335.8 | 10.07 | A | Raman and infrared | 2.9 | Cl 74%, Au 24%; stretches Au–Cl |
| 157 | 336.3 | 10.08 | A | Raman and infrared | 3.0 | Cl 76%, Au 24%; stretches Au–Cl |
| 158 | 349.2 | 10.47 | A | Raman and infrared | 3.1 | Cl 76%, Au 24%; stretches Au–Cl |
| 159 | 351.2 | 10.53 | A | Raman and infrared | 1.4 | F 90%; stretches Tl–F |

The eigenvectors of the lowest and highest modes follow, weighted by mass and of unit length, with one partner of any degenerate set:

| Atom | 15 cm⁻¹ (A) | 16 cm⁻¹ (A) | 19 cm⁻¹ (A) | 349 cm⁻¹ (A) | 351 cm⁻¹ (A) |
| --- | --- | --- | --- | --- | --- |
| Rb1 | -0.001 -0.015 0.044 | -0.010 0.025 0.030 | -0.013 0.007 -0.052 | 0.007 -0.005 0.003 | 0.005 0.004 -0.006 |
| Rb2 | -0.022 -0.010 0.008 | 0.074 0.014 0.138 | -0.034 -0.016 0.031 | -0.008 0.005 0.009 | -0.001 -0.002 -0.001 |
| Rb3 | -0.031 -0.134 0.026 | 0.033 0.082 -0.029 | 0.072 0.115 -0.025 | -0.004 -0.003 0.016 | -0.010 -0.003 0.010 |
| Rb4 | 0.044 0.035 0.002 | 0.025 0.202 0.049 | 0.033 0.154 -0.007 | 0.000 -0.002 -0.002 | 0.000 0.002 0.001 |
| Rb5 | 0.004 0.007 -0.047 | 0.060 -0.028 0.002 | -0.038 0.045 0.069 | -0.003 -0.006 0.004 | 0.001 -0.005 -0.004 |
| Rb6 | -0.058 0.002 -0.038 | 0.042 0.068 -0.012 | -0.002 0.021 0.053 | 0.000 0.001 -0.001 | 0.003 0.004 0.008 |
| Cs1 | 0.098 0.166 0.014 | -0.047 -0.106 -0.087 | -0.057 -0.120 0.003 | 0.000 -0.001 0.000 | 0.003 0.010 0.002 |
| Cs2 | -0.021 0.050 -0.038 | 0.071 0.028 -0.029 | -0.005 0.029 -0.007 | -0.001 -0.001 0.000 | 0.002 0.006 -0.008 |
| Cs3 | -0.064 -0.015 -0.061 | -0.049 0.067 -0.033 | 0.122 0.001 0.061 | 0.000 -0.001 -0.002 | -0.004 -0.005 -0.002 |
| Cs4 | -0.016 -0.068 0.040 | 0.018 0.062 -0.005 | 0.128 -0.025 0.041 | -0.001 -0.001 0.002 | -0.006 -0.001 -0.003 |
| Cs5 | -0.083 0.040 -0.178 | 0.018 -0.020 -0.043 | 0.153 0.005 0.046 | -0.001 0.001 -0.001 | 0.005 -0.005 -0.001 |
| Cl1 | -0.019 0.009 0.003 | -0.010 -0.017 -0.020 | 0.024 -0.011 0.013 | 0.002 -0.013 0.015 | -0.019 -0.020 -0.001 |
| Cl2 | 0.008 0.028 0.009 | 0.007 0.000 -0.024 | -0.017 -0.020 0.008 | -0.004 -0.001 0.009 | 0.013 -0.009 -0.013 |
| Cl3 | -0.006 0.013 -0.007 | 0.017 0.073 0.059 | 0.015 -0.021 0.003 | -0.003 0.002 -0.002 | 0.004 0.007 0.000 |
| Cl4 | 0.125 -0.051 0.051 | -0.106 0.163 0.182 | 0.002 0.142 -0.223 | -0.006 0.006 -0.020 | -0.025 0.009 -0.050 |
| Cl5 | -0.020 -0.020 0.024 | -0.045 0.058 -0.033 | -0.012 0.057 -0.010 | -0.287 0.038 -0.509 | -0.027 0.007 -0.050 |
| Cl6 | -0.003 -0.021 0.045 | 0.024 0.017 0.018 | 0.041 -0.040 0.002 | 0.002 -0.012 -0.003 | 0.007 0.083 0.018 |
| Cl7 | -0.010 -0.021 -0.036 | 0.062 0.015 -0.021 | -0.040 -0.033 0.061 | 0.002 0.000 -0.001 | 0.006 0.061 0.003 |
| Cl8 | -0.015 -0.025 0.013 | 0.017 0.035 -0.017 | 0.047 0.024 -0.025 | 0.005 -0.004 0.004 | -0.005 -0.005 0.009 |
| Cl9 | -0.010 -0.016 0.067 | 0.057 -0.028 0.130 | -0.057 0.067 -0.231 | -0.004 0.010 -0.026 | -0.005 -0.007 0.033 |
| Cl10 | -0.111 -0.136 0.034 | -0.105 -0.090 0.053 | -0.092 -0.078 0.020 | -0.010 -0.016 0.010 | 0.008 0.003 -0.005 |
| Cl11 | -0.014 -0.020 -0.013 | 0.011 0.044 -0.031 | -0.011 0.034 -0.016 | -0.003 -0.001 0.003 | -0.003 -0.009 -0.002 |
| Cl12 | 0.013 0.000 0.012 | 0.051 0.005 0.015 | 0.016 -0.012 0.036 | 0.005 0.003 0.009 | 0.007 -0.001 -0.008 |
| Cl13 | -0.034 -0.043 -0.034 | 0.027 0.034 0.029 | -0.026 -0.060 -0.040 | -0.001 0.001 0.000 | -0.001 -0.006 0.005 |
| Cl14 | -0.133 -0.153 -0.047 | -0.150 -0.108 -0.067 | -0.086 -0.070 0.052 | 0.027 0.018 -0.009 | 0.034 0.040 -0.024 |
| Cl15 | 0.016 0.013 0.007 | 0.011 -0.027 -0.071 | -0.021 0.010 -0.002 | -0.264 0.024 -0.570 | -0.003 -0.002 -0.001 |
| Cl16 | 0.073 0.088 -0.018 | -0.033 -0.075 -0.038 | -0.031 -0.082 0.052 | 0.058 0.025 0.036 | -0.037 -0.033 -0.048 |
| Cl17 | -0.009 -0.012 -0.009 | 0.044 0.001 -0.023 | -0.025 0.011 0.003 | -0.002 -0.001 -0.004 | 0.001 0.005 0.009 |
| Cl18 | 0.091 -0.030 0.039 | -0.087 0.067 -0.039 | -0.059 0.073 -0.018 | 0.093 0.044 0.040 | 0.008 0.004 -0.003 |
| Au1 | 0.027 0.056 0.030 | 0.072 0.017 -0.005 | 0.020 -0.044 0.067 | 0.002 0.001 -0.005 | -0.006 -0.001 0.008 |
| Au2 | 0.146 -0.085 0.131 | -0.128 0.250 0.407 | -0.007 0.229 -0.551 | 0.003 -0.005 0.019 | 0.001 -0.001 0.007 |
| Au3 | -0.024 -0.052 0.016 | 0.118 0.039 0.000 | -0.023 -0.088 0.085 | 0.000 0.005 0.001 | -0.005 -0.057 0.000 |
| Au4 | -0.271 -0.375 -0.053 | -0.277 -0.269 -0.032 | -0.197 -0.195 0.068 | -0.003 -0.004 0.001 | -0.015 -0.016 0.009 |
| Au5 | -0.014 0.010 0.040 | 0.029 -0.061 -0.178 | -0.071 0.118 0.004 | 0.225 -0.026 0.423 | 0.011 -0.002 0.020 |
| Au6 | 0.179 0.098 0.014 | -0.135 -0.024 -0.087 | -0.092 -0.046 0.057 | -0.061 -0.024 -0.026 | 0.017 0.007 0.008 |
| F1 | -0.014 -0.007 -0.013 | 0.018 -0.003 -0.006 | -0.007 -0.005 0.001 | 0.002 -0.002 -0.004 | 0.009 0.013 0.015 |
| F2 | -0.011 0.044 -0.052 | -0.002 -0.064 -0.030 | 0.076 -0.010 -0.015 | 0.008 -0.024 0.029 | -0.240 0.637 -0.624 |
| F3 | -0.018 0.005 -0.017 | 0.022 0.039 -0.007 | -0.022 0.043 0.025 | -0.005 -0.010 -0.014 | -0.002 0.051 0.039 |
| F4 | -0.016 -0.011 -0.012 | 0.004 -0.008 -0.002 | 0.032 0.005 -0.003 | -0.014 0.006 0.013 | 0.054 -0.009 0.037 |
| F5 | -0.009 0.000 -0.040 | 0.043 -0.012 -0.006 | -0.013 0.022 -0.005 | 0.003 0.007 -0.001 | -0.013 0.006 0.025 |
| F6 | -0.025 -0.030 -0.004 | 0.030 0.020 -0.002 | 0.035 0.030 0.020 | -0.015 -0.002 0.006 | 0.010 0.011 -0.133 |
| F7 | -0.026 0.000 0.009 | -0.004 -0.006 0.024 | 0.017 -0.008 0.021 | 0.000 0.002 -0.010 | 0.007 -0.006 0.014 |
| F8 | -0.035 0.014 -0.026 | 0.007 -0.018 -0.011 | 0.043 0.004 0.007 | -0.003 -0.001 -0.003 | -0.003 -0.017 0.088 |
| F9 | 0.020 0.068 0.030 | -0.019 -0.066 -0.005 | -0.006 -0.063 -0.004 | -0.008 -0.004 0.001 | 0.076 -0.080 0.053 |
| Tl1 | 0.374 0.454 -0.040 | -0.121 -0.174 -0.051 | 0.105 0.076 0.065 | 0.000 0.004 -0.009 | 0.042 -0.126 0.161 |
| Tl2 | -0.037 -0.015 0.035 | 0.180 0.129 0.001 | -0.014 0.127 0.151 | 0.005 0.002 0.003 | 0.008 -0.022 0.013 |
| Tl3 | -0.050 -0.034 -0.036 | 0.080 -0.018 -0.012 | 0.123 -0.045 -0.041 | 0.001 0.001 -0.001 | -0.009 0.003 -0.016 |
| Tl4 | -0.007 0.073 0.102 | -0.054 -0.170 0.033 | 0.002 -0.143 0.015 | 0.000 0.000 0.002 | -0.021 0.012 -0.013 |
| Tl5 | -0.082 -0.086 -0.035 | 0.087 0.024 -0.025 | -0.103 -0.110 0.008 | -0.001 0.001 0.001 | -0.001 0.001 -0.003 |
| K1 | -0.031 -0.017 -0.025 | 0.027 0.026 -0.027 | -0.013 0.044 -0.003 | 0.008 0.008 0.003 | -0.006 0.007 0.009 |
| K2 | -0.031 -0.003 -0.037 | 0.047 -0.007 -0.009 | -0.005 0.014 -0.015 | 0.001 -0.001 0.002 | 0.007 0.001 -0.018 |
| K3 | -0.024 0.033 0.014 | -0.001 -0.025 -0.006 | 0.039 -0.014 0.013 | 0.011 0.012 0.002 | 0.006 0.019 -0.023 |
| K4 | -0.012 0.000 -0.012 | -0.003 -0.022 -0.045 | 0.047 -0.011 0.025 | 0.004 -0.003 -0.002 | 0.001 -0.017 0.007 |
| K5 | -0.053 0.042 -0.026 | 0.034 -0.059 0.008 | 0.055 -0.041 0.028 | 0.004 0.007 -0.006 | 0.053 -0.099 0.052 |

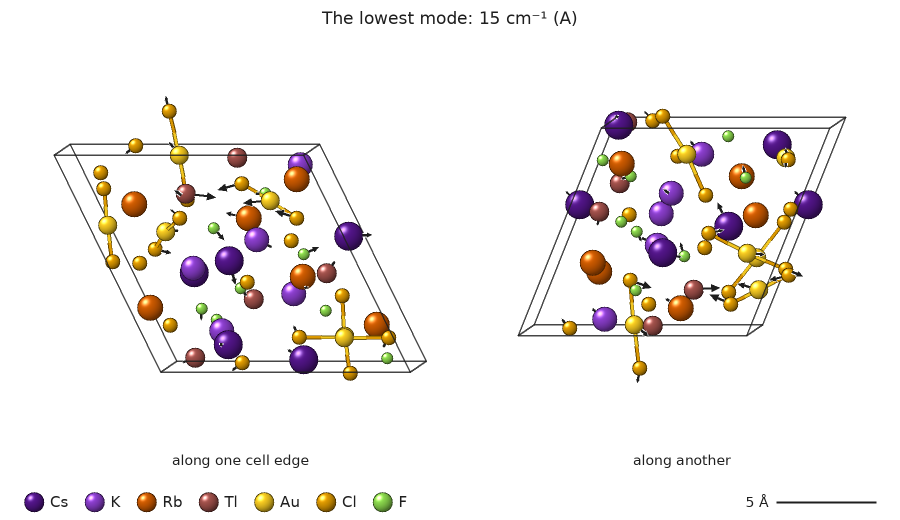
The lowest mode of ordering F1-176 (P1), at 15 cm⁻¹ (A). Its kinetic energy and motion: Tl 39%, Au 31%. The arrows give the atoms' displacements, much enlarged and seen along two edges of the cell. Those under 15% of the largest are left out.

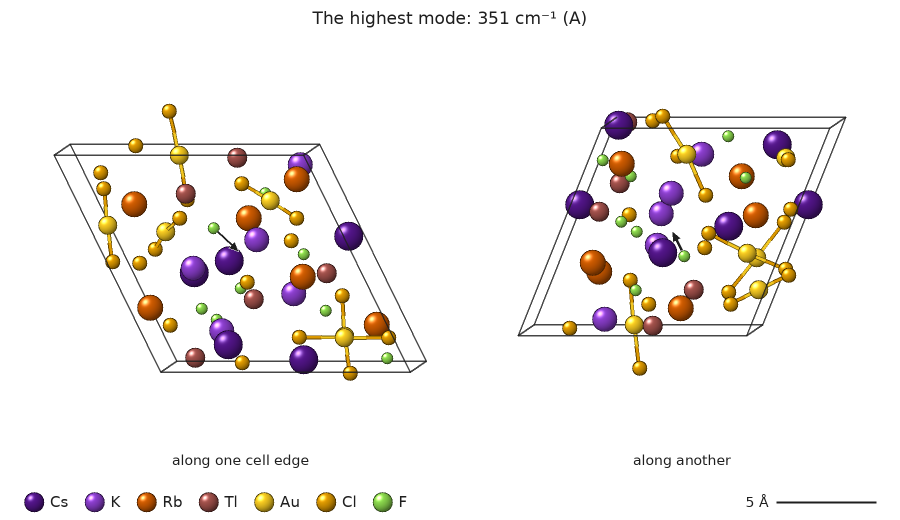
The highest mode of ordering F1-176 (P1), at 351 cm⁻¹ (A). Its kinetic energy and motion: F 90%; stretches Tl–F. The arrows give the atoms' displacements, much enlarged and seen along two edges of the cell. Those under 15% of the largest are left out.

### Convergence and error bars

To test the settings, a mode was frozen in, by 0.03 Å for the atom that moves most, in both senses. The table has its normal coordinate Q in Å √amu, and the returned forces projected on it, in eV/(Å √amu). The frequency is 521.47 times the root of (F₋ − F₊)/2Q.

| Mode | k-mesh | Cutoff (eV) | Q | F₊ | F₋ | cm⁻¹ |
| --- | --- | --- | --- | --- | --- | --- |
| 15 cm⁻¹ (A) | 2×2×2 | 500 | 0.72703 | -0.000535 | 0.000719 | 15.32 |
| 15 cm⁻¹ (A) | 4×3×3 | 500 | 0.72703 | -0.000534 | 0.000720 | 15.32 |
| 15 cm⁻¹ (A) | 2×2×2 | 650 | 0.72703 | -0.000559 | 0.000705 | 15.38 |
| 351 cm⁻¹ (A) | 2×2×2 | 500 | 0.14168 | -0.066868 | 0.062016 | 351.70 |
| 351 cm⁻¹ (A) | 4×3×3 | 500 | 0.14168 | -0.066871 | 0.062013 | 351.70 |
| 351 cm⁻¹ (A) | 2×2×2 | 650 | 0.14168 | -0.066162 | 0.062642 | 351.59 |

So the mode at 15 cm⁻¹ (A) moves by 0.00 for the finer mesh, 0.06 for the higher cutoff, 0.07 for freezing the mode in place of single atoms and 0.07 for the noise in the force constants, which add in quadrature to ±0.2 cm⁻¹.

So the mode at 351 cm⁻¹ (A) moves by 0.00 for the finer mesh, 0.11 for the higher cutoff, 0.47 for freezing the mode in place of single atoms and 0.02 for the noise in the force constants, which add in quadrature to ±0.5 cm⁻¹.

The error bars are numerical, and rounded up. They leave out the functional's own error, which is usually the larger, and all effects of temperature.

### Against the learned potential

The search kept no frequencies for this cell, so they can't be compared.

```
Our DFT code, r²SCAN+rVV10, a relaxation of the cell and the atoms: 54 atoms (P1 at rest), 2×2×2 k-points, 500 eV, 49 s on one NVIDIA GB200 GPU
Our DFT code, r²SCAN+rVV10, the forces and stress at rest: 54 atoms (P1 at rest), 2×2×2 k-points, 500 eV, 6 s on one NVIDIA GB200 GPU
Our DFT code, r²SCAN+rVV10, the forces of a displaced cell: 54 atoms (P1 at rest), 2×2×2 k-points, 500 eV, 6 s (median of 324 runs) on one NVIDIA GB200 GPU
Our DFT code, r²SCAN+rVV10, the forces of a frozen mode: 54 atoms (P1 at rest), 2×2×2 k-points, 500 eV, 6 s (median of 4 runs) on one NVIDIA GB200 GPU
Our DFT code, r²SCAN+rVV10, the forces of a frozen mode: 54 atoms (P1 at rest), 4×3×3 k-points, 500 eV, 10 s (median of 4 runs) on one NVIDIA GB200 GPU
Our DFT code, r²SCAN+rVV10, the forces of a frozen mode: 54 atoms (P1 at rest), 2×2×2 k-points, 650 eV, 9 s (median of 4 runs) on one NVIDIA GB200 GPU
```

### Limits

Only Γ was calculated, so these modes say nothing of distortions that enlarge the cell. They are harmonic, at 0 K.

## Permittivity and Born charges: polymorph F1 of Cs5K5Rb6Tl5Au6Cl18F9

Polymorph F1 of Cs5K5Rb6Tl5Au6Cl18F9 has several orderings, and each that is calculated stands for those nearest to it. At 300 K, ordering F1-176 (P1) stands for 93% of the polymorph. Orderings that stand for the other 7% weren't taken further.

### The electrons' response

A steady field polarises the electrons while the nuclei stay where they are. Density-functional perturbation theory gives that response, local fields included, here in r²SCAN in our DFT code, starting from a mesh of 2×2×2 k-points. The cell is the one that was relaxed for the vibrations, in r²SCAN+rVV10, and the axes are its Cartesian ones. The gap in this run is 3.36 eV.

It printed the following, with the sites numbered from 0 in the order Rb1, Rb2, Rb3, Rb4, Rb5, Rb6, Cs1, Cs2, Cs3, Cs4, Cs5, Cl1, Cl2, Cl3, Cl4, Cl5, Cl6, Cl7, Cl8, Cl9, Cl10, Cl11, Cl12, Cl13, Cl14, Cl15, Cl16, Cl17, Cl18, Au1, Au2, Au3, Au4, Au5, Au6, F1, F2, F3, F4, F5, F6, F7, F8, F9, Tl1, Tl2, Tl3, Tl4, Tl5, K1, K2, K3, K4, K5.

```
  ε∞ (high-frequency dielectric tensor):
        2.901818     0.023685    -0.030606
        0.023685     2.885329     0.007126
       -0.030606     0.007126     2.865347
  Born effective charges Z* (e; rows j = field, columns β = displacement):
    site 0:
         1.15864   -0.12713   -0.09437
        -0.04818    1.16486   -0.03761
         0.04787    0.02435    1.39072
    site 1:
         1.30370   -0.01047   -0.11426
         0.04091    1.22647   -0.08530
        -0.05231   -0.06107    1.13918
    site 2:
         1.24452   -0.08502    0.09262
        -0.08112    1.10411   -0.03365
         0.04316    0.03291    1.53810
    site 3:
         1.38442    0.09077    0.07917
         0.08625    1.11043    0.03322
         0.04198    0.05055    1.24623
    site 4:
         1.08528    0.01587   -0.04020
        -0.03855    1.30748    0.20199
         0.01454    0.12999    1.40890
    site 5:
         1.31613    0.08798   -0.15121
         0.11780    1.27531   -0.23291
        -0.16092   -0.18551    1.19860
    site 6:
         1.42515    0.06445    0.10650
         0.04419    1.28964    0.07421
         0.05682    0.14782    1.24760
    site 7:
         1.37995   -0.00909   -0.03915
        -0.03303    1.30341   -0.06466
         0.00544   -0.05661    1.37805
    site 8:
         1.23854    0.13871   -0.15828
         0.08021    1.53361   -0.03905
        -0.11413   -0.12988    1.37061
    site 9:
         1.19465    0.02622   -0.03671
        -0.15921    1.32223    0.12756
        -0.01330    0.10506    1.39490
    site 10:
         1.28553    0.01175   -0.14370
         0.01448    1.27308    0.07773
        -0.19993    0.02575    1.45582
    site 11:
        -1.25514    0.09274   -0.02469
         0.08357   -1.28622    0.01243
        -0.06002    0.06028   -1.28668
    site 12:
        -0.97291    0.09185    0.09240
         0.04180   -0.78670    0.29749
         0.12695    0.26104   -1.17753
    site 13:
        -1.21444   -0.03767   -0.05862
        -0.03422   -1.50613   -0.04241
        -0.02799   -0.12178   -1.23149
    site 14:
        -1.05889   -0.07630   -0.28997
        -0.14972   -0.61216   -0.14611
        -0.10337   -0.01205   -1.06082
    site 15:
        -1.06687    0.05469   -0.40962
         0.06085   -0.57742    0.10774
        -0.20937    0.05807   -0.97660
    site 16:
        -0.70949    0.10170   -0.13531
         0.05431   -1.12833   -0.08727
        -0.12324   -0.00164   -0.87363
    site 17:
        -0.67590   -0.17699    0.05409
        -0.14278   -1.27591   -0.01175
         0.01590   -0.09581   -0.67670
    site 18:
        -1.47904    0.02777    0.25365
         0.07989   -1.30394    0.01632
         0.22880    0.02034   -1.29629
    site 19:
        -0.61485    0.04582    0.01532
         0.03838   -0.75078    0.21922
        -0.02524    0.11754   -1.14740
    site 20:
        -0.92799   -0.20497    0.13374
        -0.11661   -0.96897    0.11433
         0.21798    0.24472   -0.84776
    site 21:
        -1.28711    0.01648    0.01646
         0.00995   -1.27751   -0.06563
         0.05858   -0.04806   -1.16709
    site 22:
        -0.82890    0.07865    0.33416
         0.13981   -0.81813   -0.11911
         0.30611   -0.05615   -1.04669
    site 23:
        -1.21184   -0.33975    0.12952
        -0.41594   -1.84177   -0.00606
         0.10117   -0.06917   -1.08008
    site 24:
        -0.99664   -0.40475    0.21521
        -0.39379   -1.11470    0.24819
         0.22133    0.26160   -0.74369
    site 25:
        -0.68266   -0.00152   -0.14487
        -0.01741   -0.55234    0.00940
        -0.22193    0.01924   -1.23948
    site 26:
        -1.04318   -0.03708   -0.04495
         0.08256   -0.74686   -0.21533
        -0.21181   -0.20959   -1.02861
    site 27:
        -1.36237    0.12524   -0.24430
         0.15819   -1.21811    0.07948
        -0.28368    0.05892   -1.18662
    site 28:
        -1.06772   -0.24450   -0.07331
        -0.28477   -0.76144   -0.09526
        -0.08966   -0.07999   -0.79221
    site 29:
         0.49269    0.00602   -0.54542
        -0.05919    0.23956   -0.20842
        -0.60833   -0.20569    0.81080
    site 30:
        -0.06287   -0.03814    0.19518
         0.00477    0.14462   -0.16733
         0.17183   -0.20577    1.14683
    site 31:
        -0.04847    0.11424   -0.08174
         0.09456    1.28366    0.01229
        -0.08220    0.00843    0.14604
    site 32:
         0.67575    0.56893   -0.15336
         0.56396    0.63754   -0.43209
        -0.19225   -0.48389    0.16979
    site 33:
         0.33903   -0.02119    0.72858
        -0.03999    0.17321   -0.08272
         0.55494   -0.01845    0.95494
    site 34:
         0.87744    0.27878    0.51801
         0.27385    0.53574    0.13056
         0.49839    0.19639    0.09796
    site 35:
        -1.11598   -0.05429    0.36464
        -0.08389   -1.69306   -0.69152
         0.31884   -0.70642   -1.71483
    site 36:
        -0.96079    0.14358   -0.04122
         0.11019   -1.25132    0.50571
        -0.04694    0.61952   -1.61071
    site 37:
        -1.03772    0.11779    0.07148
         0.17767   -1.97423   -0.30849
         0.10531   -0.30542   -1.11307
    site 38:
        -1.11889    0.01996   -0.01869
        -0.01986   -1.30765    0.43386
         0.01797    0.48514   -1.71564
    site 39:
        -1.22891   -0.09972    0.12211
        -0.05302   -1.44628    0.07197
         0.11410    0.09041   -1.39406
    site 40:
        -1.06124    0.23967   -0.31509
         0.19039   -1.17690    0.43294
        -0.24066    0.46517   -1.55978
    site 41:
        -1.61547   -0.06612    0.56017
        -0.03521   -1.05547    0.03952
         0.57514    0.03744   -1.58632
    site 42:
        -1.68641    0.14182   -0.19630
         0.10675   -1.13666    0.05150
        -0.09082    0.07454   -1.20935
    site 43:
        -1.78446    0.36757   -0.46002
         0.35781   -1.28102    0.12025
        -0.53664    0.17060   -1.11763
    site 44:
         1.48017   -0.25442   -0.36812
        -0.22515    1.20745    0.04228
        -0.31518   -0.17312    1.80594
    site 45:
         1.04843   -0.31207    0.27828
        -0.26909    1.92712   -0.06449
         0.20010   -0.17242    1.31218
    site 46:
         1.62948    0.05958   -0.10207
         0.14949    1.55106   -0.03142
        -0.05548   -0.03731    1.70562
    site 47:
         1.97753   -0.30513   -0.06252
        -0.33196    1.32702   -0.15815
        -0.05015   -0.08401    1.44236
    site 48:
         1.40382   -0.03990   -0.00067
        -0.11336    1.80901    0.08787
         0.03399    0.09525    1.63265
    site 49:
         1.27516   -0.13220    0.05956
        -0.14137    1.26321   -0.04059
         0.01104   -0.07215    0.97025
    site 50:
         1.26763    0.04296   -0.00789
         0.08715    1.19877    0.00719
        -0.00107   -0.04321    1.10288
    site 51:
         1.32336    0.05815   -0.05961
         0.07728    1.17103   -0.03553
        -0.11247   -0.07165    1.13571
    site 52:
         1.19679   -0.10097    0.12315
        -0.03326    1.24984    0.02392
         0.10710   -0.02447    1.31331
    site 53:
         1.17338   -0.05038    0.07224
        -0.00631    1.22052   -0.07633
         0.03370   -0.12981    1.36479
  Z* charge neutrality: 2.455e-1 e pre-enforcement
  solved inside a basis spanned on kpoints, on 4×4×4 k-points, taken by the longest dipole's decay: ε∞ is read to err by 7.6e-3, Z* by 1.5e-1 e
```

From the change between its meshes, our DFT code puts the error of ε∞ at 0.0076 and that of the charges at 0.15 e.

The principal values of the electronic permittivity ε∞ are 2.840, 2.885 and 2.927, with a mean of 2.884. Their square roots, 1.685, 1.699 and 1.711, are the refractive indices well below the gap and above the vibrations.

### Born charges

A Born charge Z*(αβ) is the dipole along α that appears for each Å that the atom moves along β, which is also the force along β in a field along α. The charges have to sum to zero over the cell. Our DFT code's raw ones missed that by 0.25 e, which it took off itself. The printed tensors come to the following in e, for one atom of each site:

| Site | Atoms | Mean | Principal values of the symmetric part |
| --- | --- | --- | --- |
| Rb1 | 1 | 1.238 | 1.07 1.25 1.39 |
| Rb2 | 1 | 1.223 | 1.08 1.24 1.35 |
| Rb3 | 1 | 1.296 | 1.06 1.27 1.55 |
| Rb4 | 1 | 1.247 | 1.08 1.22 1.44 |
| Rb5 | 1 | 1.267 | 1.08 1.18 1.53 |
| Rb6 | 1 | 1.263 | 1.01 1.20 1.58 |
| Cs1 | 1 | 1.321 | 1.15 1.31 1.50 |
| Cs2 | 1 | 1.354 | 1.26 1.39 1.41 |
| Cs3 | 1 | 1.381 | 1.15 1.36 1.63 |
| Cs4 | 1 | 1.304 | 1.16 1.26 1.49 |
| Cs5 | 1 | 1.338 | 1.16 1.28 1.57 |
| Cl1 | 1 | -1.276 | -1.39 -1.26 -1.18 |
| Cl2 | 1 | -0.979 | -1.34 -0.99 -0.61 |
| Cl3 | 1 | -1.317 | -1.54 -1.24 -1.18 |
| Cl4 | 1 | -0.911 | -1.28 -0.87 -0.58 |
| Cl5 | 1 | -0.874 | -1.35 -0.71 -0.56 |
| Cl6 | 1 | -0.904 | -1.14 -0.94 -0.62 |
| Cl7 | 1 | -0.876 | -1.32 -0.71 -0.60 |
| Cl8 | 1 | -1.360 | -1.65 -1.31 -1.12 |
| Cl9 | 1 | -0.838 | -1.21 -0.70 -0.60 |
| Cl10 | 1 | -0.915 | -1.26 -0.79 -0.69 |
| Cl11 | 1 | -1.244 | -1.32 -1.27 -1.14 |
| Cl12 | 1 | -0.898 | -1.31 -0.79 -0.59 |
| Cl13 | 1 | -1.378 | -2.02 -1.18 -0.93 |
| Cl14 | 1 | -0.952 | -1.59 -0.65 -0.61 |
| Cl15 | 1 | -0.825 | -1.29 -0.63 -0.55 |
| Cl16 | 1 | -0.940 | -1.21 -0.99 -0.62 |
| Cl17 | 1 | -1.256 | -1.61 -1.16 -0.99 |
| Cl18 | 1 | -0.874 | -1.25 -0.77 -0.60 |
| Au1 | 1 | 0.514 | -0.03 0.30 1.27 |
| Au2 | 1 | 0.410 | -0.09 0.11 1.21 |
| Au3 | 1 | 0.460 | -0.09 0.18 1.29 |
| Au4 | 1 | 0.494 | -0.15 0.25 1.39 |
| Au5 | 1 | 0.489 | -0.06 0.17 1.36 |
| Au6 | 1 | 0.504 | -0.15 0.40 1.27 |
| F1 | 1 | -1.508 | -2.43 -1.33 -0.76 |
| F2 | 1 | -1.274 | -2.03 -0.99 -0.80 |
| F3 | 1 | -1.375 | -2.10 -1.05 -0.97 |
| F4 | 1 | -1.381 | -2.01 -1.12 -1.01 |
| F5 | 1 | -1.356 | -1.56 -1.35 -1.16 |
| F6 | 1 | -1.266 | -1.99 -0.94 -0.87 |
| F7 | 1 | -1.419 | -2.17 -1.05 -1.03 |
| F8 | 1 | -1.344 | -1.76 -1.18 -1.10 |
| F9 | 1 | -1.394 | -2.21 -1.12 -0.85 |
| Tl1 | 1 | 1.498 | 0.99 1.47 2.03 |
| Tl2 | 1 | 1.429 | 0.87 1.36 2.06 |
| Tl3 | 1 | 1.629 | 1.48 1.62 1.79 |
| Tl4 | 1 | 1.582 | 1.14 1.50 2.11 |
| Tl5 | 1 | 1.615 | 1.39 1.60 1.86 |
| K1 | 1 | 1.170 | 0.96 1.13 1.42 |
| K2 | 1 | 1.190 | 1.10 1.16 1.31 |
| K3 | 1 | 1.210 | 1.09 1.15 1.39 |
| K4 | 1 | 1.253 | 1.10 1.26 1.39 |
| K5 | 1 | 1.253 | 1.16 1.17 1.43 |

The mean Born charges are +1.26 on Rb (nominally +1), +1.34 on Cs (nominally +1), -1.03 on Cl (nominally -1), +0.48 on Au (nominally +1), -1.37 on F (nominally -1), +1.55 on Tl (nominally +1) and +1.22 on K (nominally +1). A Born charge differs from the ion's own charge because electrons shift along the bonds as their lengths change. The nominal charges are only those assumed for the formula, and needn't be the ions' own.

### The lattice's part

In a slow field the ions move too, along the modes that were calculated for the vibrations at Γ. A mode with the mass-weighted eigenvector e has the dipole p(α) = Σ Z*(αβ) e(β)/√m, summed over the atoms, and adds 4π(e²/4πε₀) p(α) p(β)/(V ω²) to the permittivity, where e²/4πε₀ = 14.400 eV Å.

For the mode that adds most, at 15 cm⁻¹ (A), |p|² is 0.00560 e²/amu, ω² is 0.00086 eV/Å²/amu and V is 1548.40 Å³. So it adds 4π × 14.400 × 0.00560/(1548.40 × 0.00086) = 0.765 to the trace, or 0.255 to the mean. All the real modes that carry a dipole follow.

| cm⁻¹ | Symmetry | Dipole p (e/√amu) | Δε xx | yy | zz | yz | xz | xy | Mean |
| --- | --- | --- | --- | --- | --- | --- | --- | --- | --- |
| 15.2 | A | 0.0257 0.0653 -0.0258 | 0.090 | 0.583 | 0.091 | -0.230 | -0.091 | 0.229 | 0.255 |
| 16.2 | A | 0.0464 0.0040 -0.0278 | 0.260 | 0.002 | 0.093 | -0.013 | -0.156 | 0.022 | 0.118 |
| 19.0 | A | 0.0643 0.0237 0.0532 | 0.362 | 0.049 | 0.248 | 0.111 | 0.300 | 0.134 | 0.220 |
| 20.3 | A | -0.0174 -0.0638 0.0168 | 0.023 | 0.315 | 0.022 | -0.083 | -0.023 | 0.086 | 0.120 |
| 20.4 | A | -0.0293 -0.0326 0.0002 | 0.065 | 0.081 | 0.000 | 0.000 | 0.000 | 0.073 | 0.049 |
| 23.1 | A | 0.0527 -0.0277 -0.0024 | 0.165 | 0.045 | 0.000 | 0.004 | -0.008 | -0.087 | 0.070 |
| 25.1 | A | -0.0034 -0.0294 0.0226 | 0.001 | 0.044 | 0.026 | -0.034 | -0.004 | 0.005 | 0.023 |
| 25.5 | A | 0.0257 -0.0286 -0.0173 | 0.032 | 0.040 | 0.015 | 0.024 | -0.022 | -0.036 | 0.029 |
| 27.4 | A | -0.0446 0.0043 -0.0001 | 0.084 | 0.001 | 0.000 | 0.000 | 0.000 | -0.008 | 0.028 |
| 27.6 | A | -0.0405 0.0260 -0.0019 | 0.069 | 0.028 | 0.000 | -0.002 | 0.003 | -0.044 | 0.032 |
| 29.1 | A | -0.0308 -0.0039 -0.0498 | 0.036 | 0.001 | 0.093 | 0.007 | 0.058 | 0.005 | 0.043 |
| 29.4 | A | 0.0100 0.0154 -0.0151 | 0.004 | 0.009 | 0.008 | -0.009 | -0.006 | 0.006 | 0.007 |
| 30.0 | A | 0.0344 0.0282 -0.0104 | 0.042 | 0.028 | 0.004 | -0.010 | -0.013 | 0.034 | 0.025 |
| 30.2 | A | 0.1134 -0.0235 0.0094 | 0.449 | 0.019 | 0.003 | -0.008 | 0.037 | -0.093 | 0.157 |
| 31.8 | A | 0.0151 0.0306 -0.0141 | 0.007 | 0.029 | 0.006 | -0.014 | -0.007 | 0.015 | 0.014 |
| 32.4 | A | 0.0684 0.0342 -0.0084 | 0.142 | 0.035 | 0.002 | -0.009 | -0.017 | 0.071 | 0.060 |
| 32.7 | A | 0.0707 0.0341 -0.0238 | 0.148 | 0.035 | 0.017 | -0.024 | -0.050 | 0.071 | 0.066 |
| 33.6 | A | 0.0201 -0.0003 0.0546 | 0.011 | 0.000 | 0.084 | -0.001 | 0.031 | 0.000 | 0.032 |
| 34.9 | A | -0.0015 0.0233 -0.0514 | 0.000 | 0.014 | 0.069 | -0.031 | 0.002 | -0.001 | 0.028 |
| 35.1 | A | 0.0181 0.0184 -0.0108 | 0.008 | 0.009 | 0.003 | -0.005 | -0.005 | 0.009 | 0.007 |
| 35.9 | A | 0.0375 -0.0045 -0.0237 | 0.035 | 0.000 | 0.014 | 0.003 | -0.022 | -0.004 | 0.016 |
| 37.2 | A | -0.0003 0.0279 -0.0057 | 0.000 | 0.018 | 0.001 | -0.004 | 0.000 | 0.000 | 0.006 |
| 37.9 | A | -0.0159 -0.0461 -0.0647 | 0.006 | 0.047 | 0.093 | 0.066 | 0.023 | 0.016 | 0.048 |
| 39.1 | A | 0.0279 0.0062 -0.0129 | 0.016 | 0.001 | 0.003 | -0.002 | -0.007 | 0.004 | 0.007 |
| 39.8 | A | -0.0580 0.0459 -0.0122 | 0.067 | 0.042 | 0.003 | -0.011 | 0.014 | -0.053 | 0.037 |
| 40.8 | A | -0.0212 0.0323 0.0256 | 0.009 | 0.020 | 0.013 | 0.016 | -0.010 | -0.013 | 0.014 |
| 41.6 | A | 0.0057 0.0600 -0.0030 | 0.001 | 0.066 | 0.000 | -0.003 | 0.000 | 0.006 | 0.022 |
| 41.8 | A | -0.0083 0.0058 0.0198 | 0.001 | 0.001 | 0.007 | 0.002 | -0.003 | -0.001 | 0.003 |
| 43.3 | A | -0.0591 0.0134 -0.0612 | 0.059 | 0.003 | 0.064 | -0.014 | 0.061 | -0.013 | 0.042 |
| 43.6 | A | -0.0027 0.0023 0.0140 | 0.000 | 0.000 | 0.003 | 0.001 | -0.001 | 0.000 | 0.001 |
| 45.0 | A | 0.0208 -0.0379 -0.0297 | 0.007 | 0.023 | 0.014 | 0.018 | -0.010 | -0.012 | 0.014 |
| 45.7 | A | -0.0005 -0.0126 0.0172 | 0.000 | 0.002 | 0.004 | -0.003 | 0.000 | 0.000 | 0.002 |
| 46.4 | A | -0.0134 0.0172 0.0341 | 0.003 | 0.004 | 0.017 | 0.009 | -0.007 | -0.003 | 0.008 |
| 47.6 | A | 0.0333 0.0081 0.0120 | 0.016 | 0.001 | 0.002 | 0.001 | 0.006 | 0.004 | 0.006 |
| 48.8 | A | 0.0637 0.0585 0.0312 | 0.054 | 0.046 | 0.013 | 0.024 | 0.027 | 0.050 | 0.038 |
| 49.2 | A | -0.0838 0.0323 -0.0063 | 0.092 | 0.014 | 0.001 | -0.003 | 0.007 | -0.035 | 0.035 |
| 50.5 | A | -0.0767 0.0088 -0.0302 | 0.073 | 0.001 | 0.011 | -0.003 | 0.029 | -0.008 | 0.029 |
| 51.0 | A | 0.0411 -0.0532 -0.0243 | 0.021 | 0.035 | 0.007 | 0.016 | -0.012 | -0.027 | 0.021 |
| 51.8 | A | 0.0136 -0.0024 0.0382 | 0.002 | 0.000 | 0.017 | -0.001 | 0.006 | 0.000 | 0.007 |
| 53.0 | A | -0.0288 -0.0589 0.0327 | 0.009 | 0.039 | 0.012 | -0.022 | -0.011 | 0.019 | 0.020 |
| 53.1 | A | 0.0206 0.0101 0.0725 | 0.005 | 0.001 | 0.059 | 0.008 | 0.017 | 0.002 | 0.022 |
| 55.0 | A | -0.0319 0.0257 -0.0761 | 0.011 | 0.007 | 0.061 | -0.021 | 0.026 | -0.009 | 0.026 |
| 55.8 | A | -0.0277 0.0041 0.0517 | 0.008 | 0.000 | 0.027 | 0.002 | -0.015 | -0.001 | 0.012 |
| 57.0 | A | 0.0368 0.0774 0.0468 | 0.013 | 0.059 | 0.021 | 0.035 | 0.017 | 0.028 | 0.031 |
| 57.6 | A | 0.0108 0.0268 -0.0191 | 0.001 | 0.007 | 0.004 | -0.005 | -0.002 | 0.003 | 0.004 |
| 58.3 | A | -0.0347 0.0233 0.0295 | 0.011 | 0.005 | 0.008 | 0.006 | -0.010 | -0.008 | 0.008 |
| 59.1 | A | -0.0605 -0.0700 0.0290 | 0.033 | 0.045 | 0.008 | -0.018 | -0.016 | 0.039 | 0.029 |
| 60.1 | A | -0.0621 -0.0410 0.0130 | 0.034 | 0.015 | 0.001 | -0.005 | -0.007 | 0.022 | 0.017 |
| 60.4 | A | -0.0140 0.0055 -0.0478 | 0.002 | 0.000 | 0.020 | -0.002 | 0.006 | -0.001 | 0.007 |
| 63.6 | A | -0.0313 -0.0682 -0.0588 | 0.008 | 0.037 | 0.027 | 0.031 | 0.014 | 0.017 | 0.024 |
| 64.9 | A | 0.0626 -0.0320 0.0457 | 0.030 | 0.008 | 0.016 | -0.011 | 0.022 | -0.015 | 0.018 |
| 65.3 | A | 0.0460 -0.0119 0.0012 | 0.016 | 0.001 | 0.000 | 0.000 | 0.000 | -0.004 | 0.006 |
| 66.3 | A | 0.0426 -0.0170 0.0262 | 0.013 | 0.002 | 0.005 | -0.003 | 0.008 | -0.005 | 0.007 |
| 67.8 | A | -0.0176 0.0417 -0.0311 | 0.002 | 0.012 | 0.007 | -0.009 | 0.004 | -0.005 | 0.007 |
| 68.4 | A | 0.0336 -0.0227 -0.0604 | 0.008 | 0.004 | 0.025 | 0.009 | -0.014 | -0.005 | 0.012 |
| 70.2 | A | -0.0521 -0.0768 -0.0319 | 0.017 | 0.038 | 0.007 | 0.016 | 0.011 | 0.026 | 0.021 |
| 71.1 | A | -0.0281 0.0579 0.0010 | 0.005 | 0.021 | 0.000 | 0.000 | 0.000 | -0.010 | 0.009 |
| 72.6 | A | 0.0875 -0.0731 0.0430 | 0.046 | 0.032 | 0.011 | -0.019 | 0.023 | -0.039 | 0.030 |
| 73.5 | A | -0.1364 0.0234 -0.0178 | 0.109 | 0.003 | 0.002 | -0.002 | 0.014 | -0.019 | 0.038 |
| 74.5 | A | -0.0126 -0.0861 0.0457 | 0.001 | 0.042 | 0.012 | -0.023 | -0.003 | 0.006 | 0.018 |
| 75.5 | A | 0.0409 -0.0004 0.0382 | 0.009 | 0.000 | 0.008 | 0.000 | 0.009 | 0.000 | 0.006 |
| 77.2 | A | 0.0746 0.0355 0.0203 | 0.030 | 0.007 | 0.002 | 0.004 | 0.008 | 0.014 | 0.013 |
| 78.5 | A | -0.0682 -0.0841 -0.0369 | 0.024 | 0.036 | 0.007 | 0.016 | 0.013 | 0.030 | 0.023 |
| 80.1 | A | 0.0559 0.0037 0.0919 | 0.015 | 0.000 | 0.042 | 0.002 | 0.025 | 0.001 | 0.019 |
| 80.9 | A | -0.1458 0.1049 -0.0019 | 0.103 | 0.054 | 0.000 | -0.001 | 0.001 | -0.074 | 0.052 |
| 82.7 | A | 0.1648 0.0950 0.0794 | 0.126 | 0.042 | 0.029 | 0.035 | 0.061 | 0.073 | 0.066 |
| 83.7 | A | 0.1998 0.0583 0.0334 | 0.181 | 0.015 | 0.005 | 0.009 | 0.030 | 0.053 | 0.067 |
| 85.2 | A | 0.1505 -0.0801 0.1205 | 0.099 | 0.028 | 0.064 | -0.042 | 0.080 | -0.053 | 0.064 |
| 85.4 | A | 0.1491 0.0781 0.0239 | 0.097 | 0.027 | 0.002 | 0.008 | 0.016 | 0.051 | 0.042 |
| 87.3 | A | 0.0015 -0.1423 0.0369 | 0.000 | 0.085 | 0.006 | -0.022 | 0.000 | -0.001 | 0.030 |
| 89.3 | A | -0.0532 0.0071 0.1354 | 0.011 | 0.000 | 0.073 | 0.004 | -0.029 | -0.002 | 0.028 |
| 90.3 | A | -0.0324 0.0945 -0.0876 | 0.004 | 0.035 | 0.030 | -0.032 | 0.011 | -0.012 | 0.023 |
| 91.4 | A | -0.1871 -0.0055 -0.0051 | 0.133 | 0.000 | 0.000 | 0.000 | 0.004 | 0.004 | 0.044 |
| 93.1 | A | -0.0423 -0.1110 0.0311 | 0.007 | 0.045 | 0.004 | -0.013 | -0.005 | 0.017 | 0.018 |
| 94.1 | A | 0.0808 -0.0032 -0.0512 | 0.023 | 0.000 | 0.009 | 0.001 | -0.015 | -0.001 | 0.011 |
| 94.5 | A | -0.1309 -0.0420 0.0277 | 0.061 | 0.006 | 0.003 | -0.004 | -0.013 | 0.020 | 0.023 |
| 97.5 | A | -0.0930 0.0270 -0.0079 | 0.029 | 0.002 | 0.000 | -0.001 | 0.002 | -0.008 | 0.011 |
| 98.6 | A | -0.0623 0.0578 0.0030 | 0.013 | 0.011 | 0.000 | 0.001 | -0.001 | -0.012 | 0.008 |
| 99.5 | A | 0.0552 0.1399 -0.0542 | 0.010 | 0.063 | 0.009 | -0.024 | -0.010 | 0.025 | 0.027 |
| 101.6 | A | -0.0737 0.0873 -0.0823 | 0.017 | 0.023 | 0.021 | -0.022 | 0.019 | -0.020 | 0.020 |
| 103.3 | A | 0.0543 -0.0339 -0.0177 | 0.009 | 0.003 | 0.001 | 0.002 | -0.003 | -0.005 | 0.004 |
| 104.5 | A | -0.0256 -0.0314 -0.1550 | 0.002 | 0.003 | 0.070 | 0.014 | 0.012 | 0.002 | 0.025 |
| 106.5 | A | 0.1145 -0.0384 0.0377 | 0.037 | 0.004 | 0.004 | -0.004 | 0.012 | -0.012 | 0.015 |
| 108.8 | A | -0.1248 0.1350 -0.0241 | 0.042 | 0.049 | 0.002 | -0.009 | 0.008 | -0.045 | 0.031 |
| 109.5 | A | -0.0630 0.1711 0.2292 | 0.011 | 0.078 | 0.139 | 0.104 | -0.038 | -0.029 | 0.076 |
| 110.5 | A | 0.1221 -0.0578 -0.0271 | 0.039 | 0.009 | 0.002 | 0.004 | -0.009 | -0.018 | 0.016 |
| 112.7 | A | -0.0419 -0.0752 -0.0857 | 0.004 | 0.014 | 0.018 | 0.016 | 0.009 | 0.008 | 0.012 |
| 113.7 | A | -0.0308 0.0258 -0.0343 | 0.002 | 0.002 | 0.003 | -0.002 | 0.003 | -0.002 | 0.002 |
| 116.0 | A | 0.0195 0.0711 -0.0740 | 0.001 | 0.012 | 0.013 | -0.012 | -0.003 | 0.003 | 0.009 |
| 116.9 | A | -0.0030 -0.1421 0.0665 | 0.000 | 0.047 | 0.010 | -0.022 | 0.000 | 0.001 | 0.019 |
| 117.3 | A | 0.0191 -0.2550 -0.1921 | 0.001 | 0.150 | 0.085 | 0.113 | -0.008 | -0.011 | 0.079 |
| 118.9 | A | 0.0404 0.0139 -0.0151 | 0.004 | 0.000 | 0.001 | 0.000 | -0.001 | 0.001 | 0.002 |
| 121.1 | A | -0.2227 -0.0453 -0.0402 | 0.107 | 0.004 | 0.004 | 0.004 | 0.019 | 0.022 | 0.038 |
| 121.7 | A | -0.1905 0.1737 0.0255 | 0.078 | 0.065 | 0.001 | 0.009 | -0.010 | -0.071 | 0.048 |
| 123.0 | A | -0.0157 0.0367 -0.0072 | 0.001 | 0.003 | 0.000 | -0.001 | 0.000 | -0.001 | 0.001 |
| 123.7 | A | 0.0077 0.0003 -0.2039 | 0.000 | 0.000 | 0.086 | 0.000 | -0.003 | 0.000 | 0.029 |
| 126.5 | A | -0.1729 -0.0009 -0.0114 | 0.059 | 0.000 | 0.000 | 0.000 | 0.004 | 0.000 | 0.020 |
| 126.8 | A | -0.1321 0.1020 0.0343 | 0.035 | 0.021 | 0.002 | 0.007 | -0.009 | -0.027 | 0.019 |
| 127.6 | A | 0.2414 0.0153 0.1107 | 0.114 | 0.000 | 0.024 | 0.003 | 0.052 | 0.007 | 0.046 |
| 129.7 | A | -0.0295 0.1606 0.0190 | 0.002 | 0.049 | 0.001 | 0.006 | -0.001 | -0.009 | 0.017 |
| 131.7 | A | -0.0307 -0.0724 0.1236 | 0.002 | 0.010 | 0.028 | -0.016 | -0.007 | 0.004 | 0.013 |
| 132.8 | A | -0.0480 -0.0111 0.1835 | 0.004 | 0.000 | 0.061 | -0.004 | -0.016 | 0.001 | 0.022 |
| 135.3 | A | 0.0686 -0.0921 0.0959 | 0.008 | 0.015 | 0.016 | -0.015 | 0.011 | -0.011 | 0.013 |
| 136.5 | A | 0.0142 -0.0448 0.2265 | 0.000 | 0.003 | 0.088 | -0.017 | 0.005 | -0.001 | 0.030 |
| 138.3 | A | 0.1818 0.2172 0.0656 | 0.055 | 0.078 | 0.007 | 0.024 | 0.020 | 0.066 | 0.047 |
| 140.0 | A | 0.0009 -0.0470 0.0963 | 0.000 | 0.004 | 0.015 | -0.007 | 0.000 | 0.000 | 0.006 |
| 140.7 | A | 0.1091 -0.0023 0.0306 | 0.019 | 0.000 | 0.002 | 0.000 | 0.005 | 0.000 | 0.007 |
| 141.6 | A | -0.0067 0.0134 0.0196 | 0.000 | 0.000 | 0.001 | 0.000 | 0.000 | 0.000 | 0.000 |
| 142.9 | A | -0.1939 -0.1160 -0.1405 | 0.059 | 0.021 | 0.031 | 0.025 | 0.042 | 0.035 | 0.037 |
| 143.5 | A | 0.0924 0.0439 -0.1735 | 0.013 | 0.003 | 0.046 | -0.012 | -0.025 | 0.006 | 0.021 |
| 144.3 | A | -0.0678 0.0780 0.0921 | 0.007 | 0.009 | 0.013 | 0.011 | -0.010 | -0.008 | 0.010 |
| 146.4 | A | 0.0403 -0.0063 0.0616 | 0.002 | 0.000 | 0.006 | -0.001 | 0.004 | 0.000 | 0.003 |
| 148.4 | A | 0.2268 0.2435 0.0014 | 0.074 | 0.085 | 0.000 | 0.000 | 0.000 | 0.080 | 0.053 |
| 149.8 | A | 0.2890 0.0410 -0.1690 | 0.118 | 0.002 | 0.040 | -0.010 | -0.069 | 0.017 | 0.054 |
| 151.2 | A | 0.0549 0.0680 -0.0956 | 0.004 | 0.006 | 0.013 | -0.009 | -0.007 | 0.005 | 0.008 |
| 151.3 | A | 0.0984 0.0061 0.1344 | 0.013 | 0.000 | 0.025 | 0.001 | 0.018 | 0.001 | 0.013 |
| 153.7 | A | 0.0544 -0.2203 -0.0620 | 0.004 | 0.065 | 0.005 | 0.018 | -0.005 | -0.016 | 0.025 |
| 154.9 | A | -0.1152 0.0124 -0.1624 | 0.018 | 0.000 | 0.035 | -0.003 | 0.025 | -0.002 | 0.018 |
| 156.9 | A | 0.0482 -0.0145 -0.2239 | 0.003 | 0.000 | 0.065 | 0.004 | -0.014 | -0.001 | 0.023 |
| 157.6 | A | 0.1544 -0.0122 -0.0324 | 0.031 | 0.000 | 0.001 | 0.001 | -0.006 | -0.002 | 0.011 |
| 159.3 | A | 0.0203 -0.1291 0.0333 | 0.001 | 0.021 | 0.001 | -0.005 | 0.001 | -0.003 | 0.008 |
| 161.4 | A | 0.1691 0.1099 0.0083 | 0.035 | 0.015 | 0.000 | 0.001 | 0.002 | 0.023 | 0.017 |
| 163.4 | A | 0.0638 0.0200 0.0528 | 0.005 | 0.000 | 0.003 | 0.001 | 0.004 | 0.002 | 0.003 |
| 165.3 | A | -0.1623 0.3064 -0.0197 | 0.031 | 0.109 | 0.000 | -0.007 | 0.004 | -0.058 | 0.047 |
| 168.9 | A | -0.3380 0.0896 -0.0750 | 0.127 | 0.009 | 0.006 | -0.007 | 0.028 | -0.034 | 0.047 |
| 172.3 | A | -0.1075 -0.3197 0.0672 | 0.012 | 0.109 | 0.005 | -0.023 | -0.008 | 0.037 | 0.042 |
| 175.3 | A | -0.0925 -0.0168 -0.0340 | 0.009 | 0.000 | 0.001 | 0.001 | 0.003 | 0.002 | 0.003 |
| 176.6 | A | 0.0648 -0.1287 -0.1823 | 0.004 | 0.017 | 0.034 | 0.024 | -0.012 | -0.008 | 0.018 |
| 186.1 | A | -0.0554 -0.1198 -0.1466 | 0.003 | 0.013 | 0.020 | 0.016 | 0.007 | 0.006 | 0.012 |
| 189.2 | A | -0.2025 -0.3314 -0.1697 | 0.036 | 0.097 | 0.026 | 0.050 | 0.030 | 0.060 | 0.053 |
| 189.5 | A | -0.1672 -0.2558 0.4338 | 0.025 | 0.058 | 0.167 | -0.098 | -0.064 | 0.038 | 0.083 |
| 193.7 | A | 0.2282 -0.0381 -0.0647 | 0.044 | 0.001 | 0.004 | 0.002 | -0.013 | -0.007 | 0.016 |
| 202.7 | A | 0.1076 0.0944 0.0673 | 0.009 | 0.007 | 0.004 | 0.005 | 0.006 | 0.008 | 0.006 |
| 205.8 | A | 0.0822 0.2429 0.0010 | 0.005 | 0.044 | 0.000 | 0.000 | 0.000 | 0.015 | 0.016 |
| 208.3 | A | -0.0255 -0.0205 -0.1861 | 0.000 | 0.000 | 0.025 | 0.003 | 0.003 | 0.000 | 0.009 |
| 221.8 | A | 0.1260 0.2891 0.0489 | 0.010 | 0.054 | 0.002 | 0.009 | 0.004 | 0.024 | 0.022 |
| 223.0 | A | 0.0488 -0.2851 -0.0007 | 0.002 | 0.052 | 0.000 | 0.000 | 0.000 | -0.009 | 0.018 |
| 228.8 | A | 0.3051 -0.0577 -0.3059 | 0.057 | 0.002 | 0.057 | 0.011 | -0.057 | -0.011 | 0.038 |
| 234.0 | A | -0.0074 0.2165 -0.4347 | 0.000 | 0.027 | 0.110 | -0.055 | 0.002 | -0.001 | 0.046 |
| 242.8 | A | -0.2174 0.1086 0.6936 | 0.025 | 0.006 | 0.259 | 0.041 | -0.081 | -0.013 | 0.097 |
| 249.2 | A | -0.2920 0.2776 -0.2553 | 0.044 | 0.039 | 0.033 | -0.036 | 0.038 | -0.041 | 0.039 |
| 267.6 | A | -0.0765 -0.3281 0.0262 | 0.003 | 0.048 | 0.000 | -0.004 | -0.001 | 0.011 | 0.017 |
| 270.6 | A | -0.1463 0.3051 0.1532 | 0.009 | 0.040 | 0.010 | 0.020 | -0.010 | -0.019 | 0.020 |
| 274.8 | A | 0.2390 -0.2552 0.1513 | 0.024 | 0.027 | 0.010 | -0.016 | 0.015 | -0.026 | 0.020 |
| 297.5 | A | 0.4308 -0.2862 0.0570 | 0.067 | 0.029 | 0.001 | -0.006 | 0.009 | -0.044 | 0.032 |
| 303.1 | A | 0.0981 0.1755 0.0963 | 0.003 | 0.011 | 0.003 | 0.006 | 0.003 | 0.006 | 0.006 |
| 304.0 | A | 0.1318 -0.0427 0.0399 | 0.006 | 0.001 | 0.001 | -0.001 | 0.002 | -0.002 | 0.002 |
| 305.6 | A | -0.0977 0.0840 -0.0169 | 0.003 | 0.002 | 0.000 | 0.000 | 0.001 | -0.003 | 0.002 |
| 310.2 | A | 0.0516 -0.0299 -0.1106 | 0.001 | 0.000 | 0.004 | 0.001 | -0.002 | -0.001 | 0.002 |
| 313.6 | A | -0.0410 0.0124 -0.0013 | 0.001 | 0.000 | 0.000 | 0.000 | 0.000 | 0.000 | 0.000 |
| 315.9 | A | -0.0596 -0.0270 -0.0540 | 0.001 | 0.000 | 0.001 | 0.000 | 0.001 | 0.001 | 0.001 |
| 324.8 | A | 0.2027 0.2310 -0.1275 | 0.012 | 0.016 | 0.005 | -0.009 | -0.008 | 0.014 | 0.011 |
| 326.9 | A | -0.0819 -0.0129 0.2097 | 0.002 | 0.000 | 0.013 | -0.001 | -0.005 | 0.000 | 0.005 |
| 329.7 | A | 0.0735 -0.0614 0.0502 | 0.002 | 0.001 | 0.001 | -0.001 | 0.001 | -0.001 | 0.001 |
| 330.5 | A | -0.0708 -0.0476 -0.2380 | 0.001 | 0.001 | 0.016 | 0.003 | 0.005 | 0.001 | 0.006 |
| 335.8 | A | 0.0156 -0.2170 -0.0258 | 0.000 | 0.013 | 0.000 | 0.002 | 0.000 | -0.001 | 0.005 |
| 336.3 | A | 0.2335 0.1376 0.1050 | 0.015 | 0.005 | 0.003 | 0.004 | 0.007 | 0.009 | 0.008 |
| 349.2 | A | 0.1331 -0.0196 0.2403 | 0.005 | 0.000 | 0.015 | -0.001 | 0.008 | -0.001 | 0.007 |
| 351.2 | A | 0.0549 -0.3313 0.3310 | 0.001 | 0.028 | 0.028 | -0.028 | 0.005 | -0.005 | 0.019 |

With ε∞, the static permittivity is:

```
 8.357   0.521   0.326
 0.521   7.157  -0.198
 0.326  -0.198   6.416
```

Its principal values are 6.26, 7.09 and 8.58, with a mean of 7.31, of which the lattice gives 61%. It is the value at fixed cell shape, harmonic and at 0 K.

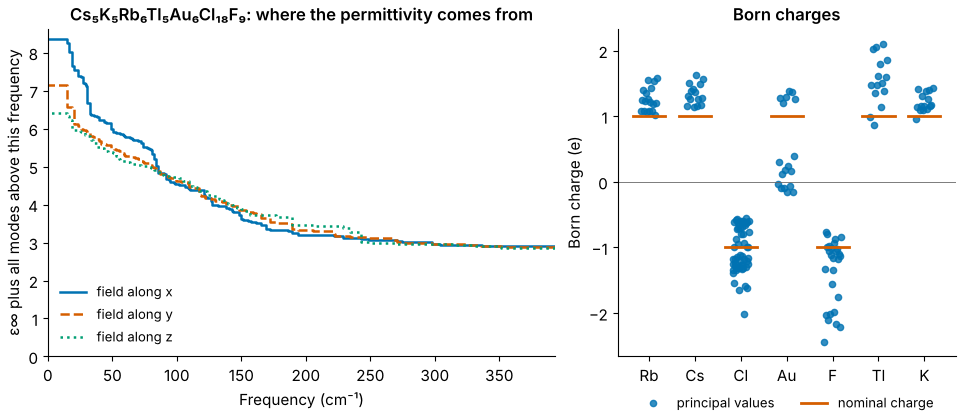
Left: the diagonal entries of the permittivity of ordering F1-176 (P1), as ε∞ plus what each real polar mode adds, summed from the highest mode down, so that they reach the static values at zero frequency. Right: the three principal values of the Born charge of each site, by element.

### Longitudinal modes

A long longitudinal wave of polarisation carries its own field, which stiffens it. For a wave along the unit vector q, the dynamical matrix gains 4π(e²/4πε₀) (q·p)(q·p)′/(V q·ε∞·q) between any two polar modes. The table has the polar modes' frequencies in cm⁻¹, in order, without that field and for waves along each axis. A row needn't be one mode throughout, since the field mixes them.

| No field | q along x | q along y | q along z |
| --- | --- | --- | --- |
| 15.2 | 15.3 | 15.8 | 15.3 |
| 16.2 | 16.4 | 16.2 | 16.3 |
| 19.0 | 19.4 | 19.1 | 19.4 |
| 20.3 | 20.3 | 20.4 | 20.3 |
| 20.4 | 20.5 | 21.0 | 20.4 |
| 23.1 | 23.4 | 23.2 | 23.1 |
| 25.1 | 25.1 | 25.1 | 25.1 |
| 25.5 | 25.6 | 25.6 | 25.5 |
| 27.4 | 27.4 | 27.4 | 27.4 |
| 27.6 | 27.7 | 27.6 | 27.6 |
| 29.1 | 29.1 | 29.1 | 29.3 |
| 29.4 | 29.4 | 29.4 | 29.4 |
| 30.0 | 30.0 | 30.0 | 30.0 |
| 30.2 | 31.0 | 30.2 | 30.2 |
| 31.8 | 31.8 | 31.9 | 31.8 |
| 32.4 | 32.6 | 32.5 | 32.4 |
| 32.7 | 33.5 | 32.9 | 32.8 |
| 33.6 | 33.8 | 33.6 | 33.8 |
| 34.9 | 34.9 | 35.0 | 35.1 |
| 35.1 | 35.2 | 35.2 | 35.2 |
| 35.9 | 36.0 | 35.9 | 35.9 |
| 37.2 | 37.2 | 37.2 | 37.2 |
| 37.9 | 38.0 | 38.1 | 38.3 |
| 39.1 | 39.2 | 39.1 | 39.2 |
| 39.8 | 40.1 | 40.0 | 39.9 |
| 40.8 | 40.8 | 40.8 | 40.8 |
| 41.6 | 41.6 | 41.8 | 41.6 |
| 41.8 | 41.8 | 41.9 | 41.9 |
| 43.3 | 43.5 | 43.3 | 43.5 |
| 43.6 | 43.6 | 43.6 | 43.6 |
| 45.0 | 45.0 | 45.1 | 45.1 |
| 45.7 | 45.7 | 45.7 | 45.7 |
| 46.4 | 46.4 | 46.4 | 46.4 |
| 47.6 | 47.7 | 47.6 | 47.7 |
| 48.8 | 48.9 | 48.9 | 48.8 |
| 49.2 | 49.6 | 49.3 | 49.2 |
| 50.5 | 50.8 | 50.5 | 50.6 |
| 51.0 | 51.2 | 51.1 | 51.0 |
| 51.8 | 51.8 | 51.8 | 51.8 |
| 53.0 | 53.0 | 53.1 | 53.0 |
| 53.1 | 53.2 | 53.2 | 53.4 |
| 55.0 | 55.0 | 55.0 | 55.2 |
| 55.8 | 55.8 | 55.8 | 56.0 |
| 57.0 | 57.1 | 57.2 | 57.1 |
| 57.6 | 57.6 | 57.6 | 57.6 |
| 58.3 | 58.4 | 58.4 | 58.4 |
| 59.1 | 59.2 | 59.3 | 59.1 |
| 60.1 | 60.2 | 60.2 | 60.1 |
| 60.4 | 60.4 | 60.4 | 60.5 |
| 63.6 | 63.7 | 63.8 | 63.8 |
| 64.9 | 65.0 | 65.0 | 65.0 |
| 65.3 | 65.4 | 65.3 | 65.3 |
| 66.3 | 66.4 | 66.3 | 66.4 |
| 67.8 | 67.8 | 67.9 | 67.9 |
| 68.4 | 68.4 | 68.4 | 68.6 |
| 70.2 | 70.3 | 70.4 | 70.3 |
| 71.1 | 71.2 | 71.3 | 71.1 |
| 72.6 | 72.7 | 72.8 | 72.7 |
| 73.5 | 74.1 | 73.5 | 73.5 |
| 74.5 | 74.5 | 74.8 | 74.6 |
| 75.5 | 75.5 | 75.5 | 75.5 |
| 77.2 | 77.4 | 77.3 | 77.2 |
| 78.5 | 78.6 | 78.7 | 78.5 |
| 80.1 | 80.2 | 80.1 | 80.4 |
| 80.9 | 81.2 | 81.2 | 80.9 |
| 82.7 | 83.0 | 82.9 | 82.9 |
| 83.7 | 84.4 | 83.8 | 83.7 |
| 85.2 | 85.3 | 85.3 | 85.4 |
| 85.4 | 87.3 | 85.7 | 85.7 |
| 87.3 | 87.5 | 88.0 | 87.3 |
| 89.3 | 89.4 | 89.3 | 89.7 |
| 90.3 | 90.3 | 90.6 | 90.8 |
| 91.4 | 92.6 | 91.4 | 91.4 |
| 93.1 | 93.2 | 93.6 | 93.2 |
| 94.1 | 94.2 | 94.1 | 94.2 |
| 94.5 | 95.7 | 94.6 | 94.5 |
| 97.5 | 97.9 | 97.5 | 97.5 |
| 98.6 | 98.8 | 98.7 | 98.6 |
| 99.5 | 99.7 | 100.0 | 99.5 |
| 101.6 | 101.8 | 101.9 | 101.7 |
| 103.3 | 103.5 | 103.4 | 103.4 |
| 104.5 | 104.5 | 104.5 | 105.0 |
| 106.5 | 106.8 | 106.5 | 106.5 |
| 108.8 | 109.1 | 109.0 | 108.8 |
| 109.5 | 109.7 | 110.2 | 110.4 |
| 110.5 | 111.1 | 110.7 | 110.8 |
| 112.7 | 112.8 | 112.9 | 113.0 |
| 113.7 | 113.7 | 113.7 | 113.7 |
| 116.0 | 116.0 | 116.1 | 116.1 |
| 116.9 | 116.9 | 116.9 | 116.9 |
| 117.3 | 117.3 | 118.9 | 118.4 |
| 118.9 | 119.0 | 119.2 | 118.9 |
| 121.1 | 121.4 | 121.2 | 121.2 |
| 121.7 | 123.0 | 122.8 | 121.7 |
| 123.0 | 123.1 | 123.3 | 123.0 |
| 123.7 | 123.7 | 123.7 | 124.8 |
| 126.5 | 126.7 | 126.5 | 126.5 |
| 126.8 | 127.1 | 127.1 | 126.8 |
| 127.6 | 129.7 | 127.6 | 127.9 |
| 129.7 | 130.6 | 130.5 | 129.7 |
| 131.7 | 131.8 | 131.9 | 131.9 |
| 132.8 | 132.9 | 132.8 | 133.5 |
| 135.3 | 135.4 | 135.5 | 135.4 |
| 136.5 | 136.5 | 136.5 | 137.7 |
| 138.3 | 139.0 | 139.4 | 138.6 |
| 140.0 | 140.0 | 140.2 | 140.3 |
| 140.7 | 141.0 | 140.7 | 140.7 |
| 141.6 | 141.6 | 141.6 | 141.6 |
| 142.9 | 143.3 | 143.1 | 143.0 |
| 143.5 | 143.9 | 143.5 | 144.1 |
| 144.3 | 144.6 | 144.5 | 145.1 |
| 146.4 | 146.5 | 146.4 | 146.6 |
| 148.4 | 148.9 | 149.6 | 148.4 |
| 149.8 | 151.0 | 150.0 | 150.3 |
| 151.2 | 151.2 | 151.3 | 151.2 |
| 151.3 | 153.1 | 151.3 | 152.1 |
| 153.7 | 153.9 | 154.8 | 153.8 |
| 154.9 | 155.6 | 155.1 | 155.4 |
| 156.9 | 156.9 | 156.9 | 157.6 |
| 157.6 | 158.6 | 157.6 | 159.1 |
| 159.3 | 159.3 | 159.6 | 159.7 |
| 161.4 | 162.3 | 161.7 | 161.4 |
| 163.4 | 163.5 | 163.4 | 163.5 |
| 165.3 | 166.0 | 167.2 | 165.4 |
| 168.9 | 171.8 | 169.1 | 169.1 |
| 172.3 | 174.3 | 175.0 | 172.4 |
| 175.3 | 176.2 | 175.3 | 175.3 |
| 176.6 | 177.7 | 177.7 | 177.3 |
| 186.1 | 186.2 | 186.3 | 186.3 |
| 189.2 | 189.4 | 189.4 | 189.3 |
| 189.5 | 191.2 | 193.6 | 193.4 |
| 193.7 | 197.0 | 195.0 | 195.3 |
| 202.7 | 203.3 | 202.9 | 202.8 |
| 205.8 | 206.1 | 207.7 | 205.8 |
| 208.3 | 208.3 | 208.3 | 209.1 |
| 221.8 | 222.1 | 222.3 | 221.8 |
| 223.0 | 223.0 | 226.6 | 223.0 |
| 228.8 | 231.3 | 229.0 | 229.6 |
| 234.0 | 234.0 | 235.7 | 236.1 |
| 242.8 | 243.9 | 243.1 | 248.3 |
| 249.2 | 252.0 | 251.2 | 261.2 |
| 267.6 | 267.7 | 268.8 | 267.7 |
| 270.6 | 271.0 | 272.7 | 271.7 |
| 274.8 | 276.3 | 278.4 | 276.3 |
| 297.5 | 300.9 | 299.3 | 297.6 |
| 303.1 | 303.3 | 303.8 | 303.3 |
| 304.0 | 304.7 | 304.3 | 304.0 |
| 305.6 | 306.3 | 306.0 | 305.6 |
| 310.2 | 310.3 | 310.3 | 310.5 |
| 313.6 | 313.6 | 313.6 | 313.6 |
| 315.9 | 316.0 | 316.0 | 316.0 |
| 324.8 | 325.6 | 325.9 | 325.0 |
| 326.9 | 327.1 | 326.9 | 327.6 |
| 329.7 | 329.8 | 329.8 | 329.7 |
| 330.5 | 330.7 | 330.6 | 332.0 |
| 335.8 | 335.8 | 336.1 | 335.8 |
| 336.3 | 337.7 | 337.5 | 336.6 |
| 349.2 | 349.6 | 349.2 | 349.7 |
| 351.2 | 351.3 | 353.9 | 354.7 |

The Lyddane–Sachs–Teller relation checks the bookkeeping: the product of the squared frequencies with the field, over that without it, has to equal ε(0)/ε∞ along q. Along x the product is 2.880, and 8.357/2.902 = 2.880. Along y the product is 2.481, and 7.157/2.885 = 2.481. Along z the product is 2.239, and 6.416/2.865 = 2.239.

Over all directions the highest polar vibration reaches 357 cm⁻¹, against 351 without the field.

### Error bars

The response was calculated again on the same structure in HSE06, from a mesh of 2×2×2, to see how much rests on the functional. That run printed:

```
  ε∞ (high-frequency dielectric tensor):
        2.815052     0.020414    -0.028505
        0.020414     2.801316     0.008087
       -0.028505     0.008087     2.783359
  Born effective charges Z* (e; rows j = field, columns β = displacement):
    site 0:
         1.18036   -0.12766   -0.09313
        -0.05268    1.17763   -0.03296
         0.04143    0.02607    1.38667
    site 1:
         1.31977   -0.01179   -0.11612
         0.03719    1.24336   -0.08554
        -0.05423   -0.05877    1.15317
    site 2:
         1.24740   -0.09046    0.09225
        -0.08718    1.11614   -0.03506
         0.04466    0.02768    1.54149
    site 3:
         1.39059    0.08544    0.07228
         0.08062    1.11706    0.02507
         0.03917    0.04706    1.26272
    site 4:
         1.10170    0.01267   -0.04362
        -0.03903    1.31436    0.18900
         0.00931    0.11894    1.41057
    site 5:
         1.32245    0.08081   -0.15409
         0.10523    1.28342   -0.22758
        -0.16150   -0.18262    1.21154
    site 6:
         1.42668    0.05314    0.10094
         0.03354    1.29701    0.06924
         0.05574    0.14071    1.25014
    site 7:
         1.37898   -0.01226   -0.03581
        -0.03491    1.30000   -0.05537
         0.00564   -0.04660    1.38593
    site 8:
         1.23521    0.12729   -0.15373
         0.07385    1.54100   -0.04042
        -0.11508   -0.12699    1.37242
    site 9:
         1.20207    0.02194   -0.04457
        -0.16127    1.33018    0.11414
        -0.01872    0.09394    1.40231
    site 10:
         1.29434    0.00943   -0.14661
         0.01060    1.28577    0.06947
        -0.19994    0.02274    1.45020
    site 11:
        -1.25721    0.09071   -0.01286
         0.08246   -1.28467    0.00819
        -0.04391    0.05456   -1.28984
    site 12:
        -0.97935    0.08592    0.07938
         0.03301   -0.80345    0.29434
         0.11396    0.25087   -1.17845
    site 13:
        -1.21750   -0.03826   -0.05677
        -0.03153   -1.50367   -0.03958
        -0.02655   -0.11263   -1.24765
    site 14:
        -1.07595   -0.08352   -0.29806
        -0.15039   -0.63743   -0.16471
        -0.10578   -0.02367   -1.05194
    site 15:
        -1.10391    0.05765   -0.40923
         0.06456   -0.60583    0.10802
        -0.18991    0.05738   -0.96968
    site 16:
        -0.73266    0.11356   -0.12751
         0.05085   -1.10877   -0.08266
        -0.11587   -0.00337   -0.89350
    site 17:
        -0.70398   -0.17778    0.04936
        -0.14127   -1.26170   -0.01662
         0.01279   -0.09681   -0.70739
    site 18:
        -1.47355    0.03181    0.24368
         0.07797   -1.30402    0.01809
         0.22256    0.01921   -1.30249
    site 19:
        -0.63976    0.03824    0.02182
         0.03571   -0.77481    0.21357
        -0.01897    0.10578   -1.13913
    site 20:
        -0.91699   -0.17968    0.11222
        -0.10148   -0.96102    0.10344
         0.19607    0.22659   -0.87315
    site 21:
        -1.29893    0.01730    0.01725
         0.00951   -1.26989   -0.06328
         0.05630   -0.04586   -1.17706
    site 22:
        -0.83917    0.07350    0.31075
         0.14113   -0.83944   -0.13209
         0.27502   -0.06278   -1.04919
    site 23:
        -1.21140   -0.32876    0.13127
        -0.40669   -1.84176   -0.00482
         0.10177   -0.06413   -1.08091
    site 24:
        -1.01104   -0.38638    0.20880
        -0.37670   -1.12409    0.23428
         0.20742    0.23937   -0.76813
    site 25:
        -0.69650   -0.00408   -0.11103
        -0.02294   -0.58113   -0.00154
        -0.21314    0.01811   -1.24569
    site 26:
        -1.02843   -0.03025   -0.02597
         0.07441   -0.76539   -0.21394
        -0.20139   -0.21374   -1.04976
    site 27:
        -1.36739    0.11575   -0.23933
         0.14590   -1.21786    0.07668
        -0.27818    0.05843   -1.19674
    site 28:
        -1.08050   -0.23744   -0.06772
        -0.27359   -0.77542   -0.09261
        -0.07957   -0.07414   -0.81652
    site 29:
         0.50670    0.01203   -0.51434
        -0.05121    0.25590   -0.18983
        -0.57279   -0.19150    0.81627
    site 30:
        -0.02042   -0.01815    0.19621
         0.02105    0.17609   -0.15013
         0.16064   -0.19121    1.12679
    site 31:
        -0.00700    0.11006   -0.06424
         0.09537    1.25553    0.01038
        -0.06753    0.01757    0.18843
    site 32:
         0.68030    0.53914   -0.13686
         0.54084    0.64574   -0.39740
        -0.17722   -0.45018    0.21962
    site 33:
         0.36436   -0.03233    0.68961
        -0.03793    0.19363   -0.07017
         0.52345   -0.01492    0.94343
    site 34:
         0.87018    0.26356    0.47866
         0.26171    0.53955    0.13440
         0.47934    0.19674    0.12817
    site 35:
        -1.12473   -0.05605    0.35853
        -0.08903   -1.69860   -0.69358
         0.31681   -0.69187   -1.71012
    site 36:
        -0.96320    0.13563   -0.04958
         0.10315   -1.26284    0.50678
        -0.05734    0.62086   -1.62302
    site 37:
        -1.03691    0.12016    0.06761
         0.17188   -1.98193   -0.31593
         0.09759   -0.31182   -1.12640
    site 38:
        -1.12357    0.01709   -0.02322
        -0.02416   -1.31992    0.43715
         0.01333    0.47632   -1.72085
    site 39:
        -1.22783   -0.10222    0.11077
        -0.05747   -1.44697    0.06547
         0.10403    0.08521   -1.39133
    site 40:
        -1.07802    0.22689   -0.31746
         0.18215   -1.19149    0.43245
        -0.24307    0.44877   -1.56430
    site 41:
        -1.60713   -0.06734    0.54820
        -0.03395   -1.06403    0.03031
         0.55468    0.03064   -1.58773
    site 42:
        -1.67729    0.13399   -0.19503
         0.10587   -1.14534    0.04453
        -0.09563    0.06472   -1.21975
    site 43:
        -1.79190    0.36528   -0.46854
         0.34768   -1.28209    0.11269
        -0.52653    0.15849   -1.12219
    site 44:
         1.45847   -0.22958   -0.33282
        -0.19746    1.21244    0.04902
        -0.27586   -0.16298    1.82835
    site 45:
         1.04472   -0.30135    0.29807
        -0.26192    1.95881   -0.05849
         0.21901   -0.15564    1.33675
    site 46:
         1.61257    0.07068   -0.08350
         0.16138    1.55014   -0.03391
        -0.04724   -0.03822    1.70354
    site 47:
         1.97439   -0.29295   -0.04309
        -0.30686    1.32472   -0.12770
        -0.03542   -0.06176    1.45930
    site 48:
         1.40940   -0.02270    0.00480
        -0.08465    1.79211    0.10681
         0.04123    0.11244    1.62971
    site 49:
         1.27736   -0.12690    0.05451
        -0.13559    1.26993   -0.04207
         0.00826   -0.07221    0.98401
    site 50:
         1.27462    0.04288   -0.00625
         0.08353    1.20807    0.00694
        -0.00171   -0.04204    1.10897
    site 51:
         1.33663    0.05598   -0.05876
         0.07385    1.17780   -0.03585
        -0.10768   -0.07049    1.13723
    site 52:
         1.20251   -0.10127    0.11742
        -0.03814    1.26040    0.02042
         0.10061   -0.02439    1.31078
    site 53:
         1.18048   -0.04943    0.06544
        -0.00695    1.22680   -0.07708
         0.02994   -0.12788    1.35438
  Z* charge neutrality: 3.280e-6 e pre-enforcement
```

Its mean ε∞ is 2.7999, and its Born charges differ from the first run's by at most 0.050 e.

The mean of ε∞ is 2.88 ± 0.01. Worked out again, it changes by 0.008 with ε∞ raised by the program's estimate of its error. With the field's response in HSE06 instead it is 2.80, which the error bar leaves out.

The mean static permittivity is 7.31 ± 0.70. Worked out again, it changes by 0.062 with every frequency raised by 0.60%, as the tests moved the first frozen mode, with its noise added in quadrature; by 0.697 with the Born charges raised by the program's estimate of their error; by 0.008 with ε∞ raised by the program's estimate of its error. In quadrature those give 0.700. With the field's response in HSE06 instead it is 7.23, which the error bar leaves out.

The error bars are numerical, and rounded up. They leave out the functional's own error, which is usually the larger, and all effects of temperature.

```
Our DFT code, r²SCAN, ε∞ and the Born charges: 54 atoms (P1 at rest), 2×2×2 k-points, 500 eV, 3.9 min on one NVIDIA GB200 GPU
Our DFT code, HSE06, ε∞ and the Born charges: 54 atoms (P1 at rest), 2×2×2 k-points, 500 eV, 3.8 min on one NVIDIA GB200 GPU
```

### Limits

The static value is harmonic, at 0 K and fixed cell shape, and leaves out any conduction by ions or electrons.

## Raman spectrum: polymorph F1 of Cs5K5Rb6Tl5Au6Cl18F9

Polymorph F1 of Cs5K5Rb6Tl5Au6Cl18F9 has several orderings, and each that is calculated stands for those nearest to it. At 300 K, ordering F1-176 (P1) stands for 93% of the polymorph. Orderings that stand for the other 7% weren't taken further.

### The Raman tensors

A vibration scatters light if it changes the polarisability. The modes are from r²SCAN+rVV10. Third-order perturbation theory in r²SCAN, in our DFT code, gives how a shift of each atom changes the cell's polarisability. It bounds its own error by the change between its k-meshes and by a sum rule.

It returned these slopes of the polarisability in Å², for a shift of each atom along each axis, and 1.03 Å² as the bound on any one's error. They were then made to sum to zero over the atoms, and averaged over the symmetry.

| Atom | Shift | xx | yy | zz | yz | xz | xy |
| --- | --- | --- | --- | --- | --- | --- | --- |
| Rb1 | x | 0.0442 | 0.5044 | 0.1757 | 0.1848 | -0.2663 | -0.2365 |
| Rb1 | y | 0.3109 | 0.1461 | 0.0457 | 0.1484 | 0.2675 | 0.3233 |
| Rb1 | z | -0.4647 | 0.1113 | 0.0739 | 0.2739 | -0.2282 | 0.0755 |
| Rb2 | x | -0.6519 | 0.2355 | -0.7239 | 0.3285 | -0.5212 | -0.2592 |
| Rb2 | y | -0.3641 | -0.6291 | 0.4341 | -0.5101 | -0.2888 | 0.4794 |
| Rb2 | z | -0.8677 | -0.9906 | 0.0617 | -0.1267 | -0.2669 | 0.3114 |
| Rb3 | x | 0.3595 | -0.6364 | -0.2617 | 0.2119 | -0.0813 | 0.1310 |
| Rb3 | y | 0.1662 | -0.3030 | -0.0794 | 0.1829 | -0.1113 | -0.3858 |
| Rb3 | z | 0.2416 | 0.3804 | -0.2288 | -0.2927 | 0.2721 | 0.0254 |
| Rb4 | x | -0.6442 | 0.3971 | 0.3309 | 0.3821 | -0.3102 | 0.0977 |
| Rb4 | y | -0.4213 | 0.4130 | -0.4914 | 0.2530 | 0.1208 | 0.1254 |
| Rb4 | z | -0.0979 | -0.2528 | -0.4872 | -0.3835 | 0.1887 | -0.0793 |
| Rb5 | x | 0.5290 | 0.1274 | 0.4135 | 0.0224 | -0.3048 | -0.1904 |
| Rb5 | y | -0.1799 | 0.4138 | -0.3998 | -0.1707 | -0.0361 | -0.0962 |
| Rb5 | z | -0.2357 | 0.5796 | 0.8899 | -0.1137 | 0.0425 | 0.1218 |
| Rb6 | x | 0.4633 | 0.1600 | 0.6712 | 0.3781 | 0.3111 | -0.0934 |
| Rb6 | y | -0.2397 | 0.3180 | -0.3282 | 0.2024 | 0.1691 | -0.5203 |
| Rb6 | z | 0.5788 | 0.3012 | 0.0626 | -0.8784 | 0.6905 | 0.1390 |
| Cs1 | x | 0.0981 | 0.7961 | -0.6550 | 0.2649 | -0.3812 | 0.4599 |
| Cs1 | y | 1.0477 | -0.2290 | -0.0624 | -0.4840 | 0.4236 | 0.3144 |
| Cs1 | z | -0.0673 | -0.5780 | 0.4517 | -0.1491 | -0.3920 | -0.0778 |
| Cs2 | x | 0.6360 | -0.5428 | 0.8532 | 0.1690 | -0.0460 | -0.6283 |
| Cs2 | y | -0.2446 | 1.5912 | -0.3280 | 0.5033 | 0.5681 | -0.4954 |
| Cs2 | z | -0.9794 | -0.1894 | -0.6072 | -0.6569 | 1.0315 | 0.4144 |
| Cs3 | x | -0.1963 | -0.2920 | -0.9633 | -0.1972 | 0.5343 | -0.2258 |
| Cs3 | y | -0.4529 | 0.8138 | -0.9651 | -0.4225 | 0.0326 | 0.6259 |
| Cs3 | z | 0.4885 | -0.4066 | 0.1675 | -0.0732 | -0.5990 | -0.1621 |
| Cs4 | x | -1.0718 | 0.2626 | -0.6789 | 0.0117 | 0.0554 | 1.3418 |
| Cs4 | y | 0.8488 | -0.2581 | -0.5125 | 0.4336 | 0.1807 | 1.4777 |
| Cs4 | z | -0.2374 | 0.3126 | -0.6610 | -0.4189 | -0.0354 | 0.0453 |
| Cs5 | x | -0.2000 | 0.2322 | 0.1520 | -0.2077 | -0.1181 | 0.4273 |
| Cs5 | y | -0.0371 | -0.6787 | -0.3315 | 1.3144 | -0.0266 | 0.2071 |
| Cs5 | z | -0.3068 | 2.2012 | -0.7790 | 0.4156 | -0.2025 | -0.1587 |
| Cl1 | x | 0.6687 | 0.4596 | 1.0434 | -0.3670 | 0.6028 | 0.1622 |
| Cl1 | y | -0.0010 | 0.4387 | 0.4420 | -0.2136 | -0.4110 | -0.0689 |
| Cl1 | z | 0.5730 | -0.1265 | 0.0523 | -0.0777 | 0.7230 | -0.2678 |
| Cl2 | x | -3.9385 | -0.7828 | -0.5020 | -1.4795 | 2.0041 | -0.7502 |
| Cl2 | y | -0.6894 | -0.6268 | -0.2098 | 1.3239 | -1.0996 | -0.9651 |
| Cl2 | z | 1.9590 | 1.8742 | 4.2942 | -0.0377 | -1.0464 | -1.3570 |
| Cl3 | x | 0.7446 | -1.0646 | 0.2027 | -0.5627 | 1.1126 | 0.4554 |
| Cl3 | y | 0.5635 | -0.3117 | 0.7080 | -0.3389 | -0.1295 | -0.8804 |
| Cl3 | z | 0.7791 | -0.0799 | 0.1649 | 0.6606 | 0.5684 | -0.2222 |
| Cl4 | x | -2.6680 | -2.3164 | -2.1332 | -0.7314 | -1.5920 | -0.0584 |
| Cl4 | y | 0.3639 | -0.8978 | 0.3660 | -2.4286 | 0.2309 | -1.4125 |
| Cl4 | z | -3.9758 | -4.5917 | -7.4291 | -0.3314 | -0.8258 | -0.6374 |
| Cl5 | x | -7.6948 | -2.6861 | -3.5336 | 0.5520 | -1.3112 | 1.0566 |
| Cl5 | y | 1.6372 | 1.1982 | 1.3611 | -2.0465 | 0.9713 | -3.5746 |
| Cl5 | z | -4.2093 | -2.7251 | -6.3469 | 0.8302 | -2.4809 | 1.1953 |
| Cl6 | x | 0.7226 | -0.3997 | 0.3869 | 0.1692 | 0.0834 | -1.8310 |
| Cl6 | y | -3.8611 | -7.0937 | -3.0490 | 0.6834 | -1.2329 | -1.1159 |
| Cl6 | z | 1.0780 | 0.5309 | 0.7988 | -1.9531 | 0.0173 | 0.1338 |
| Cl7 | x | 2.3233 | 1.4512 | 0.2374 | -0.6104 | -0.0549 | 2.6469 |
| Cl7 | y | 2.9971 | 6.7645 | 3.2351 | 0.1136 | -0.3536 | 1.1640 |
| Cl7 | z | -0.1922 | 0.0638 | 0.9189 | 3.0446 | 0.3778 | -0.7724 |
| Cl8 | x | 0.4739 | -0.2298 | -0.3016 | -0.1206 | -0.7586 | 0.0735 |
| Cl8 | y | -0.0028 | 0.0268 | -0.3769 | -0.1015 | 0.0782 | -0.6106 |
| Cl8 | z | -0.4513 | -0.2216 | 0.5785 | -0.2538 | -0.4513 | -0.0463 |
| Cl9 | x | 1.0291 | 0.5034 | 0.5780 | 0.1424 | 2.0589 | -0.8578 |
| Cl9 | y | -1.0500 | -2.5787 | -0.7548 | 1.3595 | -0.0360 | -0.0702 |
| Cl9 | z | 2.4034 | 2.9564 | 6.6355 | -0.0134 | 0.0822 | 0.1982 |
| Cl10 | x | 5.0097 | 1.8266 | 3.1046 | 0.2659 | -1.2024 | 1.9704 |
| Cl10 | y | 2.3654 | 5.2594 | 2.5369 | -0.9285 | -0.4030 | 0.9082 |
| Cl10 | z | -1.8197 | -2.4962 | -4.8591 | 1.3903 | 2.1006 | -0.4259 |
| Cl11 | x | -0.0611 | -0.3412 | 0.6537 | 0.3774 | -0.1612 | -0.1503 |
| Cl11 | y | 0.1184 | 0.8705 | 0.4086 | 0.8790 | 0.4779 | -0.0300 |
| Cl11 | z | -0.0750 | 1.1263 | -0.6339 | 0.4136 | 0.5031 | 0.4719 |
| Cl12 | x | 5.0892 | 1.9904 | 1.3142 | -0.0098 | -2.0893 | -0.4626 |
| Cl12 | y | 0.1165 | -0.4505 | 0.0130 | -1.4329 | -0.2197 | 1.0687 |
| Cl12 | z | -1.3976 | -2.4202 | -6.8494 | -0.4532 | 2.1488 | 0.1462 |
| Cl13 | x | 3.9145 | -1.5325 | -0.2349 | -0.7458 | -0.0521 | 1.8092 |
| Cl13 | y | 0.7269 | 0.6601 | 1.0501 | -0.3953 | -0.2980 | -1.4242 |
| Cl13 | z | -0.1422 | 0.1623 | 0.1488 | 1.6207 | -0.0338 | -0.5408 |
| Cl14 | x | -4.5732 | -1.7888 | -2.7632 | 0.5737 | 1.5001 | -2.4804 |
| Cl14 | y | -1.4768 | -5.6117 | -1.9781 | 0.1686 | -0.5045 | -2.6669 |
| Cl14 | z | 1.7787 | -0.4005 | 3.5283 | -2.3746 | -2.6934 | 0.3472 |
| Cl15 | x | 2.1629 | 0.8218 | 0.1464 | -0.0705 | 3.1002 | -0.2644 |
| Cl15 | y | -0.0947 | 0.3180 | 0.4038 | 2.9990 | 0.0801 | 0.6060 |
| Cl15 | z | 4.7711 | 2.7383 | 7.6288 | -0.2419 | 1.2682 | -0.9903 |
| Cl16 | x | -6.2005 | -3.3936 | -2.3472 | -0.9761 | -1.2810 | -0.8231 |
| Cl16 | y | -2.6091 | -2.4193 | -0.7074 | -1.5873 | 0.0723 | -1.1544 |
| Cl16 | z | -4.4161 | -1.7692 | -4.8808 | -0.3313 | -0.7662 | 0.3790 |
| Cl17 | x | -0.0834 | 0.3446 | -0.4768 | 0.5099 | -0.6673 | -0.2411 |
| Cl17 | y | -0.2260 | -1.4338 | 0.6273 | -0.1190 | 0.9003 | 0.9341 |
| Cl17 | z | -0.7653 | -0.2245 | 1.9669 | 0.2808 | 0.0757 | 0.6746 |
| Cl18 | x | 8.5017 | 2.3385 | 2.1350 | 0.4925 | 1.0947 | 0.8694 |
| Cl18 | y | 0.9403 | 3.0481 | 1.2144 | 0.7770 | 0.1710 | 2.0712 |
| Cl18 | z | 1.0076 | 0.7443 | 1.9090 | 1.3826 | 2.3928 | 0.2863 |
| Au1 | x | 0.0007 | -0.6769 | 0.1127 | -0.1612 | 0.1167 | -1.4128 |
| Au1 | y | 0.0480 | 5.2303 | -1.4614 | -0.5630 | 0.0666 | -1.5717 |
| Au1 | z | -0.5538 | -0.2153 | 0.4841 | -2.6065 | 0.1177 | 0.2759 |
| Au2 | x | 0.8059 | 0.2627 | 1.2631 | -0.5905 | -2.0805 | 0.0404 |
| Au2 | y | 1.4261 | 4.2227 | 0.6135 | 1.7368 | 0.1908 | 0.8412 |
| Au2 | z | -1.0650 | 1.4162 | -0.2896 | -1.1162 | 0.1916 | -0.9256 |
| Au3 | x | -4.5919 | -0.4030 | -0.9197 | -2.3528 | -3.4798 | -1.4277 |
| Au3 | y | -0.7298 | 0.5471 | -0.4634 | 1.1230 | -1.0359 | 1.9614 |
| Au3 | z | -5.8498 | -0.0748 | 1.5928 | -0.4562 | -0.7711 | -3.0299 |
| Au4 | x | 0.1395 | -0.7467 | -0.5293 | -0.5227 | -0.1541 | -2.4119 |
| Au4 | y | -3.2547 | 1.5548 | 1.4699 | 2.6078 | -0.1879 | 1.2803 |
| Au4 | z | 1.0555 | 4.9251 | 0.1817 | 2.6245 | 0.4230 | 0.0923 |
| Au5 | x | 4.8357 | 0.3745 | 4.4688 | 1.1702 | -4.0014 | -1.4368 |
| Au5 | y | -1.8485 | -0.6233 | -1.3079 | -0.2374 | 0.9023 | -0.2498 |
| Au5 | z | -7.8088 | -0.7918 | 0.1241 | -0.6086 | 1.7531 | 2.0748 |
| Au6 | x | -4.0797 | 0.7198 | -1.8665 | -1.1480 | 3.1095 | 2.9712 |
| Au6 | y | 1.9773 | -6.5651 | 1.2738 | -0.7533 | -0.4995 | 1.9471 |
| Au6 | z | 6.0172 | 1.9322 | 1.3627 | 2.9016 | -2.7802 | -2.1653 |
| F1 | x | -1.0271 | 0.4579 | 0.4579 | 1.1564 | 0.2066 | -0.3432 |
| F1 | y | -0.4464 | 0.4076 | -0.8947 | -0.2598 | 1.4081 | -0.0771 |
| F1 | z | 0.0909 | 0.5874 | 0.2068 | -1.5051 | 0.5671 | 1.0707 |
| F2 | x | -0.8287 | -0.7133 | -0.3698 | -0.5088 | -1.0127 | 0.6056 |
| F2 | y | 0.9165 | 1.4731 | 0.8217 | -0.4784 | -0.1868 | -0.5017 |
| F2 | z | -2.2484 | -1.6316 | -2.4576 | -0.5963 | 0.6479 | 0.3489 |
| F3 | x | 0.1885 | -0.3915 | 0.0510 | -0.0226 | -1.2126 | 0.1417 |
| F3 | y | 1.5640 | 1.8486 | 1.6028 | -0.2224 | 0.0149 | -0.1696 |
| F3 | z | -0.9745 | -0.0236 | 0.9276 | 0.9501 | -0.1082 | -0.0389 |
| F4 | x | 0.0719 | 0.0852 | -0.1107 | -0.2848 | 0.8273 | -1.0316 |
| F4 | y | -1.1352 | -0.6081 | 0.4648 | 0.1720 | 0.0195 | -0.1201 |
| F4 | z | 1.1093 | -0.6438 | 1.1937 | 0.1427 | -0.1523 | -0.1398 |
| F5 | x | 0.0899 | -0.0368 | 0.1832 | -0.5194 | -0.5683 | 0.5439 |
| F5 | y | 0.4246 | -0.9191 | 0.7410 | -0.2599 | -0.4419 | 0.1570 |
| F5 | z | -0.4710 | -0.6153 | 0.5013 | 0.5566 | 0.1191 | -0.5695 |
| F6 | x | 0.1935 | -0.0888 | 0.4785 | 0.0152 | -0.5222 | 0.4421 |
| F6 | y | -1.1712 | 1.0661 | -0.6982 | -0.6357 | -0.0576 | -0.5615 |
| F6 | z | 0.8865 | 0.5260 | -0.6055 | 1.0702 | -0.5090 | 0.1110 |
| F7 | x | 3.0963 | 1.0872 | 0.0411 | -0.0980 | -0.5500 | -0.0075 |
| F7 | y | 0.8613 | 1.1070 | -0.0079 | -0.3317 | -0.9784 | 0.1257 |
| F7 | z | 0.3991 | -0.8236 | -0.2062 | -0.8487 | -0.1540 | -0.4341 |
| F8 | x | 0.2125 | -0.5059 | 0.1752 | 0.0259 | -0.1740 | 0.0465 |
| F8 | y | -0.0906 | -0.1322 | -0.1721 | 0.1594 | 0.0003 | 0.1294 |
| F8 | z | -0.1082 | -0.3983 | 0.3545 | -0.4011 | 0.5375 | -0.0977 |
| F9 | x | 1.2330 | 1.3969 | 0.4173 | 0.8554 | 0.2997 | 0.2363 |
| F9 | y | 0.1658 | -0.6079 | -0.0622 | 0.8150 | -0.0326 | 0.5234 |
| F9 | z | 0.4614 | 1.6189 | 0.9094 | 0.0948 | 0.9404 | 0.0380 |
| Tl1 | x | 0.6448 | 2.3487 | 1.7612 | 1.4833 | 0.9279 | -0.8872 |
| Tl1 | y | 1.8158 | 1.9826 | 0.7742 | 2.7721 | -1.4195 | -0.0738 |
| Tl1 | z | 2.7150 | 2.8870 | 3.8961 | -0.2033 | 0.3250 | 0.3524 |
| Tl2 | x | 0.6011 | 1.8162 | 2.2966 | 1.9074 | 5.1024 | 0.7709 |
| Tl2 | y | -1.5805 | -7.7809 | -2.5332 | -4.1467 | 2.4438 | 1.1417 |
| Tl2 | z | 9.8827 | -2.0117 | 0.1447 | 0.0703 | 3.0490 | 2.3139 |
| Tl3 | x | -0.8549 | -1.4790 | 0.6682 | -0.1148 | 0.8386 | 0.9345 |
| Tl3 | y | 1.5625 | 3.2979 | 0.1668 | 0.3097 | -1.1416 | -0.4226 |
| Tl3 | z | 0.5170 | 0.6934 | -2.6488 | 0.3099 | 0.3519 | 0.2497 |
| Tl4 | x | -4.1012 | 0.0647 | -3.1405 | 0.8992 | 0.0486 | 0.3310 |
| Tl4 | y | 0.8602 | -1.4465 | 0.8238 | -0.0012 | 1.6856 | 0.3364 |
| Tl4 | z | -0.2480 | -0.5261 | -0.5394 | 0.3473 | -3.9833 | 1.8471 |
| Tl5 | x | -1.2925 | -0.2528 | -2.0841 | 0.6691 | 1.3481 | -0.8126 |
| Tl5 | y | -1.4051 | -3.5776 | -2.7754 | -1.5972 | -0.0760 | -0.2513 |
| Tl5 | z | 1.4644 | -3.0935 | -2.2920 | -2.4999 | -2.0682 | -0.2105 |
| K1 | x | -0.3317 | -0.3831 | -0.6300 | -0.4691 | -0.3193 | 0.1872 |
| K1 | y | -0.0504 | -0.4791 | -0.0629 | -0.0749 | -0.1207 | 0.4566 |
| K1 | z | -0.4910 | -0.3925 | -0.3453 | -0.4038 | -0.2949 | -0.1263 |
| K2 | x | 0.4352 | 0.8523 | 0.1282 | -0.0785 | 0.3081 | 0.1057 |
| K2 | y | 0.4158 | 0.5282 | 0.3005 | 0.0737 | -0.1326 | 0.0608 |
| K2 | z | -0.3220 | 0.4553 | 0.5508 | 0.4001 | -0.0565 | 0.0969 |
| K3 | x | -0.3567 | -0.3590 | 0.4632 | -0.3474 | -0.3381 | 0.0175 |
| K3 | y | 0.1044 | 0.1454 | -0.2711 | -0.4545 | 0.3653 | -0.2051 |
| K3 | z | -0.7250 | -0.8209 | -0.1684 | 0.4093 | -0.2143 | 0.0233 |
| K4 | x | -0.0213 | -0.0776 | 0.5070 | 0.0949 | 0.1964 | 0.3845 |
| K4 | y | -0.1301 | 0.6553 | -0.3384 | 0.3641 | -0.1157 | -0.2490 |
| K4 | z | 0.8514 | 0.2023 | 0.2734 | 0.4277 | 0.2987 | -0.2892 |
| K5 | x | 0.1503 | 0.2037 | -0.6459 | -0.0164 | -0.1758 | 0.0635 |
| K5 | y | -0.5519 | -0.0851 | -0.2755 | -0.2803 | -0.2643 | 0.6584 |
| K5 | z | 0.4575 | 0.2089 | 0.2793 | -0.2110 | -0.6919 | -0.0955 |

Summing over the atoms with a mode's eigenvector, over the roots of the masses, gives its Raman tensor, in Å²/√amu. A degenerate mode has one for each partner.

| cm⁻¹ | Symmetry | xx | yy | zz | yz | xz | xy |
| --- | --- | --- | --- | --- | --- | --- | --- |
| 15.2 | A | 0.098 | 0.010 | -0.013 | 0.009 | 0.010 | 0.094 |
| 16.2 | A | 0.141 | 0.050 | -0.159 | -0.178 | 0.082 | -0.045 |
| 19.0 | A | 0.202 | 0.054 | 0.047 | 0.009 | 0.046 | 0.055 |
| 20.3 | A | -0.011 | -0.024 | -0.122 | 0.039 | -0.134 | 0.188 |
| 20.4 | A | 0.100 | -0.011 | 0.141 | -0.010 | -0.023 | -0.061 |
| 23.1 | A | -0.145 | 0.109 | 0.135 | 0.148 | -0.163 | -0.007 |
| 25.1 | A | 0.087 | -0.069 | -0.051 | -0.137 | 0.173 | 0.009 |
| 25.5 | A | -0.360 | -0.058 | 0.018 | 0.040 | 0.027 | 0.096 |
| 27.4 | A | -0.025 | 0.171 | -0.024 | -0.016 | -0.128 | -0.029 |
| 27.6 | A | 0.063 | -0.002 | -0.165 | -0.056 | 0.087 | -0.003 |
| 29.1 | A | -0.169 | -0.095 | -0.145 | -0.121 | 0.129 | 0.012 |
| 29.4 | A | 0.019 | -0.161 | -0.059 | 0.027 | 0.064 | -0.006 |
| 30.0 | A | -0.196 | 0.089 | -0.070 | 0.005 | -0.010 | 0.067 |
| 30.2 | A | -0.083 | -0.024 | -0.052 | -0.083 | 0.033 | -0.138 |
| 31.8 | A | 0.170 | 0.017 | 0.016 | 0.000 | 0.007 | 0.058 |
| 32.4 | A | -0.035 | 0.028 | 0.014 | 0.075 | 0.118 | -0.056 |
| 32.7 | A | -0.261 | 0.016 | 0.233 | 0.127 | -0.008 | -0.168 |
| 33.6 | A | 0.223 | -0.031 | 0.081 | 0.092 | -0.055 | 0.084 |
| 34.9 | A | -0.120 | -0.030 | -0.078 | -0.040 | 0.015 | 0.148 |
| 35.1 | A | -0.414 | 0.038 | 0.094 | 0.097 | -0.082 | 0.086 |
| 35.9 | A | 0.246 | 0.232 | -0.219 | 0.042 | 0.035 | -0.045 |
| 37.2 | A | -0.109 | -0.113 | -0.026 | -0.016 | 0.099 | 0.259 |
| 37.9 | A | -0.025 | 0.160 | 0.003 | 0.069 | -0.033 | 0.068 |
| 39.1 | A | 0.055 | -0.193 | -0.121 | -0.165 | 0.060 | 0.032 |
| 39.8 | A | -0.158 | -0.042 | -0.014 | -0.120 | -0.124 | -0.123 |
| 40.8 | A | 0.128 | 0.025 | -0.136 | 0.064 | -0.047 | 0.029 |
| 41.6 | A | 0.144 | -0.075 | -0.137 | -0.072 | -0.166 | 0.071 |
| 41.8 | A | -0.013 | -0.074 | -0.039 | -0.144 | 0.060 | -0.100 |
| 43.3 | A | -0.270 | -0.106 | 0.038 | 0.011 | -0.236 | 0.040 |
| 43.6 | A | -0.036 | -0.001 | -0.023 | -0.082 | -0.135 | -0.046 |
| 45.0 | A | 0.126 | 0.035 | 0.013 | 0.078 | -0.105 | 0.048 |
| 45.7 | A | -0.281 | -0.195 | -0.037 | -0.183 | -0.078 | 0.007 |
| 46.4 | A | 0.279 | -0.117 | 0.065 | -0.028 | -0.015 | 0.009 |
| 47.6 | A | 0.160 | -0.110 | -0.020 | -0.084 | -0.065 | 0.011 |
| 48.8 | A | 0.115 | 0.161 | -0.050 | 0.196 | 0.035 | -0.076 |
| 49.2 | A | -0.037 | 0.013 | -0.035 | -0.045 | -0.067 | -0.109 |
| 50.5 | A | 0.261 | -0.277 | 0.089 | 0.059 | -0.008 | -0.049 |
| 51.0 | A | 0.220 | 0.217 | 0.024 | 0.131 | 0.061 | -0.016 |
| 51.8 | A | 0.178 | -0.177 | -0.074 | 0.020 | 0.144 | 0.193 |
| 53.0 | A | -0.163 | 0.070 | -0.080 | -0.171 | -0.024 | -0.162 |
| 53.1 | A | 0.373 | 0.147 | 0.027 | 0.139 | 0.104 | 0.069 |
| 55.0 | A | -0.010 | 0.013 | 0.295 | 0.096 | -0.040 | -0.098 |
| 55.8 | A | -0.101 | -0.072 | -0.013 | -0.071 | -0.064 | 0.076 |
| 57.0 | A | 0.000 | 0.361 | -0.125 | 0.218 | 0.133 | 0.024 |
| 57.6 | A | -0.041 | -0.093 | -0.232 | 0.056 | -0.060 | 0.005 |
| 58.3 | A | 0.262 | 0.088 | 0.190 | 0.048 | -0.243 | 0.078 |
| 59.1 | A | 0.280 | -0.139 | -0.035 | -0.124 | 0.108 | -0.103 |
| 60.1 | A | -0.174 | 0.073 | -0.005 | 0.062 | -0.026 | 0.056 |
| 60.4 | A | 0.061 | 0.196 | 0.061 | 0.163 | -0.126 | -0.146 |
| 63.6 | A | 0.287 | 0.092 | 0.054 | 0.161 | -0.136 | -0.224 |
| 64.9 | A | 0.118 | 0.032 | -0.093 | -0.070 | -0.072 | -0.089 |
| 65.3 | A | -0.082 | -0.164 | -0.073 | 0.103 | -0.040 | 0.144 |
| 66.3 | A | 0.204 | -0.172 | -0.090 | 0.018 | -0.183 | -0.033 |
| 67.8 | A | 0.070 | -0.123 | 0.004 | -0.001 | 0.186 | 0.083 |
| 68.4 | A | -0.171 | 0.083 | -0.181 | 0.110 | 0.238 | 0.078 |
| 70.2 | A | -0.233 | -0.057 | -0.022 | -0.189 | 0.018 | -0.038 |
| 71.1 | A | -0.174 | 0.259 | -0.218 | 0.021 | -0.001 | -0.259 |
| 72.6 | A | -0.164 | -0.085 | -0.114 | -0.006 | 0.129 | 0.170 |
| 73.5 | A | 0.101 | 0.108 | 0.011 | -0.087 | 0.174 | -0.076 |
| 74.5 | A | 0.194 | -0.092 | -0.130 | 0.362 | -0.067 | 0.029 |
| 75.5 | A | 0.072 | -0.316 | 0.335 | -0.093 | -0.199 | -0.031 |
| 77.2 | A | -0.270 | 0.206 | -0.156 | 0.001 | 0.192 | -0.025 |
| 78.5 | A | 0.038 | 0.022 | -0.054 | -0.030 | 0.217 | 0.006 |
| 80.1 | A | -0.121 | -0.234 | -0.211 | 0.209 | -0.026 | 0.118 |
| 80.9 | A | -0.330 | 0.071 | -0.058 | 0.278 | -0.095 | 0.265 |
| 82.7 | A | -0.220 | 0.228 | -0.214 | -0.079 | -0.011 | 0.014 |
| 83.7 | A | 0.193 | -0.188 | 0.033 | -0.015 | 0.114 | -0.004 |
| 85.2 | A | -0.031 | 0.367 | 0.050 | 0.186 | -0.025 | 0.090 |
| 85.4 | A | -0.002 | -0.279 | -0.076 | -0.067 | -0.265 | 0.047 |
| 87.3 | A | 0.038 | -0.007 | -0.014 | 0.060 | 0.153 | 0.044 |
| 89.3 | A | 0.389 | -0.428 | -0.061 | 0.013 | 0.061 | -0.057 |
| 90.3 | A | 0.128 | -0.218 | 0.349 | 0.015 | 0.026 | -0.043 |
| 91.4 | A | -0.107 | -0.137 | 0.128 | 0.021 | -0.319 | -0.122 |
| 93.1 | A | -0.152 | -0.022 | -0.090 | 0.091 | -0.112 | -0.005 |
| 94.1 | A | 0.173 | -0.091 | -0.016 | 0.074 | -0.162 | 0.069 |
| 94.5 | A | 0.051 | 0.168 | -0.164 | 0.129 | 0.010 | 0.311 |
| 97.5 | A | 0.345 | 0.040 | -0.368 | -0.068 | -0.105 | 0.040 |
| 98.6 | A | 0.117 | 0.001 | 0.171 | -0.016 | -0.008 | -0.375 |
| 99.5 | A | 0.142 | 0.103 | -0.383 | 0.454 | 0.025 | 0.101 |
| 101.6 | A | 0.351 | 0.047 | -0.052 | -0.299 | 0.075 | -0.106 |
| 103.3 | A | -0.139 | 0.129 | -0.138 | -0.386 | -0.132 | 0.048 |
| 104.5 | A | -0.055 | 0.142 | 0.229 | -0.076 | -0.126 | 0.118 |
| 106.5 | A | -0.087 | 0.149 | -0.172 | 0.044 | 0.269 | -0.063 |
| 108.8 | A | 0.118 | 0.040 | -0.075 | -0.031 | 0.083 | 0.059 |
| 109.5 | A | 0.126 | -0.073 | -0.041 | -0.013 | -0.197 | 0.052 |
| 110.5 | A | -0.019 | 0.167 | 0.316 | 0.073 | -0.133 | -0.310 |
| 112.7 | A | -0.121 | -0.377 | -0.004 | -0.121 | 0.028 | -0.316 |
| 113.7 | A | 0.115 | 0.024 | 0.076 | -0.050 | 0.069 | 0.103 |
| 116.0 | A | -0.094 | 0.199 | -0.072 | 0.190 | 0.190 | 0.147 |
| 116.9 | A | -0.181 | 0.126 | 0.246 | -0.042 | 0.129 | 0.026 |
| 117.3 | A | 0.271 | -0.194 | -0.472 | -0.196 | -0.088 | 0.076 |
| 118.9 | A | 0.039 | 0.075 | -0.085 | 0.176 | 0.015 | -0.162 |
| 121.1 | A | -0.229 | 0.012 | -0.143 | 0.185 | -0.028 | -0.177 |
| 121.7 | A | -0.059 | -0.164 | -0.050 | -0.135 | 0.020 | 0.121 |
| 123.0 | A | 0.177 | -0.084 | -0.222 | -0.129 | 0.116 | 0.109 |
| 123.7 | A | 0.119 | 0.227 | 0.282 | 0.231 | 0.112 | -0.064 |
| 126.5 | A | 0.159 | -0.172 | 0.086 | -0.198 | -0.114 | 0.079 |
| 126.8 | A | 0.121 | -0.130 | -0.080 | -0.022 | 0.195 | 0.124 |
| 127.6 | A | -0.037 | -0.083 | -0.085 | 0.279 | -0.009 | 0.210 |
| 129.7 | A | 0.079 | 0.123 | 0.126 | 0.002 | 0.060 | 0.174 |
| 131.7 | A | 0.678 | -0.005 | -0.029 | -0.029 | 0.038 | 0.144 |
| 132.8 | A | -0.099 | 0.036 | -0.003 | 0.044 | -0.193 | 0.043 |
| 135.3 | A | 0.302 | 0.099 | 0.215 | -0.002 | -0.051 | -0.122 |
| 136.5 | A | -0.390 | -0.199 | -0.074 | -0.154 | -0.074 | 0.063 |
| 138.3 | A | 0.177 | 0.066 | 0.034 | 0.243 | 0.108 | -0.074 |
| 140.0 | A | 0.221 | 0.246 | 0.118 | -0.047 | -0.166 | -0.141 |
| 140.7 | A | -0.087 | 0.063 | -0.204 | -0.123 | -0.053 | -0.114 |
| 141.6 | A | -0.112 | -0.301 | -0.319 | -0.265 | 0.076 | 0.087 |
| 142.9 | A | 0.123 | 0.015 | 0.019 | -0.120 | 0.146 | 0.136 |
| 143.5 | A | 0.076 | -0.076 | -0.096 | 0.082 | 0.086 | 0.084 |
| 144.3 | A | 0.040 | 0.206 | 0.267 | -0.006 | 0.008 | 0.137 |
| 146.4 | A | 0.015 | 0.053 | -0.236 | -0.070 | -0.006 | -0.124 |
| 148.4 | A | -0.515 | -0.129 | -0.210 | 0.018 | 0.149 | 0.113 |
| 149.8 | A | 0.201 | -0.034 | 0.093 | 0.029 | -0.112 | 0.107 |
| 151.2 | A | 0.220 | 0.183 | -0.140 | -0.147 | -0.050 | -0.006 |
| 151.3 | A | -0.196 | -0.099 | -0.068 | -0.222 | -0.140 | -0.098 |
| 153.7 | A | -0.087 | -0.054 | 0.065 | 0.050 | 0.030 | -0.193 |
| 154.9 | A | -0.353 | 0.124 | -0.027 | 0.119 | 0.337 | 0.022 |
| 156.9 | A | -0.135 | -0.229 | 0.006 | 0.233 | -0.003 | 0.124 |
| 157.6 | A | -0.079 | 0.100 | -0.106 | -0.132 | 0.049 | -0.067 |
| 159.3 | A | -0.225 | 0.101 | 0.084 | 0.168 | 0.098 | 0.049 |
| 161.4 | A | -0.264 | -0.241 | -0.017 | -0.205 | -0.084 | -0.103 |
| 163.4 | A | -0.332 | -0.190 | -0.059 | 0.197 | 0.327 | -0.175 |
| 165.3 | A | 0.212 | 0.035 | 0.031 | 0.116 | -0.058 | 0.048 |
| 168.9 | A | 0.117 | -0.023 | -0.080 | -0.054 | -0.076 | 0.065 |
| 172.3 | A | 0.390 | 0.062 | 0.253 | 0.007 | -0.113 | -0.004 |
| 175.3 | A | -0.019 | 0.046 | 0.020 | -0.054 | 0.134 | -0.015 |
| 176.6 | A | 0.082 | 0.003 | 0.063 | -0.008 | 0.157 | -0.114 |
| 186.1 | A | 0.179 | 0.224 | 0.139 | 0.028 | -0.175 | -0.062 |
| 189.2 | A | -0.095 | -0.268 | 0.007 | 0.085 | 0.061 | -0.017 |
| 189.5 | A | -0.024 | 0.069 | -0.156 | 0.030 | -0.080 | 0.017 |
| 193.7 | A | -0.173 | -0.153 | -0.160 | 0.119 | 0.099 | 0.011 |
| 202.7 | A | -0.212 | -0.064 | -0.063 | 0.033 | 0.089 | -0.094 |
| 205.8 | A | 0.051 | -0.127 | 0.139 | -0.155 | -0.109 | 0.135 |
| 208.3 | A | -0.215 | -0.083 | 0.225 | 0.138 | 0.093 | -0.069 |
| 221.8 | A | -0.157 | 0.222 | -0.087 | -0.028 | -0.011 | 0.032 |
| 223.0 | A | -0.110 | -0.075 | 0.109 | -0.115 | -0.134 | 0.120 |
| 228.8 | A | -0.450 | 0.021 | -0.080 | -0.027 | 0.138 | -0.071 |
| 234.0 | A | -0.242 | -0.318 | -0.116 | 0.038 | 0.039 | -0.145 |
| 242.8 | A | -0.111 | 0.047 | 0.104 | 0.293 | -0.177 | -0.096 |
| 249.2 | A | 0.211 | -0.051 | 0.208 | 0.253 | -0.174 | 0.157 |
| 267.6 | A | -0.185 | 0.237 | -0.211 | -0.068 | 0.289 | -0.047 |
| 270.6 | A | -0.112 | -0.352 | -0.150 | -0.198 | 0.100 | -0.068 |
| 274.8 | A | -0.447 | -0.504 | -0.130 | -0.199 | 0.047 | 0.157 |
| 297.5 | A | -0.500 | -0.417 | -0.548 | 0.111 | 0.089 | -0.042 |
| 303.1 | A | 0.573 | 0.468 | 0.523 | -0.088 | 0.181 | 0.139 |
| 304.0 | A | 0.111 | 0.185 | 0.759 | -0.041 | -0.644 | -0.216 |
| 305.6 | A | -1.337 | -1.454 | -1.303 | 0.297 | 0.371 | -0.654 |
| 310.2 | A | -0.045 | 0.186 | 1.037 | -0.067 | 0.051 | -0.041 |
| 313.6 | A | -2.027 | -0.974 | -1.362 | -0.342 | -0.081 | -0.235 |
| 315.9 | A | 0.747 | 1.621 | 0.906 | 0.010 | 0.180 | 0.280 |
| 324.8 | A | 0.247 | -0.041 | 0.314 | -0.063 | 0.075 | 0.064 |
| 326.9 | A | -0.145 | -0.143 | 0.137 | -0.130 | -0.093 | 0.072 |
| 329.7 | A | 1.442 | 0.836 | 1.675 | -0.151 | 0.687 | -0.352 |
| 330.5 | A | 0.153 | -0.009 | 0.261 | -0.026 | 0.064 | -0.106 |
| 335.8 | A | -0.257 | -0.332 | -0.187 | 0.091 | -0.176 | -0.059 |
| 336.3 | A | -0.432 | -0.144 | -0.177 | -0.017 | -0.104 | -0.010 |
| 349.2 | A | 0.034 | 0.009 | -0.004 | -0.061 | 0.043 | -0.035 |
| 351.2 | A | 0.742 | 0.660 | 0.837 | -0.002 | 0.077 | -0.233 |

### The lines of a powder

A powder sees only a tensor's mean a and its anisotropy γ, summed in squares over any partners. The activity, here for each primitive cell, is 45a² + 7γ², and the depolarisation ratio is 3γ²/(45a² + 4γ²), which is 0.75 unless the mode keeps the whole symmetry. For the strongest line, at 16 cm⁻¹ (A), a² = 0.0001 and γ² = 0.1925 Å⁴/amu, so 45a² + 7γ² = 1.35. A line's area is the activity times (ν₀ − ν)⁴ (n + 1)/ν, where ν₀ is the laser's 18,797 cm⁻¹ and n is the mode's occupation, here 12.356 at 300 K. These modes include polar ones. Light that is sent straight back makes a wave along its own path, whose field mixes those modes and moves some of their scattering to other frequencies. So the waves were found for 300 directions, and each one's scattering was shared among the modes that it is made of, with a weight of 1/(1 + (Δ/15 cm⁻¹)⁴) for its distance Δ from each. That usually lowers a polar line's activity, and mixing can raise it. The depolarisation ratios are those of the plain tensors. For this line the activity that is seen becomes 1.27. As the share of the light that is sent straight back, this line's is 49.1 × 10⁻⁹ per cm and steradian.

| cm⁻¹ | Symmetry | a² | γ² | Activity (Å⁴/amu) | Activity seen | Depolarisation | Area (strongest = 100) | Kinetic energy and motion |
| --- | --- | --- | --- | --- | --- | --- | --- | --- |
| 15.2 | A | 0.0010 | 0.0374 | 0.306 | 0.451 | 0.58 | 40.0 | Tl 39%, Au 31% |
| 16.2 | A | 0.0001 | 0.192 | 1.35 | 1.27 | 0.75 | 100.0 | Au 48%, Cl 22% |
| 19.0 | A | 0.0102 | 0.0385 | 0.726 | 0.651 | 0.19 | 37.4 | Au 49%, Cl 21% |
| 20.3 | A | 0.0028 | 0.176 | 1.35 | 1.21 | 0.64 | 61.5 | Au 49%, Cl 21%, Tl 17% |
| 20.4 | A | 0.0059 | 0.0314 | 0.483 | 0.763 | 0.24 | 38.2 | Tl 42%, Au 27% |
| 23.1 | A | 0.0011 | 0.217 | 1.57 | 1.49 | 0.71 | 58.3 | Au 34%, Tl 25%, Cs 16% |
| 25.1 | A | 0.0001 | 0.168 | 1.18 | 1.13 | 0.74 | 38.0 | Tl 33%, Au 28%, Cs 17% |
| 25.5 | A | 0.0178 | 0.154 | 1.88 | 1.86 | 0.33 | 60.3 | Tl 37%, Au 19%, Cs 19% |
| 27.4 | A | 0.0017 | 0.0904 | 0.708 | 0.732 | 0.62 | 20.7 | Tl 41%, Au 21%, Cs 18% |
| 27.6 | A | 0.0012 | 0.0737 | 0.570 | 0.539 | 0.63 | 15.0 | Tl 24%, Au 24%, Cs 21% |
| 29.1 | A | 0.0186 | 0.0990 | 1.53 | 1.47 | 0.24 | 37.0 | Tl 34%, Au 30% |
| 29.4 | A | 0.0045 | 0.0389 | 0.474 | 0.601 | 0.33 | 14.8 | Au 37%, Tl 24%, Cl 16% |
| 30.0 | A | 0.0035 | 0.0749 | 0.680 | 0.688 | 0.49 | 16.3 | Au 32%, Tl 30%, Cs 17% |
| 30.2 | A | 0.0028 | 0.0834 | 0.710 | 0.687 | 0.54 | 16.1 | Au 34%, Cs 29%, Cl 15% |
| 31.8 | A | 0.0046 | 0.0337 | 0.441 | 0.534 | 0.30 | 11.3 | Tl 47%, Au 21% |
| 32.4 | A | 0 | 0.0716 | 0.502 | 0.626 | 0.75 | 12.8 | Au 41%, Tl 25% |
| 32.7 | A | 0 | 0.317 | 2.22 | 1.94 | 0.75 | 38.8 | Tl 44%, Au 25% |
| 33.6 | A | 0.0083 | 0.105 | 1.11 | 1.17 | 0.40 | 22.3 | Au 40%, Tl 17% |
| 34.9 | A | 0.0058 | 0.0769 | 0.797 | 1.20 | 0.41 | 21.2 | Au 25%, Cs 22%, Rb 20% |
| 35.1 | A | 0.0088 | 0.303 | 2.52 | 2.25 | 0.56 | 39.3 | Cs 26%, Tl 25%, Au 20% |
| 35.9 | A | 0.0074 | 0.225 | 1.91 | 1.69 | 0.55 | 28.4 | Tl 38%, Au 27%, Cs 16% |
| 37.2 | A | 0.0068 | 0.239 | 1.98 | 2.00 | 0.57 | 31.4 | Au 34%, Tl 26% |
| 37.9 | A | 0.0021 | 0.0615 | 0.526 | 0.588 | 0.54 | 8.9 | Au 40%, Tl 25%, Cs 17% |
| 39.1 | A | 0.0075 | 0.144 | 1.34 | 1.38 | 0.47 | 19.6 | Au 37%, Tl 25% |
| 39.8 | A | 0.0051 | 0.152 | 1.30 | 1.15 | 0.55 | 15.7 | Tl 30%, Au 30%, Cs 18% |
| 40.8 | A | 0 | 0.0746 | 0.524 | 0.442 | 0.75 | 5.8 | Cs 27%, Tl 20%, Rb 18% |
| 41.6 | A | 0.0005 | 0.179 | 1.27 | 1.36 | 0.73 | 17.2 | Au 31%, Tl 26%, Cs 23% |
| 41.8 | A | 0.0017 | 0.106 | 0.820 | 0.781 | 0.63 | 9.7 | Au 28%, Tl 21%, Cs 21% |
| 43.3 | A | 0.0127 | 0.244 | 2.28 | 2.24 | 0.47 | 26.3 | Tl 27%, Au 19%, Rb 16% |
| 43.6 | A | 0.0004 | 0.0821 | 0.593 | 0.647 | 0.71 | 7.5 | Tl 37%, Cs 22%, Au 16% |
| 45.0 | A | 0.0034 | 0.0691 | 0.636 | 0.664 | 0.48 | 7.2 | Au 37%, Rb 23%, Cl 16% |
| 45.7 | A | 0.0292 | 0.165 | 2.47 | 2.43 | 0.25 | 25.6 | Cs 32%, Au 19%, Tl 17% |
| 46.4 | A | 0.0057 | 0.121 | 1.11 | 1.08 | 0.49 | 11.1 | Au 31%, Cs 28%, Tl 15% |
| 47.6 | A | 0.0001 | 0.0904 | 0.638 | 0.705 | 0.74 | 6.9 | Tl 25%, Cs 22%, Rb 16% |
| 48.8 | A | 0.0057 | 0.173 | 1.47 | 1.38 | 0.55 | 12.9 | Rb 23%, Tl 22%, Cs 19% |
| 49.2 | A | 0.0004 | 0.0578 | 0.422 | 0.533 | 0.70 | 4.9 | Tl 28%, Cs 21%, Rb 19% |
| 50.5 | A | 0.0006 | 0.244 | 1.73 | 1.59 | 0.73 | 13.8 | Cs 33%, Rb 23% |
| 51.0 | A | 0.0237 | 0.101 | 1.77 | 1.96 | 0.21 | 16.8 | Au 30%, Rb 25%, Tl 19% |
| 51.8 | A | 0.0006 | 0.275 | 1.95 | 1.87 | 0.73 | 15.5 | Rb 32%, Au 23%, Cs 15% |
| 53.0 | A | 0.0033 | 0.210 | 1.62 | 2.05 | 0.64 | 16.3 | Rb 27%, Cs 21%, Tl 20% |
| 53.1 | A | 0.0333 | 0.197 | 2.87 | 2.44 | 0.26 | 19.3 | Au 28%, Rb 25%, Cs 22% |
| 55.0 | A | 0.0099 | 0.148 | 1.48 | 1.36 | 0.43 | 10.1 | Rb 38%, Cl 18%, Cs 18% |
| 55.8 | A | 0.0039 | 0.0509 | 0.530 | 0.597 | 0.40 | 4.3 | Tl 26%, Rb 24%, Au 15% |
| 57.0 | A | 0.0062 | 0.389 | 3.00 | 3.11 | 0.64 | 21.6 | Rb 31%, Tl 22%, Au 16% |
| 57.6 | A | 0.0149 | 0.0496 | 1.02 | 1.08 | 0.17 | 7.3 | Rb 34%, Cs 31% |
| 58.3 | A | 0.0324 | 0.226 | 3.04 | 3.02 | 0.29 | 20.1 | Rb 33%, Cs 22%, Au 16% |
| 59.1 | A | 0.0013 | 0.256 | 1.85 | 1.93 | 0.71 | 12.5 | Rb 23%, Cs 21%, Tl 20% |
| 60.1 | A | 0.0012 | 0.0706 | 0.550 | 0.764 | 0.63 | 4.8 | Cs 30%, Rb 25% |
| 60.4 | A | 0.0112 | 0.209 | 1.97 | 1.61 | 0.47 | 10.0 | Rb 22%, Tl 19%, Cl 19% |
| 63.6 | A | 0.0208 | 0.330 | 3.25 | 3.22 | 0.44 | 18.2 | Cs 25%, Au 20%, Rb 20% |
| 64.9 | A | 0.0004 | 0.0877 | 0.630 | 0.649 | 0.72 | 3.5 | Cs 43%, Rb 20% |
| 65.3 | A | 0.0113 | 0.107 | 1.25 | 1.17 | 0.34 | 6.3 | Rb 27%, Cs 24%, Au 19% |
| 66.3 | A | 0.0004 | 0.222 | 1.57 | 1.53 | 0.74 | 8.0 | Rb 40%, Cl 17%, Cs 16% |
| 67.8 | A | 0.0003 | 0.153 | 1.08 | 1.13 | 0.74 | 5.6 | Cs 36%, Rb 20% |
| 68.4 | A | 0.0081 | 0.292 | 2.41 | 2.41 | 0.57 | 11.9 | Cl 26%, Cs 20%, Rb 20% |
| 70.2 | A | 0.0108 | 0.151 | 1.54 | 1.69 | 0.42 | 7.9 | Rb 43%, Cs 19% |
| 71.1 | A | 0.0019 | 0.411 | 2.97 | 2.89 | 0.71 | 13.3 | Cl 30%, Cs 22%, Rb 18% |
| 72.6 | A | 0.0147 | 0.141 | 1.65 | 1.69 | 0.35 | 7.5 | Rb 41%, Cl 16% |
| 73.5 | A | 0.0054 | 0.139 | 1.22 | 1.56 | 0.52 | 6.7 | Rb 35%, Cs 25%, Cl 17% |
| 74.5 | A | 0.0001 | 0.504 | 3.53 | 3.20 | 0.75 | 13.5 | Cl 42%, K 20%, Rb 17% |
| 75.5 | A | 0.0009 | 0.468 | 3.32 | 3.39 | 0.73 | 14.0 | Cl 48%, Rb 26% |
| 77.2 | A | 0.0053 | 0.297 | 2.32 | 2.28 | 0.62 | 9.0 | Cl 28%, Cs 20%, Rb 17% |
| 78.5 | A | 0 | 0.151 | 1.06 | 0.964 | 0.75 | 3.7 | Cl 39% |
| 80.1 | A | 0.0357 | 0.185 | 2.90 | 2.84 | 0.24 | 10.5 | Cl 36%, Rb 23%, K 20% |
| 80.9 | A | 0.0111 | 0.596 | 4.67 | 4.54 | 0.62 | 16.4 | Cl 38%, Rb 24%, Cs 16% |
| 82.7 | A | 0.0047 | 0.218 | 1.74 | 1.92 | 0.60 | 6.7 | Cl 34%, Cs 24% |
| 83.7 | A | 0.0002 | 0.149 | 1.05 | 1.42 | 0.74 | 4.8 | Cl 40% |
| 85.2 | A | 0.0166 | 0.263 | 2.59 | 2.19 | 0.44 | 7.2 | Cl 45%, Rb 16% |
| 85.4 | A | 0.0142 | 0.292 | 2.68 | 2.72 | 0.49 | 8.9 | Cl 48%, Cs 17% |
| 87.3 | A | 0 | 0.0887 | 0.622 | 1.14 | 0.75 | 3.6 | Cl 40%, Rb 30%, K 16% |
| 89.3 | A | 0.0011 | 0.523 | 3.71 | 3.70 | 0.73 | 11.2 | Cl 45% |
| 90.3 | A | 0.0074 | 0.253 | 2.11 | 1.85 | 0.56 | 5.5 | Cl 61% |
| 91.4 | A | 0.0015 | 0.414 | 2.97 | 2.89 | 0.72 | 8.4 | Cl 46%, Rb 24% |
| 93.1 | A | 0.0078 | 0.0751 | 0.875 | 1.06 | 0.35 | 3.0 | Cl 39%, Rb 20%, K 19% |
| 94.1 | A | 0.0005 | 0.166 | 1.18 | 1.67 | 0.73 | 4.6 | Cl 45%, Rb 25%, K 15% |
| 94.5 | A | 0.0003 | 0.425 | 2.99 | 2.47 | 0.74 | 6.7 | Cl 31%, Rb 21%, K 20% |
| 97.5 | A | 0 | 0.435 | 3.05 | 3.24 | 0.75 | 8.3 | Cl 51%, Rb 20% |
| 98.6 | A | 0.0093 | 0.445 | 3.53 | 3.68 | 0.61 | 9.3 | Cl 52%, Rb 19%, K 18% |
| 99.5 | A | 0.0021 | 0.907 | 6.45 | 5.52 | 0.73 | 13.7 | Cl 69% |
| 101.6 | A | 0.0133 | 0.450 | 3.75 | 3.78 | 0.56 | 9.0 | Cl 59%, Rb 21% |
| 103.3 | A | 0.0024 | 0.578 | 4.15 | 3.94 | 0.72 | 9.1 | Cl 58%, Rb 17% |
| 104.5 | A | 0.0111 | 0.170 | 1.69 | 1.87 | 0.43 | 4.2 | Cl 44%, K 27% |
| 106.5 | A | 0.0013 | 0.317 | 2.28 | 2.59 | 0.72 | 5.7 | Cl 53%, K 19% |
| 108.8 | A | 0.0008 | 0.0624 | 0.471 | 0.761 | 0.66 | 1.6 | Cl 74% |
| 109.5 | A | 0 | 0.159 | 1.11 | 1.38 | 0.75 | 2.9 | Cl 47%, K 30% |
| 110.5 | A | 0.0239 | 0.443 | 4.17 | 3.33 | 0.47 | 6.9 | Cl 52%, K 16% |
| 112.7 | A | 0.0280 | 0.455 | 4.45 | 4.59 | 0.44 | 9.1 | Cl 72% |
| 113.7 | A | 0.0051 | 0.0597 | 0.649 | 0.639 | 0.38 | 1.3 | Cl 40%, K 28%, F 18% |
| 116.0 | A | 0.0001 | 0.362 | 2.54 | 2.63 | 0.75 | 5.0 | Cl 41%, K 19%, F 17% |
| 116.9 | A | 0.0040 | 0.202 | 1.60 | 2.72 | 0.61 | 5.1 | Cl 43%, K 22% |
| 117.3 | A | 0.0174 | 0.579 | 4.83 | 3.36 | 0.56 | 6.2 | Cl 62%, Rb 17% |
| 118.9 | A | 0.0001 | 0.193 | 1.36 | 1.48 | 0.75 | 2.7 | Cl 58% |
| 121.1 | A | 0.0144 | 0.244 | 2.35 | 2.28 | 0.45 | 4.0 | Cl 57% |
| 121.7 | A | 0.0083 | 0.112 | 1.16 | 1.71 | 0.41 | 3.0 | Cl 63% |
| 123.0 | A | 0.0018 | 0.249 | 1.83 | 1.92 | 0.69 | 3.3 | Cl 43%, F 28%, K 19% |
| 123.7 | A | 0.0439 | 0.231 | 3.59 | 3.01 | 0.24 | 5.1 | Cl 61% |
| 126.5 | A | 0.0006 | 0.266 | 1.89 | 1.67 | 0.73 | 2.7 | Cl 48%, F 25% |
| 126.8 | A | 0.0009 | 0.214 | 1.54 | 1.85 | 0.72 | 3.0 | Cl 44%, F 27% |
| 127.6 | A | 0.0047 | 0.369 | 2.80 | 2.33 | 0.66 | 3.7 | Cl 77% |
| 129.7 | A | 0.0120 | 0.104 | 1.27 | 1.71 | 0.33 | 2.6 | Cl 63%, F 17% |
| 131.7 | A | 0.0462 | 0.552 | 5.94 | 5.37 | 0.39 | 8.1 | Cl 64%, F 18% |
| 132.8 | A | 0.0005 | 0.138 | 0.986 | 1.21 | 0.72 | 1.8 | Cl 48%, K 27%, F 16% |
| 135.3 | A | 0.0421 | 0.0833 | 2.48 | 3.07 | 0.11 | 4.4 | Cl 59%, F 20% |
| 136.5 | A | 0.0489 | 0.175 | 3.43 | 2.85 | 0.18 | 4.0 | Cl 62%, F 17% |
| 138.3 | A | 0.0085 | 0.245 | 2.10 | 2.58 | 0.54 | 3.6 | Cl 68% |
| 140.0 | A | 0.0380 | 0.163 | 2.85 | 2.38 | 0.21 | 3.2 | Cl 62%, F 19% |
| 140.7 | A | 0.0058 | 0.146 | 1.28 | 1.24 | 0.52 | 1.7 | Cl 55%, K 25% |
| 141.6 | A | 0.0596 | 0.290 | 4.72 | 4.71 | 0.23 | 6.3 | Cl 60%, F 20% |
| 142.9 | A | 0.0028 | 0.173 | 1.34 | 1.45 | 0.64 | 1.9 | Cl 57%, K 18%, F 16% |
| 143.5 | A | 0.0010 | 0.0904 | 0.679 | 1.08 | 0.67 | 1.4 | Cl 66%, F 17% |
| 144.3 | A | 0.0293 | 0.0984 | 2.01 | 1.76 | 0.17 | 2.3 | Cl 71% |
| 146.4 | A | 0.0032 | 0.135 | 1.09 | 1.17 | 0.59 | 1.5 | Cl 51%, K 29% |
| 148.4 | A | 0.0810 | 0.230 | 5.26 | 3.75 | 0.15 | 4.6 | Cl 65%, F 20% |
| 149.8 | A | 0.0075 | 0.116 | 1.15 | 2.27 | 0.43 | 2.7 | Cl 51%, F 21%, K 16% |
| 151.2 | A | 0.0077 | 0.190 | 1.68 | 1.83 | 0.51 | 2.2 | Cl 52%, F 25% |
| 151.3 | A | 0.0147 | 0.248 | 2.40 | 2.45 | 0.45 | 2.9 | Cl 55%, K 20%, F 17% |
| 153.7 | A | 0.0007 | 0.141 | 1.01 | 1.68 | 0.71 | 1.9 | Cl 62%, K 19% |
| 154.9 | A | 0.0073 | 0.564 | 4.27 | 2.96 | 0.65 | 3.4 | Cl 74% |
| 156.9 | A | 0.0142 | 0.250 | 2.39 | 2.44 | 0.46 | 2.7 | Cl 59%, K 20% |
| 157.6 | A | 0.0008 | 0.111 | 0.811 | 1.43 | 0.69 | 1.6 | Cl 51%, F 24%, K 17% |
| 159.3 | A | 0.0002 | 0.222 | 1.56 | 1.39 | 0.74 | 1.5 | F 54%, Cl 25% |
| 161.4 | A | 0.0303 | 0.234 | 3.00 | 2.68 | 0.31 | 2.9 | Cl 58%, F 21% |
| 163.4 | A | 0.0375 | 0.586 | 5.79 | 5.29 | 0.44 | 5.5 | F 40%, K 28%, Cl 27% |
| 165.3 | A | 0.0086 | 0.0895 | 1.01 | 1.20 | 0.36 | 1.2 | K 38%, Cl 37% |
| 168.9 | A | 0 | 0.0698 | 0.490 | 1.07 | 0.75 | 1.1 | K 40%, F 38%, Cl 19% |
| 172.3 | A | 0.0552 | 0.120 | 3.32 | 2.31 | 0.12 | 2.2 | F 55%, Cl 20%, K 19% |
| 175.3 | A | 0.0002 | 0.0661 | 0.474 | 0.761 | 0.72 | 0.7 | F 52%, K 24%, Cl 18% |
| 176.6 | A | 0.0024 | 0.118 | 0.935 | 1.01 | 0.61 | 0.9 | F 67%, K 21% |
| 186.1 | A | 0.0327 | 0.111 | 2.25 | 2.51 | 0.17 | 2.1 | F 59%, K 19%, Cl 18% |
| 189.2 | A | 0.0141 | 0.0915 | 1.27 | 1.07 | 0.27 | 0.9 | K 38%, Cl 35%, F 24% |
| 189.5 | A | 0.0014 | 0.0612 | 0.490 | 0.703 | 0.60 | 0.6 | F 55%, K 36% |
| 193.7 | A | 0.0263 | 0.0724 | 1.69 | 1.38 | 0.15 | 1.1 | F 68%, K 20% |
| 202.7 | A | 0.0128 | 0.0754 | 1.10 | 1.42 | 0.26 | 1.0 | F 80% |
| 205.8 | A | 0.0004 | 0.218 | 1.54 | 1.37 | 0.73 | 1.0 | F 70%, K 22% |
| 208.3 | A | 0.0006 | 0.250 | 1.78 | 1.66 | 0.73 | 1.2 | F 74%, K 18% |
| 221.8 | A | 0 | 0.128 | 0.895 | 1.22 | 0.75 | 0.8 | F 85% |
| 223.0 | A | 0.0006 | 0.178 | 1.27 | 1.16 | 0.72 | 0.7 | F 88% |
| 228.8 | A | 0.0287 | 0.258 | 3.10 | 2.70 | 0.33 | 1.6 | F 75%, K 21% |
| 234.0 | A | 0.0509 | 0.103 | 3.01 | 3.28 | 0.11 | 1.9 | F 91%; stretches Tl–F |
| 242.8 | A | 0.0002 | 0.417 | 2.93 | 3.00 | 0.75 | 1.6 | F 91%; stretches Tl–F |
| 249.2 | A | 0.0150 | 0.424 | 3.65 | 3.20 | 0.54 | 1.7 | F 82% |
| 267.6 | A | 0.0028 | 0.462 | 3.36 | 3.53 | 0.70 | 1.7 | F 90%; stretches Tl–F |
| 270.6 | A | 0.0418 | 0.211 | 3.36 | 3.89 | 0.23 | 1.8 | F 86% |
| 274.8 | A | 0.130 | 0.321 | 8.09 | 6.55 | 0.14 | 2.9 | F 83% |
| 297.5 | A | 0.238 | 0.0789 | 11.3 | 22.7 | 0.02 | 9.0 | F 79%; stretches Tl–F |
| 303.1 | A | 0.272 | 0.188 | 13.5 | 20.9 | 0.04 | 8.1 | F 65%, Cl 30% |
| 304.0 | A | 0.124 | 1.77 | 17.9 | 23.3 | 0.42 | 9.0 | Cl 89%; stretches Au–Cl |
| 305.6 | A | 1.86 | 1.98 | 97.7 | 72.0 | 0.06 | 27.5 | Cl 97%; stretches Au–Cl |
| 310.2 | A | 0.154 | 0.999 | 13.9 | 13.6 | 0.27 | 5.1 | Cl 80%, F 19%; stretches Au–Cl |
| 313.6 | A | 2.12 | 1.39 | 105 | 106 | 0.04 | 39.0 | Cl 98%; stretches Au–Cl |
| 315.9 | A | 1.19 | 0.983 | 60.5 | 59.2 | 0.05 | 21.5 | Cl 88%; stretches Au–Cl |
| 324.8 | A | 0.0300 | 0.148 | 2.39 | 3.09 | 0.23 | 1.1 | Cl 76%, Au 23%; stretches Au–Cl |
| 326.9 | A | 0.0025 | 0.172 | 1.31 | 2.75 | 0.64 | 0.9 | Cl 75%, Au 24%; stretches Au–Cl |
| 329.7 | A | 1.74 | 2.42 | 95.1 | 90.9 | 0.08 | 31.0 | Cl 96%; stretches Au–Cl |
| 330.5 | A | 0.0183 | 0.103 | 1.54 | 3.99 | 0.25 | 1.4 | Cl 76%, Au 24%; stretches Au–Cl |
| 335.8 | A | 0.0669 | 0.143 | 4.01 | 4.21 | 0.12 | 1.4 | Cl 74%, Au 24%; stretches Au–Cl |
| 336.3 | A | 0.0630 | 0.108 | 3.59 | 3.26 | 0.10 | 1.1 | Cl 76%, Au 24%; stretches Au–Cl |
| 349.2 | A | 0.0002 | 0.0212 | 0.157 | 2.87 | 0.69 | 0.9 | Cl 76%, Au 24%; stretches Au–Cl |
| 351.2 | A | 0.558 | 0.204 | 26.5 | 22.6 | 0.02 | 7.0 | F 90%; stretches Tl–F |

The Raman tensors are static ones, which hold for a laser well below the crystal's electronic transitions. On its k-mesh, r²SCAN+rVV10 gives a gap of 3.32 eV and a smallest direct gap of 3.34 eV. The r²SCAN run for the field gives a gap of 3.36 eV on its own mesh. HSE06 gives 3.97 eV, on the mesh of its run in a field. The laser's 2.33 eV is 0.99 eV below the smallest calculated gap, where the approach to resonance can already strengthen some lines more than others.

These gaps are only a guide to where absorption starts, since semilocal functionals tend to make gaps too small, a k-mesh can miss the band edges, and excitons are left out. The modes' frequencies and symmetries don't depend on the laser, but the strengths are those of scattering far from resonance, and a spectrum measured with this laser may have different ones.

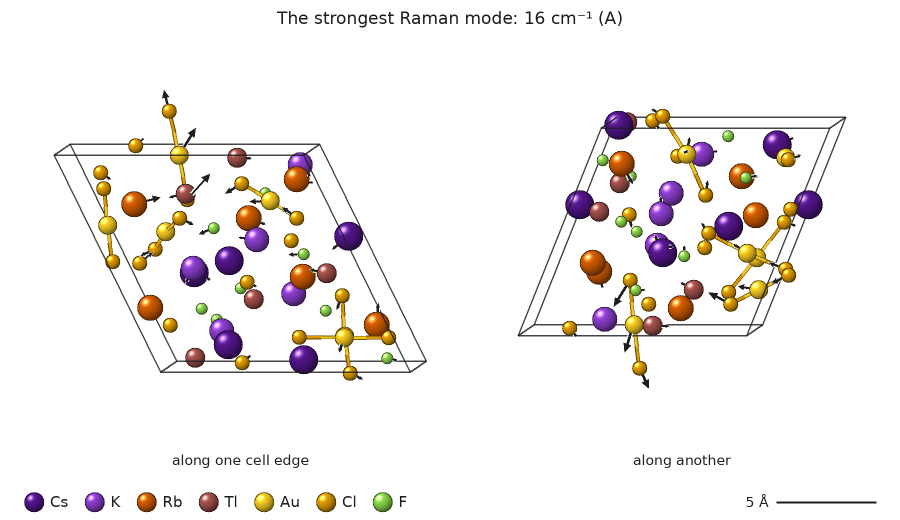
The strongest Raman mode of ordering F1-176 (P1), at 16 cm⁻¹ (A). Its kinetic energy and motion: Au 48%, Cl 22%. The arrows give the atoms' displacements, much enlarged and seen along two edges of the cell. Those under 15% of the largest are left out.

With each line a Lorentzian of 6 cm⁻¹, an assumed width, the spectrum's peaks are as follows, in % of the tallest.

| cm⁻¹ | Height |
| --- | --- |
| 20 | 98.8 |
| 25 | 100.0 |
| 34 | 93.2 |
| 52 | 52.9 |
| 57 | 46.0 |
| 74 | 29.6 |
| 80 | 25.8 |
| 90 | 19.7 |
| 99 | 20.5 |
| 112 | 12.9 |
| 116 | 13.0 |
| 121 | 11.0 |
| 132 | 9.6 |
| 136 | 9.0 |
| 141 | 9.4 |
| 150 | 7.4 |
| 162 | 5.3 |
| 187 | 1.8 |
| 206 | 1.3 |
| 223 | 1.1 |
| 229 | 1.3 |
| 234 | 1.3 |
| 243 | 1.2 |
| 249 | 1.1 |
| 271 | 1.9 |
| 274 | 2.0 |
| 305 | 18.7 |
| 314 | 23.3 |
| 330 | 14.0 |
| 351 | 3.5 |

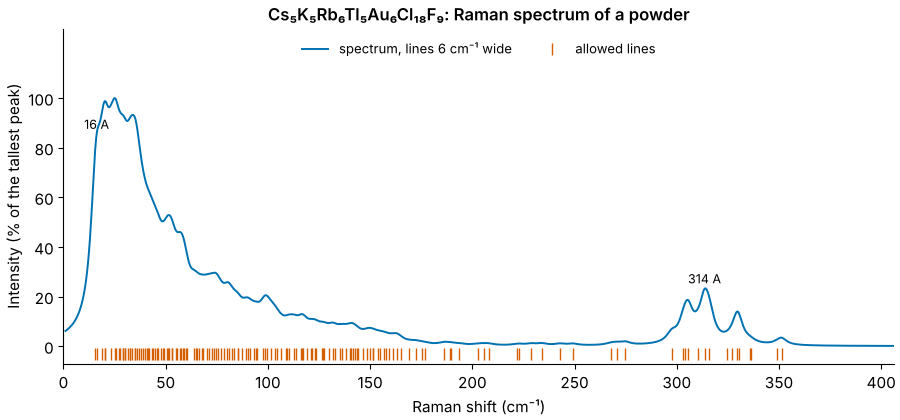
The Stokes Raman spectrum of a powder of ordering F1-176 (P1), for a laser at 532 nm and 300 K, with resonance left out, with an assumed width of 6 cm⁻¹. The ticks mark every real line that symmetry allows.

### Error bars

The program's bound of 1.03 Å² is 10% of the largest slope, 9.88 Å². An area goes as a slope's square, so the strongest lines' areas are within about 21%, and weak lines' less well.

The error bars are numerical, and rounded up. They leave out the functional's own error, which is usually the larger, and all effects of temperature.

```
Our DFT code, r²SCAN, the Raman tensors by third-order perturbation theory: 54 atoms (P1 at rest), 2×2×2 k-points, 500 eV, 18.2 min on one NVIDIA GB200 GPU
```

### Limits

The polarisability is the static one. Widths are assumed, and overtones and longitudinal lines are left out.
